# Simulated properties of Be6Si2SeCl24, polymorph F2 (part 1 of 2)

The nominal charges in Be6Si2SeCl24 are Be +2, Si +4, Se +4 and Cl -1. A structure search gave the polymorphs and their orderings their names. “The learned potential” is the interatomic potential of that search. PET-MAD and PET-OMat are open learned potentials, and are named wherever they're used. Our DFT code, like VASP, is a plane-wave DFT code. These logs supplement a report on the compound, whose other calculations supply the inputs that aren't derived here.

F2-1, one ordering of polymorph F2, as relaxed in r²SCAN+rVV10 with no U, in fractional coordinates:
P1; a 6.129, b 9.572, c 14.186, α 77.1, β 87.6, γ 79.6
Be 0.419 0.501 0.885
Be 0.252 0.500 0.719
Be 0.083 0.496 0.551
Be 0.918 0.495 0.385
Be 0.754 0.496 0.218
Be 0.588 0.497 0.051
Si 0.074 0.997 0.039
Si 0.409 0.995 0.372
Se 0.470 0.034 0.682
Cl 0.535 0.659 0.931
Cl 0.473 0.337 0.005
Cl 0.098 0.550 0.840
Cl 0.571 0.451 0.763
Cl 0.179 0.919 0.755
Cl 0.899 0.046 0.155
Cl 0.678 0.832 0.669
Cl 0.018 0.171 0.926
Cl 0.192 0.658 0.597
Cl 0.134 0.337 0.676
Cl 0.765 0.551 0.505
Cl 0.237 0.440 0.433
Cl 0.314 0.822 0.337
Cl 0.712 0.179 0.591
Cl 0.221 0.042 0.487
Cl 0.586 0.058 0.819
Cl 0.869 0.656 0.264
Cl 0.804 0.336 0.339
Cl 0.435 0.549 0.172
Cl 0.908 0.443 0.098
Cl 0.975 0.824 0.005
Cl 0.358 0.170 0.261
Cl 0.401 0.949 0.070
Cl 0.733 0.947 0.408
Be has 4 Cl at 2.02–2.05 Å; Si has 4 Cl at 2.01–2.04 Å; Se has 4 Cl at 2.16–2.36 Å.
By those neighbours, the Be polyhedra share edges with one another and form chains; no two Si share an anion; no two Se share an anion. All the bonds between cations and anions together form isolated groups and chains.

A calculation below may use another cell or other axes, or relax the structure again.

## Charges and bonding of Be6Si2SeCl24 in polymorph F2

Values are for ordering F2-1 (P1) alone. It stands for 100% of this polymorph's weight at 300 K, which includes any orderings that have no DFT of their own.

Bader's analysis divides space at the surfaces across which the electron density has no gradient, so that each nucleus has a basin. The basins were found in the density of all electrons, rebuilt from the projector-augmented waves, with the weights of Yu and Trinkle in critic2. The smooth valence density was then added up in them, since a grid can't resolve the cusps at the nuclei.

The cell has 33 atoms, and these vectors in Å, which fix the axes x, y and z and all fractional coordinates: a₁ = (6.1287, 0.0132, 0.0025); a₂ = (1.7104, 9.4179, 0.0008); a₃ = (0.5834, 3.1070, 13.8295). The density is that of r²SCAN+rVV10 in VASP at 600 eV, on a 3×2×2 mesh of k-points, and is tabulated on a grid of 90×144×216 points.

```
       N       E                     dE             d eps       ncg     rms          rms(c)
DAV:   1    -0.242421164769E+03   -0.24242E+03   -0.58172E+00  2280   0.896E+00    0.483E+00
DAV:   2    -0.242389176926E+03    0.31988E-01   -0.17305E-01  2392   0.131E+00    0.297E+00
DAV:   3    -0.242385208120E+03    0.39688E-02   -0.90904E-02  2376   0.859E-01    0.473E-01
DAV:   4    -0.242384948587E+03    0.25953E-03   -0.13513E-02  2480   0.377E-01    0.262E-01
DAV:   5    -0.242384602950E+03    0.34564E-03   -0.28895E-03  2424   0.139E-01    0.168E-01
DAV:   6    -0.242384549330E+03    0.53620E-04   -0.39903E-04  2480   0.618E-02    0.658E-02
DAV:   7    -0.242384481033E+03    0.68298E-04   -0.18044E-04  2744   0.573E-02    0.273E-02
DAV:   8    -0.242384482872E+03   -0.18398E-05   -0.13759E-04  2432   0.311E-02    0.253E-02
DAV:   9    -0.242384478042E+03    0.48308E-05   -0.12507E-05  1592   0.132E-02
   1 F= -.24238448E+03 E0= -.24238448E+03  d E =-.112335E-13
```

This is critic2's table, with the atoms in order of atomic number. Volumes are in bohr³, each of 0.14818 Å³. The last column has the valence electrons in each basin, and the columns cp, ncp and mult, which label the sites, aren't used. Nor are Pop and Lap, the sums of the whole density and its Laplacian, which the cusps spoil.

```
* Integrated atomic properties
# Integrable properties 1 to 4
# Id   cp   ncp   Name  Z   mult     Volume            Pop             Lap          electrons
  1    1    1      Be   4   --   1.27472228E+01  2.29164959E+00  3.61308015E-02  2.99625474E-01
  2    2    2      Be   4   --   1.27408737E+01  2.28864339E+00  2.17815682E-02  2.99535299E-01
  3    3    3      Be   4   --   1.27623379E+01  2.28724379E+00 -3.42064457E-02  2.99775331E-01
  4    4    4      Be   4   --   1.27521741E+01  2.28774777E+00 -1.19086202E-01  2.99687556E-01
  5    5    5      Be   4   --   1.27122771E+01  2.29020738E+00 -1.05111990E-01  2.99977732E-01
  6    6    6      Be   4   --   1.27135408E+01  2.29034437E+00  1.44631875E-02  2.99750129E-01
  7    7    7      Si   14  --   3.15646516E+01  1.07702948E+01 -2.49729354E-01  1.09520059E+00
  8    8    8      Si   14  --   3.16610213E+01  1.09341646E+01  6.60405331E-02  1.09677140E+00
  9    9    9      Cl   17  --   2.09514965E+02  1.93339676E+01  1.73874058E-01  7.84959743E+00
  10   10   10     Cl   17  --   2.14954560E+02  1.74848376E+01 -3.02055820E-01  7.85094555E+00
  11   11   11     Cl   17  --   2.12884599E+02  1.77711195E+01 -1.06923254E-01  7.84798321E+00
  12   12   12     Cl   17  --   2.14692920E+02  1.77982562E+01 -1.25820295E-01  7.84959401E+00
  13   13   13     Cl   17  --   2.12165282E+02  1.76865478E+01  2.68670422E-01  7.43158165E+00
  14   14   14     Cl   17  --   2.19745616E+02  1.73962492E+01 -1.55776812E-01  7.72696054E+00
  15   15   15     Cl   17  --   2.03007471E+02  1.71864358E+01 -2.20416233E-01  7.24014912E+00
  16   16   16     Cl   17  --   2.18227240E+02  1.73757238E+01 -1.32783797E-01  7.72267545E+00
  17   17   17     Cl   17  --   2.13495010E+02  1.79128722E+01 -2.20978150E-01  7.84677041E+00
  18   18   18     Cl   17  --   2.05177455E+02  1.79002270E+01 -2.01629200E-01  7.83467573E+00
  19   19   19     Cl   17  --   2.13535037E+02  1.82450095E+01 -2.09128334E-01  7.84853970E+00
  20   20   20     Cl   17  --   2.16119911E+02  1.73392592E+01  9.55519029E-02  7.85002770E+00
  21   21   21     Cl   17  --   2.20615712E+02  1.74530973E+01  2.06562785E-01  7.72466103E+00
  22   22   22     Cl   17  --   2.17415631E+02  1.73671104E+01  3.76313860E-01  7.44719821E+00
  23   23   23     Cl   17  --   2.09682911E+02  1.93710120E+01  7.90681189E-01  7.71332506E+00
  24   24   24     Cl   17  --   2.02577951E+02  1.72982672E+01 -1.06712634E-02  7.23873135E+00
  25   25   25     Cl   17  --   2.15190166E+02  1.77302248E+01 -4.95119660E-03  7.85119237E+00
  26   26   26     Cl   17  --   2.12744668E+02  1.73794969E+01  5.52275333E-01  7.85018638E+00
  27   27   27     Cl   17  --   2.16181801E+02  1.96568417E+01 -5.83646758E-01  7.85010142E+00
  28   28   28     Cl   17  --   2.15510026E+02  1.79585341E+01  5.42977134E-01  7.85081266E+00
  29   29   29     Cl   17  --   2.19258095E+02  1.76263077E+01  5.06541277E-01  7.72487933E+00
  30   30   30     Cl   17  --   2.19770714E+02  1.73843976E+01 -1.08179325E-01  7.72097768E+00
  31   31   31     Cl   17  --   2.19974686E+02  1.77636919E+01  2.63876986E-02  7.72636958E+00
  32   32   32     Cl   17  --   2.17013135E+02  1.78287790E+01 -6.44066943E-01  7.72281922E+00
  33   33   33     Se   34  --   1.05415111E+02  3.14817709E+01 -1.43090379E-01  4.68892251E+00
------------------------------------------------------------------------------------------------
  Sum                            5.38452477E+03  4.95170333E+02 -6.32396913E-12  1.94000001E+02
```

critic2 took 11.7 s, reading the grids included, with 16 threads (AMD EPYC).

The basins hold 194.000 of the cell's 194 valence electrons, and fill 797.90 of its 797.90 Å³. An atom's charge is the valence count that the calculation gives it, less the electrons N in its basin. Its radius is that of a sphere of the basin's volume.

| Site | Atoms | Fractional position | Valence | N | Charge (e) | Volume (Å³) | Radius (Å) |
| --- | --- | --- | --- | --- | --- | --- | --- |
| Be1 | 1 | 0.419 0.501 0.885 | 2 | 0.300 | +1.700 | 1.89 | 0.77 |
| Be2 | 1 | 0.252 0.500 0.719 | 2 | 0.299 | +1.700 | 1.89 | 0.77 |
| Be3 | 1 | 0.083 0.496 0.551 | 2 | 0.300 | +1.700 | 1.89 | 0.77 |
| Be4 | 1 | 0.918 0.495 0.385 | 2 | 0.300 | +1.700 | 1.89 | 0.77 |
| Be5 | 1 | 0.754 0.496 0.218 | 2 | 0.300 | +1.700 | 1.88 | 0.77 |
| Be6 | 1 | 0.588 0.497 0.051 | 2 | 0.300 | +1.700 | 1.88 | 0.77 |
| Si1 | 1 | 0.074 0.997 0.039 | 4 | 1.095 | +2.905 | 4.68 | 1.04 |
| Si2 | 1 | 0.409 0.995 0.372 | 4 | 1.097 | +2.903 | 4.69 | 1.04 |
| Se | 1 | 0.470 0.034 0.682 | 6 | 4.689 | +1.311 | 15.62 | 1.55 |
| Cl1 | 1 | 0.535 0.659 0.931 | 7 | 7.850 | -0.850 | 31.05 | 1.95 |
| Cl2 | 1 | 0.473 0.337 0.005 | 7 | 7.851 | -0.851 | 31.85 | 1.97 |
| Cl3 | 1 | 0.098 0.550 0.840 | 7 | 7.848 | -0.848 | 31.55 | 1.96 |
| Cl4 | 1 | 0.571 0.451 0.763 | 7 | 7.850 | -0.850 | 31.81 | 1.97 |
| Cl5 | 1 | 0.179 0.919 0.755 | 7 | 7.432 | -0.432 | 31.44 | 1.96 |
| Cl6 | 1 | 0.899 0.046 0.155 | 7 | 7.727 | -0.727 | 32.56 | 1.98 |
| Cl7 | 1 | 0.678 0.832 0.669 | 7 | 7.240 | -0.240 | 30.08 | 1.93 |
| Cl8 | 1 | 0.018 0.171 0.926 | 7 | 7.723 | -0.723 | 32.34 | 1.98 |
| Cl9 | 1 | 0.192 0.658 0.597 | 7 | 7.847 | -0.847 | 31.64 | 1.96 |
| Cl10 | 1 | 0.134 0.337 0.676 | 7 | 7.835 | -0.835 | 30.40 | 1.94 |
| Cl11 | 1 | 0.765 0.551 0.505 | 7 | 7.848 | -0.848 | 31.64 | 1.96 |
| Cl12 | 1 | 0.237 0.440 0.433 | 7 | 7.850 | -0.850 | 32.03 | 1.97 |
| Cl13 | 1 | 0.314 0.822 0.337 | 7 | 7.725 | -0.725 | 32.69 | 1.98 |
| Cl14 | 1 | 0.712 0.179 0.591 | 7 | 7.447 | -0.447 | 32.22 | 1.97 |
| Cl15 | 1 | 0.221 0.042 0.487 | 7 | 7.713 | -0.713 | 31.07 | 1.95 |
| Cl16 | 1 | 0.586 0.058 0.819 | 7 | 7.239 | -0.239 | 30.02 | 1.93 |
| Cl17 | 1 | 0.869 0.656 0.264 | 7 | 7.851 | -0.851 | 31.89 | 1.97 |
| Cl18 | 1 | 0.804 0.336 0.339 | 7 | 7.850 | -0.850 | 31.53 | 1.96 |
| Cl19 | 1 | 0.435 0.549 0.172 | 7 | 7.850 | -0.850 | 32.03 | 1.97 |
| Cl20 | 1 | 0.908 0.443 0.098 | 7 | 7.851 | -0.851 | 31.94 | 1.97 |
| Cl21 | 1 | 0.975 0.824 0.005 | 7 | 7.725 | -0.725 | 32.49 | 1.98 |
| Cl22 | 1 | 0.358 0.170 0.261 | 7 | 7.721 | -0.721 | 32.57 | 1.98 |
| Cl23 | 1 | 0.401 0.949 0.070 | 7 | 7.726 | -0.726 | 32.60 | 1.98 |
| Cl24 | 1 | 0.733 0.947 0.408 | 7 | 7.723 | -0.723 | 32.16 | 1.97 |

For an error bar the charges were found again in r²SCAN with lighter settings: 500 eV, a 2×2×1 mesh, a grid of 80×120×180 points and no rVV10.

```
* Integrated atomic properties
# Integrable properties 1 to 4
# Id   cp   ncp   Name  Z   mult     Volume            Pop             Lap          electrons
  1    1    1      Be   4   --   1.28730140E+01  2.29099760E+00 -1.33059632E-01  3.03102431E-01
  2    2    2      Be   4   --   1.28647333E+01  2.29295289E+00  4.10750387E-01  3.02930560E-01
  3    3    3      Be   4   --   1.28778100E+01  2.28859472E+00  5.33943346E-01  3.03132098E-01
  4    4    4      Be   4   --   1.28690232E+01  2.28709092E+00  1.30665348E-01  3.03059959E-01
  5    5    5      Be   4   --   1.28344781E+01  2.28847163E+00  2.03703717E-01  3.03433970E-01
  6    6    6      Be   4   --   1.28338646E+01  2.29459576E+00  5.00422222E-02  3.03109985E-01
  7    7    7      Si   14  --   3.19132193E+01  1.12473555E+01 -7.10393037E-01  1.10604347E+00
  8    8    8      Si   14  --   3.20248695E+01  1.10135019E+01  2.25095028E-01  1.10778193E+00
  9    9    9      Cl   17  --   2.09236392E+02  1.76581900E+01  7.18132813E-02  7.84747634E+00
  10   10   10     Cl   17  --   2.14762813E+02  1.76424421E+01 -1.38070156E-01  7.84894030E+00
  11   11   11     Cl   17  --   2.13042628E+02  2.00359763E+01 -6.48034671E-01  7.84756293E+00
  12   12   12     Cl   17  --   2.14857175E+02  1.75071352E+01 -5.47787543E-01  7.84925757E+00
  13   13   13     Cl   17  --   2.12330528E+02  1.72458372E+01 -1.15683344E-01  7.43207907E+00
  14   14   14     Cl   17  --   2.19638723E+02  1.75097062E+01  4.15535230E-03  7.72415572E+00
  15   15   15     Cl   17  --   2.02947201E+02  1.67774340E+01  1.49753990E-01  7.23993337E+00
  16   16   16     Cl   17  --   2.17921114E+02  1.69924121E+01  5.55188159E-01  7.71868843E+00
  17   17   17     Cl   17  --   2.13211152E+02  1.73568693E+01 -1.51053739E-01  7.84442078E+00
  18   18   18     Cl   17  --   2.04975726E+02  1.71875519E+01 -4.17489397E-01  7.83262059E+00
  19   19   19     Cl   17  --   2.13664405E+02  1.99716250E+01 -2.07678924E-01  7.84807752E+00
  20   20   20     Cl   17  --   2.16272176E+02  1.94683568E+01 -3.44253748E-01  7.84943496E+00
  21   21   21     Cl   17  --   2.20389761E+02  1.71897873E+01 -2.70143368E-01  7.72132196E+00
  22   22   22     Cl   17  --   2.17359131E+02  1.68779834E+01  1.74400173E-01  7.44706760E+00
  23   23   23     Cl   17  --   2.09549710E+02  1.73284016E+01  3.83368412E-01  7.71011740E+00
  24   24   24     Cl   17  --   2.02448266E+02  1.74365470E+01  6.25563274E-01  7.23817123E+00
  25   25   25     Cl   17  --   2.14934189E+02  1.71102887E+01  1.15285070E-01  7.84898101E+00
  26   26   26     Cl   17  --   2.12528902E+02  1.75897767E+01  3.31717064E-02  7.84800299E+00
  27   27   27     Cl   17  --   2.16334937E+02  1.86298690E+01  5.46197762E-01  7.84972670E+00
  28   28   28     Cl   17  --   2.15650806E+02  1.73677276E+01 -2.00943825E-01  7.85049292E+00
  29   29   29     Cl   17  --   2.19090579E+02  2.01973830E+01  2.32107958E-01  7.72201425E+00
  30   30   30     Cl   17  --   2.19440136E+02  1.74269463E+01 -2.64792044E-01  7.71664119E+00
  31   31   31     Cl   17  --   2.20216716E+02  1.78140183E+01 -3.86744116E-02  7.72419757E+00
  32   32   32     Cl   17  --   2.17203990E+02  1.69345123E+01 -2.72235011E-02  7.72035113E+00
  33   33   33     Se   34  --   1.05426605E+02  3.19115603E+01 -2.29923843E-01  4.68767118E+00
------------------------------------------------------------------------------------------------
  Sum                            5.38452477E+03  4.95171898E+02  1.36021749E-12  1.93999999E+02
```

critic2 took 7.6 s, reading the grids included, with 16 threads (AMD EPYC).

Then they were found with those settings in the hybrid HSE06.

```
       N       E                     dE             d eps       ncg     rms          rms(c)
DAV:   1    -0.144433141417E+03   -0.14443E+03   -0.28161E+00   832   0.831E+00    0.338E+00
DAV:   2    -0.144457058347E+03   -0.23917E-01   -0.16437E-01   912   0.137E+00    0.334E+00
DAV:   3    -0.144451492986E+03    0.55654E-02   -0.10538E-02   956   0.361E-01    0.262E+00
DAV:   4    -0.144448816785E+03    0.26762E-02   -0.50509E-03   828   0.197E-01    0.201E+00
DAV:   5    -0.144447763178E+03    0.10536E-02   -0.18378E-03   668   0.121E-01    0.153E+00
DAV:   6    -0.144447277666E+03    0.48551E-03   -0.74976E-04   464   0.821E-02    0.115E+00
DAV:   7    -0.144447061976E+03    0.21569E-03   -0.42255E-04   464   0.657E-02    0.871E-01
DAV:   8    -0.144446970337E+03    0.91640E-04   -0.22744E-04   464   0.521E-02    0.657E-01
DAV:   9    -0.144446933652E+03    0.36685E-04   -0.13976E-04   464   0.423E-02    0.494E-01
DAV:  10    -0.144446920769E+03    0.12883E-04   -0.81233E-05   460   0.338E-02    0.372E-01
DAV:  11    -0.144446917693E+03    0.30754E-05   -0.50597E-05   448   0.275E-02    0.279E-01
DAV:  12    -0.144446918095E+03   -0.40213E-06   -0.30020E-05   440   0.218E-02    0.209E-01
DAV:  13    -0.144446919315E+03   -0.12192E-05   -0.18810E-05   428   0.178E-02    0.157E-01
DAV:  14    -0.144446920394E+03   -0.10794E-05   -0.11531E-05   428   0.141E-02
   1 F= -.14444692E+03 E0= -.14444692E+03  d E =-.112103E-14
```

```
* Integrated atomic properties
# Integrable properties 1 to 4
# Id   cp   ncp   Name  Z   mult     Volume            Pop             Lap          electrons
  1    1    1      Be   4   --   1.33335381E+01  2.30747432E+00 -1.53915972E-01  3.19139182E-01
  2    2    2      Be   4   --   1.33247370E+01  2.30941205E+00  4.39163747E-01  3.18947233E-01
  3    3    3      Be   4   --   1.33385666E+01  2.30503869E+00  5.51218017E-01  3.19134361E-01
  4    4    4      Be   4   --   1.33303148E+01  2.30356433E+00  1.15844847E-01  3.19088095E-01
  5    5    5      Be   4   --   1.32943940E+01  2.30495692E+00  2.13521503E-01  3.19467416E-01
  6    6    6      Be   4   --   1.32942582E+01  2.31110361E+00  3.95414150E-02  3.19169075E-01
  7    7    7      Si   14  --   3.24169752E+01  1.12694587E+01 -7.15646370E-01  1.12785537E+00
  8    8    8      Si   14  --   3.25227148E+01  1.10353111E+01  1.70935583E-01  1.12932983E+00
  9    9    9      Cl   17  --   2.08855856E+02  1.76499924E+01  8.77239541E-02  7.83834868E+00
  10   10   10     Cl   17  --   2.14433612E+02  1.76343702E+01 -9.99794796E-02  7.84007579E+00
  11   11   11     Cl   17  --   2.12732082E+02  2.00285109E+01 -6.10177534E-01  7.83900693E+00
  12   12   12     Cl   17  --   2.14579807E+02  1.74993503E+01 -5.91815495E-01  7.84060406E+00
  13   13   13     Cl   17  --   2.12785214E+02  1.72632170E+01 -1.31937707E-01  7.45030036E+00
  14   14   14     Cl   17  --   2.19567057E+02  1.75039110E+01 -1.93980696E-02  7.71934975E+00
  15   15   15     Cl   17  --   2.02909538E+02  1.67764481E+01  1.54769878E-01  7.24084763E+00
  16   16   16     Cl   17  --   2.17931375E+02  1.69875128E+01  5.39466801E-01  7.71441043E+00
  17   17   17     Cl   17  --   2.12936983E+02  1.73496345E+01 -1.34884894E-01  7.83677296E+00
  18   18   18     Cl   17  --   2.04708762E+02  1.71824038E+01 -3.95510980E-01  7.82707882E+00
  19   19   19     Cl   17  --   2.13405673E+02  1.99639463E+01 -2.73980635E-01  7.83963302E+00
  20   20   20     Cl   17  --   2.16006201E+02  1.94602601E+01 -3.33311452E-01  7.84051082E+00
  21   21   21     Cl   17  --   2.20390091E+02  1.71845885E+01 -2.64094144E-01  7.71704769E+00
  22   22   22     Cl   17  --   2.17892200E+02  1.68956884E+01  1.69106024E-01  7.46543208E+00
  23   23   23     Cl   17  --   2.09536003E+02  1.73255102E+01  3.88441828E-01  7.70851131E+00
  24   24   24     Cl   17  --   2.02371575E+02  1.74355499E+01  6.08352830E-01  7.23933049E+00
  25   25   25     Cl   17  --   2.14589879E+02  1.71020801E+01  1.60542550E-01  7.84005408E+00
  26   26   26     Cl   17  --   2.12176549E+02  1.75814862E+01  8.63994821E-02  7.83904091E+00
  27   27   27     Cl   17  --   2.16036450E+02  1.86219922E+01  5.04645636E-01  7.84066405E+00
  28   28   28     Cl   17  --   2.15346928E+02  1.73597762E+01 -1.95933038E-01  7.84136722E+00
  29   29   29     Cl   17  --   2.19054721E+02  2.01924263E+01  1.82090260E-01  7.71745017E+00
  30   30   30     Cl   17  --   2.19447225E+02  1.74217092E+01 -2.85182616E-01  7.71224600E+00
  31   31   31     Cl   17  --   2.20180794E+02  1.78084518E+01  3.04873068E-04  7.71953720E+00
  32   32   32     Cl   17  --   2.17119636E+02  1.69287198E+01 -6.74238960E-03  7.71591124E+00
  33   33   33     Se   34  --   1.04675064E+02  3.18681440E+01 -1.99558452E-01  4.64433685E+00
------------------------------------------------------------------------------------------------
  Sum                            5.38452477E+03  4.95172000E+02 -1.28591582E-12  1.93999999E+02
```

The error bar is the root of the sum of the squares of the two changes in each element's mean. It covers the settings and the choice between these two functionals, and not the choice of how to divide space.

| Element | First run (e) | Lighter settings (e) | HSE06 (e) | ± |
| --- | --- | --- | --- | --- |
| Be | +1.700 | +1.697 | +1.681 | 0.016 |
| Si | +2.904 | +2.893 | +2.871 | 0.024 |
| Se | +1.311 | +1.312 | +1.356 | 0.043 |
| Cl | -0.722 | -0.720 | -0.716 | 0.004 |

Hirshfeld's rule divides space otherwise. It shares the density at each point among the atoms in proportion to their free, neutral densities, and usually gives smaller charges. Here it was applied to the smooth valence density of the first run.

```
* Integrated atomic properties
# Integrable properties 1 to 4
# Id   cp   ncp   Name  Z   mult     Volume            Pop             Lap          electrons
  1    1    1      Be   4   --   1.01117182E+02  3.86480801E+00  2.51915854E+00  1.87769267E+00
  2    2    2      Be   4   --   1.00630184E+02  3.86245752E+00  2.51380784E+00  1.87820926E+00
  3    3    3      Be   4   --   1.01754097E+02  3.85971655E+00  2.50792407E+00  1.87709290E+00
  4    4    4      Be   4   --   1.00813601E+02  3.86020492E+00  2.49899781E+00  1.87698052E+00
  5    5    5      Be   4   --   1.02550557E+02  3.86437531E+00  2.51470213E+00  1.87909560E+00
  6    6    6      Be   4   --   1.01021695E+02  3.86423208E+00  2.52857278E+00  1.87859038E+00
  7    7    7      Si   14  --   1.59756725E+02  1.33736500E+01  3.38217420E+00  3.70894477E+00
  8    8    8      Si   14  --   1.60267802E+02  1.35330400E+01  3.39710883E+00  3.70586083E+00
  9    9    9      Cl   17  --   1.69304860E+02  1.85527985E+01 -1.23847124E+00  7.06580051E+00
  10   10   10     Cl   17  --   1.72075640E+02  1.67058219E+01 -1.22617680E+00  7.06949698E+00
  11   11   11     Cl   17  --   1.70817584E+02  1.69897630E+01 -1.23293477E+00  7.06412785E+00
  12   12   12     Cl   17  --   1.71692332E+02  1.70159135E+01 -1.23338773E+00  7.06473295E+00
  13   13   13     Cl   17  --   1.92281148E+02  1.74639390E+01 -4.46184947E-01  7.20408754E+00
  14   14   14     Cl   17  --   1.87089509E+02  1.67452671E+01 -8.48206090E-01  7.07341781E+00
  15   15   15     Cl   17  --   1.90509240E+02  1.69639089E+01 -3.64885854E-01  7.00830232E+00
  16   16   16     Cl   17  --   1.86265314E+02  1.67262362E+01 -8.44553450E-01  7.07063145E+00
  17   17   17     Cl   17  --   1.71794811E+02  1.71320384E+01 -1.22469137E+00  7.06340891E+00
  18   18   18     Cl   17  --   1.63866474E+02  1.71266495E+01 -1.27098349E+00  7.05875662E+00
  19   19   19     Cl   17  --   1.71003005E+02  1.74626559E+01 -1.24554620E+00  7.06372514E+00
  20   20   20     Cl   17  --   1.72458356E+02  1.65532259E+01 -1.23101997E+00  7.06150623E+00
  21   21   21     Cl   17  --   1.86281964E+02  1.67946136E+01 -8.60009685E-01  7.06355476E+00
  22   22   22     Cl   17  --   1.94241061E+02  1.71401087E+01 -4.65523134E-01  7.21553475E+00
  23   23   23     Cl   17  --   1.78264773E+02  1.87188451E+01 -9.13524780E-01  7.05857151E+00
  24   24   24     Cl   17  --   1.90557785E+02  1.70752480E+01 -3.53357130E-01  7.00625055E+00
  25   25   25     Cl   17  --   1.72135216E+02  1.69495596E+01 -1.23318379E+00  7.06809011E+00
  26   26   26     Cl   17  --   1.70704689E+02  1.65957982E+01 -1.21908541E+00  7.06394438E+00
  27   27   27     Cl   17  --   1.72108771E+02  1.88750220E+01 -1.27404020E+00  7.06583978E+00
  28   28   28     Cl   17  --   1.71480334E+02  1.71750240E+01 -1.24630937E+00  7.06482814E+00
  29   29   29     Cl   17  --   1.86174572E+02  1.69711957E+01 -8.56888784E-01  7.06711192E+00
  30   30   30     Cl   17  --   1.86217586E+02  1.67273701E+01 -8.59982562E-01  7.06140042E+00
  31   31   31     Cl   17  --   1.87291403E+02  1.71112883E+01 -8.51326226E-01  7.07133398E+00
  32   32   32     Cl   17  --   1.85796480E+02  1.71744226E+01 -8.38952234E-01  7.06574760E+00
  33   33   33     Se   34  --   1.56200024E+02  3.23411346E+01  1.51677902E+00  5.57733167E+00
------------------------------------------------------------------------------------------------
  Sum                            5.38452477E+03  4.95170333E+02  3.05311554E-10  1.94000001E+02
```

critic2 took 14.6 s, reading the grids included, with 16 threads (AMD EPYC).

| Element | Valence | Mean N | Hirshfeld charge (e) | Bader charge (e) |
| --- | --- | --- | --- | --- |
| Be | 2 | 1.878 | +0.122 | +1.700 |
| Si | 4 | 3.707 | +0.293 | +2.904 |
| Se | 6 | 5.577 | +0.423 | +1.311 |
| Cl | 7 | 7.073 | -0.073 | -0.722 |

The nominal charges are oxidation states that were assumed with the composition, and not calculated, so they need not be this structure's. Against them the mean Bader charges are Be +1.70 for +2 (85%), Si +2.90 for +4 (73%), Se +1.31 for +4 (33%) and Cl -0.72 for -1 (72%).

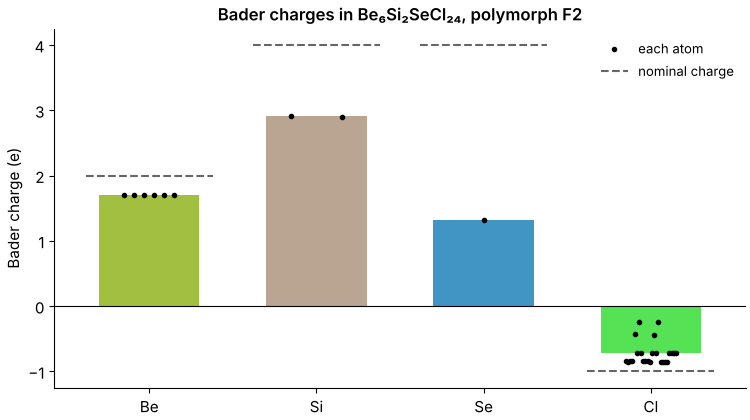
The Bader charge of each atom (dots) and each element's mean (bars), with the assumed nominal charges (dashed).

Neighbours are pairs with no third atom in the sphere that they span, and within 1.2 times either atom's nearest distance, with each distance scaled by the two covalent radii. A contact with under a fifth of the density of the densest one between the same elements is left out, as is one whose line dips twice. Along each pair's straight line the density of all electrons was interpolated, and its least value found. That lies close to the bond critical point of an unbent bond. It is low where closed shells touch, and higher where electrons are shared. Its place divides the distance into two radii.

| Pair | Distance (Å) | In the cell | Least density (e/Å³) | First radius (Å) | Second radius (Å) |
| --- | --- | --- | --- | --- | --- |
| Si2–Cl24 | 2.014 | 1 | 0.781 | 0.75 | 1.27 |
| Si2–Cl22 | 2.019 | 1 | 0.773 | 0.75 | 1.27 |
| Si1–Cl23 | 2.021 | 1 | 0.771 | 0.75 | 1.27 |
| Si2–Cl13 | 2.021 | 1 | 0.771 | 0.75 | 1.27 |
| Si1–Cl8 | 2.022 | 1 | 0.769 | 0.75 | 1.27 |
| Si1–Cl21 | 2.022 | 1 | 0.769 | 0.75 | 1.27 |
| Si1–Cl6 | 2.023 | 1 | 0.767 | 0.75 | 1.27 |
| Si2–Cl15 | 2.036 | 1 | 0.749 | 0.75 | 1.28 |
| Se–Cl16 | 2.155 | 1 | 0.893 | 1.03 | 1.12 |
| Se–Cl7 | 2.159 | 1 | 0.886 | 1.04 | 1.12 |
| Se–Cl5 | 2.347 | 1 | 0.613 | 1.13 | 1.22 |
| Se–Cl14 | 2.360 | 1 | 0.596 | 1.13 | 1.23 |
| Be3–Cl12 | 2.021 | 1 | 0.380 | 0.61 | 1.41 |
| Be1–Cl1 | 2.022 | 1 | 0.379 | 0.61 | 1.42 |
| Be2–Cl4 | 2.022 | 1 | 0.379 | 0.61 | 1.42 |
| Be5–Cl18 | 2.024 | 1 | 0.377 | 0.61 | 1.42 |
| Be6–Cl1 | 2.024 | 1 | 0.378 | 0.61 | 1.42 |
| Be2–Cl9 | 2.025 | 1 | 0.376 | 0.61 | 1.42 |
| Be3–Cl11 | 2.026 | 1 | 0.375 | 0.61 | 1.42 |
| Be4–Cl18 | 2.026 | 1 | 0.375 | 0.61 | 1.42 |
| Be2–Cl3 | 2.027 | 1 | 0.375 | 0.61 | 1.42 |
| Be3–Cl9 | 2.028 | 1 | 0.374 | 0.61 | 1.42 |
| Be5–Cl17 | 2.031 | 1 | 0.370 | 0.61 | 1.42 |
| Be4–Cl17 | 2.032 | 1 | 0.369 | 0.61 | 1.42 |
| Be5–Cl20 | 2.032 | 1 | 0.369 | 0.61 | 1.42 |
| Be6–Cl2 | 2.032 | 1 | 0.369 | 0.61 | 1.42 |
| Be6–Cl20 | 2.032 | 1 | 0.368 | 0.61 | 1.42 |
| Be1–Cl3 | 2.033 | 1 | 0.367 | 0.61 | 1.42 |
| Be5–Cl19 | 2.033 | 1 | 0.368 | 0.61 | 1.42 |
| Be1–Cl2 | 2.034 | 1 | 0.367 | 0.61 | 1.42 |
| Be4–Cl11 | 2.034 | 1 | 0.367 | 0.61 | 1.42 |
| Be6–Cl19 | 2.034 | 1 | 0.367 | 0.61 | 1.42 |
| Be1–Cl4 | 2.035 | 1 | 0.366 | 0.61 | 1.42 |
| Be4–Cl12 | 2.035 | 1 | 0.367 | 0.61 | 1.42 |
| Be3–Cl10 | 2.050 | 1 | 0.350 | 0.61 | 1.43 |
| Be2–Cl10 | 2.051 | 1 | 0.351 | 0.62 | 1.44 |

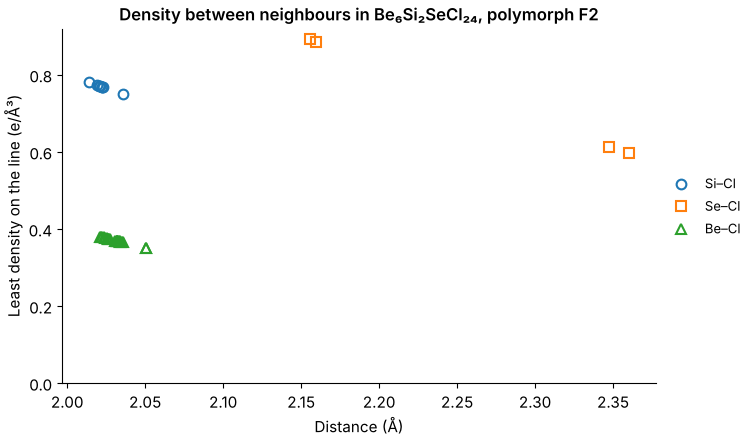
The least electron density on the straight line between each pair of neighbours, against their distance.

This is the density in e/Å³ along the densest contact of each pair of elements, against the share of the way from the first atom to the second.

| Share | Si–Cl, 2.01 Å | Se–Cl, 2.16 Å | Be–Cl, 2.02 Å |
| --- | --- | --- | --- |
| 0.15 | 18.8 | 39.4 | 3.25 |
| 0.20 | 5.9 | 11.7 | 1 |
| 0.25 | 2.02 | 3.82 | 0.471 |
| 0.30 | 0.996 | 1.78 | 0.38 |
| 0.35 | 0.788 | 1.2 | 0.412 |
| 0.40 | 0.802 | 0.987 | 0.491 |
| 0.45 | 0.886 | 0.904 | 0.606 |
| 0.50 | 1.01 | 0.9 | 0.765 |
| 0.55 | 1.19 | 0.975 | 0.979 |
| 0.60 | 1.41 | 1.13 | 1.25 |
| 0.65 | 1.68 | 1.36 | 1.58 |
| 0.70 | 1.94 | 1.63 | 1.91 |
| 0.75 | 2.29 | 1.94 | 2.29 |
| 0.80 | 3.99 | 3.02 | 3.92 |
| 0.85 | 14.8 | 10.7 | 14.5 |

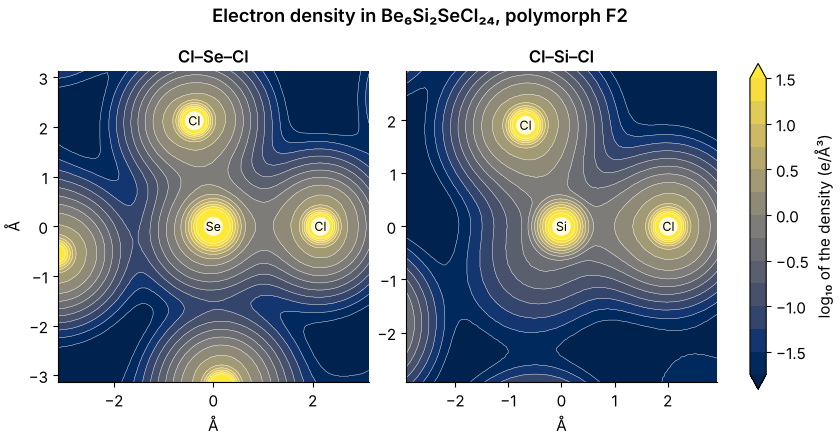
The density of all electrons in planes through Cl–Se–Cl and Cl–Si–Cl, with contours a quarter of a decade apart. Atoms within 0.35 Å of a plane are labelled.

The electron localisation function, ELF, is near 1 where electrons pair, 0.5 in a uniform gas, and near 0 between closed shells. It was found from the smooth valence orbitals on a grid of 40×60×90 points, so it is only qualitative near a nucleus, and means nothing inside the cores. These are its values along the same lines.

| Share | Si–Cl | Se–Cl | Be–Cl |
| --- | --- | --- | --- |
| 0.25 | 0.59 | 0.76 | 0.41 |
| 0.30 | 0.76 | 0.79 | 0.65 |
| 0.35 | 0.83 | 0.80 | 0.79 |
| 0.40 | 0.86 | 0.79 | 0.85 |
| 0.45 | 0.87 | 0.78 | 0.87 |
| 0.50 | 0.87 | 0.76 | 0.88 |
| 0.55 | 0.87 | 0.76 | 0.89 |
| 0.60 | 0.85 | 0.77 | 0.88 |
| 0.65 | 0.83 | 0.77 | 0.87 |
| 0.70 | 0.77 | 0.73 | 0.83 |
| 0.75 | 0.67 | 0.63 | 0.75 |

| Pair | Mean ELF where the density is least |
| --- | --- |
| Si–Cl | 0.85 |
| Se–Cl | 0.68 |
| Be–Cl | 0.64 |

Only the outer shell of Be and Si counts in this ELF, which raises it beside those elements even where a bond is ionic. A high value there doesn't show covalent bonding.

Its maxima above 0.6 that lie over 0.45 Å from every nucleus mark bonding pairs, lone pairs, or the closed outer shell of an anion or a cation. One this close to a heavy atom can lie inside its core. In a void with almost no density the function is unreliable. Those over 0.5 Å beyond the nearest atom's covalent radius aren't listed. This is the highest beside each site.

| Nearest site | ELF | Fractional position | Distance (Å) | Next nearest | Its distance (Å) |
| --- | --- | --- | --- | --- | --- |
| Se | 0.96 | 0.375 0.083 0.656 | 0.74 | Cl5 | 2.34 |
| Cl16 | 0.92 | 0.675 0.100 0.800 | 0.74 | Se | 2.38 |
| Cl7 | 0.92 | 0.800 0.850 0.656 | 0.80 | Se | 2.51 |
| Cl10 | 0.92 | 0.025 0.317 0.700 | 0.78 | Be3 | 2.46 |
| Cl3 | 0.91 | 0.050 0.633 0.833 | 0.79 | Be1 | 2.44 |
| Cl18 | 0.91 | 0.700 0.317 0.367 | 0.76 | Be4 | 2.41 |
| Cl1 | 0.91 | 0.450 0.733 0.933 | 0.81 | Be1 | 2.51 |
| Cl4 | 0.91 | 0.625 0.367 0.767 | 0.80 | Be2 | 2.45 |
| Cl19 | 0.91 | 0.375 0.633 0.167 | 0.81 | Be6 | 2.50 |
| Cl20 | 0.91 | 0.975 0.367 0.100 | 0.77 | Be5 | 2.51 |
| Cl11 | 0.91 | 0.725 0.633 0.500 | 0.77 | Be3 | 2.40 |
| Cl2 | 0.91 | 0.550 0.267 0.000 | 0.77 | Be1 | 2.48 |
| Cl9 | 0.91 | 0.300 0.683 0.567 | 0.82 | Be3 | 2.47 |
| Cl12 | 0.91 | 0.325 0.483 0.411 | 0.75 | Be3 | 2.44 |
| Cl17 | 0.91 | 0.775 0.717 0.267 | 0.75 | Be5 | 2.39 |
| Cl15 | 0.91 | 0.150 0.983 0.500 | 0.75 | Si2 | 2.35 |
| Cl21 | 0.91 | 0.025 0.817 0.956 | 0.76 | Si1 | 2.37 |
| Cl24 | 0.91 | 0.775 0.017 0.411 | 0.77 | Si2 | 2.39 |
| Cl8 | 0.91 | 0.075 0.150 0.878 | 0.81 | Si1 | 2.42 |
| Cl6 | 0.91 | 0.925 0.117 0.167 | 0.78 | Si1 | 2.42 |
| Cl22 | 0.91 | 0.250 0.167 0.233 | 0.79 | Si2 | 2.38 |
| Cl23 | 0.91 | 0.425 0.900 0.122 | 0.78 | Si1 | 2.43 |
| Cl13 | 0.91 | 0.375 0.800 0.289 | 0.81 | Si2 | 2.46 |
| Cl5 | 0.91 | 0.100 0.950 0.711 | 0.77 | Se | 2.53 |
| Cl14 | 0.90 | 0.625 0.250 0.578 | 0.78 | Se | 2.57 |
| Si2 | 0.88 | 0.325 0.017 0.422 | 0.90 | Cl15 | 1.14 |
| Si1 | 0.88 | 0.025 0.917 0.022 | 0.95 | Cl21 | 1.07 |

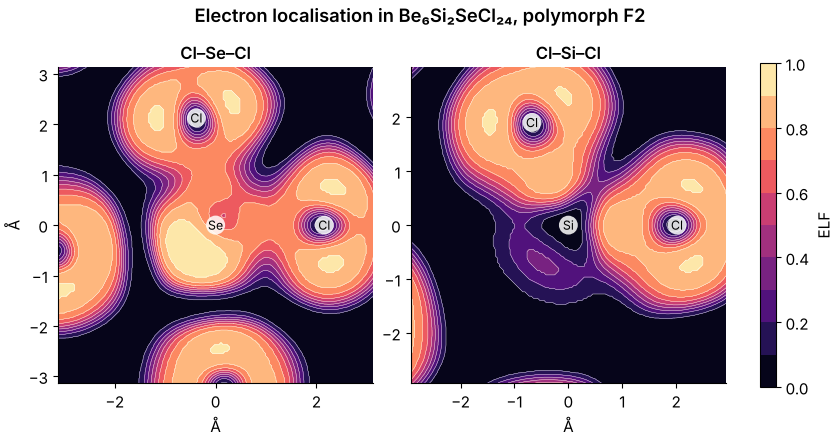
The electron localisation function of the valence electrons in planes through Cl–Se–Cl and Cl–Si–Cl. Atoms within 0.35 Å of a plane are labelled, and values inside their cores mean nothing. Any specks or ragged edges where the density is low are numerical noise.

VASP averages an electron's electrostatic energy in the smooth density over a small sphere round each nucleus. Between atoms of one element, a lower energy tends to bind the core electrons more tightly. It isn't a core level, which also feels exchange and correlation, and the true shape of the atom's own shells inside its sphere. So calculated core levels can split by more or less. These are VASP's values in eV, with the atoms in order of atomic number.

```
 average (electrostatic) potential at core
       1 -39.0148       2 -39.0830       3 -39.0817       4 -39.0198       5 -38.9991
       6 -39.0046       7 -92.1097       8 -92.2318       9-152.0184      10-152.0483
      11-152.0725      12-152.0957      13-151.1741      14-152.2235      15-152.8483
      16-152.2377      17-152.1290      18-152.2620      19-152.0668      20-152.0898
      21-152.3334      22-151.1162      23-152.4846      24-152.8441      25-152.0487
      26-152.0243      27-152.0607      28-152.0638      29-152.2337      30-152.3345
      31-152.2377      32-152.3171      33 -64.3650
```

| Site | Energy at the core (eV) | Below the element's mean (eV) | Madelung potential of the Bader charges (V) | Of the nominal charges (V) |
| --- | --- | --- | --- | --- |
| Be1 | -39.015 | -0.02 | -13.99 | -17.57 |
| Be2 | -39.083 | +0.05 | -13.81 | -16.73 |
| Be3 | -39.082 | +0.05 | -13.62 | -15.93 |
| Be4 | -39.020 | -0.01 | -13.58 | -16.08 |
| Be5 | -38.999 | -0.03 | -13.79 | -16.73 |
| Be6 | -39.005 | -0.03 | -13.97 | -17.39 |
| Si1 | -92.110 | -0.06 | -23.14 | -32.54 |
| Si2 | -92.232 | +0.06 | -22.72 | -30.67 |
| Se | -64.365 | 0.00 | -10.90 | -29.17 |
| Cl1 | -152.018 | -0.12 | +10.32 | +10.91 |
| Cl2 | -152.048 | -0.09 | +10.59 | +11.46 |
| Cl3 | -152.072 | -0.07 | +10.18 | +10.75 |
| Cl4 | -152.096 | -0.04 | +10.60 | +11.73 |
| Cl5 | -151.174 | -0.97 | +2.55 | +9.13 |
| Cl6 | -152.224 | +0.08 | +9.19 | +12.36 |
| Cl7 | -152.848 | +0.71 | +1.90 | +10.68 |
| Cl8 | -152.238 | +0.10 | +8.93 | +11.67 |
| Cl9 | -152.129 | -0.01 | +10.68 | +12.17 |
| Cl10 | -152.262 | +0.12 | +10.74 | +14.04 |
| Cl11 | -152.067 | -0.07 | +10.91 | +12.61 |
| Cl12 | -152.090 | -0.05 | +11.07 | +13.34 |
| Cl13 | -152.333 | +0.19 | +9.35 | +13.05 |
| Cl14 | -151.116 | -1.02 | +2.91 | +10.52 |
| Cl15 | -152.485 | +0.34 | +9.35 | +15.06 |
| Cl16 | -152.844 | +0.70 | +1.88 | +10.48 |
| Cl17 | -152.049 | -0.09 | +10.76 | +12.24 |
| Cl18 | -152.024 | -0.12 | +10.87 | +12.73 |
| Cl19 | -152.061 | -0.08 | +10.64 | +11.86 |
| Cl20 | -152.064 | -0.08 | +10.57 | +11.59 |
| Cl21 | -152.234 | +0.09 | +8.68 | +11.05 |
| Cl22 | -152.334 | +0.19 | +9.32 | +13.02 |
| Cl23 | -152.238 | +0.10 | +9.20 | +12.03 |
| Cl24 | -152.317 | +0.18 | +9.23 | +13.32 |

The Madelung potentials are Ewald sums over point charges at the other nuclei. A higher one binds electrons more tightly, but it leaves out the atom's own charge and the shapes of its neighbours, so it need not follow small shifts. Their energy, E = ½ Σ qV, is -6.86 eV per atom with the Bader charges and -13.00 with the nominal ones.

## Elastic constants of Be6Si2SeCl24, polymorph F2

The elastic tensor says how hard the crystal is to deform in each way, and so whether it is mechanically stable, how stiff a polycrystal or a film of it would be, and how fast sound travels in it. It is found here by straining the cell a little, relaxing the atoms and reading the stress.

The values are for this polymorph's structure F2-1.

### The set-up

The calculations are in VASP, with the projector augmented-wave method, plane waves up to 600 eV and r²SCAN+rVV10. The cell has 33 atoms, and its k-mesh is 3×2×2, centred on Γ. There is no spin polarisation or spin–orbit coupling. Every distorted cell keeps that mesh and the same Fourier grids, of which the finer is 90×144×216, so that the errors of the grids cancel between cells. VASP calculates one fixed geometry at a time, which is called a point, and a quasi-Newton optimiser outside it moves the atoms between points, with a first guess at the curvatures that it corrects as it goes. The first point of a run starts from rough orbitals in PBE.

These settings move the minimum a little, so the cell was relaxed again, from where an earlier relaxation had ended, and then the atoms alone. The points' volumes were 797.90, 813.96, 797.10, 797.00, 797.00, 797.00 and 797.00 Å³. The second is a deliberate change, which tests the stress against the energy. A soft crystal's stress depends strongly on where its atoms sit, so the limit on forces is 3 meV/Å, or 6 after eight points. VASP's input for the last of these points was:

```
ENCUT = 600
PREC = Normal
LASPH = True
GGA_COMPAT = False
LMAXMIX = 6
LREAL = False
ISIF = 2
ALGO = Normal
EDIFF = 1.65e-06
NELM = 100
NELMIN = 5
NBANDS = 127
ISMEAR = 0
SIGMA = 0.03
NGXF = 90
NGYF = 144
NGZF = 216
NGX = 40
NGY = 60
NGZ = 90
AMIX = 0.4
AMIX_MAG = 0.6
BMIX_MAG = 0.3
AMIN = 0.1
METAGGA = R2SCAN
LUSE_VDW = True
IVDW_NL = 2
BPARAM = 11.95
CPARAM = 0.0093
```

At the first point the electrons settled in these cycles, whose columns are the step, the energy in eV, its change, the change of the band energy, the number of evaluations, and the residuals of the orbitals and of the density:

```
DAV:   1    -0.242421164775E+03   -0.24242E+03   -0.58172E+00  2280   0.896E+00    0.483E+00
DAV:   2    -0.242389176928E+03    0.31988E-01   -0.17305E-01  2392   0.131E+00    0.297E+00
DAV:   3    -0.242385208122E+03    0.39688E-02   -0.90904E-02  2376   0.859E-01    0.473E-01
DAV:   4    -0.242384948588E+03    0.25953E-03   -0.13513E-02  2480   0.377E-01    0.262E-01
DAV:   5    -0.242384602951E+03    0.34564E-03   -0.28895E-03  2424   0.139E-01    0.168E-01
DAV:   6    -0.242384549331E+03    0.53620E-04   -0.39903E-04  2480   0.618E-02    0.658E-02
DAV:   7    -0.242384481040E+03    0.68291E-04   -0.18051E-04  2776   0.573E-02    0.273E-02
DAV:   8    -0.242384482879E+03   -0.18385E-05   -0.13754E-04  2432   0.311E-02    0.252E-02
DAV:   9    -0.242384478373E+03    0.45056E-05   -0.15797E-05  2576   0.132E-02    0.145E-02
DAV:  10    -0.242384472639E+03    0.57347E-05   -0.31548E-06  1872   0.125E-02    0.700E-03
DAV:  11    -0.242384471247E+03    0.13913E-05   -0.80761E-06  2264   0.878E-03
```

For each point the next listing has VASP's last cycle, its energy in eV and its stress, and then the largest force. The stress is in kbar, in the order xx, yy, zz, xy, yz, zx, and is positive in compression. Below, stresses are multiplied by −0.1, to be in GPa and positive in tension, and are put in the order xx, yy, zz, yz, xz, xy.

```
point 1
DAV:  11    -0.242384471247E+03    0.13913E-05   -0.80761E-06  2264   0.878E-03
   1 F= -.24238447E+03 E0= -.24238447E+03  d E =-.747511E-15
  in kB      -0.36756    -0.35904    -0.33838     0.01811    -0.08014     0.04343
  largest force 19.5 meV/Å
point 2
DAV:  10    -0.242373172744E+03   -0.11110E-05   -0.66007E-07  1256   0.286E-03
   1 F= -.24237317E+03 E0= -.24237317E+03  d E =-.383649E-13
  in kB      -2.41406    -2.43721    -2.47467     0.01599    -0.12524    -0.00691
  largest force 26.8 meV/Å
point 3
DAV:   9    -0.242384725010E+03    0.71971E-06   -0.39289E-06  1784   0.563E-03
   1 F= -.24238473E+03 E0= -.24238473E+03  d E =-.909162E-14
  in kB      -0.27303    -0.24732    -0.28346    -0.02487    -0.00883    -0.04233
  largest force 16.9 meV/Å
point 4
DAV:   7    -0.242385065269E+03    0.23460E-06   -0.20243E-06  1544   0.373E-03
   1 F= -.24238507E+03 E0= -.24238507E+03  d E =-.286572E-13
  in kB      -0.16263    -0.15734    -0.14614     0.00063     0.00875     0.00006
  largest force 3.3 meV/Å
point 5
DAV:   5    -0.242385065231E+03   -0.30104E-08   -0.38179E-08  1216   0.601E-04
   1 F= -.24238507E+03 E0= -.24238507E+03  d E =-.300734E-13
  in kB      -0.16530    -0.15622    -0.14931    -0.00055     0.00909     0.00002
  largest force 3.1 meV/Å
point 6
DAV:   5    -0.242385066780E+03   -0.14152E-07   -0.16866E-06  1344   0.365E-03
   1 F= -.24238507E+03 E0= -.24238507E+03  d E =-.221956E-13
  in kB      -0.17117    -0.17456    -0.16188     0.00096     0.00082     0.00404
  largest force 1.2 meV/Å
point 7
DAV:   5    -0.242385066893E+03   -0.42855E-08   -0.41802E-08  1168   0.687E-04
   1 F= -.24238507E+03 E0= -.24238507E+03  d E =-.222041E-13
  in kB      -0.17139    -0.17390    -0.16206     0.00081     0.00047     0.00400
  largest force 0.7 meV/Å
```

The last point's cell, and its atoms' positions in Å and forces in eV/Å, follow. The atoms are in the order 6 Be, 2 Si, 24 Cl and 1 Se.

```
  volume of cell :      797.00
      direct lattice vectors                 reciprocal lattice vectors
     6.121850430  0.001249741  0.000009361     0.163355435 -0.030036158 -0.000288521
     1.730705752  9.412655249  0.000651889    -0.000021653  0.106245581 -0.023859222
     0.595591440  3.106331899 13.832016266    -0.000000110 -0.000004987  0.072297165

 POSITION                                       TOTAL-FORCE (eV/Angst)
 -----------------------------------------------------------------------------------
      3.95770      7.46215     12.23723         0.000037     -0.000019     -0.000047
      2.83436      6.94524      9.94415        -0.000053     -0.000030     -0.000043
      1.69633      6.38341      7.62551         0.000003      0.000047      0.000056
      6.70464      5.85698      5.32755        -0.000006      0.000015      0.000003
      5.60583      5.34416      3.01767        -0.000017     -0.000001     -0.000025
      4.49211      4.83677      0.70570         0.000020     -0.000032     -0.000025
      2.20432      9.50712      0.54220        -0.000006     -0.000064     -0.000041
      4.44845     10.52198      5.15233        -0.000023     -0.000006     -0.000004
      4.96739      9.09317     12.87723        -0.000028      0.000165      0.000088
      3.48594      3.19159      0.06745        -0.000010     -0.000031     -0.000007
      2.04978      7.78485     11.61280         0.000057      0.000006     -0.000107
      4.73218      6.61375     10.55720         0.000025     -0.000071     -0.000090
      3.12900     11.00735     10.44493         0.000022      0.000283      0.000246
      5.67006      0.91562      2.14218         0.000061     -0.000005     -0.000252
      5.97316      9.90839      9.24468        -0.000054     -0.000082      0.000639
      0.96637      4.48528     12.81555        -0.000154     -0.000183     -0.000349
      2.66893      8.04764      8.25347         0.000022     -0.000089      0.000076
      1.80627      5.27501      9.34727         0.000225      0.000118     -0.000190
      5.93168      6.74938      6.98315        -0.000017     -0.000034      0.000169
      2.47244      5.48792      5.98852         0.000092      0.000241      0.000058
      3.54205      8.78340      4.66323        -0.000017      0.000028      0.000150
      5.02424      3.51654      8.17938         0.000127     -0.000158      0.000065
      1.71901      1.90642      6.73604         0.000026      0.000055      0.000058
      4.19087      3.06542     11.32634        -0.000129     -0.000090     -0.000198
      6.60893      6.99385      3.64639        -0.000060      0.000151     -0.000016
      5.70549      4.21301      4.69337         0.000006     -0.000028     -0.000080
      3.71066      5.69793      2.37424        -0.000058      0.000091      0.000048
      6.38475      4.47888      1.35309         0.000131      0.000055      0.000061
      7.39817      7.77503      0.07045         0.000032      0.000058     -0.000022
      2.63064      2.40638      3.60665        -0.000109     -0.000158     -0.000201
      4.14276      9.14650      0.98283        -0.000124      0.000149      0.000142
      6.37301     10.18226      5.63859         0.000005     -0.000106      0.000238
      3.34182      2.44858      9.44417        -0.000028     -0.000274     -0.000401
 -----------------------------------------------------------------------------------
    total drift:                               -0.001317     -0.002820      0.003444
```

This is the unstrained structure of polymorph F2. Reduced by its symmetry, with the conventional cell in Å and degrees and one atom of each site, it is:

```
P1; a 6.122, b 9.570, c 14.189, α 77.1, β 87.6, γ 79.6
Be 0.419 0.501 0.885
Be 0.252 0.501 0.719
Be 0.083 0.496 0.551
Be 0.918 0.495 0.385
Be 0.754 0.496 0.218
Be 0.588 0.497 0.051
Si 0.074 0.997 0.039
Si 0.409 0.995 0.372
Se 0.470 0.035 0.683
Cl 0.535 0.659 0.931
Cl 0.474 0.337 0.005
Cl 0.098 0.550 0.840
Cl 0.571 0.451 0.763
Cl 0.178 0.920 0.755
Cl 0.898 0.046 0.155
Cl 0.675 0.832 0.668
Cl 0.019 0.171 0.927
Cl 0.192 0.658 0.597
Cl 0.134 0.337 0.676
Cl 0.764 0.550 0.505
Cl 0.237 0.440 0.433
Cl 0.313 0.822 0.337
Cl 0.713 0.178 0.591
Cl 0.222 0.042 0.487
Cl 0.589 0.055 0.819
Cl 0.868 0.656 0.264
Cl 0.804 0.336 0.339
Cl 0.434 0.549 0.172
Cl 0.908 0.443 0.098
Cl 0.975 0.824 0.005
Cl 0.356 0.170 0.261
Cl 0.402 0.948 0.071
Cl 0.734 0.947 0.408
Be has 4 Cl at 2.02–2.05 Å; Si has 4 Cl at 2.01–2.04 Å; Se has 4 Cl at 2.15–2.36 Å.
```

Tensors and directions refer to the frame that has x along a and y in the plane of a and b. In it the conventional cell's vectors, in Å, are:

```
a = 6.1219 0.0012 0.0000
b = 1.7307 9.4127 0.0007
c = 0.5956 3.1063 13.8320
```

### The strained cells

Hooke's law in Voigt's notation is σ = C ε, where the indices 1 to 6 stand for xx, yy, zz, yz, xz and xy, and a shear is the engineering strain, twice the tensor's entry. The symmetry of this cell leaves 21 independent constants. Each strain gives six stresses, and 6 strains fix them all. Each is taken with both signs, and half the difference of the two stresses is used, which cancels the stress at rest and the term of second order. In each run the first point has the atoms carried along by the strain, and the later ones relax them at a fixed cell. The last geometry is calculated again, from its own orbitals, since the stress settles later than the energy. The forces' change between such repeats is their noise, and can take them a little over the limit.

Strain 1 is ε₁ = 1%.

```
point 1
DAV:  11    -0.242361533025E+03    0.14465E-05   -0.83418E-06  2272   0.904E-03
   1 F= -.24236153E+03 E0= -.24236153E+03  d E =-.163006E-20
  in kB      -9.57253    -2.63142    -2.70445     0.64061    -0.57491    -0.71538
  largest force 361.2 meV/Å
point 2
DAV:   8    -0.242380463928E+03    0.50044E-06   -0.77732E-06  2192   0.710E-03
   1 F= -.24238046E+03 E0= -.24238046E+03  d E =-.793654E-15
  in kB      -1.55777    -0.62749    -0.99866    -0.01175    -0.21592    -0.19480
  largest force 23.9 meV/Å
point 3
DAV:   6    -0.242380544226E+03   -0.60996E-06   -0.38868E-06  1728   0.567E-03
   1 F= -.24238054E+03 E0= -.24238054E+03  d E =-.624196E-14
  in kB      -2.03230    -0.69104    -1.04549     0.04411    -0.22523    -0.24273
  largest force 0.9 meV/Å
point 4
DAV:   5    -0.242380544317E+03   -0.47512E-08   -0.28697E-08  1192   0.598E-04
   1 F= -.24238054E+03 E0= -.24238054E+03  d E =-.220204E-13
  in kB      -2.03194    -0.69393    -1.04753     0.04366    -0.22502    -0.24155
  largest force 1.3 meV/Å
```

The last point's cell, positions and forces are:

```
  volume of cell :      804.97
      direct lattice vectors                 reciprocal lattice vectors
     6.183068900  0.001249700  0.000009400     0.161738055 -0.030036160 -0.000288520
     1.748012900  9.412655200  0.000651900    -0.000021438  0.106245582 -0.023859222
     0.601547300  3.106331900 13.832016300    -0.000000109 -0.000004987  0.072297164

 POSITION                                       TOTAL-FORCE (eV/Angst)
 -----------------------------------------------------------------------------------
      3.99622      7.46279     12.23744        -0.000067      0.000013     -0.000009
      2.86379      6.94481      9.94393         0.000197     -0.000195      0.000041
      1.71473      6.38303      7.62565        -0.000087     -0.000032     -0.000040
      6.77469      5.85506      5.32750         0.000294     -0.000271     -0.000019
      5.66305      5.34335      3.01790         0.000046     -0.000064     -0.000066
      4.53717      4.83623      0.70622         0.000170     -0.000131      0.000013
      2.22084      9.50841      0.54001         0.000909      0.000121     -0.000220
      4.49252     10.52223      5.15239         0.000299      0.000939     -0.000104
      5.01519      9.09028     12.87544         0.000016      0.000200     -0.000286
      3.52079      3.19473      0.07052        -0.000058     -0.000205      0.000046
      2.08635      7.78778     11.61523         0.000465      0.000214      0.000074
      4.76375      6.61185     10.55463        -0.000635     -0.000156     -0.000330
      3.17845     11.01130     10.43615         0.000801      0.000186     -0.000061
      5.72911      0.91283      2.14176        -0.000010     -0.000800      0.000892
      6.03137      9.90816      9.24985        -0.000221     -0.000213      0.000202
      0.97006      4.48885     12.81523        -0.000637      0.000788     -0.000032
      2.69475      8.04461      8.25114        -0.000016      0.000161     -0.000207
      1.82873      5.27616      9.34903         0.000160     -0.000139      0.000222
      6.00846      6.74833      6.98690         0.000587     -0.000130      0.000269
      2.48430      5.48660      5.98489        -0.000308     -0.000595     -0.000235
      3.58802      8.78277      4.66197         0.000403     -0.000412     -0.000040
      5.07032      3.51676      8.18745         0.000342     -0.000117      0.000094
      1.74261      1.90334      6.73613         0.000286     -0.000217      0.000023
      4.22497      3.06353     11.33118        -0.000541     -0.000181      0.000540
      6.67588      6.98949      3.64413        -0.000011      0.000178     -0.000114
      5.76727      4.21381      4.69566         0.000323     -0.000249      0.000201
      3.76508      5.69926      2.37920         0.000539      0.000330      0.000330
      6.43268      4.47687      1.34873        -0.000407      0.000006     -0.000329
      7.47530      7.77688      0.06579         0.000143     -0.000299     -0.000416
      2.65658      2.40724      3.60700        -0.000342      0.000344     -0.000070
      4.16072      9.14933      0.97879        -0.001266      0.000198     -0.000321
      6.41853     10.18624      5.63868        -0.001066      0.000532     -0.000102
      3.38275      2.44908      9.44502        -0.000310      0.000194      0.000052
 -----------------------------------------------------------------------------------
    total drift:                               -0.002391     -0.004153      0.003650
```

Strain 1 reversed is ε₁ = −1%.

```
point 1
DAV:  11    -0.242360095231E+03    0.92283E-06   -0.83163E-06  2280   0.815E-03
   1 F= -.24236010E+03 E0= -.24236010E+03  d E =-.510661E-14
  in kB       9.93481     2.45713     2.55217    -0.72142     0.60761     0.83341
  largest force 392.2 meV/Å
point 2
DAV:   8    -0.242379569455E+03    0.61880E-06   -0.26649E-06  1408   0.503E-03
   1 F= -.24237957E+03 E0= -.24237957E+03  d E =-.114693E-14
  in kB       1.97978     0.40826     0.78726    -0.07393     0.22629     0.27181
  largest force 13.8 meV/Å
point 3
DAV:   7    -0.242379546741E+03    0.84759E-06   -0.85377E-06  2176   0.839E-03
   1 F= -.24237955E+03 E0= -.24237955E+03  d E =-.308016E-14
  in kB       1.98948     0.38891     0.74419    -0.04469     0.26070     0.24941
  largest force 4.9 meV/Å
point 4
DAV:   6    -0.242379649361E+03   -0.16383E-05   -0.14485E-05  2232   0.979E-03
   1 F= -.24237965E+03 E0= -.24237965E+03  d E =-.170142E-14
  in kB       1.99728     0.41737     0.78262    -0.05666     0.25166     0.25307
  largest force 1.4 meV/Å
point 5
DAV:  14    -0.242379648837E+03   -0.14734E-09    0.21090E-12  1192   0.604E-06
   1 F= -.24237965E+03 E0= -.24237965E+03  d E =-.175361E-14
  in kB       2.00027     0.41746     0.78217    -0.05682     0.25243     0.25283
  largest force 1.4 meV/Å
```

The last point's cell, positions and forces are:

```
  volume of cell :      789.03
      direct lattice vectors                 reciprocal lattice vectors
     6.060631900  0.001249700  0.000009400     0.165005490 -0.030036159 -0.000288520
     1.713398700  9.412655200  0.000651900    -0.000021871  0.106245582 -0.023859222
     0.589635500  3.106331900 13.832016300    -0.000000111 -0.000004987  0.072297164

 POSITION                                       TOTAL-FORCE (eV/Angst)
 -----------------------------------------------------------------------------------
      3.91903      7.46180     12.23743        -0.000166      0.000038     -0.000127
      2.80513      6.94601      9.94462        -0.000009     -0.000124      0.000110
      1.67864      6.38433      7.62531        -0.000174      0.000081     -0.000112
      6.63570      5.85913      5.32741         0.000175     -0.000011      0.000170
      5.54986      5.34470      3.01738        -0.000137      0.000060     -0.000108
      4.44645      4.83774      0.70562         0.000069      0.000018      0.000187
      2.18617      9.50625      0.54373         0.001157     -0.000460      0.000386
      4.40525     10.52085      5.15186         0.001002     -0.000409      0.000728
      4.91885      9.09656     12.87957        -0.000075      0.000018      0.000144
      3.45019      3.18910      0.06499         0.000082     -0.000112     -0.000064
      2.01342      7.78242     11.61044        -0.000623     -0.000321     -0.000184
      4.70049      6.61531     10.56058         0.000631      0.000565      0.000219
      3.07914     11.00284     10.45464        -0.000992      0.000189     -0.000019
      5.61060      0.91943      2.14224        -0.000529      0.000455     -0.000379
      5.91354      9.90806      9.24012         0.000380      0.000519      0.000196
      0.96019      4.48146     12.81476         0.000276     -0.000275     -0.000105
      2.64331      8.05123      8.25622         0.000009      0.000037      0.000154
      1.78460      5.27418      9.34521        -0.000025     -0.000059     -0.000154
      5.85560      6.75047      6.97909        -0.000541      0.000068     -0.000172
      2.46167      5.49021      5.99217         0.000286      0.000153      0.000224
      3.49814      8.78290      4.66328        -0.000898      0.000235      0.000225
      4.97717      3.51607      8.17185         0.000444     -0.001152      0.000562
      1.69611      1.90902      6.73514        -0.000170      0.000329     -0.000061
      4.15486      3.06766     11.32154         0.000543      0.000095     -0.000909
      6.54319      6.99797      3.64823        -0.000140      0.000167     -0.000011
      5.64576      4.21190      4.69090        -0.000066      0.000023     -0.000098
      3.65749      5.69717      2.37031        -0.000743     -0.000249     -0.000184
      6.33618      4.48030      1.35686         0.000626      0.000029      0.000175
      7.32000      7.77319      0.07508        -0.000296      0.000021      0.000414
      2.60623      2.40461      3.60588        -0.000281     -0.000247      0.000039
      4.12322      9.14444      0.98599         0.000183      0.000302      0.000147
      6.32780     10.17706      5.63964         0.000474      0.000269     -0.000598
      3.29968      2.44762      9.44345        -0.000471     -0.000251     -0.000795
 -----------------------------------------------------------------------------------
    total drift:                                0.000511     -0.001926      0.004462
```

Strain 2 is ε₂ = 1%.

```
point 1
DAV:  11    -0.242364899140E+03    0.10999E-05   -0.10072E-05  2328   0.917E-03
   1 F= -.24236490E+03 E0= -.24236490E+03  d E =-.528846E-17
  in kB      -2.62736    -8.25735    -3.47811    -1.55756     0.08712    -0.06157
  largest force 295.0 meV/Å
point 2
DAV:   8    -0.242381043455E+03    0.31466E-06   -0.63388E-06  2160   0.658E-03
   1 F= -.24238104E+03 E0= -.24238104E+03  d E =-.524123E-14
  in kB      -0.61113    -1.46657    -0.49848    -0.06837     0.11286     0.04916
  largest force 19.5 meV/Å
point 3
DAV:   6    -0.242381091078E+03   -0.67501E-06   -0.23788E-06  1536   0.453E-03
   1 F= -.24238109E+03 E0= -.24238109E+03  d E =-.195165E-13
  in kB      -0.68836    -1.83120    -0.62658    -0.18721     0.10810     0.01936
  largest force 1.7 meV/Å
point 4
DAV:   5    -0.242381091035E+03    0.25830E-08   -0.26706E-08  1216   0.551E-04
   1 F= -.24238109E+03 E0= -.24238109E+03  d E =-.250087E-13
  in kB      -0.69119    -1.83118    -0.62864    -0.18601     0.10793     0.01973
  largest force 2.5 meV/Å
```

The last point's cell, positions and forces are:

```
  volume of cell :      804.97
      direct lattice vectors                 reciprocal lattice vectors
     6.121850400  0.001262200  0.000009400     0.163355436 -0.029738772 -0.000288520
     1.730705800  9.506781800  0.000651900    -0.000021652  0.105193645 -0.023859221
     0.595591400  3.137395200 13.832016300    -0.000000110 -0.000004938  0.072297164

 POSITION                                       TOTAL-FORCE (eV/Angst)
 -----------------------------------------------------------------------------------
      3.95848      7.53755     12.23857         0.000093      0.000079      0.000140
      2.83338      7.01297      9.94549        -0.000200     -0.000203      0.000075
      1.69493      6.44617      7.62856        -0.000019     -0.000172     -0.000232
      6.70390      5.91377      5.32995        -0.000112     -0.000198     -0.000164
      5.60614      5.39741      3.01975         0.000079      0.000017     -0.000006
      4.49169      4.88588      0.70756         0.000001     -0.000096      0.000278
      2.20276      9.60203      0.53886        -0.000176     -0.000365      0.000176
      4.44768     10.62397      5.15021         0.000016     -0.000178     -0.000434
      4.96197      9.17345     12.87879        -0.000573      0.000106     -0.000385
      3.49119      3.23636      0.06936         0.000161      0.000382      0.000114
      2.04988      7.85662     11.61340        -0.000488     -0.000256     -0.000207
      4.73307      6.68753     10.55880         0.000293      0.000233     -0.000292
      3.13441     11.11984     10.44457         0.000369     -0.001661      0.000990
      5.66995      0.92024      2.13789        -0.000108      0.000023     -0.000168
      5.97864     10.02981      9.24438         0.002236      0.001128      0.000281
      0.96666      4.51910     12.81326        -0.000450     -0.000586     -0.000693
      2.66127      8.11646      8.25512        -0.000230     -0.000256      0.000305
      1.81331      5.33772      9.34907         0.000637      0.000108      0.000361
      5.92911      6.80644      6.98498        -0.000505     -0.000284      0.000561
      2.47248      5.54948      5.99168         0.000345      0.000354      0.000230
      3.54171      8.88456      4.66191        -0.000053      0.000682     -0.000120
      5.02542      3.54493      8.17770        -0.000971      0.000017     -0.000387
      1.71885      1.91707      6.73300        -0.000140     -0.000273      0.000750
      4.19006      3.09848     11.32209        -0.000411      0.000659     -0.000214
      6.60409      7.05115      3.64868        -0.000259     -0.000138     -0.000036
      5.71051      4.26560      4.69524         0.000268      0.000298      0.000374
      3.70986      5.74730      2.37615        -0.000393     -0.000058      0.000135
      6.38545      4.53174      1.35485         0.000285      0.000328     -0.000165
      7.39513      7.87000      0.06852        -0.000125      0.001097     -0.000246
      2.63133      2.41616      3.60569         0.000138     -0.000661     -0.000396
      4.14064      9.23689      0.97909         0.000157     -0.000130     -0.000531
      6.37197     10.28128      5.63671         0.000378     -0.000670      0.000558
      3.34340      2.47433      9.44165        -0.000241      0.000674     -0.000650
 -----------------------------------------------------------------------------------
    total drift:                               -0.002675     -0.001097      0.003013
```

Strain 2 reversed is ε₂ = −1%.

```
point 1
DAV:  11    -0.242363721109E+03    0.15607E-05   -0.68182E-06  2224   0.855E-03
   1 F= -.24236372E+03 E0= -.24236372E+03  d E =-.545195E-12
  in kB       2.45790     8.43657     3.37790     1.70986    -0.07757     0.08009
  largest force 314.1 meV/Å
point 2
DAV:   8    -0.242380125891E+03    0.25027E-06   -0.23394E-06  1480   0.469E-03
   1 F= -.24238013E+03 E0= -.24238013E+03  d E =-.276375E-13
  in kB       0.42745     1.67664     0.32668     0.20211    -0.09949    -0.05166
  largest force 17.1 meV/Å
point 3
DAV:   7    -0.242380097691E+03    0.19672E-06   -0.66646E-06  2080   0.698E-03
   1 F= -.24238010E+03 E0= -.24238010E+03  d E =-.168739E-13
  in kB       0.37957     1.72064     0.32557     0.21505    -0.13419    -0.01864
  largest force 8.7 meV/Å
point 4
DAV:   7    -0.242380242195E+03    0.50094E-06   -0.28763E-06  1480   0.495E-03
   1 F= -.24238024E+03 E0= -.24238024E+03  d E =-.269462E-13
  in kB       0.42460     1.75022     0.37963     0.22179    -0.12811    -0.03074
  largest force 1.8 meV/Å
point 5
DAV:  14    -0.242380242101E+03   -0.16371E-09    0.11695E-11  1192   0.639E-06
   1 F= -.24238024E+03 E0= -.24238024E+03  d E =-.301971E-13
  in kB       0.42478     1.75078     0.38003     0.22162    -0.12833    -0.03083
  largest force 1.7 meV/Å
```

The last point's cell, positions and forces are:

```
  volume of cell :      789.03
      direct lattice vectors                 reciprocal lattice vectors
     6.121850400  0.001237200  0.000009400     0.163355436 -0.030339555 -0.000288520
     1.730705800  9.318528600  0.000651900    -0.000021652  0.107318770 -0.023859222
     0.595591400  3.075268600 13.832016300    -0.000000110 -0.000005037  0.072297164

 POSITION                                       TOTAL-FORCE (eV/Angst)
 -----------------------------------------------------------------------------------
      3.95678      7.38813     12.23579         0.000048     -0.000009     -0.000073
      2.83515      6.87875      9.94279         0.000069     -0.000007     -0.000119
      1.69792      6.32064      7.62260         0.000081      0.000053      0.000201
      6.70641      5.79875      5.32516         0.000021      0.000033      0.000008
      5.60658      5.29049      3.01529         0.000070      0.000012      0.000175
      4.49296      4.78910      0.70349        -0.000045     -0.000002     -0.000193
      2.20558      9.41394      0.54600        -0.000408     -0.000156     -0.000421
      4.44962     10.41801      5.15467        -0.000493     -0.000323     -0.000392
      4.97266      9.01443     12.87536         0.000133      0.000157      0.000185
      3.48057      3.14868      0.06553        -0.000010     -0.000403      0.000089
      2.04968      7.71455     11.61201        -0.000036      0.000157      0.000077
      4.73088      6.54043     10.55586        -0.000058     -0.000133      0.000097
      3.12144     10.89856     10.44553        -0.000085      0.000030     -0.000385
      5.66972      0.91196      2.14716         0.000044      0.000468      0.000174
      5.96273      9.78519      9.24337        -0.000142     -0.001559      0.000739
      0.96679      4.45350     12.81856        -0.000130      0.000464      0.000208
      2.67615      7.97929      8.25135         0.000134      0.000261     -0.000034
      1.79922      5.21343      9.34608        -0.000393     -0.000075     -0.000050
      5.93422      6.69011      6.98119         0.000079      0.000322     -0.000213
      2.47333      5.42602      5.98601         0.000035     -0.000218     -0.000227
      3.54333      8.67970      4.66583         0.000276     -0.000391     -0.000002
      5.02381      3.48582      8.18137         0.000355      0.000089     -0.000157
      1.71911      1.89487      6.73838         0.000112      0.000181      0.000084
      4.19256      3.02917     11.33061        -0.000391      0.000361      0.000126
      6.61557      6.93526      3.64429        -0.000024      0.000448     -0.000076
      5.70163      4.15930      4.69074         0.000026     -0.000221     -0.000309
      3.71248      5.64895      2.37269         0.000074      0.000076     -0.000019
      6.38466      4.42705      1.35021        -0.000024     -0.000173      0.000030
      7.39980      7.68282      0.07158         0.000632     -0.001087      0.000430
      2.63004      2.39324      3.60676        -0.000013      0.001169      0.000341
      4.14416      9.05671      0.98758         0.000081      0.000462      0.000223
      6.37442     10.08217      5.64111        -0.000018      0.000174      0.000004
      3.33940      2.42265      9.44658         0.000002     -0.000162     -0.000520
 -----------------------------------------------------------------------------------
    total drift:                               -0.000034     -0.001317      0.000693
```

Strain 3 is ε₃ = 1%.

```
point 1
DAV:  11    -0.242361639923E+03    0.13613E-05   -0.81742E-06  2272   0.870E-03
   1 F= -.24236164E+03 E0= -.24236164E+03  d E =-.444074E-14
  in kB      -2.72144    -3.47902    -9.55807     0.37247     0.14156     0.43487
  largest force 250.6 meV/Å
point 2
DAV:   8    -0.242376387926E+03    0.12055E-06   -0.44626E-06  1856   0.619E-03
   1 F= -.24237639E+03 E0= -.24237639E+03  d E =-.725889E-13
  in kB      -1.00645    -0.50932    -3.41594    -0.24122    -0.38190    -0.88224
  largest force 16.5 meV/Å
point 3
DAV:   6    -0.242376425123E+03   -0.10263E-05   -0.35335E-06  1944   0.515E-03
   1 F= -.24237643E+03 E0= -.24237643E+03  d E =-.179943E-12
  in kB      -1.03712    -0.65139    -3.73146    -0.18996    -0.33744    -0.80399
  largest force 2.9 meV/Å
point 4
DAV:   5    -0.242376442616E+03    0.44964E-07   -0.10310E-05  2272   0.806E-03
   1 F= -.24237644E+03 E0= -.24237644E+03  d E =-.173445E-12
  in kB      -1.06185    -0.67567    -3.73987    -0.19040    -0.33812    -0.79765
  largest force 3.1 meV/Å
point 5
DAV:  14    -0.242376437854E+03    0.40200E-09   -0.27028E-10  1192   0.505E-05
   1 F= -.24237644E+03 E0= -.24237644E+03  d E =-.223735E-12
  in kB      -1.05795    -0.65931    -3.69822    -0.19984    -0.34358    -0.81482
  largest force 1.3 meV/Å
point 6
DAV:  14    -0.242376437854E+03    0.54570E-11   -0.16114E-10  1168   0.367E-05
   1 F= -.24237644E+03 E0= -.24237644E+03  d E =-.231389E-12
  in kB      -1.05798    -0.65934    -3.69826    -0.19983    -0.34358    -0.81482
  largest force 1.3 meV/Å
```

The last point's cell, positions and forces are:

```
  volume of cell :      804.97
      direct lattice vectors                 reciprocal lattice vectors
     6.121850400  0.001249700  0.000009500     0.163355436 -0.030036159 -0.000285663
     1.730705800  9.412655200  0.000658400    -0.000021652  0.106245582 -0.023622992
     0.595591400  3.106331900 13.970336500    -0.000000110 -0.000004987  0.071581351

 POSITION                                       TOTAL-FORCE (eV/Angst)
 -----------------------------------------------------------------------------------
      3.95694      7.46316     12.36265        -0.000034      0.000044      0.000005
      2.83478      6.94485     10.04655        -0.000001     -0.000008     -0.000014
      1.69765      6.38206      7.70423        -0.000031      0.000043     -0.000008
      6.70432      5.85891      5.38335         0.000025     -0.000039      0.000001
      5.60503      5.34599      3.05074         0.000002      0.000007      0.000019
      4.49018      4.84038      0.71531         0.000013     -0.000042     -0.000021
      2.20270      9.50651      0.54518         0.000042      0.000085      0.000105
      4.44806     10.52312      5.20660         0.000014      0.000010     -0.000020
      4.96692      9.09179     13.01724        -0.000078     -0.000022      0.000162
      3.48286      3.19841      0.06240        -0.000161      0.000160      0.000242
      2.05065      7.78021     11.72144        -0.000029     -0.000009      0.000127
      4.73082      6.61806     10.67655        -0.000102     -0.000133      0.000360
      3.13560     11.00195     10.54432         0.000414     -0.000116      0.000258
      5.66932      0.91285      2.14709         0.000005      0.000050     -0.000212
      5.97403      9.90629      9.32735         0.000043      0.000141     -0.001331
      0.96292      4.48187     12.95392         0.000009     -0.000139     -0.000167
      2.67164      8.04271      8.34851        -0.000038     -0.000126      0.000223
      1.80691      5.27714      9.43290        -0.000081      0.000022      0.000190
      5.93495      6.74726      7.04684         0.000029      0.000065      0.000217
      2.47009      5.49119      6.05922        -0.000102     -0.000107      0.000161
      3.53989      8.78553      4.71572        -0.000029      0.000072      0.000082
      5.02152      3.51361      8.26282        -0.000246      0.000122     -0.000535
      1.72332      1.90700      6.79343         0.000082     -0.000066     -0.000027
      4.19756      3.06179     11.41378         0.001081     -0.000587     -0.000326
      6.61044      6.99162      3.69518        -0.000049      0.000050      0.000255
      5.70248      4.21906      4.73369        -0.000151      0.000172      0.000153
      3.71212      5.69828      2.39102        -0.000072      0.000205      0.000138
      6.38077      4.48393      1.37882        -0.000164      0.000080      0.000170
      7.39827      7.77369      0.07173         0.000142     -0.000016     -0.000003
      2.62885      2.40504      3.65819        -0.000316     -0.000008      0.000105
      4.14169      9.14957      0.98656         0.000071      0.000099     -0.000273
      6.37335     10.18279      5.69063        -0.000006      0.000118     -0.000481
      3.34272      2.44538      9.53361        -0.000283     -0.000130      0.000443
 -----------------------------------------------------------------------------------
    total drift:                               -0.004537     -0.001049     -0.000000
```

Strain 3 reversed is ε₃ = −1%.

```
point 1
DAV:  11    -0.242360186641E+03    0.14399E-05   -0.76218E-06  2256   0.870E-03
   1 F= -.24236019E+03 E0= -.24236019E+03  d E =-.573200E-14
  in kB       2.53116     3.37976     9.87289    -0.42159    -0.17761    -0.51930
  largest force 265.6 meV/Å
point 2
DAV:   8    -0.242375430076E+03    0.40092E-06   -0.17440E-06  1400   0.435E-03
   1 F= -.24237543E+03 E0= -.24237543E+03  d E =-.274366E-14
  in kB       0.79317     0.32506     3.60204     0.21967     0.35497     0.77967
  largest force 16.2 meV/Å
point 3
DAV:   7    -0.242375397175E+03    0.32669E-06   -0.38719E-06  1672   0.512E-03
   1 F= -.24237540E+03 E0= -.24237540E+03  d E =-.110641E-14
  in kB       0.73912     0.32151     3.60420     0.20381     0.32308     0.79252
  largest force 8.4 meV/Å
point 4
DAV:   7    -0.242375533712E+03    0.28788E-06   -0.17897E-06  1408   0.349E-03
   1 F= -.24237553E+03 E0= -.24237553E+03  d E =-.275308E-14
  in kB       0.78355     0.35925     3.63297     0.20111     0.33169     0.76644
  largest force 1.0 meV/Å
point 5
DAV:  14    -0.242375533590E+03   -0.19463E-09   -0.34340E-12  1192   0.464E-06
   1 F= -.24237553E+03 E0= -.24237553E+03  d E =-.296629E-14
  in kB       0.78362     0.35976     3.63308     0.20118     0.33139     0.76683
  largest force 1.0 meV/Å
```

The last point's cell, positions and forces are:

```
  volume of cell :      789.03
      direct lattice vectors                 reciprocal lattice vectors
     6.121850400  0.001249700  0.000009300     0.163355436 -0.030036159 -0.000291434
     1.730705800  9.412655200  0.000645400    -0.000021652  0.106245582 -0.024100224
     0.595591400  3.106331900 13.693696100    -0.000000110 -0.000004987  0.073027439

 POSITION                                       TOTAL-FORCE (eV/Angst)
 -----------------------------------------------------------------------------------
      3.95870      7.46228     12.11159         0.000040     -0.000034      0.000003
      2.83495      6.94609      9.84148         0.000024      0.000066      0.000058
      1.69564      6.38526      7.54679        -0.000034     -0.000105     -0.000015
      6.70579      5.85432      5.27176         0.000022     -0.000106      0.000066
      5.60716      5.34214      2.98442         0.000100     -0.000181      0.000019
      4.49410      4.83342      0.69599        -0.000037      0.000063      0.000002
      2.20490      9.50742      0.53767        -0.000367      0.000695     -0.000073
      4.44894     10.51999      5.09879        -0.000317      0.000898     -0.000126
      4.96823      9.09540     12.73734        -0.000024      0.000087     -0.000194
      3.48848      3.18559      0.07198         0.000081     -0.000140      0.000094
      2.04946      7.79050     11.50330        -0.000037      0.000245      0.000155
      4.73437      6.61012     10.43817        -0.000082      0.000037     -0.000462
      3.12096     11.01387     10.34513         0.000180     -0.000089      0.000279
      5.66928      0.91773      2.13556         0.000483     -0.000020      0.000733
      5.97144      9.90987      9.16519         0.000211     -0.000061     -0.000207
      0.96809      4.48890     12.67615         0.000062     -0.000258     -0.000260
      2.66670      8.05318      8.15829        -0.000136      0.000068     -0.000383
      1.80690      5.27326      9.26149        -0.000042      0.000041      0.000112
      5.92885      6.75076      6.91937        -0.000035      0.000169     -0.000004
      2.47568      5.48465      5.91824         0.000012      0.000020     -0.000335
      3.54448      8.78034      4.61165         0.000319     -0.000200     -0.000002
      5.02817      3.51822      8.09813         0.000001      0.000210     -0.000539
      1.71399      1.90606      6.67820        -0.000090     -0.000575      0.000267
      4.18148      3.07096     11.23921        -0.000247     -0.000308      0.000877
      6.60830      6.99554      3.59763        -0.000124      0.000131     -0.000156
      5.70946      4.20631      4.65255         0.000239     -0.000112      0.000249
      3.70963      5.69766      2.35764         0.000062      0.000068      0.000204
      6.38869      4.47335      1.32697         0.000143      0.000009     -0.000259
      7.39780      7.77576      0.06751        -0.000091     -0.000063      0.000168
      2.63323      2.40650      3.55552         0.000042     -0.000285     -0.000293
      4.14282      9.14398      0.97795        -0.000120     -0.000459      0.000300
      6.37234     10.18094      5.58893        -0.000146     -0.000108      0.000158
      3.34033      2.45158      9.35494        -0.000089      0.000301     -0.000434
 -----------------------------------------------------------------------------------
    total drift:                                0.001035     -0.004241      0.002056
```

Strain 4 is ε₄ = 1.5%.

```
point 1
DAV:  11    -0.242364202220E+03    0.10908E-05   -0.78886E-06  2288   0.816E-03
   1 F= -.24236420E+03 E0= -.24236420E+03  d E =-.750429E-15
  in kB      -1.00550     0.08293     0.23644    -0.10897    -5.59769     0.62796
  largest force 315.8 meV/Å
point 2
DAV:   8    -0.242381146621E+03    0.13901E-05   -0.70488E-06  2104   0.735E-03
   1 F= -.24238115E+03 E0= -.24238115E+03  d E =-.200248E-12
  in kB      -0.47444     0.11684    -0.55749    -0.01692    -0.92364    -0.36943
  largest force 17.1 meV/Å
point 3
DAV:   7    -0.242380995858E+03   -0.67858E-06   -0.10779E-05  2096   0.850E-03
   1 F= -.24238100E+03 E0= -.24238100E+03  d E =-.136139E-12
  in kB      -0.50580     0.07743    -0.61437    -0.00416    -0.97112    -0.31040
  largest force 16.4 meV/Å
point 4
DAV:   7    -0.242381351930E+03    0.12154E-06   -0.56900E-06  1688   0.601E-03
   1 F= -.24238135E+03 E0= -.24238135E+03  d E =-.807091E-12
  in kB      -0.50912     0.04585    -0.63148    -0.00065    -1.02440    -0.31283
  largest force 3.1 meV/Å
point 5
DAV:  14    -0.242381356957E+03    0.58208E-10   -0.44070E-10  1192   0.778E-05
   1 F= -.24238136E+03 E0= -.24238136E+03  d E =-.653955E-12
  in kB      -0.51228     0.05616    -0.62515     0.00317    -1.00187    -0.31104
  largest force 1.4 meV/Å
point 6
DAV:  14    -0.242381356958E+03   -0.20736E-09    0.26727E-11  1168   0.834E-06
   1 F= -.24238136E+03 E0= -.24238136E+03  d E =-.667896E-12
  in kB      -0.51228     0.05616    -0.62515     0.00317    -1.00187    -0.31103
  largest force 1.4 meV/Å
```

The last point's cell, positions and forces are:

```
  volume of cell :      796.95
      direct lattice vectors                 reciprocal lattice vectors
     6.121850400  0.001249800  0.000018800     0.163355436 -0.030035685 -0.000063252
     1.730705800  9.412660100  0.071246800    -0.000021652  0.106430513 -0.024657450
     0.595591400  3.210072000 13.855313800    -0.000000110 -0.000547246  0.072301269

 POSITION                                       TOTAL-FORCE (eV/Angst)
 -----------------------------------------------------------------------------------
      3.95678      7.55489     12.29655        -0.000050     -0.000148      0.000231
      2.83210      7.01859     10.00056         0.000011     -0.000003     -0.000196
      1.69498      6.44398      7.67573        -0.000033     -0.000136      0.000393
      6.70209      5.89987      5.37496         0.000162      0.000262     -0.000126
      5.60562      5.37150      3.05981         0.000100     -0.000079      0.000248
      4.49053      4.84411      0.74584        -0.000020      0.000341     -0.000362
      2.20672      9.50850      0.60988        -0.000578      0.000211     -0.000515
      4.45232     10.56040      5.22963        -0.000441      0.000556      0.000219
      4.96572      9.19027     12.93083         0.000033     -0.000265      0.000260
      3.48574      3.19468      0.11322        -0.000024      0.000289     -0.000378
      2.04853      7.86836     11.66560         0.000253      0.000078     -0.000013
      4.72964      6.69269     10.62077        -0.000061      0.000027      0.000252
      3.12228     11.08406     10.51871        -0.000429      0.000950     -0.000612
      5.67454      0.91804      2.13975        -0.000035     -0.000427     -0.000106
      5.96663      9.97528      9.32515        -0.000931     -0.000968      0.000036
      0.96318      4.58776     12.83445         0.000602      0.000235      0.000573
      2.66518      8.11133      8.30317         0.000161     -0.000167      0.000059
      1.80710      5.34489      9.40379         0.000534      0.000580     -0.000282
      5.93099      6.80328      7.02676         0.000166     -0.000173     -0.000087
      2.47012      5.53804      6.04234        -0.000206     -0.000038      0.000028
      3.54838      8.82040      4.74088         0.000177     -0.000101     -0.000071
      5.03237      3.58104      8.19944         0.000875     -0.000853      0.000784
      1.72485      1.94693      6.74260         0.000437     -0.000167     -0.000750
      4.18718      3.12880     11.34152        -0.000484      0.000484      0.000405
      6.60624      7.02526      3.68561        -0.000100     -0.000215      0.000305
      5.70569      4.25219      4.74318        -0.000234      0.000155     -0.000095
      3.71074      5.71823      2.40958        -0.000062      0.000119     -0.000133
      6.38308      4.49334      1.39966        -0.000188      0.000085      0.000087
      7.40357      7.77504      0.13687         0.000220      0.000233     -0.000156
      2.63031      2.44176      3.61130         0.000046     -0.000415     -0.000096
      4.14642      9.15216      1.04880        -0.000110     -0.000413      0.000255
      6.37816     10.22481      5.71434         0.000113      0.000123     -0.000352
      3.34157      2.51851      9.45552         0.000093     -0.000162      0.000197
 -----------------------------------------------------------------------------------
    total drift:                               -0.002337     -0.004165      0.000549
```

Strain 4 reversed is ε₄ = −1.5%.

```
point 1
DAV:  11    -0.242364288685E+03    0.13710E-05   -0.87853E-06  2312   0.919E-03
   1 F= -.24236429E+03 E0= -.24236429E+03  d E =-.281488E-11
  in kB       0.76538    -0.16601    -0.24479     0.11474     5.57088    -0.62574
  largest force 305.8 meV/Å
point 2
DAV:   8    -0.242381367499E+03    0.70346E-06   -0.34916E-06  1552   0.558E-03
   1 F= -.24238137E+03 E0= -.24238137E+03  d E =-.604774E-15
  in kB       0.19544    -0.17465     0.55363    -0.00027     0.82441     0.33014
  largest force 17.4 meV/Å
point 3
DAV:   6    -0.242381423640E+03   -0.15543E-05   -0.78945E-06  2272   0.772E-03
   1 F= -.24238142E+03 E0= -.24238142E+03  d E =-.914088E-15
  in kB       0.20551    -0.29644     0.39165    -0.00403     1.00748     0.29781
  largest force 2.5 meV/Å
point 4
DAV:   5    -0.242381439555E+03    0.24229E-06   -0.14969E-05  2504   0.978E-03
   1 F= -.24238144E+03 E0= -.24238144E+03  d E =-.837482E-15
  in kB       0.20053    -0.30370     0.37048    -0.00285     1.00264     0.30060
  largest force 5.5 meV/Å
point 5
DAV:  14    -0.242381434489E+03   -0.83674E-10   -0.10125E-10  1192   0.397E-05
   1 F= -.24238143E+03 E0= -.24238143E+03  d E =-.870245E-15
  in kB       0.20012    -0.29766     0.39176    -0.00513     0.97734     0.30460
  largest force 1.7 meV/Å
point 6
DAV:  14    -0.242381434489E+03    0.17462E-09    0.61657E-13  1192   0.440E-06
   1 F= -.24238143E+03 E0= -.24238143E+03  d E =-.871791E-15
  in kB       0.20012    -0.29767     0.39177    -0.00513     0.97734     0.30460
  largest force 1.7 meV/Å
```

The last point's cell, positions and forces are:

```
  volume of cell :      796.95
      direct lattice vectors                 reciprocal lattice vectors
     6.121850400  0.001249600 -0.000000000     0.163355435 -0.030040013 -0.000513820
     1.730705800  9.412650300 -0.069943000    -0.000021652  0.106072604 -0.023063677
     0.595591400  3.002591800 13.808718800    -0.000000110  0.000537272  0.072301194

 POSITION                                       TOTAL-FORCE (eV/Angst)
 -----------------------------------------------------------------------------------
      3.95773      7.36998     12.17871         0.000014     -0.000022     -0.000027
      2.83603      6.87130      9.88889        -0.000055     -0.000028     -0.000081
      1.69748      6.32263      7.57616         0.000013      0.000033      0.000044
      6.70745      5.81369      5.28072        -0.000062      0.000051     -0.000026
      5.60653      5.31766      2.97544         0.000019     -0.000011     -0.000004
      4.49326      4.83053      0.66597         0.000019     -0.000027     -0.000018
      2.20207      9.50662      0.47330        -0.000038      0.000203     -0.000100
      4.44546     10.48298      5.07506        -0.000217     -0.000087     -0.000152
      4.96891      8.99644     12.82369        -0.000122      0.000036      0.000086
      3.48446      3.19007      0.02291         0.000233     -0.000029     -0.000283
      2.05038      7.70194     11.56038        -0.000015     -0.000196      0.000002
      4.73375      6.53352     10.49555         0.000041      0.000344     -0.000257
      3.13596     10.92944     10.37101         0.000414     -0.000393      0.000030
      5.66661      0.91468      2.14355        -0.000257      0.000400     -0.000068
      5.97877      9.84073      9.16154         0.001174      0.000159      0.001208
      0.96753      4.38266     12.79478         0.000093     -0.000193     -0.000064
      2.67264      7.98345      8.20503        -0.000072     -0.000149     -0.000168
      1.80488      5.20475      9.29131         0.000081      0.000016     -0.000142
      5.93231      6.69520      6.93994        -0.000048     -0.000299     -0.000151
      2.47480      5.43744      5.93585         0.000022     -0.000023     -0.000055
      3.53694      8.74556      4.58604        -0.000266      0.000141     -0.000180
      5.01599      3.45162      8.15952        -0.000021      0.000448     -0.000109
      1.71369      1.86591      6.72899         0.000025     -0.000292      0.000425
      4.19531      2.99931     11.31060        -0.000591      0.001092      0.000023
      6.61279      6.96239      3.60809        -0.000013     -0.000186      0.000031
      5.70553      4.17394      4.64276         0.000246     -0.000214     -0.000316
      3.71117      5.67953      2.33921         0.000003     -0.000256      0.000017
      6.38607      4.46513      1.30619         0.000149      0.000101     -0.000245
      7.39326      7.77544      0.00388        -0.000206     -0.000055      0.000264
      2.63129      2.36974      3.60162         0.000010      0.000287      0.000438
      4.13969      9.14304      0.91458        -0.000127      0.000102      0.000321
      6.36881     10.13976      5.56284        -0.000200     -0.000241      0.000142
      3.34181      2.37789      9.43220        -0.000243     -0.000712     -0.000585
 -----------------------------------------------------------------------------------
    total drift:                               -0.001205     -0.000369      0.000543
```

Strain 5 is ε₅ = 1.5%.

```
point 1
DAV:  11    -0.242368818331E+03    0.99803E-06   -0.85793E-06  2288   0.837E-03
   1 F= -.24236882E+03 E0= -.24236882E+03  d E =-.236282E-15
  in kB      -1.22791    -0.22331     0.62848    -0.88616     0.63927    -4.35471
  largest force 218.5 meV/Å
point 2
DAV:   8    -0.242379410327E+03    0.29235E-06   -0.23137E-06  1392   0.472E-03
   1 F= -.24237941E+03 E0= -.24237941E+03  d E =-.792730E-15
  in kB      -0.43447    -0.06407    -1.31569    -0.35482    -0.33442    -1.46650
  largest force 7.3 meV/Å
point 3
DAV:   7    -0.242379437788E+03    0.41545E-06   -0.19559E-06  1344   0.400E-03
   1 F= -.24237944E+03 E0= -.24237944E+03  d E =-.525429E-14
  in kB      -0.49017    -0.12033    -1.31464    -0.38119    -0.29724    -1.52684
  largest force 4.8 meV/Å
point 4
DAV:   6    -0.242379468140E+03   -0.74404E-06   -0.40444E-06  1688   0.571E-03
   1 F= -.24237947E+03 E0= -.24237947E+03  d E =-.770905E-14
  in kB      -0.51104    -0.11739    -1.30673    -0.37394    -0.30179    -1.52233
  largest force 1.4 meV/Å
point 5
DAV:  14    -0.242379451276E+03   -0.48021E-09   -0.83536E-10  1192   0.109E-04
   1 F= -.24237945E+03 E0= -.24237945E+03  d E =-.113044E-13
  in kB      -0.50661    -0.11427    -1.30847    -0.37281    -0.30708    -1.49590
  largest force 1.7 meV/Å
point 6
DAV:  14    -0.242379451277E+03   -0.26557E-09   -0.20523E-12  1168   0.235E-06
   1 F= -.24237945E+03 E0= -.24237945E+03  d E =-.126234E-13
  in kB      -0.50662    -0.11427    -1.30845    -0.37281    -0.30708    -1.49589
  largest force 1.7 meV/Å
```

The last point's cell, positions and forces are:

```
  volume of cell :      796.95
      direct lattice vectors                 reciprocal lattice vectors
     6.121850500  0.001249700  0.045923300     0.163366788 -0.030036159 -0.001513771
     1.730710700  9.412655200  0.013632200     0.000157301  0.106245582 -0.023860402
     0.699331500  3.106331900 13.836483200    -0.000542369 -0.000004987  0.072301232

 POSITION                                       TOTAL-FORCE (eV/Angst)
 -----------------------------------------------------------------------------------
      4.04752      7.45878     12.27073         0.000015     -0.000068     -0.000042
      2.91156      6.93703      9.96850         0.000059     -0.000118      0.000262
      1.75711      6.38066      7.63952         0.000096     -0.000096     -0.000032
      6.74877      5.85853      5.37753        -0.000152      0.000291      0.000286
      5.63106      5.34993      3.05953        -0.000009      0.000193     -0.000110
      4.49824      4.84079      0.73954        -0.000075      0.000184     -0.000089
      2.20337      9.51063      0.55725         0.000124      0.000019     -0.000457
      4.48366     10.52536      5.18617         0.000272     -0.000714      0.000193
      5.06022      9.09090     12.91031         0.000681     -0.000156      0.000185
      3.48728      3.19548      0.10221         0.000043      0.000159      0.000016
      2.13715      7.77533     11.64391         0.000360      0.000774     -0.000041
      4.81052      6.60700     10.58527         0.000216      0.000115     -0.000357
      3.20303     10.99499     10.47684        -0.000256      0.000429     -0.000409
      5.67591      0.92773      2.18904        -0.000006     -0.001450      0.000938
      6.05062      9.90633      9.27272        -0.000849      0.000097      0.000754
      1.06547      4.48125     12.81633        -0.000011      0.000689      0.000908
      2.73759      8.03922      8.27630        -0.000027      0.000392     -0.000248
      1.87834      5.27076      9.36233        -0.000042      0.000145     -0.000091
      5.99219      6.75402      7.04117        -0.000051     -0.000033      0.000063
      2.51825      5.48589      5.99371        -0.000087      0.000245     -0.000218
      3.57706      8.78814      4.69170         0.000151     -0.000090      0.000431
      5.09448      3.52176      8.21035         0.000025     -0.000406     -0.000252
      1.76113      1.90482      6.76275        -0.000280      0.000952     -0.000866
      4.26492      3.05208     11.35377        -0.000008      0.000453     -0.000525
      6.64139      6.99495      3.69513        -0.000207     -0.000158      0.000108
      5.74249      4.21909      4.73670        -0.000210     -0.000222      0.000279
      3.73384      5.70564      2.41579        -0.000139     -0.000111      0.000195
      6.39429      4.48536      1.38543        -0.000142     -0.000380      0.000397
      7.39382      7.77826      0.13906         0.000579      0.000579     -0.000863
      2.65875      2.41192      3.62972         0.000936     -0.001236     -0.000462
      4.14168      9.14981      0.99889        -0.000072     -0.000024     -0.000431
      6.40950     10.18598      5.66875        -0.000856     -0.000237      0.000424
      3.41518      2.44355      9.46887        -0.000079     -0.000216      0.000056
 -----------------------------------------------------------------------------------
    total drift:                               -0.001215     -0.004381      0.002461
```

Strain 5 reversed is ε₅ = −1.5%.

```
point 1
DAV:  11    -0.242368769390E+03    0.12381E-05   -0.82872E-06  2280   0.872E-03
   1 F= -.24236877E+03 E0= -.24236877E+03  d E =-.104057E-12
  in kB       1.08645    -0.01349    -0.79908     0.84386    -0.61382     4.36235
  largest force 210.4 meV/Å
point 2
DAV:   8    -0.242379418906E+03    0.37755E-06   -0.26884E-06  1416   0.504E-03
   1 F= -.24237942E+03 E0= -.24237942E+03  d E =-.171582E-12
  in kB       0.26092    -0.20369     1.19106     0.30742     0.37751     1.37972
  largest force 12.4 meV/Å
point 3
DAV:   7    -0.242379352047E+03    0.52849E-06   -0.49982E-06  1816   0.562E-03
   1 F= -.24237935E+03 E0= -.24237935E+03  d E =-.308559E-13
  in kB       0.22610    -0.17463     1.10319     0.34612     0.30734     1.48363
  largest force 10.6 meV/Å
point 4
DAV:   6    -0.242379497185E+03   -0.11880E-05   -0.12414E-05  2232   0.797E-03
   1 F= -.24237950E+03 E0= -.24237950E+03  d E =-.858150E-13
  in kB       0.23558    -0.19252     1.04819     0.35516     0.30733     1.51245
  largest force 2.1 meV/Å
point 5
DAV:  14    -0.242379496800E+03   -0.21828E-10   -0.27096E-11  1192   0.832E-06
   1 F= -.24237950E+03 E0= -.24237950E+03  d E =-.900381E-13
  in kB       0.23389    -0.19039     1.04890     0.35501     0.30621     1.51275
  largest force 2.1 meV/Å
```

The last point's cell, positions and forces are:

```
  volume of cell :      796.95
      direct lattice vectors                 reciprocal lattice vectors
     6.121850300  0.001249700 -0.045904500     0.163362462 -0.030036159  0.000936698
     1.730700900  9.412655200 -0.012328400    -0.000200608  0.106245582 -0.023860726
     0.491851300  3.106331900 13.827549400     0.000542149 -0.000004987  0.072301230

 POSITION                                       TOTAL-FORCE (eV/Angst)
 -----------------------------------------------------------------------------------
      3.86743      7.46443     12.20513         0.000069     -0.000034     -0.000175
      2.75792      6.95089      9.92091        -0.000007      0.000130      0.000162
      1.63663      6.38521      7.61221         0.000131     -0.000104     -0.000099
      6.66149      5.85635      5.27784        -0.000165      0.000067      0.000162
      5.58157      5.34086      2.97575         0.000026     -0.000068     -0.000220
      4.48592      4.83479      0.67219        -0.000093      0.000055      0.000118
      2.20390      9.50511      0.52559        -0.000212      0.000201      0.000257
      4.41306     10.51930      5.11817        -0.000625      0.000178      0.000139
      4.87292      9.09592     12.84374         0.000039      0.000075      0.000019
      3.48486      3.18861      0.03519        -0.000095     -0.000169     -0.000234
      1.96208      7.79187     11.58217         0.000005      0.000119     -0.001003
      4.65397      6.61734     10.53200        -0.000177      0.000269      0.000216
      3.05449     11.01590     10.41095         0.000355     -0.000587     -0.000209
      5.66303      0.90857      2.09196         0.000679     -0.000525     -0.000908
      5.89683      9.90848      9.21391        -0.000531     -0.000567      0.000965
      0.86626      4.48769     12.81075        -0.000451      0.000263      0.000022
      2.60248      8.05403      8.23194        -0.000088      0.000360     -0.000110
      1.73473      5.27731      9.33223         0.000093      0.000022     -0.000160
      5.87255      6.74547      6.92559        -0.000099     -0.000259     -0.000798
      2.42718      5.48928      5.98381         0.000016      0.000189      0.000893
      3.50724      8.77960      4.63287        -0.000053     -0.000029     -0.000206
      4.95475      3.51171      8.15140        -0.001651      0.000375      0.000031
      1.67702      1.90599      6.71054         0.000829     -0.000636     -0.001801
      4.11412      3.07372     11.29973         0.001780      0.000407     -0.000754
      6.57794      6.99456      3.59848        -0.000109      0.000117      0.000207
      5.66883      4.20858      4.64943         0.000024     -0.000277     -0.000085
      3.68861      5.69367      2.33264        -0.000070     -0.000355     -0.000521
      6.37563      4.47537      1.32020         0.000054     -0.000039      0.000947
      7.40075      7.77259      0.00385        -0.000055     -0.000352     -0.000754
      2.60078      2.40354      3.58510        -0.000318     -0.000031      0.000436
      4.14238      9.14498      0.96575         0.000533      0.000283      0.001441
      6.33672     10.17940      5.60659         0.000312      0.000355      0.001587
      3.26827      2.45085      9.41866        -0.000146      0.000565      0.000434
 -----------------------------------------------------------------------------------
    total drift:                               -0.002015     -0.002216     -0.000806
```

Strain 6 is ε₆ = 1.5%.

```
point 1
DAV:  11    -0.242369066662E+03    0.13331E-05   -0.80658E-06  2288   0.876E-03
   1 F= -.24236907E+03 E0= -.24236907E+03  d E =-.220876E-14
  in kB       0.94300    -2.52949     0.48403    -4.28057    -0.08913    -0.84875
  largest force 226.7 meV/Å
point 2
DAV:   8    -0.242381363816E+03    0.19935E-06   -0.22155E-06  1400   0.467E-03
   1 F= -.24238136E+03 E0= -.24238136E+03  d E =-.602454E-15
  in kB      -0.02500    -0.24634    -0.47304    -0.83299     0.01109    -0.32231
  largest force 13.6 meV/Å
point 3
DAV:   7    -0.242381401372E+03    0.45343E-06   -0.19833E-06  1408   0.386E-03
   1 F= -.24238140E+03 E0= -.24238140E+03  d E =-.248341E-14
  in kB      -0.03972    -0.40962    -0.43902    -0.98872     0.00934    -0.36202
  largest force 6.6 meV/Å
point 4
DAV:   6    -0.242381434414E+03   -0.78261E-06   -0.25954E-06  1632   0.436E-03
   1 F= -.24238143E+03 E0= -.24238143E+03  d E =-.282162E-14
  in kB      -0.04175    -0.43381    -0.43949    -0.99096    -0.00281    -0.35257
  largest force 1.7 meV/Å
point 5
DAV:  14    -0.242381434276E+03    0.21646E-09    0.17055E-11  1192   0.553E-06
   1 F= -.24238143E+03 E0= -.24238143E+03  d E =-.600232E-14
  in kB      -0.04054    -0.43436    -0.43862    -0.99128    -0.00201    -0.35267
  largest force 1.8 meV/Å
```

The last point's cell, positions and forces are:

```
  volume of cell :      796.95
      direct lattice vectors                 reciprocal lattice vectors
     6.121859800  0.047163600  0.000009400     0.163589908 -0.031263083 -0.000288520
     1.801300700  9.425635500  0.000651900    -0.000818540  0.106251721 -0.023859221
     0.618888900  3.110798800 13.832016300    -0.000000073 -0.000004986  0.072297164

 POSITION                                       TOTAL-FORCE (eV/Angst)
 -----------------------------------------------------------------------------------
      4.01240      7.49269     12.23676         0.000060      0.000052      0.000062
      2.88407      6.96722      9.94422        -0.000225     -0.000353     -0.000082
      1.74114      6.39643      7.62470         0.000132      0.000254      0.000084
      6.74576      5.90605      5.32722         0.000009      0.000010     -0.000015
      5.64418      5.38618      3.01742         0.000111      0.000135      0.000056
      4.52666      4.86888      0.70582        -0.000079     -0.000045     -0.000119
      2.27839      9.52450      0.54199        -0.000273     -0.000421     -0.000069
      4.53008     10.55548      5.15333        -0.000308     -0.000188      0.000222
      5.02851      9.12239     12.87223        -0.000338     -0.000519      0.000011
      3.51432      3.22443      0.07241         0.000277      0.000453      0.000183
      2.10394      7.81424     11.61128        -0.000234      0.000839      0.000133
      4.78158      6.63733     10.55777         0.000045     -0.000415      0.000036
      3.21970     11.03302     10.43728        -0.000600      0.001480     -0.000842
      5.67390      0.96373      2.14315        -0.000282      0.000062     -0.000189
      6.06821      9.95299      9.23709         0.000195      0.000324     -0.000176
      0.99541      4.49302     12.81429        -0.000146     -0.000112      0.000078
      2.71879      8.06096      8.24701        -0.000429     -0.000702     -0.000257
      1.84768      5.29761      9.35340         0.000306      0.000831      0.000179
      5.97455      6.80003      6.98344        -0.000256      0.000305     -0.000085
      2.51505      5.49806      5.98855        -0.000088     -0.000571     -0.000146
      3.62099      8.81763      4.66523         0.000851      0.001198      0.000129
      5.04208      3.55642      8.18677         0.001034     -0.001077      0.000976
      1.73167      1.92394      6.73919        -0.000367      0.000375     -0.000089
      4.20565      3.08516     11.33090        -0.000332     -0.000529      0.000833
      6.65146      7.03640      3.64118        -0.000505     -0.000579     -0.000320
      5.74259      4.26156      4.69799         0.000147      0.000624      0.000292
      3.74779      5.73381      2.37409        -0.000252      0.000400      0.000013
      6.42091      4.51761      1.35335         0.000164     -0.000368      0.000048
      7.47020      7.83870      0.07093         0.001241      0.001237      0.000371
      2.64319      2.42629      3.60692        -0.000361     -0.000256     -0.000332
      4.21748      9.16776      0.98334         0.000014     -0.001051     -0.000031
      6.45599     10.21984      5.63782         0.000285     -0.001052     -0.000282
      3.36024      2.47589      9.44448         0.000204     -0.000341     -0.000672
 -----------------------------------------------------------------------------------
    total drift:                                0.000864     -0.005133      0.002846
```

Strain 6 reversed is ε₆ = −1.5%.

```
point 1
DAV:  11    -0.242368922890E+03    0.10533E-05   -0.84053E-06  2272   0.844E-03
   1 F= -.24236892E+03 E0= -.24236892E+03  d E =-.418859E-15
  in kB      -1.09491     2.36818    -0.70494     4.32645     0.13548     0.88118
  largest force 235.4 meV/Å
point 2
DAV:   8    -0.242381359239E+03    0.48223E-06   -0.30430E-06  1464   0.531E-03
   1 F= -.24238136E+03 E0= -.24238136E+03  d E =-.337431E-13
  in kB      -0.11336     0.16417     0.21613     0.90894     0.02183     0.34558
  largest force 9.6 meV/Å
point 3
DAV:   7    -0.242381373024E+03    0.63671E-06   -0.25234E-06  1504   0.410E-03
   1 F= -.24238137E+03 E0= -.24238137E+03  d E =-.119952E-12
  in kB      -0.16537     0.17732     0.15564     0.98781     0.00770     0.37357
  largest force 6.0 meV/Å
point 4
DAV:   6    -0.242381435074E+03   -0.10042E-05   -0.27250E-06  1696   0.460E-03
   1 F= -.24238144E+03 E0= -.24238144E+03  d E =-.972114E-13
  in kB      -0.20030     0.18169     0.15226     0.98904     0.00018     0.37437
  largest force 1.9 meV/Å
point 5
DAV:  14    -0.242381434841E+03   -0.63665E-10    0.69370E-12  1192   0.121E-05
   1 F= -.24238143E+03 E0= -.24238143E+03  d E =-.100620E-12
  in kB      -0.20008     0.18233     0.15110     0.98943     0.00002     0.37429
  largest force 1.1 meV/Å
```

The last point's cell, positions and forces are:

```
  volume of cell :      796.95
      direct lattice vectors                 reciprocal lattice vectors
     6.121841000 -0.044664200  0.000009400     0.163139342 -0.028812615 -0.000288520
     1.660110900  9.399674900  0.000651900     0.000775234  0.106251396 -0.023859222
     0.572293900  3.101865000 13.832016300    -0.000000147 -0.000004988  0.072297164

 POSITION                                       TOTAL-FORCE (eV/Angst)
 -----------------------------------------------------------------------------------
      3.90274      7.43155     12.23792        -0.000015      0.000065      0.000011
      2.78491      6.92255      9.94428         0.000019     -0.000005      0.000004
      1.65202      6.36970      7.62633        -0.000015     -0.000113     -0.000040
      6.66462      5.80765      5.32762         0.000052      0.000011     -0.000034
      5.56848      5.30249      3.01746        -0.000029      0.000040     -0.000015
      4.45763      4.80557      0.70547        -0.000002      0.000130      0.000017
      2.12900      9.49134      0.54262        -0.000045     -0.000437     -0.000083
      4.36805     10.48786      5.15154        -0.000365     -0.000381     -0.000155
      4.90547      9.06438     12.88190         0.000214      0.000206      0.000055
      3.45729      3.15963      0.06318        -0.000180     -0.000198     -0.000169
      1.99548      7.75477     11.61421         0.000318     -0.000492     -0.000036
      4.68279      6.58936     10.55731        -0.000108      0.000484      0.000101
      3.03735     10.98183     10.45429         0.000016     -0.000769     -0.000046
      5.66613      0.87011      2.14157         0.000332     -0.000087      0.000103
      5.87620      9.86321      9.25276        -0.001046     -0.000409      0.000157
      0.93621      4.47821     12.81629         0.000195      0.000121      0.000008
      2.62017      8.03325      8.25994         0.000471      0.000357      0.000194
      1.76471      5.25207      9.34127        -0.000080     -0.000469     -0.000198
      5.88945      6.69809      6.98265         0.000517     -0.000319     -0.000067
      2.43066      5.47728      5.98863        -0.000148      0.000279      0.000059
      3.46435      8.74881      4.66065        -0.000184     -0.000157      0.000224
      5.00412      3.47544      8.17046         0.000262     -0.000128     -0.000056
      1.70692      1.88812      6.73282         0.000457     -0.000422     -0.000370
      4.17613      3.04538     11.32080         0.000137      0.000629     -0.000314
      6.56801      6.95107      3.65137         0.000409      0.000296      0.000316
      5.66954      4.16445      4.68795        -0.000124     -0.000388     -0.000158
      3.67447      5.66311      2.37457         0.000444     -0.000416      0.000009
      6.34890      4.44087      1.35191        -0.000236      0.000276     -0.000114
      7.32319      7.71366      0.07099        -0.000685     -0.000259     -0.000054
      2.61966      2.38595      3.60671         0.000446     -0.000051      0.000332
      4.06670      9.12592      0.98201        -0.000387      0.000879      0.000032
      6.29091     10.14333      5.64022        -0.000380      0.001048      0.000162
      3.32185      2.42068      9.44383        -0.000259      0.000679      0.000126
 -----------------------------------------------------------------------------------
    total drift:                               -0.004172     -0.001171      0.003069
```

### From the stresses to their changes

With a finite basis, VASP's normal stresses carry an offset, which its energies don't, and which falls as one over the volume. It can be read from any strain that changes the volume, provided that both its cells settled and stayed in the same state. Between the two signs, Simpson's rule gives the work per volume as (σ₊ + 4σ₀ + σ₋)·ε/3, and the excess of that over the rise in energy per volume, divided by the change in relative volume, is the offset.

| strain | work (MPa) | rise in energy (MPa) | change in relative volume | offset (GPa) |
| --- | --- | --- | --- | --- |
| 1 | 0.24 | -0.18 | 0.020 | 0.021 |
| 2 | 0.26 | -0.17 | 0.020 | 0.021 |
| 3 | 0.24 | -0.18 | 0.020 | 0.021 |

Their median, 0.021 GPa, times the unstrained volume over the cell's own, is taken off every normal stress from here on. The values span 0.001 GPa. That leaves the unstrained cell with a stress of -0.004 -0.004 -0.005 0.000 0.000 0.000 GPa.

Strain 1. Less the offset, the relaxed stress is 0.182 0.049 0.084 0.023 0.024 -0.004 GPa, and the opposite strain's -0.221 -0.063 -0.099 -0.025 -0.025 0.006. Half their difference is 0.202 0.056 0.092 0.024 0.025 -0.005 GPa. From the first points, with the atoms clamped, it is 0.976 0.255 0.263 0.059 0.077 -0.068 GPa. The atoms relaxed away from where the strain put them. Taking half the difference between the two signs, the root mean square and the largest shift of each element are, in mÅ: Be 1.6 and 3.2; Si 3.7 and 5.2; Cl 12.0 and 23.1; Se 8.2 and 8.2.

Strain 2. Less the offset, the relaxed stress is 0.048 0.162 0.042 -0.011 -0.002 0.019 GPa, and the opposite strain's -0.064 -0.196 -0.059 0.013 0.003 -0.022. Half their difference is 0.056 0.179 0.051 -0.012 -0.003 0.020 GPa. From the first points, with the atoms clamped, it is 0.254 0.835 0.343 -0.008 0.007 0.163 GPa. The atoms relaxed away from where the strain put them. Taking half the difference between the two signs, the root mean square and the largest shift of each element are, in mÅ: Be 2.6 and 3.5; Si 3.7 and 4.0; Cl 11.3 and 24.6; Se 3.4 and 3.4.

Strain 3. Less the offset, the relaxed stress is 0.085 0.045 0.349 0.034 0.081 0.020 GPa, and the opposite strain's -0.100 -0.057 -0.384 -0.033 -0.077 -0.020. Half their difference is 0.092 0.051 0.367 0.034 0.079 0.020 GPa. From the first points, with the atoms clamped, it is 0.263 0.343 0.972 -0.016 -0.048 -0.040 GPa. The atoms relaxed away from where the strain put them. Taking half the difference between the two signs, the root mean square and the largest shift of each element are, in mÅ: Be 3.6 and 4.8; Si 2.5 and 2.9; Cl 11.7 and 27.6; Se 6.1 and 6.1.

Strain 4. Less the offset, the relaxed stress is 0.030 -0.027 0.042 0.100 0.031 0.000 GPa, and the opposite strain's -0.041 0.009 -0.060 -0.098 -0.030 0.001. Half their difference is 0.036 -0.018 0.051 0.099 0.031 0.000 GPa. From the first points, with the atoms clamped, it is 0.089 -0.012 -0.024 0.558 -0.063 0.011 GPa. The atoms relaxed away from where the strain put them. Taking half the difference between the two signs, the root mean square and the largest shift of each element are, in mÅ: Be 4.3 and 5.2; Si 4.4 and 4.9; Cl 13.7 and 21.9; Se 6.7 and 6.7.

Strain 5. Less the offset, the relaxed stress is 0.030 -0.010 0.110 0.031 0.150 0.037 GPa, and the opposite strain's -0.044 -0.002 -0.126 -0.031 -0.151 -0.036. Half their difference is 0.037 -0.004 0.118 0.031 0.150 0.036 GPa. From the first points, with the atoms clamped, it is 0.116 0.010 -0.071 -0.063 0.436 0.087 GPa. The atoms relaxed away from where the strain put them. Taking half the difference between the two signs, the root mean square and the largest shift of each element are, in mÅ: Be 4.9 and 7.7; Si 4.9 and 5.2; Cl 12.7 and 18.0; Se 4.5 and 4.5.

Strain 6. Less the offset, the relaxed stress is -0.017 0.022 0.023 0.000 0.035 0.099 GPa, and the opposite strain's -0.001 -0.039 -0.036 0.000 -0.037 -0.099. Half their difference is -0.008 0.031 0.029 0.000 0.036 0.099 GPa. From the first points, with the atoms clamped, it is -0.102 0.245 -0.059 0.011 0.086 0.430 GPa. The atoms relaxed away from where the strain put them. Taking half the difference between the two signs, the root mean square and the largest shift of each element are, in mÅ: Be 2.8 and 3.5; Si 2.9 and 3.4; Cl 12.0 and 23.1; Se 2.7 and 2.7.

### Checks

The energies give a second estimate of each strain's stiffness, ε·Cε/|ε|², which owes nothing to the stresses. It can be much noisier, since the number of plane waves changes in steps with the cell, and so is only a check against gross errors. The sag is the work done on a cell, by the trapezoid rule, less its rise in energy, as a mean over the two signs. It is near zero if the response is linear, and large if the atoms or electrons fell into another state.

| strain | stiffness from the stresses (GPa) | from the energies (GPa) | mean sag (meV/atom) | largest shift of an atom (mÅ) | largest stress that the fit misses (GPa) |
| --- | --- | --- | --- | --- | --- |
| 1 | 20.2 | 20.0 | 0.001 | 24.0 | 0.000 |
| 2 | 17.9 | 17.7 | 0.002 | 26.3 | 0.000 |
| 3 | 36.7 | 36.5 | 0.001 | 28.3 | 0.000 |
| 4 | 6.6 | 6.6 | 0.001 | 23.2 | 0.000 |
| 5 | 10.0 | 10.0 | 0.001 | 18.9 | 0.000 |
| 6 | 6.6 | 6.5 | 0.002 | 24.1 | 0.000 |

To test the k-mesh, strain 1's relaxed cells were calculated again on a 4×3×2 mesh, without relaxing further. Less the offset, the stress came out, in GPa, as:

```
strain 1          0.1826 0.0491 0.0837 0.0225 0.0240 -0.0045
strain 1 reversed -0.2216 -0.0624 -0.0993 -0.0252 -0.0254 0.0056
```

Divided by the strain's smallest component, 1%, the change in half their difference moves a constant by at most 0.03 GPa.

To test the strain's size, strain 6 was repeated at half of it.

For ε₆ = 0.75%, the points were:

```
point 1
DAV:  11    -0.242381058326E+03    0.14516E-05   -0.79931E-06  2264   0.889E-03
   1 F= -.24238106E+03 E0= -.24238106E+03  d E =-.299776E-14
  in kB       0.36738    -1.37059     0.15283    -2.14560    -0.04995    -0.42509
  largest force 114.7 meV/Å
point 2
DAV:   7    -0.242384142079E+03   -0.13413E-06   -0.74047E-06  2184   0.770E-03
   1 F= -.24238414E+03 E0= -.24238414E+03  d E =-.109151E-13
  in kB      -0.12731    -0.24339    -0.33008    -0.42448     0.00358    -0.16198
  largest force 6.6 meV/Å
point 3
DAV:   6    -0.242384151634E+03   -0.65892E-06   -0.18796E-06  1456   0.406E-03
   1 F= -.24238415E+03 E0= -.24238415E+03  d E =-.122185E-13
  in kB      -0.11915    -0.30976    -0.30456    -0.49231     0.00393    -0.17883
  largest force 1.6 meV/Å
point 4
DAV:   5    -0.242384151519E+03   -0.28813E-08   -0.26763E-08  1216   0.561E-04
   1 F= -.24238415E+03 E0= -.24238415E+03  d E =-.136040E-13
  in kB      -0.11989    -0.30841    -0.30583    -0.49157     0.00362    -0.17852
  largest force 2.6 meV/Å
```

For ε₆ = −0.75%, the points were:

```
point 1
DAV:  11    -0.242381058605E+03    0.11158E-05   -0.81817E-06  2272   0.835E-03
   1 F= -.24238106E+03 E0= -.24238106E+03  d E =-.547543E-14
  in kB      -0.64992     1.07969    -0.44114     2.15690     0.06245     0.43892
  largest force 116.3 meV/Å
point 2
DAV:   7    -0.242384158334E+03    0.16375E-07   -0.87563E-06  2248   0.838E-03
   1 F= -.24238416E+03 E0= -.24238416E+03  d E =-.172863E-13
  in kB      -0.17004    -0.04200     0.01655     0.44126     0.00884     0.17021
  largest force 5.0 meV/Å
point 3
DAV:   6    -0.242384168218E+03   -0.76239E-06   -0.19433E-06  1560   0.404E-03
   1 F= -.24238417E+03 E0= -.24238417E+03  d E =-.376727E-13
  in kB      -0.18758    -0.01005    -0.00837     0.48592     0.00161     0.18620
  largest force 1.3 meV/Å
point 4
DAV:   5    -0.242384168067E+03   -0.16807E-08   -0.20424E-08  1216   0.479E-04
   1 F= -.24238417E+03 E0= -.24238417E+03  d E =-.433164E-13
  in kB      -0.18696    -0.01080    -0.00683     0.48564     0.00216     0.18614
  largest force 2.1 meV/Å
```

Less the offset, the relaxed stress is -0.009 0.010 0.010 0.000 0.018 0.049 GPa, and the opposite strain's -0.002 -0.020 -0.020 0.000 -0.019 -0.049. Half their difference is -0.003 0.015 0.015 0.000 0.018 0.049 GPa. Doubled, that is -0.007 0.030 0.030 0.000 0.036 0.098 GPa, against the whole strain's -0.008 0.031 0.029 0.000 0.036 0.099. The difference has a part of 0.0002 GPa that is common to the three normal stresses, and at most 0.0013 GPa besides. The first is read as noise in the pressure, which any strain would have, and over a normal strain of 1% it is 0.02 GPa in a constant. The second holds noise as well as any curvature, and over the whole strain's smallest component, 1.5%, it is 0.09 GPa.

### The tensor

A least-squares fit of a tensor with the crystal's symmetry to all these stresses has 15 to spare. It leaves at most 0.03 GPa unexplained in a constant, and a standard deviation of 0.02 GPa. With the atoms relaxed it is, in GPa:

```
    20.2      5.6      9.2      2.4      2.5     -0.5
     5.6     17.9      5.1     -1.2     -0.3      2.1
     9.2      5.1     36.7      3.4      7.9      2.0
     2.4     -1.2      3.4      6.6      2.0      0.0
     2.5     -0.3      7.9      2.0     10.0      2.4
    -0.5      2.1      2.0      0.0      2.4      6.6
```

With the atoms clamped it is:

```
    97.6     25.5     26.3      5.9      7.7     -6.8
    25.5     83.5     34.3     -0.8      0.7     16.3
    26.3     34.3     97.2     -1.6     -4.8     -4.0
     5.9     -0.8     -1.6     37.2     -4.2      0.7
     7.7      0.7     -4.8     -4.2     29.1      5.8
    -6.8     16.3     -4.0      0.7      5.8     28.7
```

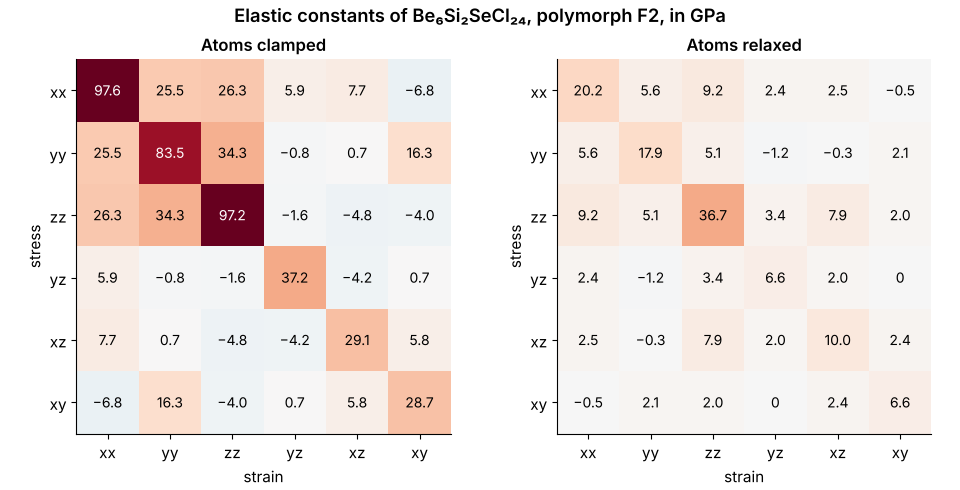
The elastic constants of polymorph F2 in GPa, with the atoms carried along by the strain (left) and after they relax (right). The atoms' own relaxation lowers the six diagonal constants by 62 to 82%.

The error bar of a constant is taken as the root of the summed squares of the fit's scatter, the change with the mesh and the change with the size of the strain, which is √(0.02² + 0.03² + 0.09²) = 0.10 GPa. A constant with an index of 1, 2 or 3 also has the noise in the pressure, which makes √(0.10² + 0.02²) = 0.10 GPa. It covers those alone, as far as the runs here test them. It leaves out the cutoff, the Fourier grids, the limit on forces, the stress left in the unstrained cell, the functional's error and the effect of temperature.

A crystal is mechanically stable if every strain costs energy, which needs all six eigenvalues to be positive in Kelvin's form, where each shear's row and column is multiplied by √2. They are 8.0, 9.8, 15.3, 17.3, 21.7 and 49.0 GPa. It is mechanically stable, since the tensor's least eigenvalue is 8.0 GPa, for a strain in the proportions ε₁ = 0.36, ε₂ = −0.5, ε₃ = 0.1, ε₄ = −0.19, ε₅ = −0.65, ε₆ = 1. This tests uniform strains only. The atoms relax within each strained cell's own size and symmetry, so an unstable vibration need not show.

### A polycrystal's moduli

The compliance is the tensor's inverse. In 1/TPa it is:

```
   63.62   -20.15   -10.62   -18.49    -8.29    17.49
  -20.15    68.83    -8.18    18.89    15.60   -26.22
  -10.62    -8.18    37.26    -9.02   -24.93    -0.32
  -18.49    18.89    -9.02   173.87   -24.53     4.65
   -8.29    15.60   -24.93   -24.53   138.56   -48.96
   17.49   -26.22    -0.32     4.65   -48.96   179.07
```

Voigt's bound gives every grain the same strain. With A = C₁₁ + C₂₂ + C₃₃ = 74.8, B = C₁₂ + C₁₃ + C₂₃ = 19.9 and D = C₄₄ + C₅₅ + C₆₆ = 23.2 GPa, the bulk modulus is (A + 2B)/9 = 12.7 GPa and the shear modulus (A − B + 3D)/15 = 8.3 GPa. Reuss's bound gives every grain the same stress. The same sums of the compliance are A′ = 169.71, B′ = -38.94 and D′ = 491.50 per TPa, so the bulk modulus is 1/(A′ + 2B′) = 10.9 GPa and the shear modulus 15/(4A′ − 4B′ + 3D′) = 6.5 GPa.

Hill's means of the two bounds are K = 11.8 GPa and G = 7.4 GPa. Young's modulus is then 9KG/(3K + G) = 18.4 GPa, and Poisson's ratio (3K − 2G)/(6K + 2G) = 0.241. The universal index of anisotropy comes from the ratios of the bounds, as 5 × 8.306/6.496 + 12.728/10.890 − 6 = 1.56, where an isotropic solid has 0.

Pugh's ratio K/G is 1.60. The larger it is, the more easily the crystal shears for its resistance to compression.

### How it depends on direction

Written with four indices, C_ijkl is the entry of Voigt's matrix, and S_ijkl is that of the compliance above, halved for each of its two pairs of indices that is a shear. Along a unit vector n, Young's modulus is 1/(S_ijkl n_i n_j n_k n_l), and the linear compressibility, by which a pressure shortens that direction, is S_ijkk n_i n_j. The shear modulus and Poisson's ratio also depend on a second direction at right angles, so the table has their ranges. The squares of the three sound speeds are the eigenvalues of C_ijkl n_j n_l over the density. The directions are those of the conventional cell.

| direction | Young's modulus (GPa) | linear compressibility (1/TPa) | shear modulus (GPa) | Poisson's ratio | sound speeds (km/s) |
| --- | --- | --- | --- | --- | --- |
| [1 0 0] | 15.7 | 32.85 | 4.7 to 9.4 | 0.08 to 0.41 | 1.54, 2.24, 3.09 |
| [0 1 0] | 16.7 | 38.64 | 4.7 to 6.4 | 0.13 to 0.22 | 1.51, 1.92, 3.01 |
| [0 0 1] | 28.1 | 16.91 | 5.3 to 8.2 | 0.12 to 0.40 | 1.59, 1.96, 4.37 |
| [1 1 0] | 16.6 | 32.91 | 4.6 to 9.4 | 0.06 to 0.39 | 1.50, 2.25, 3.12 |
| [1 −1 0] | 12.1 | 42.61 | 4.9 to 8.6 | 0.01 to 0.48 | 1.51, 2.00, 2.70 |
| [1 0 1] | 44.1 | 13.05 | 4.9 to 7.7 | 0.02 to 0.40 | 1.51, 1.88, 4.65 |
| [1 0 −1] | 17.7 | 26.17 | 5.0 to 10.8 | 0.06 to 0.48 | 1.59, 2.23, 3.62 |
| [0 1 1] | 16.2 | 21.89 | 8.0 to 8.5 | 0.29 to 0.35 | 1.89, 1.94, 3.98 |
| [0 1 −1] | 18.4 | 26.47 | 4.8 to 11.0 | 0.08 to 0.44 | 1.54, 2.24, 3.64 |
| [1 1 1] | 22.3 | 18.40 | 5.6 to 9.5 | 0.17 to 0.42 | 1.62, 2.03, 4.24 |
| [1 1 −1] | 14.5 | 31.65 | 6.0 to 9.0 | 0.13 to 0.41 | 1.76, 2.16, 3.14 |
| [1 −1 1] | 18.0 | 22.59 | 5.6 to 10.7 | 0.18 to 0.41 | 1.62, 2.11, 3.99 |
| [1 −1 −1] | 13.8 | 28.19 | 6.3 to 11.1 | 0.22 to 0.39 | 1.75, 2.24, 3.46 |

Over all directions, given as Cartesian unit vectors, Young's modulus runs from 11.4 GPa along (-0.54, 0.74, -0.39) to 44.1 GPa along (0.43, 0.19, 0.88), and the linear compressibility runs from 13.04 per TPa along (0.44, 0.21, 0.87) to 42.61 per TPa along (-0.41, 0.91, -0.01). The shear modulus runs from 4.0 to 12.2 GPa, and Poisson's ratio from 0.01 to 0.49.

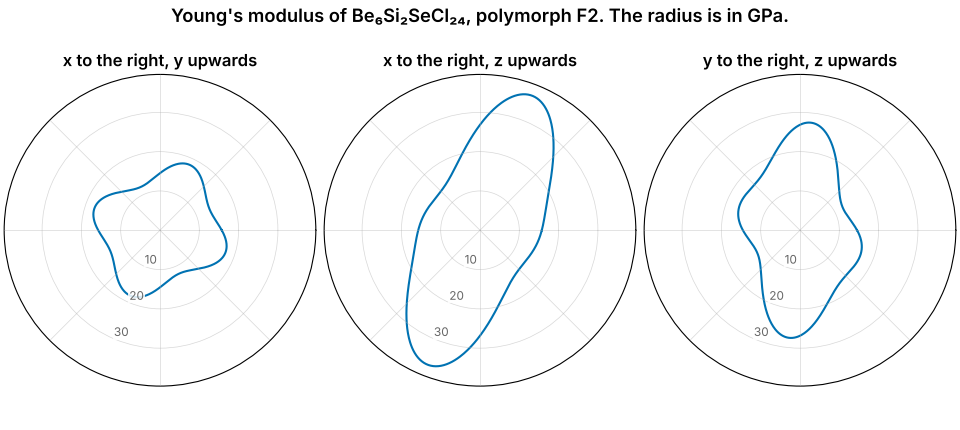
Young's modulus of polymorph F2 along each direction in the three Cartesian planes. An isotropic solid would give three equal circles. Over all directions, in these planes or not, it runs from 11.4 to 44.1 GPa.

### Sound and the Debye temperature

With the standard atomic masses, the cell's 1040.01 u in 797.00 Å³ make a density ρ of 2.167 g/cm³. In a polycrystal the longitudinal speed is √((K + 4G/3)/ρ) = 3.163 km/s and the transverse √(G/ρ) = 1.848 km/s. With these as v_l and v_t, Debye's mean speed is v = [(2/v_t³ + 1/v_l³)/3]^(−1/3) = 2.050 km/s. Averaging the single crystal's own 1/v³ over directions gives 1.973 km/s instead. With 33 atoms in the cell, Debye's wave number is k_D = (6π² N/V)^(1/3) = 1.3485 per Å, and the Debye temperature is ħ k_D v/k_B = 211 K. It governs the lattice's heat capacity at low temperatures, and ignores the optical branches.

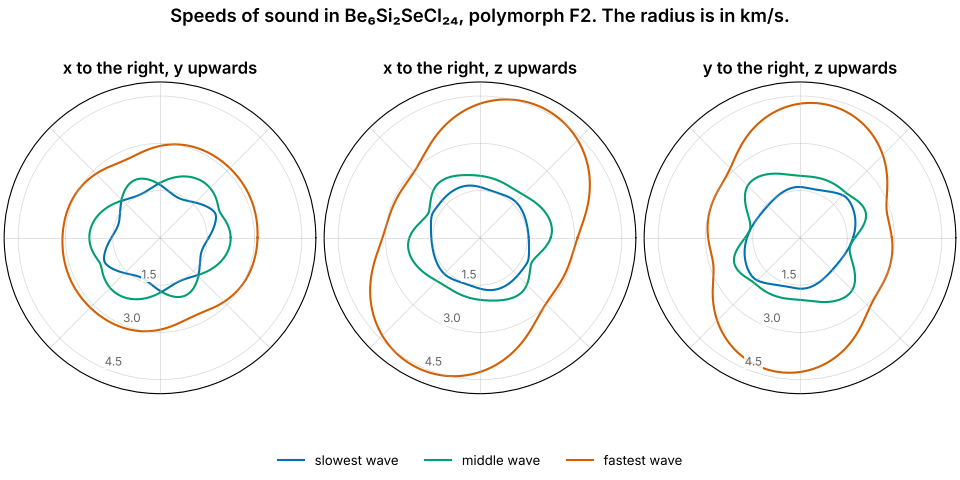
The phase speeds of the three sound waves of polymorph F2 along each direction in the three Cartesian planes. In these planes the slowest falls to 1.39 km/s, and the fastest reaches 4.58 km/s.

For error bars, the working above was repeated on 1,000 tensors. In each, every independent constant was shifted by a Gaussian draw with a standard deviation of 0.10 GPa. The noise in the pressure, 0.02 GPa, was drawn once for all the constants whose indices are both at most 3, and separately for each that has one such index. Half the range that holds the middle 68% of the results gives K = 11.81 ± 0.05 GPa, G = 7.40 ± 0.05 GPa, a Young's modulus of 18.4 ± 0.1 GPa, a Poisson's ratio of 0.241 ± 0.002, a longitudinal speed of 3.16 ± 0.01 km/s, a transverse speed of 1.85 ± 0.01 km/s and a Debye temperature of 211 ± 1 K. These leave out the uncertainty of Hill's mean itself, which the bounds put within ±0.9 GPa for K and ±0.9 GPa for G.

### Films

A film that is held to a substrate has an equal strain e in its plane and no stress on its faces. Its energy per volume is M e², where M is the plane's biaxial modulus, and its strain along the normal is proportional to e. The tensor gives these for the low-index planes:

| plane | biaxial modulus (GPa) | normal strain over e | energy at a misfit of 2% (meV/atom) |
| --- | --- | --- | --- |
| (1 0 0) | 26.3 | -0.61 | 1.6 |
| (0 1 0) | 36.5 | -0.52 | 2.2 |
| (0 0 1) | 21.8 | -0.41 | 1.3 |
| (1 1 0) | 24.3 | -0.85 | 1.5 |
| (1 0 1) | 20.6 | -0.64 | 1.2 |
| (1 0 −1) | 32.9 | -0.60 | 2.0 |
| (1 −1 0) | 26.1 | -0.79 | 1.6 |
| (0 1 1) | 19.3 | -0.91 | 1.2 |
| (0 1 −1) | 24.7 | -0.66 | 1.5 |
| (1 1 1) | 21.3 | -0.65 | 1.3 |
| (1 1 −1) | 28.3 | -0.90 | 1.7 |
| (1 −1 1) | 19.1 | -0.92 | 1.1 |
| (1 −1 −1) | 36.7 | -0.49 | 2.2 |

### How far to trust it

These are the constants of a perfect crystal at 0 K without vibrations. Warming usually softens a crystal, and pores soften a polycrystal much more. No error bar here covers the functional's own error. The cell has no centre of inversion, so a strain may polarise it. These constants are at zero electric field, and the sound speeds leave out the stiffening that such a polarisation would bring.

## Ideal strength of Be6Si2SeCl24, polymorph F2

The ideal strength is the highest stress that a perfect crystal bears before it gives way. A real one fails at its flaws far sooner, but the ideal strength sets the limit, and shows which bonds go first and whether shear or tension is the easier way to fail.

The values are for this polymorph's structure F2-1.

The settings and the unstrained structure are those of the elastic constants: VASP with plane waves up to 600 eV and r²SCAN+rVV10, in a cell of 33 atoms with a 3×2×2 k-mesh. There is no spin polarisation or spin–orbit coupling. A load is applied in steps, each to the last one's relaxed cell. One strain is imposed, and the other five and the atoms relax until those stresses match the unstrained cell's, to forces under 10 meV/Å, or 20 after eight points. A relaxation starts from a guess in the open learned potential PET-OMat, where that stays near the start. That guess could break a bond too soon, so where the stress falls by over 3% straight after its highest, the step is done again without it. A load ends once its stress has fallen by about 2% from its highest, or after twelve steps, or at a step that doesn't settle. So only the first peak is found, which may be a slip or a change of structure rather than a fracture. The first pull is across the most widely spaced planes. The shear slides the most widely spaced planes along their shortest repeat, in one sense only. The cell keeps whatever symmetry the load leaves it, so a weaker way of failing that breaks that symmetry, or needs a larger cell, would be missed. The numbers of k-points and of points in the Fourier grids stay as they were, so along a stretch the k-mesh gets finer and the grids coarser.

For each point the listings have VASP's last cycle, its energy in eV and its stress, and then the largest force. The stress is in kbar, in the order xx, yy, zz, xy, yz, zx, and is positive in compression. In the tables it is multiplied by −0.1 and resolved on the load. It is the true stress, and the strain is the engineering one. Normal stresses first have the finite basis's offset taken off, which is 0.021 GPa, with tension positive, times the unstrained volume over the cell's own. The unstrained cell keeps a stress of -0.004 -0.004 -0.005 0.000 0.000 0.000 GPa, with tension positive and in the order xx, yy, zz, yz, xz, xy. Indices are the conventional cell's, and Cartesian directions refer to the frame that has x along a and y in the plane of a and b. The unstrained cell's last point was:

```
DAV:   5    -0.242385066893E+03   -0.42855E-08   -0.41802E-08  1168   0.687E-04
   1 F= -.24238507E+03 E0= -.24238507E+03  d E =-.222041E-13
  in kB      -0.17139    -0.17390    -0.16206     0.00081     0.00047     0.00400
```

Gaps are followed on the k-mesh alone, whose points are in the calculated cell's reciprocal vectors, so the true one may be smaller.

The levels, in eV, are:

```
on the mesh  k = 0.0000 0.5000 0.0000  highest filled 0.3191  lowest empty 3.2540
on the mesh  k = 0.3333 0.0000 0.5000  highest filled 0.2457  lowest empty 3.2155
```

The gap is 3.2155 − 0.3191 = 2.8964 eV.

### The pull across (0 0 1)

In Cartesian axes the pull is along (0.00, 0.00, 1.00). Each step adds a strain of 4% to the last cell. At step 4 the stress fell when the relaxation started from the guess, so that run is set aside, and from that step on the listings are of runs without one.

Step 1:

```
point 1
DAV:  11    -0.242295451677E+03    0.15134E-05   -0.64960E-06  2224   0.821E-03
   1 F= -.24229545E+03 E0= -.24229545E+03  d E =-.654148E-25
  in kB       0.43566     0.46351    -7.83004     0.02331     0.09723     0.10525
  largest force 31.3 meV/Å
point 2
DAV:   8    -0.242297679645E+03    0.79627E-06   -0.11934E-05  2416   0.990E-03
   1 F= -.24229768E+03 E0= -.24229768E+03  d E =-.122436E-10
  in kB      -0.14952    -0.17364    -8.47128     0.04039    -0.01331     0.01508
  largest force 29.6 meV/Å
point 3
DAV:   8    -0.242298330839E+03    0.90548E-06   -0.38596E-06  1696   0.462E-03
   1 F= -.24229833E+03 E0= -.24229833E+03  d E =-.110202E-22
  in kB      -0.17722    -0.15623    -8.30204    -0.01567    -0.00618    -0.02183
  largest force 11.4 meV/Å
point 4
DAV:   7    -0.242298391900E+03   -0.68037E-06   -0.92400E-07  1216   0.313E-03
   1 F= -.24229839E+03 E0= -.24229839E+03  d E =-.142891E-23
  in kB      -0.13879    -0.12973    -8.26127    -0.00154     0.00056    -0.00032
  largest force 1.8 meV/Å
```

The last point's cell, positions and forces are:

```
  volume of cell :      814.75
      direct lattice vectors                 reciprocal lattice vectors
     6.077646940  0.016790008 -0.106799110     0.164664567 -0.030733028  0.002407256
     1.742162700  9.327394522 -0.088644319    -0.000687461  0.107127739 -0.022279887
     0.347772669  2.987741221 14.355139134     0.001220823  0.000432877  0.069541793

 POSITION                                       TOTAL-FORCE (eV/Angst)
 -----------------------------------------------------------------------------------
      3.72262      7.33337     12.61045        -0.000035      0.000030     -0.000050
      2.65142      6.83528     10.24729        -0.000111      0.000028     -0.000120
      1.56355      6.27143      7.86069        -0.000104      0.000184     -0.000038
      6.56423      5.78613      5.39150        -0.000037      0.000006      0.000060
      5.51136      5.28619      3.01349        -0.000031     -0.000027     -0.000010
      4.44585      4.80697      0.62970        -0.000045     -0.000039     -0.000059
      2.20365      9.41802      0.47598         0.000164     -0.000054     -0.000174
      4.34387     10.39623      5.23389         0.000038     -0.000191     -0.000014
      4.72758      8.94638     13.31287        -0.000114     -0.000058     -0.000013
      3.44200      3.18190     -0.07070         0.000009     -0.000188      0.000181
      1.83381      7.65652     11.91854         0.000030      0.000187      0.000312
      4.53074      6.50788     10.92668         0.000041     -0.000020     -0.000133
      2.99928     10.83408     10.71503        -0.000628      0.000243     -0.000666
      5.59599      0.90810      2.05902         0.000338      0.000193      0.000423
      5.79597      9.74063      9.40363         0.000668     -0.000663      0.000349
      0.71668      4.35802     13.35450        -0.000147      0.000254     -0.000473
      2.53549      7.92307      8.53392         0.000007      0.000008     -0.000187
      1.62751      5.17495      9.60261         0.000199      0.000253      0.000343
      5.76760      6.65029      7.05912        -0.000179     -0.000246      0.000099
      2.35810      5.39656      6.21469        -0.000030      0.000032     -0.000158
      3.43430      8.66108      4.73704        -0.000216     -0.000534      0.000468
      4.81406      3.42930      8.41598         0.001515     -0.000527      0.000714
      1.60602      1.85662      6.91415         0.000334      0.001021      0.000306
      4.05791      2.97873     11.58677        -0.000253      0.000426      0.000806
      6.51212      6.92059      3.69652        -0.000313     -0.000058     -0.000244
      5.56293      4.15911      4.70436        -0.000043     -0.000107      0.000344
      3.63550      5.64148      2.30688        -0.000059     -0.000059      0.000247
      6.31861      4.44198      1.34306        -0.000044      0.000068     -0.000172
      7.36706      7.69920     -0.12114        -0.000340     -0.000089      0.000310
      2.51917      2.36227      3.77265        -0.000164      0.000032     -0.000635
      4.14040      9.07525      0.93237         0.000123     -0.000266     -0.000438
      6.26889     10.05737      5.71582         0.000016     -0.000075     -0.000409
      3.15985      2.36301      9.72758        -0.000587      0.000236     -0.000971
 -----------------------------------------------------------------------------------
    total drift:                                0.002354      0.003653     -0.000512
```

The levels, in eV, are:

```
on the mesh  k = 0.0000 0.5000 0.0000  highest filled 0.1402  lowest empty 3.0759
on the mesh  k = 0.3333 0.0000 0.5000  highest filled 0.0627  lowest empty 3.0425
```

The gap is 3.0425 − 0.1402 = 2.9023 eV.

Step 2:

```
point 1
DAV:  11    -0.242082747525E+03    0.13805E-05   -0.60463E-06  2192   0.780E-03
   1 F= -.24208275E+03 E0= -.24208275E+03  d E =-.679091E-14
  in kB       0.79772     0.60028   -12.36630     0.08487     0.04921     0.10358
  largest force 38.1 meV/Å
point 2
DAV:   9    -0.242086225834E+03    0.68141E-06   -0.24461E-06  1600   0.495E-03
   1 F= -.24208623E+03 E0= -.24208623E+03  d E =-.692844E-11
  in kB      -0.15623    -0.21184   -12.98529     0.07205    -0.03601     0.03399
  largest force 57.6 meV/Å
point 3
DAV:   7    -0.242087829977E+03    0.16280E-05   -0.11919E-05  2216   0.923E-03
   1 F= -.24208783E+03 E0= -.24208783E+03  d E =-.109950E-16
  in kB      -0.17908    -0.12108   -12.60320    -0.02338     0.01863    -0.03207
  largest force 21.1 meV/Å
point 4
DAV:   7    -0.242087917796E+03   -0.67534E-06   -0.17928E-06  1264   0.410E-03
   1 F= -.24208792E+03 E0= -.24208792E+03  d E =-.400034E-16
  in kB      -0.07500    -0.07621   -12.52568    -0.00224     0.00248     0.00026
  largest force 4.3 meV/Å
```

The last point's cell, positions and forces are:

```
  volume of cell :      837.98
      direct lattice vectors                 reciprocal lattice vectors
     6.075626101  0.057517286 -0.266825167     0.165170011 -0.032057758  0.006248862
     1.804191012  9.251525876 -0.226453315    -0.001919260  0.107964523 -0.020428655
    -0.016557270  2.817472225 14.891769490     0.002930269  0.001067375  0.066952501

 POSITION                                       TOTAL-FORCE (eV/Angst)
 -----------------------------------------------------------------------------------
      3.42571      7.19096     12.93840         0.000031      0.000360      0.000105
      2.43459      6.71176     10.50659         0.000335      0.000036     -0.000072
      1.40365      6.13313      8.06440         0.000077      0.000096      0.000080
      6.43552      5.71210      5.38490        -0.000243     -0.000152      0.000332
      5.43092      5.23587      2.94803        -0.000230     -0.000039      0.000227
      4.42915      4.79456      0.49745        -0.000020      0.000183      0.000260
      2.23460      9.33586      0.38959        -0.000173     -0.000170      0.000710
      4.24859     10.26072      5.26709        -0.000199     -0.000115      0.000144
      4.42484      8.77589     13.71693         0.000511      0.000348      0.000158
      3.40693      6.01834     14.61550        -0.000333     -0.000563      0.000293
      1.57180      7.53662     12.16124         0.000117      0.000934      0.000773
      4.28525      6.38370     11.26619         0.000067     -0.000053     -0.000237
      2.90950     10.64138     10.89971        -0.001731     -0.000280      0.001229
      5.53511      0.92189      1.94384         0.000589      0.000027      0.001242
      5.64791      9.56626      9.45164         0.001575     -0.002020     -0.003103
      0.34145      4.18141     13.93988        -0.001459      0.001214     -0.001657
      2.38634      7.77017      8.76454         0.000207      0.000901     -0.000123
      1.41300      5.05811      9.82736        -0.000223      0.000176      0.000701
      5.61583      6.54824      7.06119        -0.000404      0.000238      0.000463
      2.21330      5.27206      6.41391        -0.000129     -0.000245     -0.000132
      3.34008      8.53021      4.75153        -0.000047     -0.000952      0.000091
      4.57859      3.33971      8.62492         0.001444      0.001539      0.000156
      1.44170      1.77786      7.09039        -0.000024      0.001825      0.000277
      3.92145      2.85596     11.80284         0.001209     -0.002656      0.002536
      6.43327      6.85002      3.68368         0.000177      0.000090      0.000042
      5.42245      4.10895      4.64765        -0.000330     -0.000441      0.000364
      3.57896      5.59608      2.17828        -0.000053      0.000390      0.000457
      6.27587      4.41450      1.27958         0.000052     -0.000460     -0.000238
      7.41077      7.65870     -0.39638         0.000317     -0.000834      0.000171
      2.37053      2.30858      3.94792        -0.000490     -0.000503     -0.001035
      4.16680      9.01310      0.87457         0.000972      0.000481     -0.000227
      6.17351      9.92777      5.75145        -0.000046      0.000259     -0.000006
      2.95969      2.25896      9.97184        -0.001548      0.000389     -0.003980
 -----------------------------------------------------------------------------------
    total drift:                                0.002168     -0.002380      0.000510
```

The levels, in eV, are:

```
on the mesh  k = 0.0000 0.5000 0.0000  highest filled -0.0716  lowest empty 2.8744
on the mesh  k = 0.3333 0.0000 0.5000  highest filled -0.1536  lowest empty 2.8459
```

The gap is 2.8459 − (-0.0716) = 2.9175 eV.

Step 3:

```
point 1
DAV:  11    -0.241801028579E+03    0.12237E-05   -0.56984E-06  2112   0.750E-03
   1 F= -.24180103E+03 E0= -.24180103E+03  d E =-.336866E-19
  in kB       1.02432     0.70693   -14.72206     0.07227    -0.00023    -0.12042
  largest force 58.1 meV/Å
point 2
DAV:   9    -0.241808989457E+03    0.51839E-06   -0.65650E-06  2304   0.778E-03
   1 F= -.24180899E+03 E0= -.24180899E+03  d E =-.193871E-17
  in kB      -0.17474    -0.12675   -15.02649     0.12404    -0.05490     0.07223
  largest force 123.8 meV/Å
point 3
DAV:   8    -0.241812001964E+03    0.74875E-06   -0.72220E-06  2216   0.759E-03
   1 F= -.24181200E+03 E0= -.24181200E+03  d E =-.536940E-14
  in kB      -0.09958     0.01222   -14.26930    -0.02126     0.01455    -0.01642
  largest force 33.8 meV/Å
point 4
DAV:   7    -0.241812255693E+03    0.62999E-06   -0.33993E-06  1688   0.519E-03
   1 F= -.24181226E+03 E0= -.24181226E+03  d E =-.540026E-15
  in kB      -0.09232    -0.05672   -14.27775     0.00939    -0.00656     0.01583
  largest force 5.6 meV/Å
```

The last point's cell, positions and forces are:

```
  volume of cell :      869.44
      direct lattice vectors                 reciprocal lattice vectors
     6.109174130  0.108751477 -0.483152226     0.165163982 -0.033371188  0.011148377
     1.891938795  9.222985687 -0.421420751    -0.003373376  0.108281421 -0.018281557
    -0.519128878  2.592534524 15.451339281     0.005072553  0.001909781  0.064569298

 POSITION                                       TOTAL-FORCE (eV/Angst)
 -----------------------------------------------------------------------------------
      3.03050      7.03492     13.22896        -0.000402      0.000517     -0.000152
      2.15759      6.57181     10.72971         0.000202      0.000138      0.000098
      1.19455      5.98066      8.24155         0.000014     -0.000428     -0.000083
      6.29124      5.64736      5.30380         0.000047     -0.000369      0.000300
      5.34393      5.20722      2.81467        -0.000110      0.000020      0.000378
      4.42251      4.81377      0.30283        -0.000332      0.000460      0.000365
      2.26543      9.29767      0.27729        -0.000536      0.000649      0.001243
      4.12878     10.15793      5.23553         0.000000      0.000250      0.000371
      4.00856      8.59068     14.09352         0.000822      0.000218     -0.000027
      2.89720      5.85129     14.90010        -0.000625     -0.000679      0.000065
      1.23679      7.42921     12.34227         0.000260      0.000535     -0.000084
      3.96238      6.22890     11.59208        -0.000373     -0.000232      0.000440
      2.82091     10.45145     10.99747         0.000110      0.000715      0.001174
      5.47361      0.94395      1.79449        -0.000734     -0.000244      0.000812
      5.47837      9.40830      9.37596         0.001535     -0.003272     -0.001385
     -0.18491      3.95871     14.58986        -0.001037      0.001207     -0.000797
      2.19784      7.59675      8.96326        -0.000311      0.000953      0.000150
      1.14257      4.92269     10.01776         0.000119     -0.000158      0.000727
      5.44935      6.45219      6.98747         0.000088     -0.000038      0.000681
      2.01725      5.13754      6.58488        -0.000463     -0.000175      0.000088
      3.22158      8.43607      4.68917        -0.000358     -0.001331     -0.000099
      4.30044      3.23459      8.81349         0.002120      0.000361     -0.000955
      1.21928      1.67831      7.25648        -0.000027      0.001580      0.000015
      3.76975      2.67148     11.98440         0.002511     -0.001157      0.002506
      6.33997      6.80031      3.60817         0.000264      0.000347     -0.000319
      5.26504      4.07285      4.51286        -0.000360     -0.000465     -0.000015
      3.52384      5.58169      1.97863        -0.000028      0.000317      0.000343
      6.23611      4.40739      1.15666        -0.000081     -0.000352     -0.000380
      7.49092      7.67739     -0.76614        -0.001568     -0.000537      0.000558
      2.17916      2.25207      4.12633        -0.000194     -0.000911     -0.001426
      4.18874      8.98562      0.80133         0.001029      0.000215      0.000396
      6.05189      9.82572      5.72692        -0.000061     -0.000091      0.000081
      2.72607      2.12173     10.18646        -0.001521      0.001955     -0.005070
 -----------------------------------------------------------------------------------
    total drift:                                0.000612     -0.001093     -0.003082
```

The levels, in eV, are:

```
on the mesh  k = 0.0000 0.5000 0.5000  highest filled -0.3358  lowest empty 2.6208
on the mesh  k = 0.3333 0.0000 0.5000  highest filled -0.4207  lowest empty 2.5980
```

The gap is 2.5980 − (-0.3358) = 2.9338 eV.

Step 4:

```
point 1
DAV:  11    -0.241173839340E+03    0.15366E-05   -0.58653E-06  2112   0.876E-03
   1 F= -.24117384E+03 E0= -.24117384E+03  d E =-.287670E-12
  in kB      -9.31849   -10.91753   -43.77008     0.77948     0.22928     0.60490
  largest force 907.2 meV/Å
point 2
DAV:  11    -0.241434574340E+03   -0.48060E-06   -0.32879E-06  1864   0.544E-03
   1 F= -.24143457E+03 E0= -.24143457E+03  d E =-.511969E-11
  in kB       0.42672     0.70147   -21.83873    -0.01037    -1.07276    -2.52984
  largest force 128.9 meV/Å
point 3
DAV:  10    -0.241475914002E+03   -0.70360E-06   -0.39793E-06  1728   0.556E-03
   1 F= -.24147591E+03 E0= -.24147591E+03  d E =-.340891E-24
  in kB       0.53293     0.39024   -19.58507     0.26130    -0.59007    -1.22408
  largest force 33.0 meV/Å
point 4
DAV:  11    -0.241502182465E+03   -0.37480E-06   -0.69933E-07  1632   0.296E-03
   1 F= -.24150218E+03 E0= -.24150218E+03  d E =-.420081E-22
  in kB       0.55574     0.46655   -16.35393     0.23606    -0.21325    -0.38036
  largest force 26.4 meV/Å
point 5
DAV:  11    -0.241517431979E+03   -0.50041E-06   -0.11621E-06  1664   0.390E-03
   1 F= -.24151743E+03 E0= -.24151743E+03  d E =-.447171E-22
  in kB       0.07028     0.24531   -13.76198     0.26500     0.04282     0.23377
  largest force 64.5 meV/Å
point 6
DAV:  10    -0.241522713424E+03   -0.13212E-05   -0.30477E-06  1624   0.542E-03
   1 F= -.24152271E+03 E0= -.24152271E+03  d E =-.823468E-21
  in kB      -0.31916     0.15000   -11.90544     0.17638     0.18233     0.42598
  largest force 31.2 meV/Å
point 7
DAV:  10    -0.241526446494E+03   -0.69147E-06   -0.12325E-06  1576   0.425E-03
   1 F= -.24152645E+03 E0= -.24152645E+03  d E =-.505883E-20
  in kB      -0.72604     0.02348   -10.98839     0.18256     0.27334     0.46302
  largest force 69.1 meV/Å
point 8
DAV:  12    -0.241531989138E+03   -0.32018E-07   -0.72443E-07  1400   0.284E-03
   1 F= -.24153199E+03 E0= -.24153199E+03  d E =-.514267E-19
  in kB      -0.80680     0.09060   -10.30357     0.13926     0.16796     0.37038
  largest force 78.7 meV/Å
point 9
DAV:  12    -0.241538570808E+03   -0.49653E-07   -0.34275E-07  1280   0.196E-03
   1 F= -.24153857E+03 E0= -.24153857E+03  d E =-.483714E-19
  in kB      -0.48625     0.09843   -10.31371    -0.02037     0.04245     0.19482
  largest force 59.5 meV/Å
point 10
DAV:  12    -0.241545564296E+03   -0.62506E-07   -0.33741E-07  1248   0.197E-03
   1 F= -.24154556E+03 E0= -.24154556E+03  d E =-.573098E-19
  in kB      -0.14859     0.34082   -10.15157     0.02381    -0.07681    -0.01202
  largest force 52.4 meV/Å
point 11
DAV:  12    -0.241553635787E+03   -0.45069E-07   -0.26604E-07  1240   0.164E-03
   1 F= -.24155364E+03 E0= -.24155364E+03  d E =-.116867E-19
  in kB       0.27850     0.58055    -9.89138     0.12014    -0.11688    -0.13276
  largest force 68.1 meV/Å
point 12
DAV:  10    -0.241562277380E+03   -0.14966E-05   -0.38304E-06  1568   0.560E-03
   1 F= -.24156228E+03 E0= -.24156228E+03  d E =-.235294E-21
  in kB       0.35027     0.61720    -9.49188     0.23069    -0.02407    -0.17002
  largest force 66.1 meV/Å
point 13
DAV:  10    -0.241572688786E+03   -0.10403E-05   -0.39960E-06  1608   0.566E-03
   1 F= -.24157269E+03 E0= -.24157269E+03  d E =-.238565E-24
  in kB       0.24321     0.64819    -8.46989     0.47591    -0.01999     0.05342
  largest force 149.2 meV/Å
point 14
DAV:  11    -0.241584433142E+03   -0.13461E-05   -0.12958E-06  1584   0.420E-03
   1 F= -.24158443E+03 E0= -.24158443E+03  d E =-.334058E-12
  in kB      -0.11106     0.73678    -7.23766     0.63877     0.12179     0.05421
  largest force 96.4 meV/Å
point 15
DAV:  11    -0.241597505725E+03   -0.70667E-06   -0.64626E-07  1432   0.322E-03
   1 F= -.24159751E+03 E0= -.24159751E+03  d E =-.565132E-14
  in kB      -0.15523     0.58743    -5.64002     0.31274     0.20416     0.26649
  largest force 119.6 meV/Å
point 16
DAV:  11    -0.241611659762E+03   -0.75441E-06   -0.65839E-07  1368   0.317E-03
   1 F= -.24161166E+03 E0= -.24161166E+03  d E =-.319287E-14
  in kB      -0.92612     0.12927    -4.24894     0.24915     0.21858     0.07470
  largest force 97.7 meV/Å
point 17
DAV:  11    -0.241624143494E+03   -0.59412E-06   -0.75385E-07  1336   0.312E-03
   1 F= -.24162414E+03 E0= -.24162414E+03  d E =-.259041E-14
  in kB      -0.63680     0.16052    -2.73635     0.08634    -0.05104    -0.05343
  largest force 46.7 meV/Å
point 18
DAV:  11    -0.241636749143E+03   -0.32857E-06   -0.77604E-07  1264   0.319E-03
   1 F= -.24163675E+03 E0= -.24163675E+03  d E =-.119849E-15
  in kB      -0.71113     0.01168    -1.72445    -0.16192     0.13922     0.12454
  largest force 92.4 meV/Å
```

The last point's cell, positions and forces are:

```
  volume of cell :      880.05
      direct lattice vectors                 reciprocal lattice vectors
     5.475063175  0.645703957 -0.864192412     0.190449589 -0.042081056  0.017995558
     2.434801136 10.438300010 -1.358790116    -0.013045864  0.097575453 -0.009745603
    -1.184389156  1.426806865 15.871025543     0.009253246  0.006062521  0.063153411

 POSITION                                       TOTAL-FORCE (eV/Angst)
 -----------------------------------------------------------------------------------
      2.54065      6.85201     12.93499         0.002544     -0.004643      0.004484
      1.80680      6.49333     10.45200        -0.007494      0.003363     -0.005735
      0.96813      5.96359      7.99181         0.003274     -0.004267      0.009074
      5.62537      6.24968      4.65418         0.000081      0.000664     -0.009283
      4.91639      5.90056      2.14663         0.001187     -0.001062      0.011907
      4.30874      5.59905     -0.38724         0.000701      0.004530     -0.005133
      2.76724     10.45243     -0.63170         0.065061      0.000924     -0.065661
      4.04374     11.11258      4.30983         0.020466     -0.005278     -0.018387
      3.66531      8.21465     13.92382         0.008137     -0.000550     -0.008610
      2.02896      5.63184     14.49078        -0.004498      0.002643      0.006071
      0.95016      7.60095     11.92529        -0.024205      0.012597     -0.011795
      3.48172      5.89742     11.41715         0.026938     -0.008483      0.005962
      2.97523     10.96220     10.34821         0.056961      0.030934     -0.017225
      4.61310      1.61811      1.17587        -0.014067      0.026084      0.035960
      5.41869     10.36519      8.42146         0.002200     -0.013145      0.003825
     -0.29330      2.73347     15.13517         0.005251     -0.017263     -0.000209
      2.16075      7.46354      8.69977        -0.000543     -0.011881      0.008187
      0.59431      4.99944      9.75268        -0.007389      0.008410     -0.018049
      4.74819      7.24039      6.19421        -0.029201      0.009528     -0.006994
      1.79581      4.91704      6.47704         0.015793     -0.000157      0.007186
      2.98819      9.54566      3.58662        -0.005774      0.020583      0.000128
      3.45518      2.96787      8.88589        -0.016218     -0.010863      0.004282
      0.53857      1.55154      7.15265        -0.007087      0.000439     -0.003061
      3.02736      2.48131     12.02072        -0.042359     -0.013293     -0.011790
      6.03431      7.36960      2.99921         0.005086     -0.009761      0.012886
      4.45860      4.81496      3.80075        -0.009618      0.006831     -0.000628
      3.28961      6.52141      1.10916        -0.018953      0.020007     -0.002226
      5.89599      4.90711      0.67228         0.027804     -0.018035      0.002827
      6.04564     10.96961     13.57756         0.000899      0.010829     -0.001070
      1.95458      2.02537      4.20287         0.026896     -0.024184      0.021231
      4.43907      9.78641      0.28108        -0.029835     -0.019169      0.017757
      5.80492     10.44773      5.01978        -0.037625      0.000585     -0.008471
      1.97363      1.74198     10.30393        -0.014415      0.003082      0.042561
 -----------------------------------------------------------------------------------
    total drift:                                0.001123      0.001837     -0.004109
```

The levels, in eV, are:

```
on the mesh  k = 0.0000 0.5000 0.5000  highest filled -0.4561  lowest empty 2.4578
on the mesh  k = 0.3333 0.5000 0.0000  highest filled -0.5180  lowest empty 2.4078
```

The gap is 2.4078 − (-0.4561) = 2.8639 eV.

The table follows the longest of each kind of bond that the unstrained crystal has, which are the contacts within 1.2 times an atom's nearest distance and under 1 Å longer than the sum of the covalent radii, or else under 1.1 times that sum, counting only a cation's distances to anions. Together, the steps are:

| strain (%) | stress (GPa) | energy (meV/atom) | volume (Å³/atom) | space group | gap on the mesh (eV) | longest Be–Cl (Å) | longest Se–Cl (Å) | longest Si–Cl (Å) |
| --- | --- | --- | --- | --- | --- | --- | --- | --- |
| 0.00 | -0.005 | 0.00 | 24.151 | P1 | 2.896 | 2.051 | 2.360 | 2.035 |
| 4.00 | 0.806 | 2.63 | 24.689 | P1 | 2.902 | 2.059 | 2.365 | 2.036 |
| 8.21 | 1.233 | 9.00 | 25.393 | P1 | 2.917 | 2.065 | 2.367 | 2.036 |
| 12.73 | 1.409 | 17.36 | 26.347 | P1 | 2.934 | 2.068 | 2.367 | 2.036 |
| 18.01 | 0.153 | 22.68 | 26.668 | P1 | 2.864 | 2.047 | 2.389 | 2.031 |

At step 4 the atoms were still moving when the relaxation stopped, with a force of 92 meV/Å, so that row is no relaxed state. In the relaxed steps the other five stresses stay within 0.010 GPa of the unstrained cell's. The first step's rise in stress over its strain is 20.3 GPa, where the elastic tensor, calculated separately, gives 26.8 for a very small one. The work of a step is the mean of stress times volume at its two ends, times its logarithmic strain, summed over the components. Up to step 3 that comes to 16.9 meV per atom, against a rise in energy of 17.4.

The stress was at its highest in the last relaxed step, and the next step did not settle, so that stress, 1.41 GPa at a strain of 12.7%, is only a lower bound on this path's strength.

### The shear on (0 0 −1) along [1 0 0]

In Cartesian axes the plane's normal is (0.00, 0.00, -1.00), and the side that it faces slides along (1.00, 0.00, 0.00). Each step adds a strain of 5.3% to the last cell. At step 4 the stress fell when the relaxation started from the guess, so that run is set aside, and from that step on the listings are of runs without one.

Step 1:

```
point 1
DAV:  11    -0.242337142691E+03    0.10084E-05   -0.77328E-06  2264   0.802E-03
   1 F= -.24233714E+03 E0= -.24233714E+03  d E =-.296915E-11
  in kB       0.17333     0.05942    -0.03440     0.10192    -0.00403     3.51001
  largest force 18.4 meV/Å
point 2
DAV:   8    -0.242338368559E+03    0.92633E-06   -0.57263E-06  1992   0.752E-03
   1 F= -.24233837E+03 E0= -.24233837E+03  d E =-.848725E-11
  in kB      -0.14384    -0.14600    -0.11464    -0.00178    -0.00815     3.40098
  largest force 6.7 meV/Å
```

The last point's cell, positions and forces are:

```
  volume of cell :      804.66
      direct lattice vectors                 reciprocal lattice vectors
     6.136252816  0.042567736  0.000014330     0.163183183 -0.031323902  0.008440646
     1.798259503  9.378087417  0.037032758    -0.000741300  0.106868382 -0.023978339
    -0.121457689  3.143484732 14.013863200     0.000001792 -0.000282376  0.071421267

 POSITION                                       TOTAL-FORCE (eV/Angst)
 -----------------------------------------------------------------------------------
      3.36671      7.50693     12.40775        -0.000022      0.000826     -0.000919
      2.34515      6.98901     10.08745         0.000006     -0.000012      0.000051
      1.31925      6.39616      7.74390        -0.000616      0.000361      0.000826
      6.45499      5.88957      5.42068         0.000313      0.000106      0.000916
      5.48238      5.35631      3.07797         0.000150      0.000156      0.000755
      4.49136      4.84000      0.73396        -0.000235      0.000630     -0.000493
      2.26609      9.46983      0.58715        -0.000405     -0.000497      0.000002
      4.26517     10.50822      5.26441        -0.000501      0.001394      0.000853
      4.35545      9.13260     13.08477        -0.000616     -0.001548      0.002549
      3.51220      3.19712      0.05765         0.000443      0.001713     -0.000140
      1.48706      7.83874     11.71381         0.001166     -0.000362      0.000131
      4.21707      6.65830     10.76621        -0.000907      0.000712      0.001279
      2.69219     11.03638     10.56957         0.001554      0.002491     -0.005137
      5.61432      0.93587      2.12270        -0.001267     -0.003757     -0.001660
      5.55272      9.92432      9.41714        -0.002573     -0.001411      0.005994
      0.29944      4.52574     13.00715         0.001173      0.001917      0.003156
      2.26088      8.07239      8.38054         0.000663     -0.000971      0.000109
      1.33711      5.31126      9.48136         0.001445      0.000310     -0.001017
      5.59143      6.77297      7.03450         0.000171     -0.000584     -0.000570
      2.17905      5.49393      6.15436        -0.001102     -0.000660     -0.000318
      3.36975      8.77025      4.75385        -0.000132     -0.000980      0.000012
      4.57457      3.56114      8.32527         0.001818     -0.003818      0.001851
      1.41168      1.92386      6.77866         0.000742      0.001624     -0.002728
      3.66969      3.11823     11.45784        -0.005516      0.000026     -0.000215
      6.45231      7.01525      3.72913        -0.000429     -0.000433      0.000412
      5.48716      4.23805      4.76403        -0.000049      0.001783     -0.001321
      3.61671      5.69495      2.35859         0.000152      0.000044     -0.000997
      6.35227      4.48806      1.46145        -0.001095      0.001562      0.000649
      7.49564      7.77811      0.07633         0.003310      0.001395     -0.003940
      2.43668      2.42743      3.67999         0.002283     -0.000052     -0.000911
      4.19260      9.12040      1.08459        -0.002604      0.000182      0.001618
      6.17590     10.17361      5.80424        -0.001263      0.000148      0.002193
      2.85817      2.50279      9.55981         0.003947     -0.002294     -0.002990
 -----------------------------------------------------------------------------------
    total drift:                                0.002389      0.001146      0.000699
```

The levels, in eV, are:

```
on the mesh  k = 0.0000 0.5000 0.0000  highest filled 0.2727  lowest empty 3.1873
on the mesh  k = 0.3333 0.0000 0.5000  highest filled 0.1824  lowest empty 3.1520
```

The gap is 3.1520 − 0.2727 = 2.8793 eV.

Step 2:

```
point 1
DAV:  11    -0.242215207480E+03    0.12467E-05   -0.74697E-06  2272   0.843E-03
   1 F= -.24221521E+03 E0= -.24221521E+03  d E =-.181437E-23
  in kB       0.42201     0.40521     0.30863     0.04438    -0.01517     5.74306
  largest force 18.5 meV/Å
point 2
DAV:   9    -0.242217281892E+03    0.45614E-06   -0.19643E-06  1272   0.406E-03
   1 F= -.24221728E+03 E0= -.24221728E+03  d E =-.146088E-18
  in kB      -0.09634    -0.09580    -0.07979     0.00631    -0.00683     5.57111
  largest force 10.1 meV/Å
point 3
DAV:   8    -0.242217497012E+03    0.65051E-06   -0.92316E-07  1216   0.355E-03
   1 F= -.24221750E+03 E0= -.24221750E+03  d E =-.321027E-17
  in kB      -0.16446    -0.15417    -0.16793    -0.00283     0.00682     5.45869
  largest force 3.9 meV/Å
```

The last point's cell, positions and forces are:

```
  volume of cell :      819.50
      direct lattice vectors                 reciprocal lattice vectors
     6.164404363  0.060146948  0.000043119     0.162533004 -0.031919949  0.016862387
     1.831652579  9.348798232  0.042056233    -0.001046552  0.107277066 -0.023652294
    -0.863727102  3.135927244 14.261492116     0.000002595 -0.000316257  0.070188588

 POSITION                                       TOTAL-FORCE (eV/Angst)
 -----------------------------------------------------------------------------------
      2.75069      7.51148     12.62212         0.000213     -0.000462      0.000521
      1.83672      6.99503     10.26231        -0.000363      0.000299     -0.000012
      0.91497      6.37492      7.88885         0.000529      0.000347      0.000164
      6.18505      5.88236      5.53049        -0.000600      0.000354     -0.000458
      5.33885      5.34939      3.14362        -0.000436      0.000649      0.000471
      4.48271      4.84055      0.75101        -0.000342     -0.000598     -0.000570
      2.29518      9.43670      0.59790        -0.000545     -0.000123     -0.000402
      4.02199     10.47048      5.37853        -0.000146      0.000766      0.000176
      3.70842      9.13020     13.35457        -0.000066      0.001328     -0.001540
      3.54232      3.20146      0.01809        -0.000184     -0.000431      0.000095
      0.90617      7.85032     11.84642         0.000004      0.000273     -0.000564
      3.67800      6.67107     11.01911         0.000862      0.000065     -0.000216
      2.22976     11.01654     10.69934        -0.000206     -0.000553     -0.000469
      5.56596      0.92291      2.09406        -0.000939      0.000182      0.000076
      5.10095      9.89773      9.58525         0.002523     -0.002577      0.001438
     -0.38673      4.52975     13.27187         0.001259     -0.000216     -0.000647
      1.82891      8.05925      8.54198         0.000054      0.000254     -0.000132
      0.85393      5.30956      9.63623        -0.000341     -0.000550      0.000174
      5.24176      6.74747      7.10837        -0.000949      0.000286      0.000259
      1.84528      5.47076      6.34064         0.000832     -0.001034      0.000726
      3.14245      8.73576      4.83081        -0.000182      0.000716     -0.000282
      4.12139      3.56145      8.50454        -0.000061     -0.000059     -0.000686
      1.07927      1.90300      6.85540        -0.000463     -0.000084      0.000808
      3.15372      3.12361     11.61277         0.000067      0.003365      0.001643
      6.26923      7.01151      3.84126        -0.000370      0.000621     -0.000035
      5.24799      4.23232      4.82866         0.000191     -0.000297     -0.000513
      3.51342      5.67850      2.33099        -0.000678     -0.000182      0.000353
      6.30107      4.49071      1.57493         0.000319     -0.000788      0.000603
      6.72024     10.90026     14.29216        -0.000675     -0.000463      0.000274
      2.21498      2.42772      3.79616         0.000675      0.000253      0.000359
      4.20233      9.09736      1.16940         0.001156      0.000226      0.000876
      5.91449     10.13896      5.97931         0.000062      0.000055      0.000340
      2.37563      2.50760      9.70312        -0.001200     -0.001621     -0.002828
 -----------------------------------------------------------------------------------
    total drift:                                0.002706      0.003478      0.005524
```

The levels, in eV, are:

```
on the mesh  k = 0.0000 0.5000 0.0000  highest filled 0.1568  lowest empty 3.0567
on the mesh  k = 0.3333 0.0000 0.5000  highest filled 0.0558  lowest empty 3.0237
```

The gap is 3.0237 − 0.1568 = 2.8669 eV.

Step 3:

```
point 1
DAV:  11    -0.242052289236E+03    0.14767E-05   -0.65243E-06  2200   0.853E-03
   1 F= -.24205229E+03 E0= -.24205229E+03  d E =-.120536E-16
  in kB       0.57028     0.43984     0.43962     0.07376     0.09138     6.63891
  largest force 17.8 meV/Å
point 2
DAV:   9    -0.242054997718E+03    0.38745E-06   -0.22685E-06  1312   0.437E-03
   1 F= -.24205500E+03 E0= -.24205500E+03  d E =-.898153E-14
  in kB      -0.05229    -0.05080    -0.08869     0.00817     0.01236     6.33577
  largest force 6.1 meV/Å
```

The last point's cell, positions and forces are:

```
  volume of cell :      837.22
      direct lattice vectors                 reciprocal lattice vectors
     6.204782783  0.066100261 -0.000170829     0.161509102 -0.032142660  0.024917117
     1.850854320  9.306294064  0.007995748    -0.001147992  0.107702109 -0.022853628
    -1.631785813  3.066293075 14.532463124     0.000002530 -0.000059635  0.068824327

 POSITION                                       TOTAL-FORCE (eV/Angst)
 -----------------------------------------------------------------------------------
      2.13003      7.45339     12.82495        -0.000608     -0.000268     -0.000028
      1.31826      6.94802     10.42441         0.000874     -0.000244     -0.000222
      0.48717      6.30380      8.02133        -0.000010     -0.000162      0.000573
      5.89456      5.82651      5.62567         0.000203      0.000442      0.000301
      5.18291      5.31107      3.18866        -0.000240     -0.000456      0.000704
      4.48504      4.82350      0.73770        -0.000643     -0.000708      0.000102
      2.31241      9.39204      0.58257         0.000111      0.001607      0.000066
      3.72709     10.39179      5.48734         0.001475     -0.000193      0.000275
      3.03874      9.06409     13.63226        -0.001393     -0.001514      0.001302
      1.97735      6.25290     14.45905         0.000928      0.003827     -0.000943
      0.32120      7.79689     11.97245         0.002256     -0.001267     -0.001688
      3.13192      6.64245     11.25231        -0.002710      0.000534      0.001442
      1.76851     10.92092     10.81716         0.004102      0.001741     -0.000404
      5.52619      0.91078      2.06286        -0.000304     -0.003123     -0.004690
      4.65320      9.81484      9.71955        -0.005178      0.001724     -0.000886
     -1.07940      4.46701     13.57087         0.001761     -0.002465      0.005288
      1.36793      7.99734      8.69572         0.000002     -0.002128      0.000981
      0.36661      5.25203      9.77353         0.001780      0.000415     -0.001978
      4.87804      6.65540      7.17680         0.002759      0.000184     -0.000527
      1.48009      5.41115      6.50568        -0.001694      0.000912      0.001383
      2.86564      8.66600      4.88590         0.001681      0.001188      0.000865
      3.65707      3.52208      8.68584        -0.001366     -0.000403      0.000341
      0.70863      1.84528      6.96743         0.000792     -0.001469     -0.004517
      2.65273      3.09059     11.76990         0.003607     -0.003388      0.000842
      6.04925      6.97787      3.95443        -0.000683     -0.002230      0.000791
      5.00151      4.18050      4.85927        -0.000108      0.003109     -0.000813
      3.40836      5.62203      2.27023         0.001304     -0.000186     -0.001093
      6.25017      4.48284      1.67093        -0.003207      0.000911      0.001469
      6.04203     10.79694     14.48841         0.000844      0.002203     -0.000629
      1.95822      2.41066      3.95829        -0.000872     -0.000196      0.002139
      4.18823      9.05713      1.25170        -0.003285     -0.000745     -0.004344
      5.59735     10.05431      6.14999        -0.003293      0.000407      0.000221
      1.89689      2.46197      9.85700         0.001116      0.001939      0.003675
 -----------------------------------------------------------------------------------
    total drift:                               -0.001467      0.002285      0.000698
```

The levels, in eV, are:

```
on the mesh  k = 0.0000 0.5000 0.0000  highest filled 0.0073  lowest empty 2.9106
on the mesh  k = 0.3333 0.0000 0.5000  highest filled -0.0964  lowest empty 2.8797
```

The gap is 2.8797 − 0.0073 = 2.8724 eV.

Step 4:

```
point 1
DAV:  11    -0.241640826029E+03    0.14900E-05   -0.74597E-06  2232   0.938E-03
   1 F= -.24164083E+03 E0= -.24164083E+03  d E =-.510340E-17
  in kB       5.00771     0.74858    -0.34221     2.10495    -1.25642    23.47641
  largest force 919.4 meV/Å
point 2
DAV:   9    -0.241871178787E+03   -0.44772E-06   -0.81050E-06  2424   0.874E-03
   1 F= -.24187118E+03 E0= -.24187118E+03  d E =-.172940E-18
  in kB       2.18260     0.68116     2.65067    -0.48427     0.09694     7.23387
  largest force 103.0 meV/Å
point 3
DAV:   9    -0.241881151342E+03   -0.97631E-07   -0.48819E-06  1760   0.706E-03
   1 F= -.24188115E+03 E0= -.24188115E+03  d E =-.131895E-20
  in kB       0.05589    -0.09049     0.02309     0.02126    -0.29238     6.31482
  largest force 22.2 meV/Å
point 4
DAV:   9    -0.241882769734E+03    0.48674E-07   -0.10470E-06  1304   0.350E-03
   1 F= -.24188277E+03 E0= -.24188277E+03  d E =-.173375E-21
  in kB      -0.20168    -0.22641    -0.28457    -0.02963    -0.07390     5.97151
  largest force 8.4 meV/Å
point 5
DAV:   8    -0.241883312979E+03    0.38190E-06   -0.62385E-06  1848   0.647E-03
   1 F= -.24188331E+03 E0= -.24188331E+03  d E =-.450846E-22
  in kB      -0.26117    -0.14265    -0.27584     0.01046     0.00850     5.92178
  largest force 12.8 meV/Å
point 6
DAV:   8    -0.241883667733E+03    0.13485E-05   -0.44418E-06  1776   0.595E-03
   1 F= -.24188367E+03 E0= -.24188367E+03  d E =-.415336E-23
  in kB      -0.22458    -0.07113    -0.10180    -0.00727     0.05756     5.90543
  largest force 6.0 meV/Å
```

The last point's cell, positions and forces are:

```
  volume of cell :      861.60
      direct lattice vectors                 reciprocal lattice vectors
     6.294726608  0.050379137 -0.000564841     0.159119922 -0.031718317  0.032693766
     1.854269473  9.253004130 -0.047761301    -0.000867399  0.108134140 -0.021832518
    -2.449371424  2.968750408 14.801217866     0.000003273  0.000347722  0.067492805

 POSITION                                       TOTAL-FORCE (eV/Angst)
 -----------------------------------------------------------------------------------
      1.48369      7.36420     13.01484        -0.000072      0.001061     -0.000499
      0.79136      6.87251     10.56778         0.000242     -0.000191      0.001027
      0.04082      6.20414      8.13662        -0.000448      0.001112     -0.001778
      5.61068      5.72832      5.70815         0.001427      0.000951      0.001917
      5.02121      5.24021      3.22545        -0.001131     -0.000492     -0.001929
      4.49709      4.78577      0.71608        -0.000111     -0.000785      0.001098
      2.29899      9.33686      0.56071        -0.004968      0.000294     -0.001165
      3.39374     10.28145      5.57685        -0.004931      0.001994     -0.001482
      2.31630      8.96608     13.91593        -0.001414     -0.000654      0.001321
      1.26403      6.12153     14.61081        -0.000156      0.000655     -0.000381
     -0.28218      7.70472     12.07519         0.003336      0.000870     -0.000199
      2.57324      6.60349     11.47521        -0.002984     -0.003302      0.001919
      1.32556     10.79971     10.91971         0.001992      0.001689     -0.001065
      5.50344      0.85432      2.03625         0.002698      0.000570     -0.001649
      4.20686      9.68901      9.81016         0.000395      0.000188      0.000467
     -1.83537      4.39677     13.90524        -0.000925     -0.002250      0.000922
      0.88535      7.90764      8.83305        -0.000384     -0.000488      0.000945
     -0.10889      5.15607      9.88847        -0.000178      0.001418     -0.001307
      4.53829      6.51441      7.24300         0.002407      0.001229      0.000336
      1.08110      5.33152      6.64101        -0.001769      0.000040      0.000912
      2.56581      8.56043      4.91866        -0.001461     -0.002061     -0.001433
      3.21706      3.44870      8.84147        -0.002716     -0.000025     -0.001017
      0.31259      1.75518      7.08200         0.003747      0.001643     -0.001674
      2.21286      3.02422     11.90705        -0.003683     -0.001230     -0.000989
      5.80656      6.91252      4.06368        -0.000554      0.002817      0.001163
      4.76367      4.08962      4.87411         0.000809     -0.001826      0.000307
      3.30627      5.52525      2.19519         0.001896      0.001017     -0.000657
      6.19900      4.45795      1.76429        -0.001747     -0.002550     -0.000400
      5.36114     10.63363     14.65202        -0.000991      0.000466     -0.001065
      1.66317      2.37838      4.12951        -0.001268      0.001037     -0.000468
      4.13395      9.00974      1.33672         0.003319     -0.001442      0.002811
      5.24300      9.94562      6.29529         0.005087     -0.001708      0.002621
      1.45053      2.39025     10.00017         0.004537     -0.000045      0.001391
 -----------------------------------------------------------------------------------
    total drift:                                0.001285      0.002799      0.000272
```

The levels, in eV, are:

```
on the mesh  k = 0.0000 0.5000 0.0000  highest filled -0.2097  lowest empty 2.7215
on the mesh  k = 0.3333 0.0000 0.5000  highest filled -0.3094  lowest empty 2.6934
```

The gap is 2.6934 − (-0.2097) = 2.9031 eV.

The table follows the longest of each kind of bond that the unstrained crystal has, which are the contacts within 1.2 times an atom's nearest distance and under 1 Å longer than the sum of the covalent radii, or else under 1.1 times that sum, counting only a cation's distances to anions. Together, the steps are:

| strain (%) | stress (GPa) | energy (meV/atom) | volume (Å³/atom) | space group | gap on the mesh (eV) | longest Be–Cl (Å) | longest Se–Cl (Å) | longest Si–Cl (Å) |
| --- | --- | --- | --- | --- | --- | --- | --- | --- |
| 0.00 | 0.000 | 0.00 | 24.151 | P1 | 2.896 | 2.051 | 2.360 | 2.035 |
| 5.35 | 0.340 | 1.42 | 24.384 | P1 | 2.879 | 2.049 | 2.364 | 2.037 |
| 10.79 | 0.546 | 5.08 | 24.833 | P1 | 2.867 | 2.049 | 2.365 | 2.038 |
| 16.39 | 0.634 | 10.00 | 25.370 | P1 | 2.872 | 2.051 | 2.365 | 2.038 |
| 22.31 | 0.591 | 15.19 | 26.109 | P1 | 2.903 | 2.054 | 2.363 | 2.039 |

In the relaxed steps the other five stresses stay within 0.011 GPa of the unstrained cell's. The first step's rise in stress over its strain is 6.4 GPa, where the elastic tensor, calculated separately, gives 7.2 for a very small one. The work of a step is the mean of stress times volume at its two ends, times its logarithmic strain, summed over the components. Up to step 3 that comes to 9.8 meV per atom, against a rise in energy of 10.0.

The highest stress is 0.63 GPa, at step 3, so the peak lies at a strain between 10.8 and 22.3%. If the curve bends downwards, no step rises by more than the one before it, so the peak is at most 2 × 0.546 − 0.340 = 0.75 GPa. The strength is then 0.63 to 0.75 GPa. At step 4 the bond that has stretched most in proportion, which need not be the longest, is Se–Cl, from 2.35 Å at rest to 2.36.

### All the loads

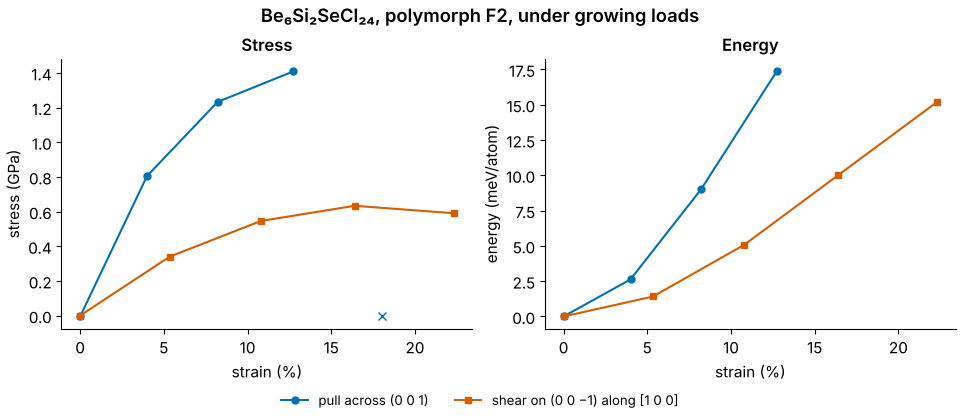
The stress (left) and the energy (right) of polymorph F2 along each load, with the other strains and the atoms relaxed at every step. A curve's peak, which lies near its highest point, is its ideal strength. A curve that ends without a peak gives only a lower bound on its strength. A cross at zero stress marks the strain of a further step, which isn't drawn since its atoms didn't settle.

In the pull across (0 0 1), the atoms were still moving when the last step stopped, with a force of 92 meV/Å. These strengths are for a perfect crystal at 0 K, with its symmetry kept, and along these loads alone. The weakest direction may be another, and vibrations and flaws would lower them all. Their ranges come from the steps' size alone, and leave out the k-mesh and the functional's error.

## Vibrations at the zone centre, in DFT: polymorph F2 of Be6Si2SeCl24

The state of this polymorph that was run is F2-1.

### The relaxed cell

Frequencies are curvatures of the energy at its minimum, and a low one moves a lot with a small error in the structure. So the cell and the atoms were relaxed again with the settings that give the forces: r²SCAN+rVV10 in our DFT code, with projector-augmented waves up to 500 eV and a mesh of 4×3×2 k-points through Γ. All the runs here are without spin polarisation or spin–orbit coupling. Our DFT code's steps follow, between which the energy can also shift slightly as the basis follows the cell. The aim was forces under 0.004 eV/Å and stresses under 0.01 GPa.

| Step | Energy above the lowest (meV/atom) | Largest force component (eV/Å) | Pressure (GPa) |
| --- | --- | --- | --- |
| 1 | 0.047 | 0.0403 | -0.056 |
| 2 | 0.008 | 0.0299 | -0.028 |
| 3 | 0.008 | 0.0417 | 0.008 |
| 4 | 0.001 | 0.0087 | -0.003 |
| 5 | 0.000 | 0.0014 | 0.000 |

The volume went from 24.179 to 24.176 Å³ per atom. The total energy at rest is -1010.5432 eV per atom, which compares only with runs of the same build and settings. The space group is P1 and the point group 1. The gap on this mesh is 2.89 eV. The primitive cell that it returned, averaged over that symmetry, has these vectors, as rows in Å. They fix the Cartesian axes x, y and z of every tensor below:

```
 6.1265  -0.0001  -0.0051
 1.7300   9.4209  -0.0054
 0.5838   3.1023  13.8207
```

| Atom | Fractional coordinates in the primitive cell |
| --- | --- |
| Be1 | 0.41862 0.50091 0.88468 |
| Be2 | 0.25149 0.50059 0.71890 |
| Be3 | 0.08327 0.49612 0.55130 |
| Be4 | 0.91825 0.49475 0.38511 |
| Be5 | 0.75466 0.49561 0.21809 |
| Be6 | 0.58815 0.49710 0.05099 |
| Si1 | 0.07384 0.99737 0.03907 |
| Si2 | 0.40941 0.99462 0.37245 |
| Cl1 | 0.53422 0.65860 0.93106 |
| Cl2 | 0.47322 0.33797 0.00478 |
| Cl3 | 0.09807 0.55008 0.83939 |
| Cl4 | 0.57072 0.45088 0.76336 |
| Cl5 | 0.17773 0.92033 0.75507 |
| Cl6 | 0.89796 0.04623 0.15492 |
| Cl7 | 0.67547 0.83199 0.66847 |
| Cl8 | 0.01871 0.17098 0.92641 |
| Cl9 | 0.19188 0.65767 0.59671 |
| Cl10 | 0.13413 0.33773 0.67568 |
| Cl11 | 0.76495 0.54987 0.50470 |
| Cl12 | 0.23713 0.44005 0.43306 |
| Cl13 | 0.31390 0.82161 0.33697 |
| Cl14 | 0.71279 0.17822 0.59147 |
| Cl15 | 0.22163 0.04160 0.48694 |
| Cl16 | 0.58909 0.05573 0.81910 |
| Cl17 | 0.86899 0.65535 0.26369 |
| Cl18 | 0.80473 0.33564 0.33906 |
| Cl19 | 0.43509 0.54856 0.17164 |
| Cl20 | 0.90745 0.44369 0.09771 |
| Cl21 | 0.97423 0.82462 0.00484 |
| Cl22 | 0.35680 0.16918 0.26068 |
| Cl23 | 0.40115 0.94848 0.07096 |
| Cl24 | 0.73365 0.94692 0.40792 |
| Se1 | 0.46964 0.03476 0.68278 |

### Displaced cells and force constants

Each atom that symmetry doesn't relate to an earlier one was moved by 0.015 Å, in as many directions as its site's symmetry needs, and in both senses unless symmetry turns one into the other. That takes 198 cells, where there would be 198 without symmetry. Our DFT code returned these energies in eV (at zero smearing) and forces along x, y and z in eV/Å, with the shifts in Å:

```
at rest; energy -33347.926432
Be1 0.00026 0.00010 -0.00040
Be2 0.00021 0.00033 -0.00012
Be3 0.00027 0.00006 -0.00077
Be4 0.00015 0.00031 0.00000
Be5 0.00007 0.00007 0.00019
Be6 0.00012 0.00024 0.00037
Si1 0.00024 -0.00029 0.00010
Si2 -0.00077 0.00039 -0.00008
Cl1 0.00004 0.00028 -0.00020
Cl2 -0.00013 -0.00045 0.00006
Cl3 -0.00029 0.00019 0.00002
Cl4 0.00008 0.00005 0.00016
Cl5 -0.00009 -0.00013 -0.00016
Cl6 0.00009 -0.00012 -0.00014
Cl7 -0.00075 0.00129 0.00015
Cl8 -0.00013 0.00012 0.00015
Cl9 -0.00025 0.00009 0.00021
Cl10 0.00017 -0.00083 0.00044
Cl11 0.00006 -0.00007 0.00028
Cl12 0.00007 0.00001 0.00004
Cl13 -0.00009 -0.00043 -0.00034
Cl14 0.00035 -0.00038 -0.00031
Cl15 0.00076 -0.00014 0.00026
Cl16 0.00009 0.00039 0.00145
Cl17 -0.00006 0.00021 0.00002
Cl18 -0.00023 -0.00024 0.00013
Cl19 -0.00010 0.00005 -0.00010
Cl20 0.00008 -0.00016 -0.00019
Cl21 -0.00004 0.00004 0.00003
Cl22 0.00030 0.00006 -0.00022
Cl23 -0.00031 0.00005 -0.00009
Cl24 0.00038 -0.00035 -0.00039
Se1 -0.00054 -0.00075 -0.00057

Be1 moved by 0.01500 0.00000 -0.00001; energy -33347.925503
Be1 -0.12318 -0.00956 -0.02245
Be2 -0.01819 0.01232 0.02135
Be3 0.00116 0.00054 0.00106
Be4 0.00046 0.00026 0.00078
Be5 0.00107 -0.00043 0.00079
Be6 0.00089 -0.00452 0.01537
Si1 -0.00264 0.00120 -0.00155
Si2 -0.00084 0.00003 0.00111
Cl1 0.02672 0.03059 0.00610
Cl2 0.01235 0.00084 0.00130
Cl3 0.06747 -0.01438 0.00624
Cl4 0.03081 -0.01302 -0.02029
Cl5 0.00149 0.00018 -0.00035
Cl6 0.00043 -0.00023 0.00025
Cl7 -0.00018 0.00154 0.00077
Cl8 0.00081 -0.00037 0.00127
Cl9 0.00117 -0.00076 -0.00283
Cl10 0.00139 -0.00312 -0.00210
Cl11 -0.00035 -0.00001 -0.00013
Cl12 -0.00007 -0.00024 -0.00084
Cl13 -0.00007 -0.00039 -0.00051
Cl14 0.00123 0.00029 -0.00063
Cl15 0.00092 -0.00020 -0.00018
Cl16 0.00082 0.00066 0.00245
Cl17 -0.00023 0.00023 -0.00035
Cl18 -0.00044 -0.00016 -0.00026
Cl19 -0.00040 0.00029 -0.00245
Cl20 -0.00126 0.00093 -0.00128
Cl21 0.00096 -0.00064 -0.00006
Cl22 0.00027 0.00043 -0.00070
Cl23 0.00088 -0.00046 0.00000
Cl24 0.00027 -0.00030 -0.00052
Se1 -0.00369 -0.00158 -0.00135

Be1 moved by -0.01500 0.00000 0.00001; energy -33347.925464
Be1 0.12978 0.00709 0.02451
Be2 0.01881 -0.01171 -0.02165
Be3 -0.00064 -0.00042 -0.00261
Be4 -0.00017 0.00037 -0.00078
Be5 -0.00094 0.00059 -0.00041
Be6 -0.00079 0.00499 -0.01458
Si1 0.00315 -0.00179 0.00180
Si2 -0.00070 0.00075 -0.00129
Cl1 -0.02623 -0.02870 -0.00599
Cl2 -0.01268 -0.00131 -0.00174
Cl3 -0.07449 0.01599 -0.00840
Cl4 -0.03071 0.01283 0.01994
Cl5 -0.00169 -0.00045 0.00003
Cl6 -0.00025 -0.00001 -0.00053
Cl7 -0.00132 0.00103 -0.00046
Cl8 -0.00106 0.00063 -0.00098
Cl9 -0.00167 0.00095 0.00330
Cl10 -0.00105 0.00150 0.00302
Cl11 0.00048 -0.00014 0.00069
Cl12 0.00021 0.00026 0.00093
Cl13 -0.00011 -0.00049 -0.00016
Cl14 -0.00053 -0.00106 0.00001
Cl15 0.00060 -0.00008 0.00072
Cl16 -0.00064 0.00013 0.00043
Cl17 0.00011 0.00018 0.00038
Cl18 -0.00001 -0.00032 0.00053
Cl19 0.00020 -0.00019 0.00225
Cl20 0.00145 -0.00126 0.00089
Cl21 -0.00104 0.00071 0.00011
Cl22 0.00033 -0.00032 0.00026
Cl23 -0.00151 0.00055 -0.00019
Cl24 0.00049 -0.00040 -0.00026
Se1 0.00263 0.00009 0.00022

Be1 moved by 0.00271 0.01475 -0.00001; energy -33347.925487
Be1 -0.03298 -0.12292 -0.01785
Be2 0.00878 -0.00512 0.00475
Be3 0.00002 0.00017 0.00038
Be4 0.00016 0.00064 0.00136
Be5 0.00077 -0.00024 0.00124
Be6 -0.00448 -0.02836 0.01816
Si1 0.00011 0.00879 -0.00102
Si2 -0.00077 0.00110 -0.00079
Cl1 0.03379 0.07362 0.00900
Cl2 0.00550 0.04321 -0.02717
Cl3 -0.00051 0.01278 0.00185
Cl4 -0.00920 0.02161 0.01631
Cl5 -0.00173 -0.00203 0.00171
Cl6 0.00061 -0.00152 -0.00083
Cl7 -0.00091 0.00067 0.00038
Cl8 -0.00010 -0.00260 0.00227
Cl9 -0.00122 0.00084 -0.00097
Cl10 -0.00033 -0.00085 -0.00004
Cl11 0.00022 -0.00051 -0.00059
Cl12 0.00016 -0.00018 -0.00053
Cl13 -0.00014 -0.00060 -0.00029
Cl14 -0.00085 -0.00132 0.00057
Cl15 0.00067 -0.00009 0.00070
Cl16 -0.00026 0.00059 0.00073
Cl17 -0.00016 0.00036 -0.00059
Cl18 -0.00046 -0.00013 -0.00060
Cl19 0.00015 0.00258 -0.00234
Cl20 -0.00048 0.00264 -0.00237
Cl21 -0.00072 -0.00372 -0.00041
Cl22 0.00048 -0.00052 -0.00006
Cl23 0.00023 -0.00124 0.00008
Cl24 0.00046 -0.00045 -0.00026
Se1 0.00322 0.00283 -0.00274

Be1 moved by -0.00271 -0.01475 0.00001; energy -33347.925507
Be1 0.02914 0.11914 0.01319
Be2 -0.00832 0.00588 -0.00490
Be3 0.00052 -0.00003 -0.00190
Be4 0.00014 0.00000 -0.00135
Be5 -0.00061 0.00039 -0.00085
Be6 0.00466 0.02870 -0.01749
Si1 0.00039 -0.00936 0.00127
Si2 -0.00078 -0.00033 0.00062
Cl1 -0.03034 -0.06808 -0.00724
Cl2 -0.00553 -0.04501 0.02918
Cl3 0.00056 -0.01253 -0.00159
Cl4 0.00954 -0.02140 -0.01630
Cl5 0.00155 0.00174 -0.00201
Cl6 -0.00043 0.00128 0.00055
Cl7 -0.00059 0.00192 -0.00006
Cl8 -0.00016 0.00286 -0.00197
Cl9 0.00072 -0.00065 0.00137
Cl10 0.00066 -0.00082 0.00092
Cl11 -0.00009 0.00036 0.00114
Cl12 -0.00003 0.00020 0.00060
Cl13 -0.00004 -0.00027 -0.00038
Cl14 0.00154 0.00055 -0.00118
Cl15 0.00085 -0.00019 -0.00017
Cl16 0.00045 0.00020 0.00219
Cl17 0.00003 0.00005 0.00062
Cl18 0.00001 -0.00035 0.00086
Cl19 -0.00036 -0.00249 0.00209
Cl20 0.00060 -0.00295 0.00196
Cl21 0.00063 0.00379 0.00046
Cl22 0.00013 0.00063 -0.00038
Cl23 -0.00085 0.00134 -0.00026
Cl24 0.00030 -0.00025 -0.00052
Se1 -0.00427 -0.00430 0.00155

Be1 moved by 0.00062 0.00328 0.01462; energy -33347.925154
Be1 -0.03144 -0.03643 -0.16448
Be2 0.02323 0.00009 0.01806
Be3 0.00071 0.00136 0.00511
Be4 0.00087 0.00168 0.00614
Be5 0.00211 0.00091 0.00635
Be6 0.01371 0.00903 0.02060
Si1 -0.00101 0.00216 -0.00374
Si2 -0.00067 -0.00114 0.00629
Cl1 0.01517 0.02869 0.02089
Cl2 0.00072 -0.02527 0.04424
Cl3 0.01236 0.00140 0.01905
Cl4 -0.02633 0.02562 0.05092
Cl5 -0.00076 -0.00058 0.00109
Cl6 -0.00028 0.00005 0.00061
Cl7 -0.00174 0.00200 0.00102
Cl8 -0.00023 -0.00085 0.00224
Cl9 -0.00281 0.00083 -0.00383
Cl10 -0.00202 -0.00251 -0.00284
Cl11 -0.00001 -0.00134 -0.00301
Cl12 0.00005 -0.00092 -0.00290
Cl13 -0.00019 -0.00039 -0.00112
Cl14 -0.00042 -0.00154 -0.00034
Cl15 0.00133 -0.00063 -0.00215
Cl16 0.00081 0.00029 0.00239
Cl17 -0.00095 -0.00011 -0.00299
Cl18 -0.00112 -0.00040 -0.00278
Cl19 -0.00107 -0.00162 -0.00442
Cl20 -0.00235 -0.00120 -0.00381
Cl21 0.00024 -0.00110 0.00025
Cl22 0.00008 0.00177 -0.00244
Cl23 0.00090 -0.00034 0.00056
Cl24 -0.00031 -0.00009 -0.00129
Se1 0.00143 0.00056 -0.00369

Be1 moved by -0.00062 -0.00328 -0.01462; energy -33347.925152
Be1 0.02856 0.03995 0.16567
Be2 -0.02313 0.00053 -0.01857
Be3 -0.00018 -0.00124 -0.00665
Be4 -0.00058 -0.00105 -0.00614
Be5 -0.00195 -0.00076 -0.00597
Be6 -0.01319 -0.00847 -0.01957
Si1 0.00150 -0.00274 0.00395
Si2 -0.00088 0.00192 -0.00647
Cl1 -0.01433 -0.02711 -0.02115
Cl2 -0.00075 0.02246 -0.04193
Cl3 -0.01284 -0.00105 -0.01887
Cl4 0.02882 -0.02794 -0.05508
Cl5 0.00060 0.00032 -0.00141
Cl6 0.00046 -0.00029 -0.00088
Cl7 0.00024 0.00057 -0.00071
Cl8 -0.00002 0.00111 -0.00194
Cl9 0.00233 -0.00065 0.00426
Cl10 0.00237 0.00086 0.00374
Cl11 0.00013 0.00120 0.00356
Cl12 0.00009 0.00094 0.00298
Cl13 0.00001 -0.00049 0.00045
Cl14 0.00112 0.00078 -0.00028
Cl15 0.00019 0.00034 0.00268
Cl16 -0.00062 0.00050 0.00052
Cl17 0.00083 0.00052 0.00303
Cl18 0.00067 -0.00008 0.00304
Cl19 0.00085 0.00171 0.00420
Cl20 0.00250 0.00087 0.00344
Cl21 -0.00032 0.00117 -0.00020
Cl22 0.00052 -0.00166 0.00199
Cl23 -0.00151 0.00044 -0.00073
Cl24 0.00107 -0.00061 0.00050
Se1 -0.00254 -0.00206 0.00256

Be2 moved by 0.01500 0.00000 -0.00001; energy -33347.925445
Be1 -0.01834 0.01222 0.02146
Be2 -0.13286 0.00189 -0.02319
Be3 0.00151 -0.00349 0.01248
Be4 0.00110 -0.00022 0.00035
Be5 0.00041 0.00003 0.00090
Be6 0.00111 0.00075 0.00233
Si1 -0.00079 -0.00091 0.00060
Si2 -0.00146 -0.00001 0.00102
Cl1 0.00097 -0.00184 -0.00308
Cl2 0.00126 -0.00132 -0.00317
Cl3 0.03122 -0.01381 -0.02159
Cl4 0.07985 -0.01683 0.00998
Cl5 0.00038 -0.00067 0.00009
Cl6 0.00018 -0.00005 -0.00012
Cl7 0.00134 -0.00029 0.00038
Cl8 0.00067 0.00037 -0.00027
Cl9 0.01210 -0.00083 0.00353
Cl10 0.02575 0.02026 0.00506
Cl11 -0.00110 0.00109 -0.00056
Cl12 -0.00028 0.00018 -0.00204
Cl13 0.00003 -0.00032 -0.00064
Cl14 0.00098 0.00005 -0.00003
Cl15 0.00116 0.00004 -0.00008
Cl16 0.00112 0.00072 0.00337
Cl17 -0.00026 0.00024 -0.00029
Cl18 -0.00038 -0.00019 -0.00017
Cl19 -0.00024 -0.00022 -0.00103
Cl20 -0.00038 -0.00013 -0.00056
Cl21 0.00036 0.00021 -0.00003
Cl22 0.00034 0.00033 -0.00057
Cl23 -0.00020 0.00012 -0.00026
Cl24 0.00059 -0.00031 -0.00047
Se1 -0.00616 0.00292 -0.00343

Be2 moved by -0.01500 0.00000 0.00001; energy -33347.925471
Be1 0.01866 -0.01197 -0.02219
Be2 0.12687 0.00136 0.01984
Be3 -0.00084 0.00363 -0.01404
Be4 -0.00079 0.00084 -0.00035
Be5 -0.00025 0.00011 -0.00053
Be6 -0.00085 -0.00026 -0.00156
Si1 0.00126 0.00033 -0.00040
Si2 -0.00009 0.00078 -0.00118
Cl1 -0.00091 0.00238 0.00264
Cl2 -0.00151 0.00042 0.00323
Cl3 -0.03174 0.01452 0.02235
Cl4 -0.07295 0.01560 -0.00737
Cl5 -0.00054 0.00041 -0.00042
Cl6 0.00001 -0.00019 -0.00015
Cl7 -0.00283 0.00285 -0.00008
Cl8 -0.00093 -0.00012 0.00058
Cl9 -0.01250 0.00059 -0.00254
Cl10 -0.02581 -0.02313 -0.00460
Cl11 0.00120 -0.00122 0.00112
Cl12 0.00040 -0.00018 0.00211
Cl13 -0.00020 -0.00055 -0.00004
Cl14 -0.00029 -0.00081 -0.00058
Cl15 0.00037 -0.00033 0.00060
Cl16 -0.00093 0.00008 -0.00047
Cl17 0.00013 0.00017 0.00033
Cl18 -0.00007 -0.00029 0.00043
Cl19 0.00003 0.00031 0.00081
Cl20 0.00053 -0.00019 0.00018
Cl21 -0.00044 -0.00014 0.00008
Cl22 0.00027 -0.00020 0.00012
Cl23 -0.00042 -0.00003 0.00008
Cl24 0.00016 -0.00039 -0.00031
Se1 0.00501 -0.00439 0.00230

Be2 moved by 0.00271 0.01475 -0.00001; energy -33347.925603
Be1 0.00871 -0.00543 0.00450
Be2 -0.02094 -0.10803 -0.00796
Be3 -0.00319 -0.02628 0.01690
Be4 0.00087 -0.00004 0.00090
Be5 0.00007 0.00036 0.00146
Be6 -0.00020 0.00022 0.00144
Si1 0.00022 0.00144 -0.00133
Si2 -0.00104 0.00190 0.00090
Cl1 -0.00051 0.00057 -0.00063
Cl2 -0.00099 0.00044 -0.00107
Cl3 -0.01063 0.02152 0.01741
Cl4 -0.00086 0.01272 0.00118
Cl5 -0.00299 -0.00321 0.00159
Cl6 -0.00009 -0.00019 0.00041
Cl7 0.00013 -0.00309 0.00029
Cl8 0.00022 -0.00089 0.00041
Cl9 0.00405 0.04246 -0.03049
Cl10 0.02706 0.05357 0.00363
Cl11 -0.00015 0.00250 -0.00141
Cl12 0.00023 0.00244 -0.00202
Cl13 -0.00044 -0.00125 -0.00034
Cl14 -0.00180 -0.00311 0.00094
Cl15 0.00105 -0.00035 -0.00051
Cl16 -0.00004 -0.00047 0.00104
Cl17 -0.00028 0.00033 -0.00067
Cl18 -0.00033 -0.00010 -0.00040
Cl19 0.00000 -0.00013 -0.00062
Cl20 0.00027 -0.00048 -0.00101
Cl21 -0.00020 -0.00036 0.00020
Cl22 0.00037 -0.00012 -0.00027
Cl23 -0.00017 -0.00016 0.00013
Cl24 0.00053 -0.00035 -0.00063
Se1 0.00107 0.01356 -0.00398

Be2 moved by -0.00271 -0.01475 0.00001; energy -33347.925569
Be1 -0.00823 0.00554 -0.00536
Be2 0.02551 0.11268 0.01107
Be3 0.00378 0.02654 -0.01840
Be4 -0.00058 0.00067 -0.00091
Be5 0.00008 -0.00022 -0.00110
Be6 0.00044 0.00025 -0.00070
Si1 0.00027 -0.00204 0.00155
Si2 -0.00051 -0.00113 -0.00107
Cl1 0.00059 0.00001 0.00024
Cl2 0.00073 -0.00135 0.00121
Cl3 0.00984 -0.02129 -0.01706
Cl4 0.00033 -0.01249 -0.00109
Cl5 0.00279 0.00291 -0.00190
Cl6 0.00028 -0.00004 -0.00068
Cl7 -0.00162 0.00564 0.00001
Cl8 -0.00048 0.00115 -0.00011
Cl9 -0.00483 -0.04161 0.02918
Cl10 -0.02973 -0.05988 -0.00450
Cl11 0.00030 -0.00265 0.00200
Cl12 -0.00009 -0.00241 0.00215
Cl13 0.00026 0.00039 -0.00034
Cl14 0.00248 0.00234 -0.00154
Cl15 0.00048 0.00007 0.00105
Cl16 0.00022 0.00127 0.00186
Cl17 0.00016 0.00009 0.00072
Cl18 -0.00012 -0.00037 0.00067
Cl19 -0.00020 0.00022 0.00041
Cl20 -0.00011 0.00017 0.00064
Cl21 0.00012 0.00044 -0.00015
Cl22 0.00023 0.00024 -0.00017
Cl23 -0.00045 0.00025 -0.00031
Cl24 0.00022 -0.00035 -0.00015
Se1 -0.00216 -0.01502 0.00280

Be2 moved by 0.00062 0.00328 0.01462; energy -33347.925142
Be1 0.02327 -0.00014 0.01807
Be2 -0.02441 -0.03176 -0.16862
Be3 0.01344 0.01048 0.01724
Be4 0.00212 0.00123 0.00585
Be5 0.00075 0.00147 0.00612
Be6 0.00051 0.00137 0.00619
Si1 0.00118 0.00091 0.00386
Si2 -0.00111 -0.00180 0.00466
Cl1 -0.00232 -0.00077 -0.00363
Cl2 -0.00255 0.00042 -0.00402
Cl3 -0.03047 0.02920 0.05777
Cl4 0.01373 0.00066 0.01900
Cl5 -0.00306 -0.00197 0.00270
Cl6 0.00044 -0.00084 -0.00162
Cl7 0.00063 0.00105 -0.00066
Cl8 -0.00032 0.00011 -0.00137
Cl9 0.00019 -0.02560 0.04633
Cl10 0.01311 0.01821 0.01898
Cl11 -0.00241 -0.00139 -0.00312
Cl12 -0.00089 -0.00176 -0.00403
Cl13 0.00010 0.00014 -0.00097
Cl14 -0.00211 -0.00247 0.00182
Cl15 0.00154 0.00008 -0.00092
Cl16 0.00131 0.00098 0.00451
Cl17 -0.00090 0.00001 -0.00280
Cl18 -0.00111 -0.00061 -0.00270
Cl19 -0.00008 -0.00086 -0.00303
Cl20 0.00006 -0.00127 -0.00340
Cl21 -0.00060 -0.00056 -0.00021
Cl22 0.00019 0.00142 -0.00212
Cl23 -0.00091 -0.00001 -0.00062
Cl24 -0.00003 -0.00020 -0.00080
Se1 0.00074 0.00428 -0.00848

Be2 moved by -0.00062 -0.00328 -0.01462; energy -33347.925155
Be1 -0.02241 0.00039 -0.01860
Be2 0.02829 0.02863 0.16661
Be3 -0.01316 -0.01044 -0.01902
Be4 -0.00183 -0.00060 -0.00585
Be5 -0.00060 -0.00133 -0.00575
Be6 -0.00026 -0.00088 -0.00544
Si1 -0.00069 -0.00150 -0.00365
Si2 -0.00044 0.00257 -0.00483
Cl1 0.00238 0.00133 0.00322
Cl2 0.00228 -0.00132 0.00412
Cl3 0.02744 -0.02632 -0.05315
Cl4 -0.01371 -0.00053 -0.01884
Cl5 0.00287 0.00169 -0.00301
Cl6 -0.00026 0.00060 0.00135
Cl7 -0.00212 0.00150 0.00097
Cl8 0.00006 0.00015 0.00166
Cl9 -0.00101 0.02788 -0.04846
Cl10 -0.01335 -0.02066 -0.01821
Cl11 0.00254 0.00125 0.00368
Cl12 0.00104 0.00179 0.00412
Cl13 -0.00028 -0.00101 0.00029
Cl14 0.00280 0.00170 -0.00244
Cl15 -0.00001 -0.00036 0.00144
Cl16 -0.00112 -0.00019 -0.00162
Cl17 0.00078 0.00041 0.00284
Cl18 0.00066 0.00014 0.00296
Cl19 -0.00013 0.00095 0.00282
Cl20 0.00009 0.00095 0.00302
Cl21 0.00052 0.00063 0.00026
Cl22 0.00042 -0.00129 0.00167
Cl23 0.00029 0.00010 0.00045
Cl24 0.00078 -0.00050 0.00001
Se1 -0.00183 -0.00573 0.00733

Be3 moved by 0.01500 0.00000 -0.00001; energy -33347.925496
Be1 0.00115 -0.00031 0.00011
Be2 0.00132 -0.00344 0.01432
Be3 -0.12407 -0.00468 -0.01926
Be4 -0.01819 0.01313 0.02068
Be5 0.00099 0.00069 0.00188
Be6 0.00042 0.00021 0.00103
Si1 0.00012 -0.00070 0.00117
Si2 0.00188 -0.00184 -0.00039
Cl1 -0.00012 0.00027 -0.00051
Cl2 -0.00032 -0.00040 -0.00029
Cl3 -0.00063 0.00034 -0.00220
Cl4 -0.00125 0.00095 -0.00093
Cl5 -0.00176 -0.00138 0.00041
Cl6 0.00027 -0.00017 -0.00055
Cl7 -0.00206 0.00063 -0.00013
Cl8 -0.00015 0.00050 -0.00029
Cl9 0.02581 0.02865 0.00589
Cl10 0.01153 0.00009 0.00028
Cl11 0.07092 -0.01576 0.00855
Cl12 0.03204 -0.01552 -0.02251
Cl13 -0.00050 0.00019 -0.00044
Cl14 -0.00183 -0.00085 0.00108
Cl15 0.00005 0.00046 0.00104
Cl16 -0.00004 0.00027 0.00171
Cl17 0.00136 -0.00075 -0.00295
Cl18 0.00097 -0.00230 -0.00228
Cl19 -0.00050 0.00006 -0.00044
Cl20 -0.00005 -0.00041 -0.00102
Cl21 0.00000 0.00014 -0.00012
Cl22 0.00001 0.00049 -0.00033
Cl23 -0.00038 0.00010 -0.00020
Cl24 -0.00089 0.00041 -0.00090
Se1 0.00391 0.00092 -0.00240

Be3 moved by -0.01500 0.00000 0.00001; energy -33347.925457
Be1 -0.00064 0.00052 -0.00090
Be2 -0.00104 0.00409 -0.01453
Be3 0.13079 0.00219 0.02078
Be4 0.01869 -0.01256 -0.02074
Be5 -0.00085 -0.00055 -0.00153
Be6 -0.00019 0.00027 -0.00028
Si1 0.00037 0.00014 -0.00097
Si2 -0.00345 0.00263 0.00022
Cl1 0.00020 0.00029 0.00011
Cl2 0.00007 -0.00050 0.00040
Cl3 0.00006 0.00005 0.00226
Cl4 0.00143 -0.00085 0.00124
Cl5 0.00160 0.00114 -0.00074
Cl6 -0.00009 -0.00007 0.00028
Cl7 0.00057 0.00194 0.00044
Cl8 -0.00010 -0.00026 0.00061
Cl9 -0.02600 -0.02727 -0.00502
Cl10 -0.01123 -0.00140 0.00010
Cl11 -0.07727 0.01703 -0.01032
Cl12 -0.03198 0.01518 0.02187
Cl13 0.00033 -0.00106 -0.00023
Cl14 0.00256 0.00012 -0.00173
Cl15 0.00148 -0.00074 -0.00052
Cl16 0.00023 0.00051 0.00117
Cl17 -0.00149 0.00117 0.00304
Cl18 -0.00141 0.00185 0.00259
Cl19 0.00030 0.00003 0.00023
Cl20 0.00021 0.00009 0.00065
Cl21 -0.00008 -0.00007 0.00017
Cl22 0.00059 -0.00037 -0.00011
Cl23 -0.00024 -0.00001 0.00002
Cl24 0.00165 -0.00112 0.00013
Se1 -0.00508 -0.00241 0.00132

Be3 moved by 0.00271 0.01475 -0.00001; energy -33347.925510
Be1 0.00091 0.00004 0.00099
Be2 -0.00310 -0.02619 0.01894
Be3 -0.02833 -0.12080 -0.02431
Be4 0.00945 -0.00596 0.00443
Be5 -0.00023 -0.00003 0.00140
Be6 0.00015 0.00059 0.00175
Si1 0.00009 0.00040 -0.00045
Si2 -0.00160 0.00282 -0.00162
Cl1 -0.00010 0.00031 -0.00084
Cl2 -0.00037 -0.00034 -0.00079
Cl3 -0.00012 0.00239 -0.00250
Cl4 -0.00064 0.00247 -0.00238
Cl5 -0.00210 -0.00238 0.00062
Cl6 0.00002 -0.00010 0.00014
Cl7 -0.00058 -0.00278 0.00072
Cl8 0.00005 -0.00043 0.00029
Cl9 0.03212 0.07225 0.00845
Cl10 0.00629 0.03497 -0.02277
Cl11 -0.00090 0.01317 0.00255
Cl12 -0.01157 0.02425 0.01904
Cl13 -0.00040 -0.00138 -0.00009
Cl14 -0.00157 -0.00261 0.00167
Cl15 0.00096 -0.00041 0.00026
Cl16 -0.00019 -0.00050 0.00091
Cl17 -0.00101 0.00118 -0.00110
Cl18 -0.00080 0.00018 -0.00041
Cl19 0.00006 -0.00031 -0.00097
Cl20 0.00017 -0.00033 -0.00076
Cl21 -0.00008 -0.00012 0.00006
Cl22 0.00051 -0.00079 0.00077
Cl23 -0.00020 -0.00005 0.00002
Cl24 0.00119 -0.00028 -0.00041
Se1 0.00193 0.01075 -0.00362

Be3 moved by -0.00271 -0.01475 0.00001; energy -33347.925531
Be1 -0.00037 0.00016 -0.00177
Be2 0.00347 0.02670 -0.01922
Be3 0.02454 0.11661 0.01941
Be4 -0.00911 0.00669 -0.00436
Be5 0.00038 0.00019 -0.00102
Be6 0.00009 -0.00010 -0.00098
Si1 0.00040 -0.00097 0.00065
Si2 0.00005 -0.00203 0.00142
Cl1 0.00017 0.00025 0.00043
Cl2 0.00012 -0.00056 0.00089
Cl3 -0.00047 -0.00202 0.00250
Cl4 0.00076 -0.00235 0.00265
Cl5 0.00194 0.00213 -0.00095
Cl6 0.00016 -0.00014 -0.00041
Cl7 -0.00090 0.00533 -0.00042
Cl8 -0.00031 0.00067 0.00002
Cl9 -0.02939 -0.06695 -0.00593
Cl10 -0.00577 -0.03732 0.02521
Cl11 0.00170 -0.01345 -0.00176
Cl12 0.01199 -0.02417 -0.01942
Cl13 0.00021 0.00050 -0.00058
Cl14 0.00229 0.00186 -0.00231
Cl15 0.00055 0.00012 0.00028
Cl16 0.00037 0.00128 0.00198
Cl17 0.00088 -0.00076 0.00112
Cl18 0.00035 -0.00067 0.00067
Cl19 -0.00026 0.00040 0.00076
Cl20 -0.00001 0.00001 0.00038
Cl21 0.00000 0.00019 -0.00001
Cl22 0.00009 0.00090 -0.00120
Cl23 -0.00042 0.00014 -0.00020
Cl24 -0.00043 -0.00042 -0.00037
Se1 -0.00307 -0.01221 0.00254

Be3 moved by 0.00062 0.00328 0.01462; energy -33347.925139
Be1 0.00221 0.00089 0.00554
Be2 0.01255 0.00962 0.01845
Be3 -0.02702 -0.04275 -0.16491
Be4 0.02260 -0.00016 0.01854
Be5 0.00058 0.00122 0.00626
Be6 0.00088 0.00153 0.00645
Si1 0.00040 -0.00190 0.00637
Si2 -0.00054 -0.00077 -0.00520
Cl1 -0.00082 0.00000 -0.00313
Cl2 -0.00098 -0.00060 -0.00282
Cl3 -0.00119 -0.00141 -0.00409
Cl4 -0.00227 -0.00100 -0.00325
Cl5 -0.00146 -0.00039 0.00054
Cl6 0.00085 -0.00053 -0.00239
Cl7 -0.00221 0.00165 -0.00007
Cl8 -0.00039 0.00188 -0.00205
Cl9 0.01454 0.02812 0.02108
Cl10 -0.00185 -0.01976 0.04261
Cl11 0.01360 0.00130 0.01980
Cl12 -0.02889 0.02917 0.05371
Cl13 0.00034 0.00074 0.00122
Cl14 -0.00249 -0.00179 0.00318
Cl15 0.00026 0.00010 0.00296
Cl16 -0.00047 0.00072 0.00223
Cl17 -0.00252 0.00106 -0.00419
Cl18 -0.00264 -0.00133 -0.00355
Cl19 -0.00019 -0.00108 -0.00340
Cl20 0.00004 -0.00106 -0.00318
Cl21 -0.00013 0.00018 -0.00074
Cl22 0.00034 -0.00051 0.00088
Cl23 -0.00096 0.00031 -0.00098
Cl24 0.00067 -0.00009 0.00001
Se1 0.00717 -0.00337 -0.00591

Be3 moved by -0.00062 -0.00328 -0.01462; energy -33347.925149
Be1 -0.00167 -0.00069 -0.00633
Be2 -0.01189 -0.00886 -0.01844
Be3 0.02417 0.04638 0.16524
Be4 -0.02263 0.00075 -0.01882
Be5 -0.00044 -0.00108 -0.00590
Be6 -0.00064 -0.00105 -0.00570
Si1 0.00009 0.00133 -0.00617
Si2 -0.00099 0.00155 0.00503
Cl1 0.00089 0.00056 0.00273
Cl2 0.00073 -0.00030 0.00294
Cl3 0.00060 0.00178 0.00412
Cl4 0.00242 0.00110 0.00356
Cl5 0.00129 0.00014 -0.00086
Cl6 -0.00066 0.00029 0.00212
Cl7 0.00071 0.00092 0.00037
Cl8 0.00013 -0.00163 0.00236
Cl9 -0.01434 -0.02693 -0.02053
Cl10 0.00239 0.01624 -0.03936
Cl11 -0.01340 -0.00146 -0.01911
Cl12 0.03148 -0.03184 -0.05811
Cl13 -0.00052 -0.00162 -0.00191
Cl14 0.00318 0.00105 -0.00381
Cl15 0.00126 -0.00038 -0.00243
Cl16 0.00067 0.00006 0.00067
Cl17 0.00242 -0.00065 0.00424
Cl18 0.00221 0.00085 0.00382
Cl19 -0.00002 0.00117 0.00319
Cl20 0.00012 0.00074 0.00280
Cl21 0.00005 -0.00011 0.00079
Cl22 0.00026 0.00063 -0.00133
Cl23 0.00035 -0.00022 0.00080
Cl24 0.00008 -0.00061 -0.00079
Se1 -0.00828 0.00189 0.00479

Be4 moved by 0.01500 0.00000 -0.00001; energy -33347.925488
Be1 0.00058 0.00005 0.00034
Be2 0.00116 0.00090 0.00175
Be3 -0.01827 0.01291 0.02034
Be4 -0.12700 -0.00490 -0.02429
Be5 0.00051 -0.00478 0.01482
Be6 0.00107 -0.00025 0.00089
Si1 -0.00061 -0.00055 0.00137
Si2 0.00187 0.00053 -0.00101
Cl1 -0.00016 0.00034 -0.00057
Cl2 -0.00029 -0.00042 -0.00028
Cl3 -0.00044 -0.00008 -0.00087
Cl4 -0.00037 0.00006 -0.00020
Cl5 -0.00019 -0.00019 -0.00026
Cl6 0.00054 -0.00001 -0.00069
Cl7 -0.00127 0.00162 -0.00008
Cl8 -0.00008 0.00039 -0.00023
Cl9 0.00109 -0.00189 -0.00236
Cl10 0.00128 -0.00158 -0.00275
Cl11 0.03089 -0.01367 -0.01929
Cl12 0.07339 -0.01700 0.00953
Cl13 -0.00046 -0.00061 -0.00093
Cl14 -0.00058 0.00006 -0.00066
Cl15 0.00022 0.00043 0.00099
Cl16 -0.00008 0.00040 0.00134
Cl17 0.01291 0.00168 0.00150
Cl18 0.02605 0.02769 0.00545
Cl19 -0.00135 0.00116 -0.00112
Cl20 -0.00020 0.00015 -0.00243
Cl21 0.00004 0.00008 -0.00031
Cl22 0.00017 -0.00042 0.00028
Cl23 -0.00003 0.00007 -0.00018
Cl24 -0.00092 -0.00020 -0.00048
Se1 0.00051 -0.00196 0.00038

Be4 moved by -0.01500 0.00000 0.00001; energy -33347.925513
Be1 -0.00005 0.00015 -0.00113
Be2 -0.00073 -0.00023 -0.00196
Be3 0.01861 -0.01274 -0.02182
Be4 0.12146 0.00824 0.02134
Be5 -0.00022 0.00495 -0.01448
Be6 -0.00081 0.00073 -0.00015
Si1 0.00109 -0.00003 -0.00116
Si2 -0.00337 0.00026 0.00085
Cl1 0.00023 0.00022 0.00017
Cl2 0.00003 -0.00048 0.00040
Cl3 -0.00014 0.00046 0.00091
Cl4 0.00051 0.00005 0.00051
Cl5 0.00001 -0.00007 -0.00007
Cl6 -0.00036 -0.00023 0.00042
Cl7 -0.00024 0.00097 0.00038
Cl8 -0.00017 -0.00014 0.00054
Cl9 -0.00161 0.00205 0.00275
Cl10 -0.00094 -0.00007 0.00359
Cl11 -0.03071 0.01386 0.02051
Cl12 -0.06708 0.01567 -0.00718
Cl13 0.00026 -0.00027 0.00024
Cl14 0.00128 -0.00083 0.00005
Cl15 0.00129 -0.00071 -0.00047
Cl16 0.00026 0.00038 0.00156
Cl17 -0.01298 -0.00169 -0.00091
Cl18 -0.02688 -0.02945 -0.00567
Cl19 0.00112 -0.00106 0.00092
Cl20 0.00035 -0.00048 0.00204
Cl21 -0.00012 0.00000 0.00036
Cl22 0.00042 0.00054 -0.00073
Cl23 -0.00059 0.00002 0.00000
Cl24 0.00166 -0.00050 -0.00031
Se1 -0.00158 0.00046 -0.00151

Be4 moved by 0.00271 0.01475 -0.00001; energy -33347.925514
Be1 0.00027 0.00042 0.00103
Be2 -0.00014 0.00017 0.00121
Be3 0.00954 -0.00631 0.00394
Be4 -0.02665 -0.11903 -0.01305
Be5 -0.00446 -0.02812 0.01853
Be6 0.00083 -0.00006 0.00150
Si1 -0.00008 0.00131 0.00103
Si2 -0.00122 0.00983 -0.00183
Cl1 -0.00020 0.00039 -0.00098
Cl2 -0.00024 -0.00031 -0.00057
Cl3 -0.00018 -0.00002 -0.00059
Cl4 0.00026 -0.00026 -0.00075
Cl5 -0.00076 -0.00052 0.00035
Cl6 0.00054 -0.00028 -0.00079
Cl7 -0.00048 0.00094 0.00032
Cl8 -0.00005 -0.00009 0.00015
Cl9 -0.00085 0.00061 -0.00044
Cl10 -0.00077 0.00033 -0.00069
Cl11 -0.01085 0.02193 0.01749
Cl12 -0.00175 0.01390 0.00139
Cl13 -0.00065 -0.00394 -0.00089
Cl14 -0.00114 -0.00108 0.00050
Cl15 0.00145 -0.00120 -0.00009
Cl16 0.00003 0.00040 0.00198
Cl17 0.00606 0.04395 -0.02955
Cl18 0.02983 0.06674 0.00628
Cl19 -0.00063 0.00282 -0.00229
Cl20 0.00031 0.00235 -0.00245
Cl21 -0.00039 -0.00085 0.00006
Cl22 0.00028 -0.00311 0.00195
Cl23 -0.00010 0.00000 -0.00030
Cl24 0.00116 -0.00158 0.00004
Se1 0.00102 0.00067 -0.00252

Be4 moved by -0.00271 -0.01475 0.00001; energy -33347.925481
Be1 0.00026 -0.00022 -0.00184
Be2 0.00056 0.00049 -0.00146
Be3 -0.00905 0.00634 -0.00555
Be4 0.03123 0.12368 0.01672
Be5 0.00468 0.02842 -0.01809
Be6 -0.00060 0.00054 -0.00077
Si1 0.00056 -0.00189 -0.00083
Si2 -0.00033 -0.00905 0.00165
Cl1 0.00028 0.00017 0.00059
Cl2 -0.00001 -0.00059 0.00070
Cl3 -0.00040 0.00040 0.00064
Cl4 -0.00011 0.00038 0.00107
Cl5 0.00060 0.00027 -0.00068
Cl6 -0.00036 0.00005 0.00052
Cl7 -0.00103 0.00164 -0.00002
Cl8 -0.00021 0.00034 0.00016
Cl9 0.00035 -0.00041 0.00087
Cl10 0.00111 -0.00199 0.00160
Cl11 0.01072 -0.02212 -0.01653
Cl12 0.00125 -0.01374 -0.00153
Cl13 0.00047 0.00307 0.00021
Cl14 0.00186 0.00033 -0.00114
Cl15 0.00007 0.00092 0.00062
Cl16 0.00015 0.00038 0.00091
Cl17 -0.00638 -0.04272 0.02775
Cl18 -0.03357 -0.07221 -0.00813
Cl19 0.00045 -0.00274 0.00212
Cl20 -0.00014 -0.00266 0.00212
Cl21 0.00032 0.00092 -0.00001
Cl22 0.00032 0.00323 -0.00239
Cl23 -0.00052 0.00010 0.00012
Cl24 -0.00040 0.00088 -0.00082
Se1 -0.00212 -0.00218 0.00141

Be4 moved by 0.00062 0.00328 0.01462; energy -33347.925144
Be1 0.00103 0.00138 0.00576
Be2 0.00048 0.00113 0.00583
Be3 0.02269 -0.00065 0.01813
Be4 -0.02711 -0.03917 -0.16663
Be5 0.01334 0.00932 0.02043
Be6 0.00221 0.00109 0.00667
Si1 -0.00044 -0.00230 0.00558
Si2 -0.00027 0.00184 -0.00807
Cl1 -0.00082 0.00015 -0.00318
Cl2 -0.00104 -0.00077 -0.00299
Cl3 -0.00031 -0.00065 -0.00298
Cl4 0.00007 -0.00099 -0.00308
Cl5 0.00124 0.00053 -0.00135
Cl6 0.00099 -0.00002 -0.00203
Cl7 0.00010 0.00085 0.00057
Cl8 -0.00027 0.00155 -0.00198
Cl9 -0.00265 -0.00076 -0.00353
Cl10 -0.00221 0.00063 -0.00352
Cl11 -0.02887 0.02838 0.05433
Cl12 0.01322 0.00096 0.01952
Cl13 -0.00054 -0.00019 0.00049
Cl14 0.00174 0.00067 -0.00139
Cl15 0.00016 0.00064 0.00318
Cl16 -0.00050 -0.00025 0.00013
Cl17 -0.00005 -0.02306 0.04314
Cl18 0.01399 0.02611 0.02036
Cl19 -0.00259 -0.00110 -0.00381
Cl20 -0.00090 -0.00183 -0.00457
Cl21 0.00011 0.00054 -0.00078
Cl22 0.00022 -0.00185 0.00269
Cl23 -0.00061 0.00022 -0.00060
Cl24 0.00098 -0.00095 0.00102
Se1 -0.00341 -0.00146 0.00267

Be4 moved by -0.00062 -0.00328 -0.01462; energy -33347.925153
Be1 -0.00050 -0.00118 -0.00656
Be2 -0.00006 -0.00047 -0.00606
Be3 -0.02183 0.00082 -0.01939
Be4 0.03065 0.03631 0.16492
Be5 -0.01346 -0.00925 -0.02034
Be6 -0.00198 -0.00060 -0.00593
Si1 0.00093 0.00172 -0.00536
Si2 -0.00129 -0.00105 0.00789
Cl1 0.00090 0.00041 0.00279
Cl2 0.00079 -0.00013 0.00310
Cl3 -0.00028 0.00102 0.00302
Cl4 0.00008 0.00110 0.00339
Cl5 -0.00142 -0.00079 0.00103
Cl6 -0.00081 -0.00022 0.00176
Cl7 -0.00161 0.00172 -0.00026
Cl8 0.00002 -0.00130 0.00228
Cl9 0.00212 0.00095 0.00394
Cl10 0.00252 -0.00228 0.00439
Cl11 0.02669 -0.02598 -0.04943
Cl12 -0.01313 -0.00093 -0.01955
Cl13 0.00037 -0.00069 -0.00116
Cl14 -0.00103 -0.00142 0.00076
Cl15 0.00137 -0.00093 -0.00266
Cl16 0.00069 0.00104 0.00277
Cl17 -0.00028 0.02545 -0.04543
Cl18 -0.01517 -0.02759 -0.02024
Cl19 0.00238 0.00120 0.00360
Cl20 0.00107 0.00152 0.00421
Cl21 -0.00018 -0.00046 0.00083
Cl22 0.00038 0.00196 -0.00314
Cl23 -0.00001 -0.00012 0.00043
Cl24 -0.00022 0.00024 -0.00180
Se1 0.00232 -0.00005 -0.00380

Be5 moved by 0.01500 0.00000 -0.00001; energy -33347.925510
Be1 0.00126 0.00061 0.00151
Be2 0.00054 0.00026 0.00057
Be3 0.00118 -0.00041 -0.00017
Be4 0.00045 -0.00441 0.01479
Be5 -0.12202 -0.00653 -0.02005
Be6 -0.01830 0.01245 0.02144
Si1 0.00293 -0.00236 -0.00023
Si2 -0.00357 0.00186 -0.00160
Cl1 0.00149 -0.00059 -0.00329
Cl2 0.00096 -0.00249 -0.00264
Cl3 -0.00074 0.00024 -0.00034
Cl4 -0.00007 -0.00019 -0.00073
Cl5 0.00018 0.00008 -0.00043
Cl6 -0.00062 0.00046 0.00066
Cl7 -0.00072 0.00131 0.00011
Cl8 -0.00040 0.00051 0.00007
Cl9 -0.00042 0.00012 -0.00013
Cl10 -0.00002 -0.00073 0.00009
Cl11 -0.00021 0.00014 -0.00200
Cl12 -0.00110 0.00109 -0.00104
Cl13 0.00092 -0.00113 -0.00048
Cl14 0.00091 -0.00004 -0.00093
Cl15 0.00110 -0.00024 0.00060
Cl16 -0.00008 0.00033 0.00102
Cl17 0.02575 0.02840 0.00559
Cl18 0.01243 0.00150 0.00116
Cl19 0.06773 -0.01520 0.00701
Cl20 0.03094 -0.01404 -0.02106
Cl21 -0.00049 0.00058 -0.00007
Cl22 0.00130 -0.00037 0.00084
Cl23 -0.00155 0.00077 -0.00054
Cl24 0.00154 -0.00080 -0.00029
Se1 -0.00129 -0.00119 0.00057

Be5 moved by -0.01500 0.00000 0.00001; energy -33347.925478
Be1 -0.00075 -0.00041 -0.00232
Be2 -0.00012 0.00040 -0.00081
Be3 -0.00066 0.00055 -0.00135
Be4 -0.00029 0.00503 -0.01476
Be5 0.12815 0.00397 0.02341
Be6 0.01874 -0.01202 -0.02075
Si1 -0.00247 0.00179 0.00043
Si2 0.00205 -0.00110 0.00148
Cl1 -0.00141 0.00115 0.00294
Cl2 -0.00119 0.00162 0.00280
Cl3 0.00016 0.00013 0.00039
Cl4 0.00023 0.00030 0.00105
Cl5 -0.00036 -0.00034 0.00011
Cl6 0.00081 -0.00070 -0.00093
Cl7 -0.00079 0.00127 0.00019
Cl8 0.00015 -0.00027 0.00024
Cl9 -0.00009 0.00007 0.00055
Cl10 0.00035 -0.00092 0.00080
Cl11 0.00034 -0.00028 0.00257
Cl12 0.00126 -0.00108 0.00111
Cl13 -0.00111 0.00027 -0.00020
Cl14 -0.00023 -0.00073 0.00032
Cl15 0.00042 -0.00004 -0.00009
Cl16 0.00027 0.00046 0.00188
Cl17 -0.02548 -0.02672 -0.00508
Cl18 -0.01295 -0.00153 -0.00149
Cl19 -0.07427 0.01663 -0.00946
Cl20 -0.03084 0.01340 0.02001
Cl21 0.00041 -0.00051 0.00013
Cl22 -0.00070 0.00050 -0.00131
Cl23 0.00094 -0.00069 0.00037
Cl24 -0.00079 0.00010 -0.00050
Se1 0.00022 -0.00029 -0.00172

Be5 moved by 0.00271 0.01475 -0.00001; energy -33347.925493
Be1 -0.00005 -0.00003 0.00086
Be2 0.00023 0.00062 0.00136
Be3 0.00105 -0.00025 0.00053
Be4 -0.00460 -0.02800 0.01834
Be5 -0.02984 -0.12266 -0.01374
Be6 0.00891 -0.00583 0.00466
Si1 -0.00065 0.00226 -0.00118
Si2 -0.00085 0.00974 -0.00117
Cl1 -0.00086 0.00120 -0.00129
Cl2 -0.00066 0.00002 -0.00049
Cl3 -0.00012 -0.00018 -0.00091
Cl4 0.00017 -0.00011 -0.00045
Cl5 -0.00039 -0.00025 -0.00001
Cl6 0.00038 -0.00043 -0.00022
Cl7 -0.00071 0.00110 0.00020
Cl8 0.00009 -0.00071 0.00111
Cl9 -0.00037 0.00025 -0.00047
Cl10 -0.00009 -0.00064 -0.00037
Cl11 0.00020 0.00226 -0.00207
Cl12 -0.00028 0.00275 -0.00219
Cl13 -0.00076 -0.00434 -0.00094
Cl14 -0.00048 -0.00093 0.00011
Cl15 0.00122 -0.00143 -0.00048
Cl16 0.00004 0.00048 0.00163
Cl17 0.03175 0.07039 0.00747
Cl18 0.00601 0.04443 -0.02941
Cl19 -0.00110 0.01357 0.00164
Cl20 -0.01006 0.02215 0.01665
Cl21 -0.00034 -0.00102 0.00023
Cl22 0.00034 -0.00275 0.00192
Cl23 0.00053 0.00003 -0.00009
Cl24 0.00090 -0.00158 -0.00021
Se1 0.00040 -0.00010 -0.00102

Be5 moved by -0.00271 -0.01475 0.00001; energy -33347.925514
Be1 0.00058 0.00024 -0.00165
Be2 0.00019 0.00005 -0.00158
Be3 -0.00050 0.00037 -0.00205
Be4 0.00483 0.02849 -0.01841
Be5 0.02574 0.11884 0.01040
Be6 -0.00863 0.00641 -0.00384
Si1 0.00114 -0.00283 0.00134
Si2 -0.00068 -0.00896 0.00104
Cl1 0.00093 -0.00064 0.00087
Cl2 0.00040 -0.00093 0.00059
Cl3 -0.00046 0.00055 0.00094
Cl4 -0.00002 0.00021 0.00075
Cl5 0.00022 -0.00001 -0.00032
Cl6 -0.00021 0.00019 -0.00003
Cl7 -0.00079 0.00148 0.00010
Cl8 -0.00034 0.00095 -0.00078
Cl9 -0.00014 -0.00006 0.00089
Cl10 0.00042 -0.00101 0.00125
Cl11 -0.00009 -0.00241 0.00258
Cl12 0.00039 -0.00272 0.00224
Cl13 0.00058 0.00346 0.00025
Cl14 0.00118 0.00016 -0.00073
Cl15 0.00030 0.00114 0.00099
Cl16 0.00015 0.00031 0.00126
Cl17 -0.02862 -0.06507 -0.00539
Cl18 -0.00626 -0.04573 0.03157
Cl19 0.00153 -0.01362 -0.00163
Cl20 0.01044 -0.02238 -0.01736
Cl21 0.00025 0.00109 -0.00017
Cl22 0.00026 0.00288 -0.00238
Cl23 -0.00114 0.00007 -0.00008
Cl24 -0.00015 0.00089 -0.00058
Se1 -0.00148 -0.00140 -0.00011

Be5 moved by 0.00062 0.00328 0.01462; energy -33347.925140
Be1 0.00078 0.00100 0.00581
Be2 0.00091 0.00154 0.00586
Be3 0.00212 0.00089 0.00534
Be4 0.01353 0.00960 0.02054
Be5 -0.02916 -0.03315 -0.16781
Be6 0.02251 -0.00066 0.01865
Si1 0.00018 -0.00102 -0.00410
Si2 -0.00218 0.00306 -0.00323
Cl1 -0.00237 0.00116 -0.00432
Cl2 -0.00247 -0.00136 -0.00369
Cl3 -0.00038 -0.00086 -0.00330
Cl4 0.00007 -0.00080 -0.00280
Cl5 0.00183 0.00101 -0.00208
Cl6 -0.00067 -0.00027 0.00156
Cl7 -0.00060 0.00128 0.00004
Cl8 -0.00013 -0.00039 0.00099
Cl9 -0.00111 -0.00018 -0.00274
Cl10 -0.00064 -0.00084 -0.00235
Cl11 -0.00084 -0.00178 -0.00407
Cl12 -0.00234 -0.00111 -0.00364
Cl13 0.00015 -0.00167 -0.00033
Cl14 0.00309 0.00131 -0.00281
Cl15 0.00037 -0.00027 0.00028
Cl16 -0.00049 0.00001 -0.00092
Cl17 0.01395 0.02635 0.02048
Cl18 0.00017 -0.02690 0.04825
Cl19 0.01294 0.00113 0.01925
Cl20 -0.02694 0.02624 0.05129
Cl21 0.00035 0.00097 0.00140
Cl22 0.00019 -0.00084 0.00161
Cl23 0.00001 0.00026 0.00022
Cl24 0.00160 -0.00080 0.00019
Se1 -0.00442 -0.00290 0.00643

Be5 moved by -0.00062 -0.00328 -0.01462; energy -33347.925122
Be1 -0.00026 -0.00080 -0.00661
Be2 -0.00050 -0.00088 -0.00609
Be3 -0.00157 -0.00077 -0.00686
Be4 -0.01297 -0.00889 -0.02025
Be5 0.02597 0.03687 0.16994
Be6 -0.02258 0.00110 -0.01817
Si1 0.00032 0.00044 0.00430
Si2 0.00063 -0.00229 0.00306
Cl1 0.00247 -0.00060 0.00394
Cl2 0.00224 0.00046 0.00382
Cl3 -0.00020 0.00124 0.00335
Cl4 0.00009 0.00091 0.00311
Cl5 -0.00201 -0.00127 0.00177
Cl6 0.00085 0.00004 -0.00182
Cl7 -0.00090 0.00130 0.00027
Cl8 -0.00013 0.00064 -0.00068
Cl9 0.00061 0.00036 0.00316
Cl10 0.00097 -0.00082 0.00323
Cl11 0.00095 0.00163 0.00461
Cl12 0.00247 0.00112 0.00371
Cl13 -0.00034 0.00081 -0.00035
Cl14 -0.00240 -0.00208 0.00219
Cl15 0.00115 -0.00001 0.00025
Cl16 0.00068 0.00077 0.00382
Cl17 -0.01337 -0.02498 -0.02030
Cl18 -0.00042 0.02438 -0.04558
Cl19 -0.01307 -0.00106 -0.01932
Cl20 0.02947 -0.02907 -0.05614
Cl21 -0.00044 -0.00091 -0.00135
Cl22 0.00041 0.00097 -0.00206
Cl23 -0.00064 -0.00016 -0.00040
Cl24 -0.00084 0.00011 -0.00097
Se1 0.00334 0.00141 -0.00757

Be6 moved by 0.01500 0.00000 -0.00001; energy -33347.925479
Be1 0.00117 -0.00470 0.01440
Be2 0.00120 -0.00019 0.00034
Be3 0.00058 0.00004 0.00001
Be4 0.00110 0.00087 0.00199
Be5 -0.01855 0.01243 0.02134
Be6 -0.12814 -0.00362 -0.02401
Si1 0.00310 -0.00018 -0.00096
Si2 -0.00188 -0.00026 0.00065
Cl1 0.01289 0.00135 0.00189
Cl2 0.02521 0.02612 0.00510
Cl3 -0.00167 0.00125 -0.00097
Cl4 -0.00025 0.00035 -0.00206
Cl5 -0.00010 -0.00034 0.00008
Cl6 -0.00043 0.00047 0.00072
Cl7 -0.00089 0.00140 -0.00002
Cl8 -0.00020 -0.00038 0.00070
Cl9 -0.00045 0.00014 -0.00015
Cl10 0.00001 -0.00077 0.00012
Cl11 -0.00007 -0.00035 -0.00067
Cl12 -0.00037 0.00002 -0.00037
Cl13 0.00032 -0.00026 -0.00043
Cl14 0.00069 -0.00019 -0.00069
Cl15 0.00084 -0.00013 0.00012
Cl16 -0.00041 0.00065 0.00071
Cl17 0.00099 -0.00185 -0.00269
Cl18 0.00117 -0.00123 -0.00299
Cl19 0.03050 -0.01307 -0.01996
Cl20 0.07423 -0.01675 0.00907
Cl21 -0.00050 -0.00013 -0.00056
Cl22 0.00114 0.00038 -0.00075
Cl23 -0.00168 0.00018 -0.00014
Cl24 0.00051 -0.00026 -0.00059
Se1 -0.00005 -0.00100 0.00076

Be6 moved by -0.01500 0.00000 0.00001; energy -33347.925506
Be1 -0.00051 0.00491 -0.01524
Be2 -0.00076 0.00084 -0.00059
Be3 -0.00004 0.00008 -0.00154
Be4 -0.00079 -0.00023 -0.00197
Be5 0.01850 -0.01223 -0.02091
Be6 0.12240 0.00683 0.02178
Si1 -0.00257 -0.00038 0.00118
Si2 0.00032 0.00103 -0.00082
Cl1 -0.01272 -0.00123 -0.00171
Cl2 -0.02585 -0.02829 -0.00547
Cl3 0.00106 -0.00087 0.00103
Cl4 0.00040 -0.00025 0.00237
Cl5 -0.00007 0.00009 -0.00041
Cl6 0.00061 -0.00070 -0.00100
Cl7 -0.00062 0.00119 0.00033
Cl8 -0.00007 0.00063 -0.00039
Cl9 -0.00005 0.00005 0.00058
Cl10 0.00032 -0.00088 0.00077
Cl11 0.00018 0.00020 0.00122
Cl12 0.00050 0.00000 0.00045
Cl13 -0.00050 -0.00061 -0.00025
Cl14 0.00001 -0.00057 0.00006
Cl15 0.00068 -0.00016 0.00041
Cl16 0.00059 0.00014 0.00218
Cl17 -0.00113 0.00224 0.00269
Cl18 -0.00162 0.00075 0.00320
Cl19 -0.03065 0.01347 0.02043
Cl20 -0.06775 0.01507 -0.00719
Cl21 0.00040 0.00019 0.00060
Cl22 -0.00054 -0.00026 0.00031
Cl23 0.00104 -0.00009 -0.00004
Cl24 0.00025 -0.00044 -0.00019
Se1 -0.00104 -0.00052 -0.00188

Be6 moved by 0.00271 0.01475 -0.00001; energy -33347.925522
Be1 -0.00422 -0.02836 0.01755
Be2 0.00087 0.00013 0.00109
Be3 0.00029 0.00041 0.00059
Be4 -0.00016 0.00020 0.00127
Be5 0.00873 -0.00607 0.00443
Be6 -0.02556 -0.11808 -0.00853
Si1 -0.00027 0.00909 -0.00133
Si2 -0.00072 0.00229 -0.00140
Cl1 0.00540 0.04663 -0.03205
Cl2 0.02838 0.06420 0.00570
Cl3 -0.00091 0.00273 -0.00215
Cl4 0.00035 0.00259 -0.00200
Cl5 -0.00039 -0.00096 0.00046
Cl6 0.00078 -0.00149 -0.00081
Cl7 -0.00055 0.00059 0.00023
Cl8 -0.00012 -0.00295 0.00223
Cl9 -0.00050 0.00018 -0.00058
Cl10 0.00007 -0.00080 -0.00014
Cl11 0.00015 -0.00028 -0.00031
Cl12 0.00023 -0.00032 -0.00082
Cl13 -0.00028 -0.00090 -0.00022
Cl14 0.00023 -0.00050 -0.00029
Cl15 0.00059 -0.00026 0.00073
Cl16 -0.00039 0.00070 0.00044
Cl17 -0.00058 0.00072 -0.00052
Cl18 -0.00112 0.00071 -0.00094
Cl19 -0.01008 0.02186 0.01667
Cl20 -0.00170 0.01331 0.00108
Cl21 -0.00060 -0.00345 -0.00051
Cl22 0.00063 -0.00097 0.00000
Cl23 0.00046 -0.00128 0.00029
Cl24 0.00050 -0.00057 -0.00019
Se1 0.00051 0.00092 0.00004

Be6 moved by -0.00271 -0.01475 0.00001; energy -33347.925492
Be1 0.00482 0.02871 -0.01827
Be2 -0.00047 0.00053 -0.00135
Be3 0.00024 -0.00029 -0.00213
Be4 0.00046 0.00042 -0.00128
Be5 -0.00863 0.00613 -0.00413
Be6 0.03004 0.12243 0.01307
Si1 0.00075 -0.00967 0.00152
Si2 -0.00083 -0.00153 0.00125
Cl1 -0.00554 -0.04518 0.02971
Cl2 -0.03185 -0.06995 -0.00764
Cl3 0.00036 -0.00236 0.00223
Cl4 -0.00019 -0.00248 0.00236
Cl5 0.00022 0.00071 -0.00080
Cl6 -0.00060 0.00125 0.00054
Cl7 -0.00095 0.00199 0.00007
Cl8 -0.00014 0.00319 -0.00191
Cl9 0.00000 0.00001 0.00101
Cl10 0.00026 -0.00086 0.00104
Cl11 -0.00003 0.00014 0.00088
Cl12 -0.00009 0.00034 0.00090
Cl13 0.00010 0.00003 -0.00046
Cl14 0.00047 -0.00026 -0.00033
Cl15 0.00093 -0.00002 -0.00021
Cl16 0.00057 0.00009 0.00246
Cl17 0.00047 -0.00029 0.00057
Cl18 0.00067 -0.00119 0.00123
Cl19 0.00967 -0.02186 -0.01655
Cl20 0.00121 -0.01349 -0.00168
Cl21 0.00052 0.00351 0.00056
Cl22 -0.00003 0.00110 -0.00046
Cl23 -0.00107 0.00137 -0.00047
Cl24 0.00026 -0.00013 -0.00060
Se1 -0.00160 -0.00243 -0.00116

Be6 moved by 0.00062 0.00328 0.01462; energy -33347.925145
Be1 0.01374 0.00870 0.01956
Be2 0.00225 0.00100 0.00573
Be3 0.00092 0.00138 0.00531
Be4 0.00059 0.00132 0.00634
Be5 0.02273 -0.00081 0.01874
Be6 -0.02691 -0.03494 -0.16785
Si1 0.00081 0.00134 -0.00736
Si2 -0.00018 0.00201 0.00474
Cl1 0.00118 -0.02472 0.04501
Cl2 0.01323 0.02473 0.02057
Cl3 -0.00278 -0.00078 -0.00349
Cl4 -0.00092 -0.00150 -0.00401
Cl5 0.00132 0.00129 -0.00227
Cl6 -0.00066 0.00048 0.00245
Cl7 -0.00093 0.00159 0.00001
Cl8 -0.00017 -0.00173 0.00293
Cl9 -0.00107 -0.00001 -0.00267
Cl10 -0.00068 -0.00095 -0.00237
Cl11 0.00006 -0.00099 -0.00280
Cl12 0.00000 -0.00110 -0.00326
Cl13 -0.00070 -0.00128 -0.00083
Cl14 0.00242 0.00084 -0.00247
Cl15 0.00105 -0.00119 -0.00220
Cl16 -0.00053 0.00058 -0.00048
Cl17 -0.00243 -0.00069 -0.00374
Cl18 -0.00271 0.00068 -0.00405
Cl19 -0.02914 0.02822 0.05474
Cl20 0.01324 0.00072 0.01888
Cl21 -0.00047 0.00008 0.00066
Cl22 0.00006 0.00010 -0.00204
Cl23 0.00016 -0.00056 0.00125
Cl24 -0.00021 -0.00042 -0.00107
Se1 -0.00328 -0.00339 0.00602

Be6 moved by -0.00062 -0.00328 -0.01462; energy -33347.925144
Be1 -0.01348 -0.00858 -0.02064
Be2 -0.00185 -0.00034 -0.00597
Be3 -0.00038 -0.00125 -0.00684
Be4 -0.00030 -0.00069 -0.00633
Be5 -0.02227 0.00099 -0.01810
Be6 0.03051 0.03193 0.16679
Si1 -0.00034 -0.00190 0.00756
Si2 -0.00136 -0.00123 -0.00491
Cl1 -0.00134 0.02730 -0.04772
Cl2 -0.01420 -0.02661 -0.02062
Cl3 0.00220 0.00117 0.00353
Cl4 0.00109 0.00161 0.00433
Cl5 -0.00149 -0.00154 0.00194
Cl6 0.00084 -0.00073 -0.00273
Cl7 -0.00057 0.00099 0.00030
Cl8 -0.00009 0.00198 -0.00262
Cl9 0.00057 0.00019 0.00309
Cl10 0.00101 -0.00070 0.00326
Cl11 0.00006 0.00085 0.00335
Cl12 0.00014 0.00111 0.00333
Cl13 0.00052 0.00040 0.00015
Cl14 -0.00172 -0.00159 0.00184
Cl15 0.00047 0.00090 0.00273
Cl16 0.00071 0.00021 0.00338
Cl17 0.00229 0.00111 0.00376
Cl18 0.00224 -0.00115 0.00430
Cl19 0.02659 -0.02565 -0.05052
Cl20 -0.01315 -0.00103 -0.01938
Cl21 0.00040 -0.00002 -0.00060
Cl22 0.00054 0.00003 0.00158
Cl23 -0.00077 0.00065 -0.00142
Cl24 0.00096 -0.00028 0.00028
Se1 0.00218 0.00188 -0.00714

Si1 moved by 0.01500 0.00000 -0.00001; energy -33347.923575
Be1 -0.00265 0.00049 -0.00167
Be2 -0.00082 0.00049 0.00085
Be3 0.00014 -0.00007 -0.00057
Be4 -0.00071 0.00015 -0.00063
Be5 0.00279 -0.00133 0.00032
Be6 0.00298 -0.00080 0.00109
Si1 -0.38405 0.00267 -0.00408
Si2 0.00182 0.00141 0.00253
Cl1 0.00143 0.00038 0.00002
Cl2 0.00019 -0.00081 -0.00022
Cl3 0.00090 0.00018 -0.00064
Cl4 0.00089 0.00005 0.00059
Cl5 0.00106 0.00032 -0.00032
Cl6 0.06477 -0.03832 -0.07470
Cl7 -0.00067 0.00161 0.00038
Cl8 0.02320 -0.00736 0.00938
Cl9 -0.00016 0.00019 0.00003
Cl10 0.00023 -0.00082 0.00005
Cl11 0.00010 0.00002 0.00056
Cl12 0.00030 0.00000 -0.00004
Cl13 -0.00040 -0.00160 -0.00126
Cl14 0.00058 -0.00031 0.00002
Cl15 0.00068 -0.00036 -0.00028
Cl16 0.00325 0.00062 0.00276
Cl17 -0.00001 0.00015 0.00011
Cl18 -0.00016 -0.00003 0.00019
Cl19 -0.00145 0.00174 -0.00031
Cl20 -0.00187 0.00063 0.00003
Cl21 0.06470 0.08099 0.02279
Cl22 0.00051 0.00013 -0.00130
Cl23 0.22695 -0.03849 0.04691
Cl24 -0.00130 -0.00021 -0.00055
Se1 -0.00322 -0.00170 -0.00206

Si1 moved by -0.01500 0.00000 0.00001; energy -33347.923654
Be1 0.00314 -0.00029 0.00083
Be2 0.00123 0.00016 -0.00107
Be3 0.00040 0.00019 -0.00095
Be4 0.00100 0.00048 0.00064
Be5 -0.00261 0.00147 0.00005
Be6 -0.00270 0.00128 -0.00033
Si1 0.36725 0.00314 -0.00346
Si2 -0.00333 -0.00063 -0.00266
Cl1 -0.00135 0.00020 -0.00041
Cl2 -0.00046 -0.00011 0.00035
Cl3 -0.00146 0.00020 0.00069
Cl4 -0.00073 0.00006 -0.00027
Cl5 -0.00122 -0.00058 -0.00001
Cl6 -0.06476 0.03938 0.07704
Cl7 -0.00083 0.00098 -0.00008
Cl8 -0.02313 0.00648 -0.00770
Cl9 -0.00035 0.00000 0.00039
Cl10 0.00010 -0.00083 0.00083
Cl11 0.00002 -0.00016 -0.00001
Cl12 -0.00017 0.00001 0.00011
Cl13 0.00021 0.00072 0.00055
Cl14 0.00012 -0.00045 -0.00064
Cl15 0.00085 0.00008 0.00079
Cl16 -0.00304 0.00018 0.00018
Cl17 -0.00012 0.00027 -0.00008
Cl18 -0.00029 -0.00044 0.00007
Cl19 0.00122 -0.00162 0.00009
Cl20 0.00200 -0.00095 -0.00040
Cl21 -0.06497 -0.08376 -0.02348
Cl22 0.00009 -0.00001 0.00083
Cl23 -0.21021 0.03487 -0.04257
Cl24 0.00203 -0.00049 -0.00023
Se1 0.00208 0.00018 0.00089

Si1 moved by 0.00271 0.01475 -0.00001; energy -33347.923596
Be1 0.00121 0.00897 -0.00021
Be2 -0.00059 0.00221 0.00087
Be3 -0.00017 0.00080 -0.00252
Be4 -0.00026 0.00192 -0.00249
Be5 -0.00148 0.00274 -0.00106
Be6 0.00072 0.00942 0.00003
Si1 -0.06234 -0.37059 0.00968
Si2 -0.00248 -0.00129 0.00251
Cl1 -0.00084 -0.00579 0.00011
Cl2 -0.00100 -0.00647 0.00063
Cl3 0.00030 -0.00120 -0.00121
Cl4 0.00106 -0.00110 -0.00056
Cl5 0.00249 0.00209 -0.00111
Cl6 -0.02686 0.05058 0.05453
Cl7 -0.00070 0.00166 0.00026
Cl8 -0.00282 0.10838 -0.10580
Cl9 -0.00015 -0.00044 0.00045
Cl10 0.00011 -0.00198 0.00118
Cl11 0.00021 0.00000 0.00130
Cl12 0.00036 -0.00003 0.00097
Cl13 0.00004 0.00042 -0.00082
Cl14 0.00185 0.00046 -0.00137
Cl15 0.00119 -0.00026 -0.00060
Cl16 -0.00072 -0.00174 0.00321
Cl17 0.00023 -0.00161 0.00162
Cl18 -0.00006 -0.00142 0.00112
Cl19 0.00175 -0.00110 -0.00043
Cl20 0.00073 -0.00229 -0.00071
Cl21 0.08931 0.18713 0.04514
Cl22 0.00061 0.00110 -0.00111
Cl23 0.00093 0.02235 -0.00234
Cl24 0.00096 -0.00020 -0.00111
Se1 -0.00359 -0.00273 -0.00016

Si1 moved by -0.00271 -0.01475 0.00001; energy -33347.923538
Be1 -0.00069 -0.00878 -0.00063
Be2 0.00100 -0.00156 -0.00112
Be3 0.00071 -0.00068 0.00099
Be4 0.00056 -0.00131 0.00251
Be5 0.00163 -0.00259 0.00149
Be6 -0.00050 -0.00893 0.00071
Si1 0.07404 0.38112 0.00074
Si2 0.00094 0.00204 -0.00270
Cl1 0.00091 0.00636 -0.00050
Cl2 0.00076 0.00556 -0.00051
Cl3 -0.00089 0.00159 0.00128
Cl4 -0.00090 0.00121 0.00089
Cl5 -0.00270 -0.00236 0.00084
Cl6 0.02655 -0.05148 -0.05436
Cl7 -0.00080 0.00092 0.00005
Cl8 0.00183 -0.10515 0.10033
Cl9 -0.00036 0.00063 -0.00003
Cl10 0.00023 0.00033 -0.00029
Cl11 -0.00008 -0.00014 -0.00075
Cl12 -0.00022 0.00004 -0.00089
Cl13 -0.00022 -0.00128 0.00015
Cl14 -0.00115 -0.00123 0.00075
Cl15 0.00033 -0.00003 0.00113
Cl16 0.00094 0.00253 -0.00025
Cl17 -0.00035 0.00204 -0.00162
Cl18 -0.00040 0.00095 -0.00087
Cl19 -0.00197 0.00119 0.00021
Cl20 -0.00055 0.00196 0.00031
Cl21 -0.09768 -0.20084 -0.04958
Cl22 -0.00001 -0.00096 0.00067
Cl23 -0.00323 -0.02192 0.00172
Cl24 -0.00021 -0.00049 0.00033
Se1 0.00252 0.00124 -0.00101

Si1 moved by 0.00062 0.00328 0.01462; energy -33347.923549
Be1 -0.00116 0.00125 -0.00393
Be2 0.00052 -0.00076 0.00420
Be3 0.00122 -0.00051 0.00524
Be4 0.00129 0.00137 0.00471
Be5 -0.00060 -0.00053 -0.00403
Be6 -0.00079 0.00106 -0.00685
Si1 -0.01103 -0.08399 -0.37630
Si2 -0.00288 0.00200 0.01314
Cl1 0.00061 -0.00121 0.00238
Cl2 -0.00019 -0.00054 0.00399
Cl3 0.00129 0.00053 -0.00072
Cl4 -0.00051 0.00019 0.00015
Cl5 0.00352 0.00081 -0.00385
Cl6 -0.08498 0.08206 0.17227
Cl7 0.00033 -0.00042 -0.00043
Cl8 0.00744 -0.07797 0.12472
Cl9 -0.00069 0.00072 -0.00240
Cl10 -0.00034 0.00049 -0.00210
Cl11 -0.00048 -0.00043 -0.00222
Cl12 -0.00012 -0.00047 -0.00258
Cl13 -0.00085 -0.00192 -0.00226
Cl14 0.00368 0.00129 -0.00358
Cl15 0.00224 -0.00221 -0.00538
Cl16 0.00116 -0.00054 -0.00339
Cl17 0.00027 0.00125 -0.00003
Cl18 -0.00057 -0.00089 -0.00011
Cl19 0.00008 0.00075 0.00253
Cl20 0.00019 -0.00159 0.00320
Cl21 0.04267 0.08513 0.04584
Cl22 0.00064 0.00176 -0.00484
Cl23 0.04486 -0.00506 0.03232
Cl24 0.00041 -0.00046 -0.00206
Se1 -0.00724 -0.00116 0.01236

Si1 moved by -0.00062 -0.00328 -0.01462; energy -33347.923583
Be1 0.00169 -0.00103 0.00315
Be2 -0.00010 0.00143 -0.00440
Be3 -0.00068 0.00063 -0.00676
Be4 -0.00099 -0.00074 -0.00471
Be5 0.00073 0.00067 0.00437
Be6 0.00103 -0.00056 0.00758
Si1 0.02097 0.07458 0.37072
Si2 0.00136 -0.00120 -0.01331
Cl1 -0.00054 0.00176 -0.00278
Cl2 -0.00006 -0.00039 -0.00385
Cl3 -0.00187 -0.00016 0.00075
Cl4 0.00067 -0.00009 0.00015
Cl5 -0.00374 -0.00107 0.00357
Cl6 0.07803 -0.07653 -0.16266
Cl7 -0.00184 0.00301 0.00073
Cl8 -0.00806 0.08334 -0.12836
Cl9 0.00018 -0.00052 0.00281
Cl10 0.00067 -0.00215 0.00298
Cl11 0.00059 0.00028 0.00277
Cl12 0.00026 0.00049 0.00265
Cl13 0.00065 0.00103 0.00157
Cl14 -0.00299 -0.00206 0.00296
Cl15 -0.00072 0.00193 0.00591
Cl16 -0.00097 0.00133 0.00631
Cl17 -0.00039 -0.00081 0.00007
Cl18 0.00012 0.00041 0.00039
Cl19 -0.00028 -0.00067 -0.00273
Cl20 -0.00002 0.00124 -0.00356
Cl21 -0.04405 -0.08712 -0.04520
Cl22 -0.00005 -0.00165 0.00440
Cl23 -0.04613 0.00517 -0.03326
Cl24 0.00034 -0.00024 0.00128
Se1 0.00620 -0.00032 -0.01354

Si2 moved by 0.01500 0.00000 -0.00001; energy -33347.923521
Be1 0.00020 0.00012 -0.00029
Be2 -0.00048 0.00019 -0.00041
Be3 0.00295 -0.00127 -0.00035
Be4 0.00279 -0.00062 0.00063
Be5 -0.00275 0.00050 -0.00125
Be6 -0.00098 0.00050 0.00097
Si1 0.00284 -0.00252 -0.00172
Si2 -0.39020 0.00033 -0.01315
Cl1 0.00013 0.00024 -0.00022
Cl2 -0.00008 -0.00047 -0.00018
Cl3 -0.00025 0.00023 0.00023
Cl4 0.00022 0.00006 0.00003
Cl5 0.00074 0.00007 0.00040
Cl6 -0.00061 0.00162 0.00023
Cl7 0.00126 -0.00174 -0.00018
Cl8 -0.00040 0.00005 0.00113
Cl9 -0.00021 0.00002 0.00013
Cl10 0.00022 -0.00081 0.00037
Cl11 -0.00130 0.00172 0.00000
Cl12 -0.00178 0.00081 0.00015
Cl13 0.06363 0.08059 0.02324
Cl14 0.00276 -0.00071 -0.00299
Cl15 0.07203 -0.03626 -0.06827
Cl16 0.00118 0.00017 0.00244
Cl17 0.00135 0.00021 0.00033
Cl18 0.00014 -0.00052 -0.00015
Cl19 0.00108 -0.00004 -0.00063
Cl20 0.00096 -0.00021 0.00035
Cl21 -0.00011 0.00054 0.00041
Cl22 0.02305 -0.00717 0.00859
Cl23 -0.00144 0.00044 -0.00053
Cl24 0.23398 -0.03696 0.05456
Se1 -0.01091 0.00088 -0.00388

Si2 moved by -0.01500 0.00000 0.00001; energy -33347.923630
Be1 0.00033 0.00008 -0.00049
Be2 0.00090 0.00047 0.00017
Be3 -0.00238 0.00138 -0.00119
Be4 -0.00245 0.00125 -0.00062
Be5 0.00287 -0.00036 0.00158
Be6 0.00122 -0.00002 -0.00021
Si1 -0.00230 0.00191 0.00188
Si2 0.37148 0.00637 0.00418
Cl1 -0.00005 0.00032 -0.00019
Cl2 -0.00017 -0.00042 0.00029
Cl3 -0.00033 0.00015 -0.00018
Cl4 -0.00006 0.00005 0.00027
Cl5 -0.00090 -0.00032 -0.00072
Cl6 0.00075 -0.00184 -0.00047
Cl7 -0.00274 0.00430 0.00046
Cl8 0.00014 0.00019 -0.00081
Cl9 -0.00029 0.00016 0.00029
Cl10 0.00011 -0.00085 0.00052
Cl11 0.00140 -0.00184 0.00055
Cl12 0.00189 -0.00079 -0.00006
Cl13 -0.06387 -0.08412 -0.02462
Cl14 -0.00205 -0.00006 0.00234
Cl15 -0.07106 0.03745 0.07181
Cl16 -0.00098 0.00062 0.00048
Cl17 -0.00148 0.00022 -0.00028
Cl18 -0.00060 0.00003 0.00043
Cl19 -0.00127 0.00014 0.00042
Cl20 -0.00079 -0.00011 -0.00071
Cl21 0.00003 -0.00046 -0.00035
Cl22 -0.02215 0.00613 -0.00764
Cl23 0.00080 -0.00035 0.00035
Cl24 -0.21568 0.03269 -0.05018
Se1 0.00971 -0.00238 0.00271

Si2 moved by 0.00271 0.01475 -0.00001; energy -33347.923594
Be1 -0.00011 0.00088 -0.00209
Be2 -0.00031 0.00188 -0.00270
Be3 -0.00144 0.00265 -0.00237
Be4 0.00074 0.00957 -0.00054
Be5 0.00102 0.00923 0.00051
Be6 -0.00071 0.00231 0.00167
Si1 0.00170 -0.00253 0.00175
Si2 -0.06714 -0.37041 0.01738
Cl1 0.00009 -0.00025 -0.00006
Cl2 -0.00020 -0.00192 0.00075
Cl3 -0.00014 0.00023 0.00106
Cl4 0.00038 0.00001 0.00108
Cl5 0.00011 0.00007 -0.00122
Cl6 0.00036 0.00047 -0.00016
Cl7 -0.00134 0.00216 -0.00023
Cl8 -0.00038 0.00083 -0.00073
Cl9 0.00005 -0.00165 0.00187
Cl10 0.00051 -0.00225 0.00156
Cl11 0.00213 -0.00112 0.00009
Cl12 0.00066 -0.00206 -0.00038
Cl13 0.08899 0.18846 0.04696
Cl14 0.00054 -0.00037 -0.00106
Cl15 -0.02561 0.04489 0.04577
Cl16 -0.00041 0.00028 0.00039
Cl17 -0.00086 -0.00622 0.00046
Cl18 -0.00110 -0.00624 0.00063
Cl19 0.00051 -0.00169 -0.00153
Cl20 0.00118 -0.00148 -0.00103
Cl21 -0.00012 0.00045 -0.00016
Cl22 -0.00253 0.11260 -0.10886
Cl23 -0.00152 0.00107 -0.00061
Cl24 0.00387 0.02112 -0.00233
Se1 0.00109 -0.00098 0.00412

Si2 moved by -0.00271 -0.01475 0.00001; energy -33347.923522
Be1 0.00063 -0.00068 0.00129
Be2 0.00073 -0.00124 0.00249
Be3 0.00199 -0.00253 0.00090
Be4 -0.00046 -0.00893 0.00054
Be5 -0.00088 -0.00909 -0.00017
Be6 0.00095 -0.00184 -0.00095
Si1 -0.00124 0.00197 -0.00157
Si2 0.07656 0.38232 -0.00659
Cl1 -0.00001 0.00081 -0.00034
Cl2 -0.00006 0.00102 -0.00064
Cl3 -0.00044 0.00015 -0.00102
Cl4 -0.00022 0.00010 -0.00077
Cl5 -0.00029 -0.00033 0.00091
Cl6 -0.00017 -0.00072 -0.00008
Cl7 -0.00016 0.00043 0.00055
Cl8 0.00013 -0.00059 0.00105
Cl9 -0.00055 0.00185 -0.00149
Cl10 -0.00019 0.00061 -0.00070
Cl11 -0.00202 0.00098 0.00045
Cl12 -0.00050 0.00207 0.00043
Cl13 -0.09733 -0.20330 -0.05231
Cl14 0.00016 -0.00037 0.00043
Cl15 0.02682 -0.04583 -0.04501
Cl16 0.00061 0.00052 0.00253
Cl17 0.00073 0.00665 -0.00041
Cl18 0.00066 0.00576 -0.00036
Cl19 -0.00072 0.00179 0.00135
Cl20 -0.00102 0.00116 0.00067
Cl21 0.00004 -0.00038 0.00021
Cl22 0.00244 -0.10928 0.10241
Cl23 0.00092 -0.00098 0.00046
Cl24 -0.00487 -0.02153 0.00104
Se1 -0.00224 -0.00056 -0.00533

Si2 moved by 0.00062 0.00328 0.01462; energy -33347.923638
Be1 0.00136 -0.00064 0.00577
Be2 0.00117 0.00146 0.00383
Be3 -0.00042 -0.00082 -0.00592
Be4 -0.00064 0.00082 -0.00772
Be5 -0.00122 0.00130 -0.00263
Be6 0.00065 -0.00073 0.00580
Si1 0.00309 0.00133 0.01309
Si2 -0.02129 -0.07393 -0.36561
Cl1 -0.00049 0.00104 -0.00312
Cl2 -0.00069 0.00067 -0.00290
Cl3 -0.00085 -0.00009 -0.00235
Cl4 -0.00003 -0.00045 -0.00236
Cl5 0.00221 0.00100 -0.00328
Cl6 0.00022 -0.00173 -0.00513
Cl7 -0.00114 0.00042 -0.00083
Cl8 -0.00074 0.00195 -0.00372
Cl9 0.00010 0.00104 0.00052
Cl10 0.00016 -0.00195 0.00070
Cl11 0.00032 0.00084 0.00329
Cl12 0.00000 -0.00110 0.00375
Cl13 0.04283 0.08629 0.04697
Cl14 0.00186 -0.00050 -0.00306
Cl15 -0.08514 0.07150 0.15145
Cl16 -0.00250 -0.00094 -0.00407
Cl17 0.00051 -0.00157 0.00263
Cl18 -0.00016 -0.00006 0.00371
Cl19 0.00149 0.00023 -0.00134
Cl20 -0.00064 -0.00003 -0.00067
Cl21 -0.00125 -0.00175 -0.00186
Cl22 0.00774 -0.07898 0.12392
Cl23 -0.00216 0.00020 -0.00223
Cl24 0.05379 -0.00659 0.03504
Se1 0.00184 0.00179 0.01832

Si2 moved by -0.00062 -0.00328 -0.01462; energy -33347.923668
Be1 -0.00083 0.00084 -0.00656
Be2 -0.00075 -0.00080 -0.00406
Be3 0.00094 0.00094 0.00437
Be4 0.00092 -0.00017 0.00771
Be5 0.00137 -0.00113 0.00301
Be6 -0.00041 0.00122 -0.00502
Si1 -0.00265 -0.00191 -0.01292
Si2 0.02863 0.06697 0.36084
Cl1 0.00057 -0.00047 0.00272
Cl2 0.00043 -0.00157 0.00301
Cl3 0.00026 0.00047 0.00239
Cl4 0.00018 0.00056 0.00267
Cl5 -0.00239 -0.00126 0.00296
Cl6 -0.00003 0.00150 0.00487
Cl7 -0.00035 0.00214 0.00113
Cl8 0.00049 -0.00171 0.00404
Cl9 -0.00060 -0.00084 -0.00010
Cl10 0.00017 0.00030 0.00019
Cl11 -0.00019 -0.00098 -0.00273
Cl12 0.00014 0.00109 -0.00367
Cl13 -0.04436 -0.08939 -0.04711
Cl14 -0.00118 -0.00027 0.00244
Cl15 0.07983 -0.06679 -0.14220
Cl16 0.00271 0.00174 0.00702
Cl17 -0.00063 0.00198 -0.00260
Cl18 -0.00029 -0.00045 -0.00342
Cl19 -0.00169 -0.00014 0.00112
Cl20 0.00080 -0.00029 0.00029
Cl21 0.00117 0.00183 0.00192
Cl22 -0.00742 0.08418 -0.12818
Cl23 0.00157 -0.00011 0.00206
Cl24 -0.05342 0.00581 -0.03666
Se1 -0.00299 -0.00327 -0.01952

Cl1 moved by 0.01500 0.00000 -0.00001; energy -33347.926011
Be1 0.02655 0.02709 0.00707
Be2 0.00114 -0.00039 -0.00239
Be3 0.00011 -0.00005 -0.00160
Be4 -0.00005 0.00011 -0.00082
Be5 0.00154 -0.00110 -0.00209
Be6 0.01294 0.00365 0.00016
Si1 0.00163 -0.00144 0.00089
Si2 -0.00068 0.00042 -0.00063
Cl1 -0.05612 -0.04195 -0.01592
Cl2 -0.00302 0.01208 -0.00471
Cl3 0.01217 0.00565 0.00640
Cl4 -0.00117 0.00080 0.00136
Cl5 0.00076 -0.00083 0.00076
Cl6 -0.00012 -0.00004 -0.00031
Cl7 -0.00063 0.00128 -0.00022
Cl8 -0.00036 0.00060 -0.00035
Cl9 -0.00017 0.00004 0.00088
Cl10 0.00022 -0.00027 0.00119
Cl11 0.00012 0.00007 0.00071
Cl12 0.00012 0.00011 0.00045
Cl13 -0.00010 -0.00041 -0.00026
Cl14 0.00042 -0.00029 -0.00032
Cl15 0.00071 -0.00009 0.00044
Cl16 0.00013 0.00057 0.00125
Cl17 -0.00001 0.00041 0.00052
Cl18 -0.00034 -0.00011 0.00089
Cl19 -0.00227 0.00033 -0.00260
Cl20 0.00465 -0.00528 0.00995
Cl21 0.00267 -0.00024 -0.00018
Cl22 0.00020 -0.00001 0.00004
Cl23 -0.00061 0.00063 -0.00010
Cl24 0.00043 -0.00037 -0.00031
Se1 -0.00085 -0.00099 -0.00015

Cl1 moved by -0.01500 0.00000 0.00001; energy -33347.926008
Be1 -0.02641 -0.02831 -0.00849
Be2 -0.00075 0.00107 0.00218
Be3 0.00043 0.00017 0.00008
Be4 0.00034 0.00052 0.00083
Be5 -0.00136 0.00125 0.00247
Be6 -0.01267 -0.00282 0.00019
Si1 -0.00115 0.00085 -0.00068
Si2 -0.00086 0.00035 0.00047
Cl1 0.05649 0.04361 0.01663
Cl2 0.00291 -0.01290 0.00478
Cl3 -0.01288 -0.00551 -0.00658
Cl4 0.00137 -0.00062 -0.00098
Cl5 -0.00095 0.00060 -0.00112
Cl6 0.00030 -0.00020 0.00004
Cl7 -0.00088 0.00131 0.00052
Cl8 0.00011 -0.00035 0.00065
Cl9 -0.00033 0.00014 -0.00046
Cl10 0.00011 -0.00139 -0.00031
Cl11 0.00000 -0.00022 -0.00016
Cl12 0.00001 -0.00010 -0.00037
Cl13 -0.00008 -0.00046 -0.00042
Cl14 0.00028 -0.00047 -0.00030
Cl15 0.00081 -0.00019 0.00008
Cl16 0.00006 0.00022 0.00163
Cl17 -0.00012 0.00001 -0.00049
Cl18 -0.00012 -0.00036 -0.00062
Cl19 0.00207 -0.00023 0.00231
Cl20 -0.00444 0.00486 -0.01017
Cl21 -0.00277 0.00045 0.00029
Cl22 0.00040 0.00013 -0.00049
Cl23 0.00000 -0.00055 -0.00009
Cl24 0.00033 -0.00033 -0.00048
Se1 -0.00024 -0.00053 -0.00096

Cl1 moved by 0.00271 0.01475 -0.00001; energy -33347.925205
Be1 0.03257 0.06818 0.01221
Be2 -0.00171 0.00085 -0.00168
Be3 0.00022 0.00008 -0.00120
Be4 0.00017 0.00038 -0.00030
Be5 -0.00051 0.00095 0.00048
Be6 0.00377 0.04606 -0.03513
Si1 0.00061 -0.00663 0.00011
Si2 -0.00079 -0.00013 0.00071
Cl1 -0.05044 -0.15624 0.02744
Cl2 0.01122 0.03186 -0.01423
Cl3 0.00560 0.00159 0.00407
Cl4 0.00287 0.00611 0.00916
Cl5 -0.00028 0.00192 -0.00275
Cl6 -0.00043 0.00089 0.00059
Cl7 -0.00079 0.00190 -0.00048
Cl8 -0.00011 0.00163 -0.00088
Cl9 0.00003 -0.00018 0.00086
Cl10 0.00056 -0.00022 0.00095
Cl11 0.00008 0.00003 0.00046
Cl12 0.00005 0.00005 0.00022
Cl13 -0.00008 -0.00035 -0.00041
Cl14 0.00112 0.00032 -0.00087
Cl15 0.00083 -0.00022 -0.00017
Cl16 0.00044 0.00132 0.00114
Cl17 -0.00012 -0.00011 0.00005
Cl18 -0.00015 -0.00033 0.00006
Cl19 -0.00068 -0.00246 0.00012
Cl20 -0.00188 -0.00152 -0.00308
Cl21 0.00023 0.00404 0.00107
Cl22 0.00023 0.00052 -0.00042
Cl23 -0.00054 0.00321 0.00105
Cl24 0.00028 -0.00027 -0.00053
Se1 -0.00240 -0.00324 0.00136

Cl1 moved by -0.00271 -0.01475 0.00001; energy -33347.925162
Be1 -0.03539 -0.07282 -0.01508
Be2 0.00211 -0.00021 0.00139
Be3 0.00031 0.00005 -0.00032
Be4 0.00013 0.00025 0.00031
Be5 0.00068 -0.00078 -0.00006
Be6 -0.00332 -0.04644 0.03799
Si1 -0.00007 0.00597 0.00010
Si2 -0.00075 0.00091 -0.00086
Cl1 0.05406 0.16304 -0.02797
Cl2 -0.01183 -0.03364 0.01477
Cl3 -0.00616 -0.00115 -0.00400
Cl4 -0.00275 -0.00602 -0.00893
Cl5 0.00010 -0.00214 0.00236
Cl6 0.00060 -0.00111 -0.00085
Cl7 -0.00072 0.00068 0.00076
Cl8 -0.00015 -0.00136 0.00117
Cl9 -0.00053 0.00037 -0.00043
Cl10 -0.00023 -0.00142 -0.00006
Cl11 0.00004 -0.00018 0.00009
Cl12 0.00009 -0.00004 -0.00015
Cl13 -0.00011 -0.00052 -0.00027
Cl14 -0.00040 -0.00107 0.00023
Cl15 0.00069 -0.00007 0.00068
Cl16 -0.00025 -0.00048 0.00171
Cl17 -0.00001 0.00051 -0.00003
Cl18 -0.00031 -0.00015 0.00018
Cl19 0.00048 0.00256 -0.00050
Cl20 0.00196 0.00127 0.00260
Cl21 -0.00028 -0.00391 -0.00099
Cl22 0.00037 -0.00040 -0.00003
Cl23 -0.00011 -0.00300 -0.00117
Cl24 0.00047 -0.00043 -0.00025
Se1 0.00127 0.00170 -0.00241

Cl1 moved by 0.00062 0.00328 0.01462; energy -33347.925677
Be1 0.01331 0.02209 0.02175
Be2 -0.00299 0.00052 -0.00379
Be3 -0.00005 -0.00051 -0.00366
Be4 -0.00021 -0.00038 -0.00288
Be5 -0.00311 -0.00025 -0.00364
Be6 0.00282 -0.02151 0.04668
Si1 0.00053 -0.00144 0.00262
Si2 -0.00080 0.00041 -0.00286
Cl1 -0.02723 -0.00306 -0.10144
Cl2 -0.00201 -0.00640 -0.00647
Cl3 0.00674 0.00435 0.00300
Cl4 0.00385 0.01186 0.01074
Cl5 0.00072 -0.00204 0.00204
Cl6 0.00025 -0.00024 -0.00080
Cl7 -0.00076 0.00088 0.00107
Cl8 -0.00017 0.00072 -0.00096
Cl9 0.00031 -0.00004 0.00176
Cl10 0.00100 -0.00026 0.00201
Cl11 0.00010 0.00041 0.00174
Cl12 0.00009 0.00051 0.00155
Cl13 0.00004 -0.00027 -0.00002
Cl14 -0.00007 -0.00046 0.00031
Cl15 0.00055 0.00023 0.00143
Cl16 -0.00013 0.00003 0.00144
Cl17 0.00058 0.00064 0.00147
Cl18 0.00058 -0.00045 0.00213
Cl19 -0.00120 -0.00273 0.01746
Cl20 0.00693 -0.00540 0.00729
Cl21 -0.00021 0.00161 0.00036
Cl22 0.00031 -0.00039 0.00079
Cl23 -0.00082 0.00178 0.00040
Cl24 0.00066 -0.00041 0.00001
Se1 0.00039 0.00020 -0.00154

Cl1 moved by -0.00062 -0.00328 -0.01462; energy -33347.925688
Be1 -0.01366 -0.02323 -0.02274
Be2 0.00343 0.00012 0.00354
Be3 0.00058 0.00063 0.00212
Be4 0.00051 0.00101 0.00288
Be5 0.00323 0.00040 0.00402
Be6 -0.00238 0.01975 -0.04352
Si1 -0.00004 0.00085 -0.00241
Si2 -0.00075 0.00036 0.00270
Cl1 0.02803 0.00732 0.09872
Cl2 0.00186 0.00579 0.00645
Cl3 -0.00737 -0.00400 -0.00290
Cl4 -0.00376 -0.01207 -0.01065
Cl5 -0.00093 0.00184 -0.00242
Cl6 -0.00007 0.00000 0.00053
Cl7 -0.00073 0.00172 -0.00083
Cl8 -0.00008 -0.00047 0.00126
Cl9 -0.00082 0.00022 -0.00134
Cl10 -0.00067 -0.00139 -0.00112
Cl11 0.00002 -0.00056 -0.00118
Cl12 0.00005 -0.00049 -0.00147
Cl13 -0.00022 -0.00060 -0.00067
Cl14 0.00077 -0.00030 -0.00092
Cl15 0.00097 -0.00051 -0.00091
Cl16 0.00032 0.00075 0.00147
Cl17 -0.00071 -0.00022 -0.00144
Cl18 -0.00102 -0.00003 -0.00186
Cl19 0.00092 0.00273 -0.01722
Cl20 -0.00669 0.00499 -0.00764
Cl21 0.00014 -0.00151 -0.00031
Cl22 0.00029 0.00051 -0.00124
Cl23 0.00019 -0.00162 -0.00055
Cl24 0.00009 -0.00029 -0.00079
Se1 -0.00149 -0.00171 0.00040

Cl2 moved by 0.01500 0.00000 -0.00001; energy -33347.926005
Be1 0.01276 0.00327 -0.00077
Be2 0.00158 -0.00080 -0.00240
Be3 0.00008 -0.00015 -0.00159
Be4 -0.00001 0.00023 -0.00091
Be5 0.00116 -0.00067 -0.00212
Be6 0.02583 0.02681 0.00783
Si1 0.00058 -0.00124 0.00024
Si2 -0.00073 0.00032 -0.00065
Cl1 -0.00299 0.01251 -0.00479
Cl2 -0.05676 -0.04203 -0.01530
Cl3 0.00465 -0.00475 0.01016
Cl4 -0.00199 0.00032 -0.00207
Cl5 -0.00019 -0.00002 -0.00032
Cl6 0.00049 -0.00060 0.00022
Cl7 -0.00076 0.00129 0.00009
Cl8 0.00359 -0.00062 -0.00031
Cl9 -0.00035 0.00020 0.00099
Cl10 0.00021 -0.00059 0.00091
Cl11 0.00011 0.00004 0.00071
Cl12 0.00013 0.00014 0.00048
Cl13 -0.00008 -0.00037 -0.00026
Cl14 0.00018 -0.00046 -0.00015
Cl15 0.00073 -0.00006 0.00049
Cl16 0.00033 0.00024 0.00168
Cl17 0.00002 0.00065 0.00083
Cl18 -0.00016 -0.00030 0.00081
Cl19 -0.00143 0.00063 0.00093
Cl20 0.01303 0.00580 0.00676
Cl21 -0.00007 0.00053 0.00014
Cl22 0.00030 0.00007 -0.00021
Cl23 -0.00003 0.00077 -0.00020
Cl24 0.00042 -0.00034 -0.00031
Se1 -0.00061 -0.00082 -0.00091

Cl2 moved by -0.01500 0.00000 0.00001; energy -33347.926010
Be1 -0.01227 -0.00340 0.00035
Be2 -0.00120 0.00146 0.00216
Be3 0.00046 0.00027 0.00005
Be4 0.00031 0.00040 0.00091
Be5 -0.00099 0.00080 0.00247
Be6 -0.02523 -0.02498 -0.00649
Si1 -0.00007 0.00067 -0.00003
Si2 -0.00082 0.00048 0.00046
Cl1 0.00293 -0.01203 0.00444
Cl2 0.05626 0.04011 0.01440
Cl3 -0.00529 0.00522 -0.01028
Cl4 0.00214 -0.00022 0.00246
Cl5 0.00001 -0.00024 0.00000
Cl6 -0.00029 0.00034 -0.00049
Cl7 -0.00074 0.00128 0.00022
Cl8 -0.00383 0.00075 0.00056
Cl9 -0.00015 -0.00002 -0.00056
Cl10 0.00013 -0.00107 -0.00002
Cl11 0.00001 -0.00018 -0.00015
Cl12 0.00001 -0.00012 -0.00040
Cl13 -0.00011 -0.00050 -0.00042
Cl14 0.00052 -0.00030 -0.00047
Cl15 0.00079 -0.00023 0.00005
Cl16 -0.00015 0.00054 0.00121
Cl17 -0.00015 -0.00023 -0.00079
Cl18 -0.00029 -0.00018 -0.00054
Cl19 0.00119 -0.00060 -0.00120
Cl20 -0.01272 -0.00589 -0.00691
Cl21 -0.00001 -0.00047 -0.00008
Cl22 0.00031 0.00003 -0.00023
Cl23 -0.00060 -0.00068 0.00002
Cl24 0.00034 -0.00036 -0.00047
Se1 -0.00048 -0.00068 -0.00022

Cl2 moved by 0.00271 0.01475 -0.00001; energy -33347.925212
Be1 0.00345 0.04505 -0.03551
Be2 -0.00040 0.00117 0.00012
Be3 0.00028 0.00012 -0.00109
Be4 0.00015 0.00043 -0.00051
Be5 -0.00174 0.00080 -0.00122
Be6 0.03314 0.06944 0.01349
Si1 -0.00003 -0.00638 0.00141
Si2 -0.00079 -0.00108 0.00126
Cl1 0.01196 0.03343 -0.01475
Cl2 -0.05241 -0.15637 0.02716
Cl3 -0.00231 -0.00104 -0.00302
Cl4 -0.00043 -0.00243 0.00042
Cl5 0.00016 0.00037 -0.00062
Cl6 -0.00080 0.00129 -0.00042
Cl7 -0.00092 0.00186 0.00023
Cl8 -0.00034 0.00357 -0.00051
Cl9 -0.00016 0.00002 0.00017
Cl10 0.00012 -0.00110 0.00049
Cl11 0.00004 -0.00002 0.00047
Cl12 0.00008 0.00006 0.00025
Cl13 0.00006 -0.00004 -0.00047
Cl14 0.00047 -0.00032 -0.00041
Cl15 0.00093 -0.00008 -0.00029
Cl16 0.00051 0.00012 0.00203
Cl17 0.00039 0.00047 0.00059
Cl18 -0.00001 -0.00059 0.00075
Cl19 0.00258 0.00623 0.00894
Cl20 0.00620 0.00097 0.00403
Cl21 0.00058 0.00218 0.00027
Cl22 0.00013 0.00118 -0.00098
Cl23 0.00024 0.00278 -0.00082
Cl24 0.00021 -0.00017 -0.00059
Se1 -0.00135 -0.00194 -0.00087

Cl2 moved by -0.00271 -0.01475 0.00001; energy -33347.925259
Be1 -0.00313 -0.04398 0.03267
Be2 0.00080 -0.00053 -0.00041
Be3 0.00025 -0.00001 -0.00045
Be4 0.00014 0.00019 0.00051
Be5 0.00190 -0.00063 0.00165
Be6 -0.02968 -0.06424 -0.01078
Si1 0.00054 0.00587 -0.00119
Si2 -0.00076 0.00188 -0.00146
Cl1 -0.01153 -0.03199 0.01394
Cl2 0.04880 0.14931 -0.02693
Cl3 0.00181 0.00135 0.00317
Cl4 0.00057 0.00253 0.00006
Cl5 -0.00034 -0.00064 0.00029
Cl6 0.00101 -0.00156 0.00016
Cl7 -0.00058 0.00071 0.00006
Cl8 0.00004 -0.00337 0.00080
Cl9 -0.00033 0.00017 0.00028
Cl10 0.00022 -0.00054 0.00041
Cl11 0.00008 -0.00013 0.00008
Cl12 0.00006 -0.00004 -0.00017
Cl13 -0.00025 -0.00084 -0.00021
Cl14 0.00024 -0.00044 -0.00022
Cl15 0.00058 -0.00021 0.00083
Cl16 -0.00034 0.00067 0.00084
Cl17 -0.00053 -0.00006 -0.00056
Cl18 -0.00044 0.00012 -0.00050
Cl19 -0.00276 -0.00612 -0.00907
Cl20 -0.00608 -0.00136 -0.00443
Cl21 -0.00068 -0.00214 -0.00023
Cl22 0.00048 -0.00108 0.00055
Cl23 -0.00092 -0.00281 0.00067
Cl24 0.00055 -0.00053 -0.00019
Se1 0.00027 0.00045 -0.00021

Cl2 moved by 0.00062 0.00328 0.01462; energy -33347.925733
Be1 0.00244 -0.01712 0.04022
Be2 -0.00303 -0.00005 -0.00388
Be3 -0.00007 -0.00070 -0.00353
Be4 -0.00018 -0.00023 -0.00302
Be5 -0.00300 0.00019 -0.00376
Be6 0.01272 0.02143 0.02229
Si1 -0.00009 -0.00102 0.00419
Si2 -0.00101 0.00079 -0.00290
Cl1 -0.00203 -0.00611 -0.00656
Cl2 -0.02632 -0.00684 -0.09260
Cl3 0.00689 -0.00495 0.00763
Cl4 -0.00079 -0.00288 0.01675
Cl5 -0.00037 -0.00025 0.00000
Cl6 0.00127 -0.00118 -0.00088
Cl7 -0.00050 0.00107 -0.00005
Cl8 -0.00046 0.00226 -0.00097
Cl9 0.00055 -0.00009 0.00220
Cl10 0.00074 -0.00028 0.00175
Cl11 0.00007 0.00047 0.00183
Cl12 0.00011 0.00048 0.00148
Cl13 0.00007 -0.00030 -0.00003
Cl14 -0.00006 -0.00048 0.00023
Cl15 0.00049 0.00020 0.00168
Cl16 0.00014 0.00019 0.00180
Cl17 0.00085 0.00070 0.00176
Cl18 0.00034 -0.00037 0.00172
Cl19 0.00351 0.01218 0.01045
Cl20 0.00768 0.00440 0.00289
Cl21 -0.00005 0.00011 -0.00027
Cl22 0.00027 -0.00102 0.00194
Cl23 -0.00059 0.00022 -0.00079
Cl24 0.00075 -0.00044 0.00001
Se1 -0.00031 -0.00040 -0.00158

Cl2 moved by -0.00062 -0.00328 -0.01462; energy -33347.925728
Be1 -0.00210 0.01945 -0.04332
Be2 0.00348 0.00070 0.00363
Be3 0.00060 0.00082 0.00200
Be4 0.00048 0.00086 0.00302
Be5 0.00312 -0.00003 0.00414
Be6 -0.01163 -0.01965 -0.02133
Si1 0.00057 0.00047 -0.00397
Si2 -0.00054 -0.00001 0.00272
Cl1 0.00200 0.00636 0.00630
Cl2 0.02543 0.00233 0.09491
Cl3 -0.00755 0.00542 -0.00761
Cl4 0.00101 0.00309 -0.01687
Cl5 0.00019 -0.00001 -0.00031
Cl6 -0.00106 0.00092 0.00060
Cl7 -0.00100 0.00150 0.00036
Cl8 0.00019 -0.00203 0.00129
Cl9 -0.00106 0.00027 -0.00177
Cl10 -0.00041 -0.00138 -0.00086
Cl11 0.00005 -0.00061 -0.00128
Cl12 0.00003 -0.00046 -0.00140
Cl13 -0.00025 -0.00057 -0.00065
Cl14 0.00075 -0.00029 -0.00084
Cl15 0.00103 -0.00049 -0.00114
Cl16 0.00004 0.00059 0.00109
Cl17 -0.00097 -0.00029 -0.00172
Cl18 -0.00079 -0.00011 -0.00146
Cl19 -0.00365 -0.01178 -0.01045
Cl20 -0.00747 -0.00469 -0.00332
Cl21 -0.00004 -0.00005 0.00032
Cl22 0.00033 0.00110 -0.00231
Cl23 -0.00002 -0.00011 0.00061
Cl24 0.00001 -0.00026 -0.00079
Se1 -0.00076 -0.00109 0.00043

Cl3 moved by 0.01500 0.00000 -0.00001; energy -33347.925312
Be1 0.07438 -0.01412 0.01367
Be2 0.03168 -0.01615 -0.02798
Be3 -0.00009 0.00030 -0.00173
Be4 -0.00001 0.00045 -0.00005
Be5 -0.00037 0.00033 0.00004
Be6 -0.00123 -0.00014 -0.00204
Si1 0.00142 0.00009 0.00158
Si2 -0.00073 0.00054 -0.00069
Cl1 0.01258 0.00400 0.00576
Cl2 0.00482 -0.00345 0.00793
Cl3 -0.15017 0.04080 0.01416
Cl4 0.03085 -0.01513 -0.01333
Cl5 -0.00066 0.00117 -0.00033
Cl6 0.00019 -0.00044 -0.00061
Cl7 -0.00071 0.00022 -0.00019
Cl8 -0.00047 0.00067 -0.00096
Cl9 -0.00247 0.00005 -0.00016
Cl10 -0.00128 0.00238 0.00331
Cl11 0.00025 -0.00026 0.00027
Cl12 0.00014 -0.00002 0.00034
Cl13 -0.00009 -0.00044 -0.00026
Cl14 -0.00043 -0.00091 0.00001
Cl15 0.00069 -0.00010 0.00053
Cl16 -0.00039 0.00030 0.00079
Cl17 0.00000 0.00021 0.00006
Cl18 -0.00016 -0.00028 0.00016
Cl19 0.00008 0.00023 0.00063
Cl20 0.00139 -0.00052 -0.00021
Cl21 -0.00050 0.00012 -0.00003
Cl22 0.00034 -0.00013 -0.00002
Cl23 -0.00079 0.00011 -0.00027
Cl24 0.00041 -0.00038 -0.00032
Se1 0.00134 0.00049 -0.00009

Cl3 moved by -0.01500 0.00000 0.00001; energy -33347.925354
Be1 -0.06759 0.01303 -0.01231
Be2 -0.03127 0.01629 0.02684
Be3 0.00060 -0.00019 0.00017
Be4 0.00029 0.00017 0.00003
Be5 0.00053 -0.00019 0.00030
Be6 0.00151 0.00065 0.00278
Si1 -0.00094 -0.00069 -0.00138
Si2 -0.00081 0.00024 0.00051
Cl1 -0.01247 -0.00336 -0.00600
Cl2 -0.00511 0.00254 -0.00780
Cl3 0.14282 -0.03838 -0.01548
Cl4 -0.03018 0.01483 0.01331
Cl5 0.00045 -0.00145 0.00002
Cl6 -0.00001 0.00021 0.00035
Cl7 -0.00082 0.00239 0.00051
Cl8 0.00022 -0.00042 0.00127
Cl9 0.00195 0.00014 0.00073
Cl10 0.00164 -0.00393 -0.00232
Cl11 -0.00012 0.00011 0.00030
Cl12 0.00000 0.00004 -0.00025
Cl13 -0.00010 -0.00044 -0.00042
Cl14 0.00113 0.00015 -0.00062
Cl15 0.00083 -0.00018 0.00000
Cl16 0.00058 0.00049 0.00210
Cl17 -0.00013 0.00021 -0.00002
Cl18 -0.00028 -0.00019 0.00011
Cl19 -0.00030 -0.00014 -0.00083
Cl20 -0.00125 0.00020 -0.00014
Cl21 0.00042 -0.00005 0.00008
Cl22 0.00026 0.00025 -0.00042
Cl23 0.00018 -0.00001 0.00010
Cl24 0.00034 -0.00032 -0.00046
Se1 -0.00238 -0.00201 -0.00106

Cl3 moved by 0.00271 0.01475 -0.00001; energy -33347.926103
Be1 -0.00210 0.01315 0.00031
Be2 -0.00791 0.02145 0.01787
Be3 0.00034 0.00227 -0.00305
Be4 -0.00014 0.00018 -0.00081
Be5 0.00004 -0.00026 -0.00081
Be6 0.00093 0.00254 -0.00162
Si1 0.00044 -0.00163 0.00103
Si2 -0.00072 0.00045 -0.00048
Cl1 0.00784 0.00130 0.00479
Cl2 -0.00415 -0.00128 -0.00349
Cl3 0.01232 -0.04703 -0.02769
Cl4 -0.00924 -0.00297 0.00336
Cl5 0.00305 0.00434 -0.00242
Cl6 0.00008 0.00008 -0.00019
Cl7 -0.00095 0.00154 -0.00002
Cl8 0.00011 0.00258 -0.00153
Cl9 -0.00023 -0.00215 -0.00174
Cl10 0.00039 0.00713 0.01168
Cl11 0.00028 -0.00010 0.00081
Cl12 0.00005 -0.00014 0.00087
Cl13 -0.00009 -0.00042 -0.00030
Cl14 0.00141 0.00043 -0.00105
Cl15 0.00067 -0.00016 0.00039
Cl16 0.00017 0.00035 0.00154
Cl17 0.00007 0.00026 0.00044
Cl18 -0.00011 -0.00019 0.00058
Cl19 -0.00022 0.00004 0.00037
Cl20 -0.00011 -0.00021 0.00055
Cl21 0.00032 0.00140 0.00025
Cl22 0.00029 -0.00001 -0.00007
Cl23 -0.00044 0.00019 -0.00018
Cl24 0.00041 -0.00036 -0.00034
Se1 -0.00278 -0.00276 0.00096

Cl3 moved by -0.00271 -0.01475 0.00001; energy -33347.926101
Be1 0.00213 -0.01274 -0.00118
Be2 0.00853 -0.02063 -0.01855
Be3 0.00018 -0.00218 0.00151
Be4 0.00044 0.00045 0.00080
Be5 0.00011 0.00040 0.00118
Be6 -0.00067 -0.00202 0.00236
Si1 0.00003 0.00102 -0.00082
Si2 -0.00082 0.00033 0.00032
Cl1 -0.00766 -0.00075 -0.00513
Cl2 0.00388 0.00040 0.00358
Cl3 -0.01256 0.04696 0.02835
Cl4 0.00924 0.00322 -0.00301
Cl5 -0.00313 -0.00443 0.00202
Cl6 0.00010 -0.00031 -0.00008
Cl7 -0.00056 0.00104 0.00033
Cl8 -0.00039 -0.00243 0.00189
Cl9 -0.00028 0.00233 0.00224
Cl10 -0.00006 -0.00894 -0.01104
Cl11 -0.00015 -0.00004 -0.00025
Cl12 0.00009 0.00017 -0.00079
Cl13 -0.00010 -0.00045 -0.00038
Cl14 -0.00069 -0.00118 0.00042
Cl15 0.00085 -0.00013 0.00013
Cl16 0.00002 0.00044 0.00137
Cl17 -0.00020 0.00016 -0.00040
Cl18 -0.00034 -0.00028 -0.00032
Cl19 0.00002 0.00005 -0.00057
Cl20 0.00026 -0.00011 -0.00093
Cl21 -0.00039 -0.00130 -0.00017
Cl22 0.00031 0.00013 -0.00037
Cl23 -0.00018 -0.00009 0.00000
Cl24 0.00035 -0.00033 -0.00044
Se1 0.00165 0.00126 -0.00209

Cl3 moved by 0.00062 0.00328 0.01462; energy -33347.925588
Be1 0.00714 0.00335 0.01835
Be2 -0.02166 0.02479 0.05329
Be3 -0.00188 -0.00152 -0.00482
Be4 -0.00079 -0.00017 -0.00304
Be5 -0.00029 -0.00086 -0.00316
Be6 -0.00068 -0.00125 -0.00308
Si1 -0.00037 -0.00171 -0.00013
Si2 -0.00056 0.00139 -0.00278
Cl1 0.00814 0.00336 0.00293
Cl2 0.00902 -0.00559 0.00760
Cl3 0.01522 -0.03931 -0.10635
Cl4 -0.01485 0.00482 -0.00172
Cl5 0.00090 -0.00007 -0.00112
Cl6 0.00013 0.00020 0.00021
Cl7 -0.00079 0.00128 0.00026
Cl8 -0.00007 0.00007 0.00037
Cl9 -0.00206 0.00059 0.01604
Cl10 0.00088 0.01086 0.01113
Cl11 0.00080 0.00037 0.00181
Cl12 0.00034 0.00075 0.00223
Cl13 -0.00019 -0.00067 0.00007
Cl14 0.00121 0.00040 -0.00096
Cl15 0.00042 -0.00007 0.00110
Cl16 -0.00037 0.00020 0.00052
Cl17 0.00039 0.00036 0.00152
Cl18 0.00022 -0.00009 0.00171
Cl19 -0.00015 0.00063 0.00142
Cl20 -0.00007 0.00059 0.00322
Cl21 0.00046 0.00115 0.00035
Cl22 0.00035 -0.00068 0.00079
Cl23 -0.00021 0.00021 -0.00009
Cl24 0.00058 -0.00045 -0.00008
Se1 -0.00121 -0.00292 0.00244

Cl3 moved by -0.00062 -0.00328 -0.01462; energy -33347.925561
Be1 -0.00631 -0.00321 -0.01914
Be2 0.02475 -0.02667 -0.05806
Be3 0.00244 0.00165 0.00328
Be4 0.00108 0.00080 0.00304
Be5 0.00044 0.00100 0.00353
Be6 0.00093 0.00173 0.00385
Si1 0.00084 0.00111 0.00036
Si2 -0.00098 -0.00062 0.00260
Cl1 -0.00799 -0.00278 -0.00338
Cl2 -0.00915 0.00458 -0.00744
Cl3 -0.01887 0.04254 0.11124
Cl4 0.01486 -0.00466 0.00215
Cl5 -0.00109 -0.00022 0.00081
Cl6 0.00006 -0.00043 -0.00048
Cl7 -0.00071 0.00131 0.00005
Cl8 -0.00018 0.00019 -0.00008
Cl9 0.00164 -0.00040 -0.01599
Cl10 -0.00055 -0.01276 -0.01041
Cl11 -0.00069 -0.00051 -0.00125
Cl12 -0.00021 -0.00074 -0.00215
Cl13 0.00001 -0.00020 -0.00074
Cl14 -0.00052 -0.00116 0.00035
Cl15 0.00110 -0.00021 -0.00057
Cl16 0.00056 0.00058 0.00238
Cl17 -0.00052 0.00006 -0.00148
Cl18 -0.00067 -0.00038 -0.00144
Cl19 -0.00006 -0.00053 -0.00163
Cl20 0.00018 -0.00091 -0.00350
Cl21 -0.00053 -0.00103 -0.00028
Cl22 0.00025 0.00080 -0.00123
Cl23 -0.00041 -0.00011 -0.00009
Cl24 0.00018 -0.00025 -0.00071
Se1 0.00013 0.00143 -0.00359

Cl4 moved by 0.01500 0.00000 -0.00001; energy -33347.925314
Be1 0.03101 -0.01486 -0.02615
Be2 0.07332 -0.01360 0.01290
Be3 -0.00109 -0.00042 -0.00300
Be4 -0.00029 0.00059 -0.00003
Be5 -0.00007 0.00020 0.00016
Be6 -0.00019 0.00059 -0.00070
Si1 0.00105 0.00057 -0.00074
Si2 -0.00063 0.00066 -0.00025
Cl1 -0.00125 0.00332 0.00300
Cl2 -0.00218 -0.00059 -0.00084
Cl3 0.02996 -0.01462 -0.01297
Cl4 -0.14792 0.03927 0.01279
Cl5 -0.00080 -0.00037 -0.00001
Cl6 -0.00004 -0.00017 0.00000
Cl7 -0.00196 0.00203 0.00045
Cl8 -0.00065 -0.00050 0.00088
Cl9 0.00479 -0.00260 0.00786
Cl10 0.01249 0.00339 0.00614
Cl11 0.00135 -0.00047 0.00014
Cl12 0.00027 0.00017 0.00071
Cl13 -0.00017 -0.00056 -0.00029
Cl14 0.00022 -0.00073 -0.00057
Cl15 0.00064 -0.00023 0.00022
Cl16 -0.00038 0.00077 0.00050
Cl17 -0.00001 0.00018 0.00001
Cl18 -0.00017 -0.00025 0.00015
Cl19 -0.00004 0.00000 0.00020
Cl20 0.00028 -0.00031 -0.00020
Cl21 -0.00034 -0.00020 0.00014
Cl22 0.00031 -0.00004 -0.00012
Cl23 -0.00026 -0.00010 0.00016
Cl24 0.00037 -0.00035 -0.00043
Se1 0.00240 -0.00079 -0.00014

Cl4 moved by -0.01500 0.00000 0.00001; energy -33347.925276
Be1 -0.03048 0.01555 0.02622
Be2 -0.07949 0.01567 -0.01539
Be3 0.00159 0.00052 0.00147
Be4 0.00058 0.00005 0.00006
Be5 0.00023 -0.00005 0.00023
Be6 0.00046 -0.00009 0.00148
Si1 -0.00057 -0.00113 0.00092
Si2 -0.00091 0.00011 0.00010
Cl1 0.00129 -0.00284 -0.00350
Cl2 0.00195 -0.00032 0.00080
Cl3 -0.03106 0.01540 0.01334
Cl4 0.15519 -0.04125 -0.01099
Cl5 0.00062 0.00010 -0.00030
Cl6 0.00022 -0.00007 -0.00026
Cl7 0.00044 0.00055 -0.00012
Cl8 0.00039 0.00074 -0.00055
Cl9 -0.00525 0.00279 -0.00745
Cl10 -0.01219 -0.00515 -0.00542
Cl11 -0.00121 0.00031 0.00039
Cl12 -0.00013 -0.00016 -0.00064
Cl13 -0.00002 -0.00030 -0.00039
Cl14 0.00046 -0.00005 -0.00004
Cl15 0.00088 -0.00006 0.00030
Cl16 0.00059 0.00004 0.00241
Cl17 -0.00012 0.00023 0.00001
Cl18 -0.00028 -0.00023 0.00010
Cl19 -0.00017 0.00009 -0.00043
Cl20 -0.00013 -0.00001 -0.00019
Cl21 0.00026 0.00026 -0.00008
Cl22 0.00030 0.00016 -0.00033
Cl23 -0.00035 0.00018 -0.00033
Cl24 0.00039 -0.00035 -0.00036
Se1 -0.00347 -0.00069 -0.00104

Cl4 moved by 0.00271 0.01475 -0.00001; energy -33347.926115
Be1 -0.00696 0.02113 0.01724
Be2 -0.00167 0.01312 0.00026
Be3 0.00090 0.00221 -0.00276
Be4 0.00007 0.00004 -0.00098
Be5 -0.00019 -0.00002 -0.00064
Be6 0.00036 0.00279 -0.00195
Si1 0.00039 -0.00129 0.00035
Si2 -0.00075 0.00039 -0.00061
Cl1 0.00052 0.00684 0.01121
Cl2 -0.00023 -0.00300 -0.00259
Cl3 -0.00943 -0.00298 0.00312
Cl4 0.01205 -0.04516 -0.02792
Cl5 0.00054 0.00019 -0.00056
Cl6 0.00005 0.00000 -0.00009
Cl7 -0.00095 0.00436 -0.00004
Cl8 -0.00029 0.00058 -0.00014
Cl9 -0.00408 -0.00086 -0.00305
Cl10 0.00808 0.00081 0.00555
Cl11 -0.00008 -0.00011 0.00093
Cl12 -0.00002 0.00000 0.00053
Cl13 -0.00006 -0.00039 -0.00027
Cl14 0.00082 0.00085 -0.00026
Cl15 0.00071 -0.00011 0.00047
Cl16 0.00102 0.00417 0.00174
Cl17 0.00004 0.00022 0.00049
Cl18 -0.00009 -0.00021 0.00055
Cl19 -0.00014 -0.00016 0.00070
Cl20 0.00026 -0.00025 0.00035
Cl21 -0.00002 0.00039 0.00005
Cl22 0.00030 -0.00002 -0.00004
Cl23 -0.00046 0.00026 -0.00012
Cl24 0.00041 -0.00037 -0.00030
Se1 -0.00108 -0.00343 -0.00122

Cl4 moved by -0.00271 -0.01475 0.00001; energy -33347.926111
Be1 0.00730 -0.02106 -0.01759
Be2 0.00263 -0.01267 -0.00040
Be3 -0.00039 -0.00212 0.00124
Be4 0.00022 0.00059 0.00099
Be5 0.00034 0.00017 0.00102
Be6 -0.00011 -0.00229 0.00271
Si1 0.00010 0.00072 -0.00015
Si2 -0.00080 0.00038 0.00044
Cl1 -0.00043 -0.00615 -0.01138
Cl2 -0.00001 0.00211 0.00263
Cl3 0.00899 0.00322 -0.00310
Cl4 -0.01232 0.04577 0.02762
Cl5 -0.00073 -0.00046 0.00024
Cl6 0.00013 -0.00024 -0.00018
Cl7 -0.00052 -0.00170 0.00031
Cl8 0.00003 -0.00033 0.00046
Cl9 0.00360 0.00102 0.00349
Cl10 -0.00786 -0.00246 -0.00473
Cl11 0.00021 -0.00004 -0.00037
Cl12 0.00016 0.00002 -0.00045
Cl13 -0.00012 -0.00047 -0.00041
Cl14 -0.00012 -0.00165 -0.00038
Cl15 0.00082 -0.00018 0.00005
Cl16 -0.00087 -0.00358 0.00117
Cl17 -0.00017 0.00020 -0.00045
Cl18 -0.00036 -0.00027 -0.00029
Cl19 -0.00007 0.00025 -0.00091
Cl20 -0.00010 -0.00007 -0.00073
Cl21 -0.00006 -0.00032 0.00001
Cl22 0.00031 0.00014 -0.00041
Cl23 -0.00016 -0.00017 -0.00006
Cl24 0.00034 -0.00032 -0.00048
Se1 0.00003 0.00197 0.00010

Cl4 moved by 0.00062 0.00328 0.01462; energy -33347.925583
Be1 -0.02216 0.02584 0.05506
Be2 0.00811 0.00281 0.01865
Be3 -0.00065 -0.00175 -0.00406
Be4 -0.00022 -0.00058 -0.00325
Be5 -0.00086 -0.00038 -0.00282
Be6 -0.00200 -0.00096 -0.00383
Si1 0.00070 -0.00131 0.00033
Si2 -0.00089 0.00133 -0.00292
Cl1 0.00130 0.01060 0.01109
Cl2 -0.00239 -0.00044 0.01644
Cl3 -0.01523 0.00500 -0.00199
Cl4 0.01567 -0.04114 -0.10863
Cl5 0.00101 0.00050 -0.00123
Cl6 0.00003 0.00004 -0.00004
Cl7 -0.00051 0.00108 0.00007
Cl8 -0.00001 0.00030 0.00017
Cl9 0.00907 -0.00445 0.00768
Cl10 0.00786 0.00295 0.00328
Cl11 0.00004 0.00087 0.00349
Cl12 0.00005 0.00060 0.00151
Cl13 -0.00008 -0.00056 -0.00001
Cl14 0.00139 0.00137 -0.00029
Cl15 0.00049 -0.00001 0.00121
Cl16 -0.00028 0.00043 0.00037
Cl17 0.00036 0.00034 0.00158
Cl18 0.00024 -0.00008 0.00158
Cl19 0.00016 0.00078 0.00214
Cl20 0.00080 0.00019 0.00132
Cl21 -0.00009 0.00045 0.00000
Cl22 0.00042 -0.00076 0.00085
Cl23 -0.00057 0.00029 -0.00011
Cl24 0.00073 -0.00046 -0.00003
Se1 -0.00247 -0.00287 0.00239

Cl4 moved by -0.00062 -0.00328 -0.01462; energy -33347.925603
Be1 0.02015 -0.02315 -0.05144
Be2 -0.00796 -0.00207 -0.01884
Be3 0.00118 0.00189 0.00251
Be4 0.00051 0.00122 0.00326
Be5 0.00101 0.00053 0.00319
Be6 0.00222 0.00144 0.00458
Si1 -0.00021 0.00073 -0.00011
Si2 -0.00066 -0.00055 0.00275
Cl1 -0.00121 -0.00981 -0.01131
Cl2 0.00205 -0.00048 -0.01594
Cl3 0.01478 -0.00467 0.00191
Cl4 -0.01261 0.03848 0.10416
Cl5 -0.00119 -0.00076 0.00091
Cl6 0.00016 -0.00028 -0.00024
Cl7 -0.00099 0.00148 0.00024
Cl8 -0.00024 -0.00006 0.00014
Cl9 -0.00970 0.00475 -0.00731
Cl10 -0.00761 -0.00462 -0.00234
Cl11 0.00013 -0.00103 -0.00302
Cl12 0.00010 -0.00058 -0.00143
Cl13 -0.00010 -0.00031 -0.00067
Cl14 -0.00070 -0.00219 -0.00035
Cl15 0.00103 -0.00027 -0.00068
Cl16 0.00047 0.00038 0.00253
Cl17 -0.00049 0.00008 -0.00155
Cl18 -0.00069 -0.00040 -0.00132
Cl19 -0.00037 -0.00069 -0.00235
Cl20 -0.00064 -0.00051 -0.00170
Cl21 0.00001 -0.00037 0.00005
Cl22 0.00018 0.00088 -0.00129
Cl23 -0.00005 -0.00020 -0.00006
Cl24 0.00002 -0.00024 -0.00075
Se1 0.00141 0.00139 -0.00355

Cl5 moved by 0.01500 0.00000 -0.00001; energy -33347.925742
Be1 0.00184 -0.00189 -0.00073
Be2 0.00066 -0.00271 -0.00251
Be3 -0.00142 -0.00169 -0.00172
Be4 0.00005 -0.00036 0.00153
Be5 0.00035 -0.00029 0.00223
Be6 0.00011 -0.00007 0.00190
Si1 0.00137 0.00215 0.00325
Si2 0.00006 0.00044 0.00224
Cl1 0.00090 -0.00006 0.00069
Cl2 -0.00022 -0.00017 -0.00029
Cl3 -0.00083 0.00343 0.00034
Cl4 -0.00063 0.00084 0.00114
Cl5 -0.09245 -0.03047 0.03562
Cl6 0.00038 -0.00078 -0.00116
Cl7 0.01676 -0.00613 -0.00654
Cl8 0.00002 -0.00034 -0.00068
Cl9 0.00090 0.00110 0.00104
Cl10 0.00042 0.00146 0.00121
Cl11 0.00071 0.00052 0.00001
Cl12 0.00002 0.00037 0.00021
Cl13 -0.00034 -0.00085 -0.00068
Cl14 0.02117 0.00603 -0.00794
Cl15 0.00032 -0.00010 -0.00155
Cl16 0.01617 0.00905 0.00839
Cl17 -0.00018 0.00054 -0.00084
Cl18 -0.00034 0.00037 -0.00093
Cl19 -0.00025 -0.00002 -0.00088
Cl20 0.00007 -0.00027 -0.00112
Cl21 -0.00012 -0.00115 -0.00206
Cl22 0.00017 0.00035 -0.00069
Cl23 -0.00093 -0.00009 -0.00036
Cl24 -0.00003 -0.00030 -0.00096
Se1 0.03531 0.02110 -0.02819

Cl5 moved by -0.01500 0.00000 0.00001; energy -33347.925763
Be1 -0.00134 0.00204 -0.00008
Be2 -0.00026 0.00334 0.00226
Be3 0.00194 0.00180 0.00018
Be4 0.00024 0.00098 -0.00151
Be5 -0.00020 0.00043 -0.00184
Be6 0.00013 0.00054 -0.00111
Si1 -0.00091 -0.00272 -0.00302
Si2 -0.00159 0.00033 -0.00239
Cl1 -0.00081 0.00063 -0.00108
Cl2 -0.00002 -0.00072 0.00040
Cl3 0.00027 -0.00306 -0.00029
Cl4 0.00079 -0.00071 -0.00082
Cl5 0.08855 0.02850 -0.03390
Cl6 -0.00019 0.00054 0.00089
Cl7 -0.01793 0.00856 0.00649
Cl8 -0.00026 0.00058 0.00098
Cl9 -0.00139 -0.00091 -0.00061
Cl10 -0.00009 -0.00309 -0.00032
Cl11 -0.00059 -0.00066 0.00055
Cl12 0.00012 -0.00035 -0.00013
Cl13 0.00015 -0.00003 0.00000
Cl14 -0.02021 -0.00663 0.00713
Cl15 0.00118 -0.00018 0.00207
Cl16 -0.01564 -0.00790 -0.00540
Cl17 0.00005 -0.00012 0.00087
Cl18 -0.00011 -0.00084 0.00119
Cl19 0.00004 0.00011 0.00065
Cl20 0.00009 -0.00004 0.00073
Cl21 0.00005 0.00123 0.00213
Cl22 0.00044 -0.00023 0.00024
Cl23 0.00031 0.00018 0.00018
Cl24 0.00078 -0.00040 0.00017
Se1 -0.03362 -0.02119 0.02539

Cl5 moved by 0.00271 0.01475 -0.00001; energy -33347.926079
Be1 0.00085 -0.00219 -0.00049
Be2 -0.00024 -0.00316 -0.00172
Be3 -0.00127 -0.00226 -0.00069
Be4 0.00007 -0.00019 0.00103
Be5 0.00033 -0.00015 0.00173
Be6 -0.00009 -0.00060 0.00226
Si1 0.00088 0.00228 0.00114
Si2 -0.00043 0.00056 0.00142
Cl1 -0.00050 0.00237 -0.00243
Cl2 -0.00004 0.00008 -0.00024
Cl3 0.00086 0.00484 -0.00079
Cl4 -0.00028 0.00056 0.00090
Cl5 -0.04607 -0.03925 0.02027
Cl6 0.00018 -0.00059 -0.00052
Cl7 -0.00204 -0.00997 0.00484
Cl8 -0.00023 0.00096 0.00164
Cl9 0.00136 0.00357 0.00142
Cl10 0.00098 0.00217 0.00016
Cl11 0.00057 0.00048 0.00006
Cl12 0.00005 0.00043 0.00021
Cl13 -0.00024 -0.00076 -0.00058
Cl14 0.01491 0.00619 -0.00752
Cl15 0.00045 -0.00008 -0.00071
Cl16 0.01095 0.00474 0.00659
Cl17 -0.00016 0.00041 -0.00058
Cl18 -0.00031 0.00021 -0.00064
Cl19 -0.00019 -0.00001 -0.00084
Cl20 -0.00014 -0.00014 -0.00107
Cl21 -0.00024 -0.00097 -0.00093
Cl22 0.00024 0.00022 -0.00051
Cl23 -0.00057 -0.00014 -0.00017
Cl24 0.00025 -0.00036 -0.00073
Se1 0.02012 0.03073 -0.02248

Cl5 moved by -0.00271 -0.01475 0.00001; energy -33347.926084
Be1 -0.00034 0.00241 -0.00032
Be2 0.00066 0.00386 0.00147
Be3 0.00182 0.00242 -0.00083
Be4 0.00022 0.00082 -0.00103
Be5 -0.00018 0.00030 -0.00136
Be6 0.00034 0.00110 -0.00152
Si1 -0.00041 -0.00289 -0.00089
Si2 -0.00111 0.00021 -0.00160
Cl1 0.00060 -0.00182 0.00207
Cl2 -0.00021 -0.00099 0.00036
Cl3 -0.00152 -0.00463 0.00091
Cl4 0.00044 -0.00046 -0.00059
Cl5 0.04459 0.03901 -0.02006
Cl6 0.00001 0.00036 0.00025
Cl7 0.00051 0.01243 -0.00447
Cl8 -0.00003 -0.00066 -0.00131
Cl9 -0.00189 -0.00349 -0.00105
Cl10 -0.00063 -0.00376 0.00070
Cl11 -0.00045 -0.00063 0.00049
Cl12 0.00008 -0.00042 -0.00014
Cl13 0.00006 -0.00010 -0.00010
Cl14 -0.01410 -0.00684 0.00682
Cl15 0.00107 -0.00020 0.00125
Cl16 -0.01052 -0.00392 -0.00366
Cl17 0.00003 0.00000 0.00062
Cl18 -0.00014 -0.00069 0.00090
Cl19 -0.00002 0.00010 0.00063
Cl20 0.00030 -0.00019 0.00070
Cl21 0.00017 0.00106 0.00098
Cl22 0.00036 -0.00011 0.00006
Cl23 -0.00005 0.00024 -0.00001
Cl24 0.00050 -0.00034 -0.00005
Se1 -0.02014 -0.03218 0.02075

Cl5 moved by 0.00062 0.00328 0.01462; energy -33347.926191
Be1 0.00021 0.00147 0.00043
Be2 0.00036 0.00124 0.00201
Be3 0.00048 0.00021 -0.00023
Be4 0.00003 0.00073 -0.00109
Be5 -0.00013 0.00022 -0.00144
Be6 0.00031 0.00063 -0.00146
Si1 0.00024 -0.00065 -0.00318
Si2 -0.00016 -0.00072 -0.00265
Cl1 0.00085 -0.00198 0.00212
Cl2 -0.00027 -0.00076 0.00025
Cl3 -0.00019 -0.00093 -0.00065
Cl4 0.00014 -0.00026 -0.00067
Cl5 0.02338 0.00481 -0.03484
Cl6 -0.00022 0.00018 0.00073
Cl7 -0.00745 0.00462 0.00153
Cl8 -0.00044 0.00162 0.00273
Cl9 -0.00004 0.00171 0.00060
Cl10 0.00008 -0.00148 -0.00026
Cl11 -0.00013 -0.00029 0.00048
Cl12 0.00021 -0.00004 0.00015
Cl13 0.00008 0.00005 0.00002
Cl14 -0.00902 -0.00468 0.00519
Cl15 -0.00043 0.00060 0.00296
Cl16 0.00622 0.00466 -0.00879
Cl17 0.00005 0.00004 0.00067
Cl18 -0.00012 -0.00062 0.00091
Cl19 -0.00004 0.00013 0.00062
Cl20 0.00024 -0.00012 0.00071
Cl21 -0.00127 0.00017 0.00293
Cl22 0.00016 -0.00029 0.00086
Cl23 0.00004 -0.00003 0.00008
Cl24 0.00029 -0.00030 -0.00013
Se1 -0.01349 -0.00994 0.02937

Cl5 moved by -0.00062 -0.00328 -0.01462; energy -33347.926199
Be1 0.00031 -0.00125 -0.00120
Be2 0.00006 -0.00057 -0.00220
Be3 0.00005 -0.00009 -0.00131
Be4 0.00026 -0.00010 0.00106
Be5 0.00028 -0.00007 0.00179
Be6 -0.00007 -0.00015 0.00219
Si1 0.00026 0.00007 0.00335
Si2 -0.00141 0.00152 0.00244
Cl1 -0.00074 0.00249 -0.00248
Cl2 0.00001 -0.00015 -0.00013
Cl3 -0.00038 0.00130 0.00067
Cl4 0.00002 0.00036 0.00096
Cl5 -0.02395 -0.00522 0.03420
Cl6 0.00039 -0.00042 -0.00099
Cl7 0.00600 -0.00202 -0.00119
Cl8 0.00016 -0.00129 -0.00235
Cl9 -0.00048 -0.00158 -0.00022
Cl10 0.00025 -0.00019 0.00114
Cl11 0.00025 0.00015 0.00008
Cl12 -0.00008 0.00006 -0.00007
Cl13 -0.00026 -0.00092 -0.00070
Cl14 0.00965 0.00392 -0.00585
Cl15 0.00199 -0.00088 -0.00256
Cl16 -0.00592 -0.00384 0.01176
Cl17 -0.00018 0.00038 -0.00062
Cl18 -0.00033 0.00014 -0.00063
Cl19 -0.00016 -0.00004 -0.00082
Cl20 -0.00007 -0.00020 -0.00107
Cl21 0.00113 -0.00011 -0.00277
Cl22 0.00045 0.00041 -0.00131
Cl23 -0.00066 0.00012 -0.00026
Cl24 0.00047 -0.00040 -0.00065
Se1 0.01270 0.00860 -0.03025

Cl6 moved by 0.01500 0.00000 -0.00001; energy -33347.925791
Be1 0.00060 0.00056 -0.00089
Be2 0.00030 0.00013 0.00029
Be3 0.00045 -0.00004 0.00002
Be4 0.00059 0.00069 0.00082
Be5 -0.00064 0.00050 -0.00066
Be6 -0.00041 0.00103 -0.00056
Si1 0.06512 -0.04016 -0.07890
Si2 -0.00141 0.00078 0.00000
Cl1 -0.00017 -0.00020 0.00009
Cl2 0.00026 -0.00142 0.00144
Cl3 -0.00019 0.00016 0.00006
Cl4 -0.00005 0.00004 0.00010
Cl5 0.00020 -0.00010 -0.00049
Cl6 -0.08556 0.04789 0.09375
Cl7 -0.00063 0.00103 0.00006
Cl8 -0.00281 -0.00022 -0.00592
Cl9 -0.00031 0.00017 -0.00008
Cl10 0.00012 -0.00060 0.00005
Cl11 -0.00003 -0.00017 -0.00012
Cl12 -0.00005 -0.00006 -0.00031
Cl13 0.00089 -0.00087 0.00088
Cl14 0.00076 -0.00017 -0.00079
Cl15 0.00095 -0.00038 -0.00022
Cl16 -0.00036 0.00006 0.00068
Cl17 0.00005 0.00071 -0.00022
Cl18 -0.00032 -0.00051 0.00011
Cl19 0.00024 -0.00015 0.00024
Cl20 0.00028 -0.00011 0.00019
Cl21 -0.00335 0.00303 0.00157
Cl22 0.00336 0.00015 0.00023
Cl23 0.02157 -0.01073 -0.01142
Cl24 0.00147 -0.00054 -0.00120
Se1 -0.00090 -0.00051 0.00120

Cl6 moved by -0.01500 0.00000 0.00001; energy -33347.925790
Be1 -0.00007 -0.00037 0.00011
Be2 0.00012 0.00054 -0.00053
Be3 0.00008 0.00017 -0.00156
Be4 -0.00030 -0.00007 -0.00083
Be5 0.00079 -0.00035 0.00104
Be6 0.00064 -0.00056 0.00131
Si1 -0.06441 0.03813 0.07634
Si2 -0.00006 -0.00001 -0.00014
Cl1 0.00025 0.00077 -0.00049
Cl2 -0.00052 0.00055 -0.00136
Cl3 -0.00040 0.00022 -0.00002
Cl4 0.00020 0.00007 0.00021
Cl5 -0.00038 -0.00016 0.00017
Cl6 0.08525 -0.04654 -0.09124
Cl7 -0.00088 0.00155 0.00025
Cl8 0.00245 0.00048 0.00630
Cl9 -0.00019 0.00001 0.00050
Cl10 0.00022 -0.00106 0.00084
Cl11 0.00016 0.00003 0.00068
Cl12 0.00018 0.00007 0.00039
Cl13 -0.00106 -0.00002 -0.00154
Cl14 -0.00007 -0.00059 0.00018
Cl15 0.00057 0.00009 0.00075
Cl16 0.00054 0.00073 0.00222
Cl17 -0.00017 -0.00029 0.00026
Cl18 -0.00013 0.00004 0.00016
Cl19 -0.00044 0.00024 -0.00045
Cl20 -0.00012 -0.00022 -0.00057
Cl21 0.00324 -0.00284 -0.00140
Cl22 -0.00276 0.00004 -0.00061
Cl23 -0.02180 0.01051 0.01091
Cl24 -0.00075 -0.00016 0.00044
Se1 -0.00017 -0.00098 -0.00234

Cl6 moved by 0.00271 0.01475 -0.00001; energy -33347.925985
Be1 0.00022 -0.00120 0.00000
Be2 0.00029 0.00021 -0.00075
Be3 0.00025 0.00007 -0.00105
Be4 0.00033 0.00019 0.00029
Be5 0.00052 -0.00028 -0.00006
Be6 0.00061 -0.00109 0.00113
Si1 -0.02589 0.05100 0.05420
Si2 0.00082 0.00077 -0.00185
Cl1 0.00008 0.00118 -0.00050
Cl2 -0.00053 0.00089 -0.00108
Cl3 -0.00060 0.00044 0.00031
Cl4 0.00001 0.00018 0.00028
Cl5 -0.00068 -0.00048 0.00019
Cl6 0.03075 -0.06617 -0.06482
Cl7 -0.00084 0.00144 0.00022
Cl8 0.00085 -0.00343 -0.00805
Cl9 -0.00023 0.00007 0.00044
Cl10 0.00022 -0.00079 0.00061
Cl11 0.00009 -0.00012 0.00029
Cl12 -0.00001 0.00003 0.00009
Cl13 -0.00079 -0.00053 -0.00066
Cl14 -0.00014 -0.00061 0.00015
Cl15 0.00041 0.00009 0.00095
Cl16 0.00031 0.00078 0.00176
Cl17 0.00018 0.00203 -0.00086
Cl18 -0.00025 -0.00002 -0.00002
Cl19 -0.00042 0.00013 -0.00019
Cl20 0.00012 0.00355 -0.00096
Cl21 -0.00235 0.01467 0.01738
Cl22 0.00105 0.00061 0.00143
Cl23 -0.00434 -0.00261 0.00297
Cl24 -0.00026 -0.00038 0.00005
Se1 0.00019 -0.00063 -0.00188

Cl6 moved by -0.00271 -0.01475 0.00001; energy -33347.925991
Be1 0.00031 0.00139 -0.00079
Be2 0.00012 0.00046 0.00051
Be3 0.00029 0.00005 -0.00049
Be4 -0.00004 0.00042 -0.00028
Be5 -0.00037 0.00041 0.00042
Be6 -0.00036 0.00157 -0.00037
Si1 0.02695 -0.05095 -0.05465
Si2 -0.00234 0.00007 0.00164
Cl1 0.00000 -0.00062 0.00010
Cl2 0.00026 -0.00177 0.00117
Cl3 0.00001 -0.00006 -0.00026
Cl4 0.00015 -0.00007 0.00003
Cl5 0.00051 0.00022 -0.00051
Cl6 -0.03104 0.06545 0.06547
Cl7 -0.00066 0.00114 0.00009
Cl8 -0.00117 0.00364 0.00846
Cl9 -0.00027 0.00011 -0.00001
Cl10 0.00012 -0.00087 0.00029
Cl11 0.00003 -0.00002 0.00026
Cl12 0.00015 -0.00001 -0.00001
Cl13 0.00060 -0.00036 -0.00002
Cl14 0.00083 -0.00016 -0.00076
Cl15 0.00110 -0.00037 -0.00041
Cl16 -0.00012 0.00001 0.00115
Cl17 -0.00032 -0.00168 0.00094
Cl18 -0.00020 -0.00044 0.00029
Cl19 0.00020 -0.00004 -0.00002
Cl20 0.00005 -0.00369 0.00055
Cl21 0.00229 -0.01493 -0.01774
Cl22 -0.00042 -0.00050 -0.00182
Cl23 0.00362 0.00279 -0.00311
Cl24 0.00099 -0.00033 -0.00083
Se1 -0.00127 -0.00088 0.00071

Cl6 moved by 0.00062 0.00328 0.01462; energy -33347.924829
Be1 0.00063 -0.00093 0.00057
Be2 0.00023 0.00084 -0.00187
Be3 -0.00014 0.00041 -0.00315
Be4 -0.00036 -0.00027 -0.00168
Be5 0.00095 -0.00024 0.00186
Be6 0.00107 -0.00086 0.00329
Si1 -0.07592 0.07587 0.16270
Si2 -0.00007 0.00036 -0.00548
Cl1 -0.00012 0.00122 -0.00109
Cl2 0.00013 -0.00051 -0.00085
Cl3 -0.00082 0.00027 0.00045
Cl4 0.00019 0.00010 0.00028
Cl5 -0.00122 -0.00041 0.00087
Cl6 0.09325 -0.09301 -0.20022
Cl7 -0.00108 0.00188 0.00034
Cl8 -0.00869 -0.00187 0.02063
Cl9 -0.00011 -0.00021 0.00120
Cl10 0.00031 -0.00144 0.00172
Cl11 0.00030 0.00008 0.00121
Cl12 0.00015 0.00019 0.00103
Cl13 0.00145 -0.00086 0.00173
Cl14 -0.00082 -0.00095 0.00089
Cl15 0.00015 0.00056 0.00238
Cl16 0.00028 0.00095 0.00308
Cl17 -0.00033 -0.00046 0.00019
Cl18 -0.00013 0.00010 0.00020
Cl19 -0.00053 0.00012 -0.00108
Cl20 -0.00022 0.00078 -0.00157
Cl21 -0.00294 0.01609 0.01131
Cl22 0.00067 0.00031 0.00313
Cl23 -0.00716 0.00317 0.00042
Cl24 -0.00036 -0.00035 0.00262
Se1 0.00128 -0.00093 -0.00509

Cl6 moved by -0.00062 -0.00328 -0.01462; energy -33347.924779
Be1 -0.00011 0.00115 -0.00141
Be2 0.00018 -0.00018 0.00162
Be3 0.00068 -0.00029 0.00161
Be4 0.00065 0.00088 0.00169
Be5 -0.00080 0.00038 -0.00145
Be6 -0.00082 0.00138 -0.00252
Si1 0.08354 -0.08211 -0.17222
Si2 -0.00145 0.00042 0.00528
Cl1 0.00020 -0.00066 0.00070
Cl2 -0.00039 -0.00041 0.00099
Cl3 0.00025 0.00010 -0.00040
Cl4 -0.00004 0.00001 0.00005
Cl5 0.00104 0.00015 -0.00118
Cl6 -0.10052 0.09874 0.21019
Cl7 -0.00043 0.00070 -0.00004
Cl8 0.00870 0.00222 -0.02092
Cl9 -0.00039 0.00039 -0.00077
Cl10 0.00002 -0.00021 -0.00083
Cl11 -0.00017 -0.00022 -0.00066
Cl12 -0.00001 -0.00017 -0.00095
Cl13 -0.00159 -0.00005 -0.00237
Cl14 0.00152 0.00019 -0.00150
Cl15 0.00136 -0.00084 -0.00184
Cl16 -0.00008 -0.00015 -0.00017
Cl17 0.00021 0.00089 -0.00017
Cl18 -0.00032 -0.00055 0.00006
Cl19 0.00033 -0.00003 0.00086
Cl20 0.00038 -0.00113 0.00118
Cl21 0.00292 -0.01643 -0.01146
Cl22 -0.00006 -0.00016 -0.00353
Cl23 0.00653 -0.00307 -0.00049
Cl24 0.00106 -0.00035 -0.00328
Se1 -0.00237 -0.00057 0.00393

Cl7 moved by 0.01500 0.00000 -0.00001; energy -33347.925978
Be1 0.00082 -0.00017 -0.00137
Be2 0.00228 0.00082 0.00112
Be3 -0.00107 0.00045 -0.00230
Be4 -0.00038 0.00069 0.00082
Be5 0.00011 0.00011 0.00033
Be6 -0.00001 0.00047 0.00015
Si1 0.00032 -0.00026 0.00120
Si2 0.00124 -0.00058 -0.00036
Cl1 0.00017 0.00022 -0.00021
Cl2 -0.00013 -0.00062 0.00035
Cl3 -0.00022 -0.00002 0.00002
Cl4 -0.00112 0.00006 0.00044
Cl5 0.01708 -0.00440 -0.00667
Cl6 0.00022 -0.00024 -0.00045
Cl7 -0.05959 0.06060 0.01155
Cl8 -0.00020 0.00020 -0.00031
Cl9 0.00119 -0.00049 0.00023
Cl10 0.00011 -0.00300 0.00067
Cl11 0.00111 -0.00041 -0.00019
Cl12 0.00045 -0.00004 0.00025
Cl13 -0.00026 -0.00030 -0.00029
Cl14 -0.00599 0.00805 0.00026
Cl15 0.00103 -0.00040 0.00209
Cl16 -0.00582 0.00332 -0.00293
Cl17 -0.00006 0.00020 -0.00017
Cl18 -0.00025 -0.00040 -0.00002
Cl19 -0.00012 0.00005 -0.00004
Cl20 0.00014 -0.00018 -0.00023
Cl21 -0.00018 0.00001 -0.00030
Cl22 0.00004 0.00022 -0.00022
Cl23 -0.00040 0.00006 -0.00020
Cl24 -0.00059 -0.00005 -0.00131
Se1 0.05012 -0.06397 -0.00193

Cl7 moved by -0.01500 0.00000 0.00001; energy -33347.925998
Be1 -0.00031 0.00036 0.00059
Be2 -0.00189 -0.00019 -0.00131
Be3 0.00156 -0.00035 0.00076
Be4 0.00066 -0.00006 -0.00081
Be5 0.00004 0.00004 0.00005
Be6 0.00026 0.00001 0.00061
Si1 0.00016 -0.00033 -0.00100
Si2 -0.00276 0.00136 0.00018
Cl1 -0.00009 0.00034 -0.00020
Cl2 -0.00012 -0.00028 -0.00024
Cl3 -0.00033 0.00039 0.00002
Cl4 0.00128 0.00006 -0.00015
Cl5 -0.01760 0.00458 0.00659
Cl6 -0.00003 0.00000 0.00018
Cl7 0.05867 -0.06008 -0.01170
Cl8 -0.00005 0.00006 0.00061
Cl9 -0.00167 0.00067 0.00017
Cl10 0.00022 0.00138 0.00020
Cl11 -0.00097 0.00026 0.00074
Cl12 -0.00031 0.00006 -0.00017
Cl13 0.00008 -0.00057 -0.00039
Cl14 0.00666 -0.00882 -0.00089
Cl15 0.00046 0.00014 -0.00160
Cl16 0.00603 -0.00262 0.00580
Cl17 -0.00006 0.00021 0.00021
Cl18 -0.00020 -0.00008 0.00029
Cl19 -0.00008 0.00005 -0.00017
Cl20 0.00002 -0.00014 -0.00014
Cl21 0.00010 0.00007 0.00036
Cl22 0.00056 -0.00010 -0.00023
Cl23 -0.00022 0.00003 0.00002
Cl24 0.00132 -0.00065 0.00054
Se1 -0.05138 0.06420 0.00108

Cl7 moved by 0.00271 0.01475 -0.00001; energy -33347.925398
Be1 0.00061 -0.00062 0.00028
Be2 -0.00096 -0.00365 0.00084
Be3 -0.00062 -0.00378 0.00025
Be4 0.00037 -0.00002 -0.00020
Be5 0.00010 -0.00011 0.00025
Be6 0.00020 -0.00044 0.00079
Si1 0.00057 0.00004 -0.00151
Si2 -0.00339 0.00161 -0.00122
Cl1 0.00005 0.00089 -0.00077
Cl2 -0.00012 0.00010 -0.00023
Cl3 -0.00134 0.00060 -0.00004
Cl4 0.00057 0.00290 -0.00065
Cl5 -0.00416 -0.01084 0.00450
Cl6 -0.00014 0.00006 0.00037
Cl7 0.05004 -0.15176 -0.01200
Cl8 -0.00020 -0.00026 0.00082
Cl9 -0.00075 0.00488 0.00006
Cl10 0.00061 0.00357 -0.00039
Cl11 0.00015 0.00110 0.00050
Cl12 -0.00020 0.00043 0.00013
Cl13 0.00019 -0.00052 -0.00027
Cl14 0.00689 0.01344 -0.00829
Cl15 0.00091 -0.00065 -0.00082
Cl16 0.00209 0.01077 0.01699
Cl17 -0.00006 0.00034 0.00001
Cl18 -0.00021 0.00000 0.00012
Cl19 -0.00011 0.00009 -0.00026
Cl20 0.00002 -0.00012 -0.00024
Cl21 0.00003 -0.00004 0.00038
Cl22 0.00066 -0.00040 0.00027
Cl23 -0.00039 -0.00001 0.00016
Cl24 0.00161 -0.00085 0.00004
Se1 -0.05301 0.13330 0.00012

Cl7 moved by -0.00271 -0.01475 0.00001; energy -33347.925401
Be1 -0.00010 0.00081 -0.00110
Be2 0.00137 0.00433 -0.00111
Be3 0.00114 0.00395 -0.00175
Be4 -0.00008 0.00066 0.00023
Be5 0.00005 0.00026 0.00012
Be6 0.00004 0.00092 -0.00005
Si1 -0.00008 -0.00061 0.00172
Si2 0.00182 -0.00086 0.00100
Cl1 0.00003 -0.00032 0.00037
Cl2 -0.00013 -0.00099 0.00036
Cl3 0.00078 -0.00022 0.00010
Cl4 -0.00045 -0.00289 0.00101
Cl5 0.00401 0.01052 -0.00485
Cl6 0.00032 -0.00030 -0.00064
Cl7 -0.04735 0.14600 0.01140
Cl8 -0.00005 0.00051 -0.00051
Cl9 0.00029 -0.00476 0.00034
Cl10 -0.00030 -0.00517 0.00127
Cl11 -0.00002 -0.00127 0.00001
Cl12 0.00035 -0.00043 -0.00006
Cl13 -0.00036 -0.00033 -0.00041
Cl14 -0.00619 -0.01356 0.00746
Cl15 0.00062 0.00038 0.00138
Cl16 -0.00197 -0.00966 -0.01378
Cl17 -0.00007 0.00008 0.00002
Cl18 -0.00024 -0.00048 0.00014
Cl19 -0.00010 0.00001 0.00005
Cl20 0.00014 -0.00020 -0.00013
Cl21 -0.00011 0.00011 -0.00033
Cl22 -0.00005 0.00051 -0.00070
Cl23 -0.00023 0.00011 -0.00033
Cl24 -0.00085 0.00015 -0.00078
Se1 0.04776 -0.12725 -0.00046

Cl7 moved by 0.00062 0.00328 0.01462; energy -33347.926141
Be1 0.00095 0.00004 0.00056
Be2 0.00018 -0.00044 -0.00077
Be3 -0.00020 -0.00015 -0.00089
Be4 -0.00003 0.00045 0.00033
Be5 0.00004 0.00009 0.00008
Be6 -0.00003 0.00020 0.00031
Si1 0.00054 -0.00014 -0.00085
Si2 -0.00165 0.00033 -0.00122
Cl1 -0.00033 -0.00014 0.00079
Cl2 -0.00019 -0.00023 -0.00023
Cl3 -0.00088 0.00017 0.00016
Cl4 0.00046 0.00048 -0.00007
Cl5 -0.00735 0.00332 0.00117
Cl6 -0.00005 -0.00001 0.00015
Cl7 0.02143 -0.04569 -0.03076
Cl8 -0.00023 -0.00013 0.00051
Cl9 -0.00045 0.00122 0.00097
Cl10 0.00045 -0.00060 0.00050
Cl11 0.00037 -0.00010 0.00016
Cl12 0.00016 0.00001 0.00001
Cl13 0.00007 -0.00026 -0.00026
Cl14 0.00215 -0.00332 -0.00254
Cl15 0.00176 -0.00093 0.00117
Cl16 -0.00370 0.01702 0.00794
Cl17 -0.00005 0.00021 0.00000
Cl18 -0.00022 -0.00033 0.00007
Cl19 -0.00008 0.00005 -0.00002
Cl20 0.00011 -0.00017 -0.00017
Cl21 -0.00014 0.00003 0.00006
Cl22 0.00040 -0.00014 0.00006
Cl23 -0.00037 0.00001 0.00004
Cl24 0.00053 -0.00081 0.00379
Se1 -0.01364 0.02996 0.01895

Cl7 moved by -0.00062 -0.00328 -0.01462; energy -33347.926128
Be1 -0.00041 0.00014 -0.00137
Be2 0.00025 0.00114 0.00048
Be3 0.00075 0.00033 -0.00064
Be4 0.00032 0.00018 -0.00033
Be5 0.00011 0.00006 0.00030
Be6 0.00027 0.00028 0.00045
Si1 -0.00005 -0.00042 0.00107
Si2 0.00013 0.00044 0.00106
Cl1 0.00039 0.00069 -0.00113
Cl2 -0.00007 -0.00066 0.00035
Cl3 0.00028 0.00021 -0.00010
Cl4 -0.00031 -0.00036 0.00040
Cl5 0.00713 -0.00347 -0.00157
Cl6 0.00024 -0.00024 -0.00043
Cl7 -0.02272 0.04777 0.03141
Cl8 -0.00002 0.00038 -0.00020
Cl9 -0.00003 -0.00110 -0.00055
Cl10 -0.00012 -0.00110 0.00039
Cl11 -0.00025 -0.00007 0.00038
Cl12 -0.00002 0.00000 0.00006
Cl13 -0.00025 -0.00061 -0.00041
Cl14 -0.00153 0.00251 0.00201
Cl15 -0.00028 0.00066 -0.00068
Cl16 0.00381 -0.01573 -0.00485
Cl17 -0.00008 0.00021 0.00004
Cl18 -0.00023 -0.00015 0.00020
Cl19 -0.00013 0.00004 -0.00019
Cl20 0.00005 -0.00016 -0.00021
Cl21 0.00005 0.00004 -0.00002
Cl22 0.00020 0.00026 -0.00051
Cl23 -0.00025 0.00008 -0.00022
Cl24 0.00022 0.00014 -0.00479
Se1 0.01255 -0.03151 -0.02041

Cl8 moved by 0.01500 0.00000 -0.00001; energy -33347.926181
Be1 0.00119 -0.00004 -0.00052
Be2 0.00100 0.00054 -0.00039
Be3 0.00025 0.00024 -0.00106
Be4 0.00019 0.00039 -0.00015
Be5 -0.00020 0.00034 0.00014
Be6 0.00005 0.00025 0.00032
Si1 0.02328 -0.00635 0.00785
Si2 -0.00105 0.00018 -0.00064
Cl1 -0.00019 0.00035 -0.00024
Cl2 0.00357 -0.00126 -0.00019
Cl3 -0.00063 0.00051 0.00002
Cl4 -0.00044 -0.00001 0.00031
Cl5 0.00005 -0.00026 -0.00044
Cl6 -0.00251 0.00141 -0.00933
Cl7 -0.00083 0.00122 0.00006
Cl8 -0.03336 0.00878 -0.00881
Cl9 -0.00034 0.00003 0.00025
Cl10 0.00013 -0.00096 0.00034
Cl11 0.00009 -0.00009 0.00034
Cl12 0.00007 0.00000 0.00017
Cl13 -0.00007 -0.00023 -0.00019
Cl14 0.00016 -0.00045 -0.00044
Cl15 0.00076 -0.00006 0.00048
Cl16 0.00190 0.00025 0.00207
Cl17 -0.00007 0.00012 0.00012
Cl18 -0.00023 -0.00029 0.00018
Cl19 -0.00001 -0.00022 -0.00011
Cl20 0.00044 -0.00016 -0.00025
Cl21 -0.00273 0.00845 -0.00344
Cl22 0.00028 0.00002 -0.00006
Cl23 0.00799 -0.01189 0.01431
Cl24 0.00061 -0.00036 -0.00038
Se1 0.00065 -0.00044 -0.00033

Cl8 moved by -0.01500 0.00000 0.00001; energy -33347.926184
Be1 -0.00068 0.00025 -0.00029
Be2 -0.00060 0.00011 0.00016
Be3 0.00030 -0.00013 -0.00045
Be4 0.00011 0.00024 0.00017
Be5 0.00035 -0.00020 0.00023
Be6 0.00018 0.00022 0.00041
Si1 -0.02305 0.00668 -0.00879
Si2 -0.00051 0.00060 0.00050
Cl1 0.00028 0.00023 -0.00015
Cl2 -0.00385 0.00049 0.00038
Cl3 0.00006 -0.00013 0.00003
Cl4 0.00060 0.00012 0.00001
Cl5 -0.00023 0.00000 0.00013
Cl6 0.00276 -0.00161 0.00900
Cl7 -0.00067 0.00135 0.00024
Cl8 0.03314 -0.00941 0.01017
Cl9 -0.00016 0.00016 0.00017
Cl10 0.00020 -0.00068 0.00053
Cl11 0.00003 -0.00005 0.00020
Cl12 0.00007 0.00001 -0.00011
Cl13 -0.00011 -0.00064 -0.00049
Cl14 0.00054 -0.00031 -0.00017
Cl15 0.00077 -0.00024 0.00003
Cl16 -0.00170 0.00047 0.00072
Cl17 -0.00005 0.00031 -0.00009
Cl18 -0.00023 -0.00019 0.00008
Cl19 -0.00019 0.00032 -0.00009
Cl20 -0.00028 -0.00016 -0.00013
Cl21 0.00272 -0.00832 0.00345
Cl22 0.00032 0.00011 -0.00040
Cl23 -0.00849 0.01180 -0.01427
Cl24 0.00015 -0.00033 -0.00041
Se1 -0.00177 -0.00106 -0.00080

Cl8 moved by 0.00271 0.01475 -0.00001; energy -33347.925470
Be1 -0.00006 -0.00258 -0.00079
Be2 0.00060 -0.00070 0.00006
Be3 0.00064 -0.00053 0.00108
Be4 0.00041 0.00007 0.00145
Be5 0.00041 -0.00078 -0.00017
Be6 -0.00038 -0.00275 -0.00082
Si1 -0.00213 0.10508 -0.10085
Si2 -0.00089 0.00108 0.00150
Cl1 0.00047 0.00171 0.00006
Cl2 -0.00012 0.00300 0.00141
Cl3 0.00020 0.00270 -0.00063
Cl4 -0.00064 0.00061 0.00026
Cl5 -0.00052 0.00072 0.00106
Cl6 -0.00071 -0.00327 -0.00313
Cl7 -0.00070 0.00089 -0.00003
Cl8 0.00264 -0.13031 0.12047
Cl9 -0.00034 0.00055 -0.00033
Cl10 0.00021 0.00021 -0.00106
Cl11 -0.00012 -0.00013 -0.00045
Cl12 -0.00004 -0.00006 -0.00077
Cl13 -0.00021 -0.00079 -0.00067
Cl14 0.00029 -0.00048 -0.00052
Cl15 0.00093 -0.00043 -0.00040
Cl16 0.00094 0.00144 0.00102
Cl17 -0.00004 0.00094 -0.00047
Cl18 -0.00032 -0.00009 -0.00017
Cl19 -0.00053 0.00060 0.00042
Cl20 0.00012 0.00128 0.00105
Cl21 0.00517 0.02111 -0.01171
Cl22 0.00029 0.00006 -0.00077
Cl23 -0.00607 0.00094 -0.00669
Cl24 0.00040 -0.00040 -0.00063
Se1 0.00009 0.00033 0.00125

Cl8 moved by -0.00271 -0.01475 0.00001; energy -33347.925452
Be1 0.00059 0.00275 0.00000
Be2 -0.00017 0.00135 -0.00027
Be3 -0.00010 0.00064 -0.00260
Be4 -0.00012 0.00056 -0.00145
Be5 -0.00026 0.00093 0.00051
Be6 0.00064 0.00321 0.00156
Si1 0.00333 -0.10860 0.10691
Si2 -0.00066 -0.00030 -0.00167
Cl1 -0.00038 -0.00113 -0.00046
Cl2 -0.00011 -0.00386 -0.00127
Cl3 -0.00075 -0.00222 0.00062
Cl4 0.00077 -0.00049 0.00004
Cl5 0.00033 -0.00101 -0.00140
Cl6 0.00093 0.00311 0.00273
Cl7 -0.00081 0.00171 0.00034
Cl8 -0.00348 0.13388 -0.12618
Cl9 -0.00017 -0.00036 0.00074
Cl10 0.00012 -0.00185 0.00192
Cl11 0.00024 -0.00001 0.00101
Cl12 0.00017 0.00007 0.00084
Cl13 0.00003 -0.00008 -0.00001
Cl14 0.00040 -0.00029 -0.00008
Cl15 0.00060 0.00015 0.00093
Cl16 -0.00080 -0.00064 0.00190
Cl17 -0.00008 -0.00051 0.00052
Cl18 -0.00013 -0.00039 0.00044
Cl19 0.00031 -0.00050 -0.00062
Cl20 0.00002 -0.00156 -0.00137
Cl21 -0.00544 -0.02171 0.01212
Cl22 0.00031 0.00006 0.00033
Cl23 0.00546 -0.00075 0.00652
Cl24 0.00036 -0.00030 -0.00016
Se1 -0.00113 -0.00182 -0.00246

Cl8 moved by 0.00062 0.00328 0.01462; energy -33347.925443
Be1 0.00128 0.00141 0.00109
Be2 -0.00011 0.00043 -0.00165
Be3 -0.00009 0.00014 -0.00258
Be4 -0.00017 0.00032 -0.00179
Be5 0.00006 0.00084 0.00076
Be6 0.00053 0.00156 0.00242
Si1 0.00828 -0.08276 0.12843
Si2 0.00015 -0.00052 -0.00340
Cl1 -0.00035 -0.00033 -0.00101
Cl2 -0.00054 -0.00027 -0.00062
Cl3 -0.00127 -0.00075 0.00050
Cl4 0.00061 -0.00024 0.00027
Cl5 -0.00098 0.00163 0.00229
Cl6 -0.00615 -0.00802 0.02214
Cl7 -0.00118 0.00194 0.00032
Cl8 -0.00899 0.09734 -0.15740
Cl9 -0.00004 -0.00001 0.00105
Cl10 0.00007 -0.00159 0.00281
Cl11 0.00022 0.00005 0.00113
Cl12 0.00017 0.00015 0.00093
Cl13 0.00007 0.00003 0.00021
Cl14 -0.00064 -0.00092 0.00047
Cl15 0.00033 0.00049 0.00183
Cl16 -0.00008 0.00124 0.00503
Cl17 -0.00014 -0.00037 0.00046
Cl18 -0.00011 -0.00029 0.00041
Cl19 0.00004 -0.00051 -0.00080
Cl20 -0.00015 0.00015 -0.00039
Cl21 0.00009 -0.00113 -0.00383
Cl22 0.00017 -0.00019 0.00076
Cl23 0.00707 -0.00905 0.00475
Cl24 0.00006 -0.00025 0.00025
Se1 0.00179 -0.00051 -0.00486

Cl8 moved by -0.00062 -0.00328 -0.01462; energy -33347.925453
Be1 -0.00077 -0.00120 -0.00197
Be2 0.00054 0.00022 0.00142
Be3 0.00063 -0.00002 0.00107
Be4 0.00047 0.00031 0.00182
Be5 0.00008 -0.00068 -0.00034
Be6 -0.00031 -0.00103 -0.00168
Si1 -0.00747 0.07699 -0.12429
Si2 -0.00169 0.00129 0.00326
Cl1 0.00044 0.00089 0.00064
Cl2 0.00030 -0.00066 0.00075
Cl3 0.00070 0.00114 -0.00043
Cl4 -0.00047 0.00037 0.00005
Cl5 0.00082 -0.00197 -0.00268
Cl6 0.00610 0.00757 -0.02177
Cl7 -0.00031 0.00064 -0.00001
Cl8 0.00852 -0.09166 0.15343
Cl9 -0.00046 0.00020 -0.00063
Cl10 0.00028 -0.00003 -0.00201
Cl11 -0.00010 -0.00019 -0.00059
Cl12 -0.00004 -0.00014 -0.00087
Cl13 -0.00025 -0.00091 -0.00090
Cl14 0.00135 0.00016 -0.00110
Cl15 0.00119 -0.00078 -0.00132
Cl16 0.00026 -0.00047 -0.00219
Cl17 0.00001 0.00079 -0.00044
Cl18 -0.00034 -0.00019 -0.00016
Cl19 -0.00025 0.00060 0.00059
Cl20 0.00032 -0.00045 0.00001
Cl21 -0.00014 0.00135 0.00378
Cl22 0.00043 0.00032 -0.00122
Cl23 -0.00760 0.00902 -0.00495
Cl24 0.00069 -0.00044 -0.00104
Se1 -0.00292 -0.00100 0.00377

Cl9 moved by 0.01500 0.00000 -0.00001; energy -33347.926020
Be1 0.00170 -0.00115 -0.00280
Be2 0.01252 0.00278 -0.00076
Be3 0.02602 0.02589 0.00671
Be4 0.00148 -0.00054 -0.00230
Be5 -0.00009 -0.00001 -0.00066
Be6 -0.00008 0.00002 -0.00040
Si1 0.00034 -0.00020 -0.00036
Si2 -0.00074 0.00068 0.00022
Cl1 0.00012 0.00055 0.00032
Cl2 -0.00023 -0.00034 0.00086
Cl3 -0.00250 0.00062 -0.00193
Cl4 0.00513 -0.00481 0.01073
Cl5 0.00106 0.00132 -0.00031
Cl6 0.00003 -0.00009 0.00000
Cl7 0.00067 0.00055 0.00007
Cl8 -0.00022 0.00006 0.00039
Cl9 -0.05457 -0.04116 -0.01559
Cl10 -0.00348 0.01117 -0.00432
Cl11 0.01311 0.00663 0.00789
Cl12 -0.00142 0.00039 0.00074
Cl13 -0.00010 -0.00048 -0.00077
Cl14 0.00060 0.00000 -0.00070
Cl15 0.00086 0.00021 -0.00015
Cl16 0.00003 0.00052 0.00113
Cl17 -0.00003 0.00016 0.00067
Cl18 -0.00017 0.00024 0.00093
Cl19 -0.00004 0.00017 0.00031
Cl20 0.00013 -0.00006 0.00022
Cl21 -0.00006 0.00002 0.00007
Cl22 0.00029 0.00009 -0.00032
Cl23 -0.00027 0.00002 -0.00002
Cl24 0.00031 -0.00045 -0.00033
Se1 -0.00040 -0.00281 0.00046

Cl9 moved by -0.01500 0.00000 0.00001; energy -33347.926027
Be1 -0.00114 0.00134 0.00202
Be2 -0.01207 -0.00179 0.00016
Be3 -0.02579 -0.02706 -0.00880
Be4 -0.00122 0.00118 0.00231
Be5 0.00024 0.00017 0.00104
Be6 0.00032 0.00046 0.00116
Si1 0.00015 -0.00038 0.00057
Si2 -0.00082 0.00008 -0.00037
Cl1 -0.00004 0.00001 -0.00072
Cl2 -0.00003 -0.00055 -0.00074
Cl3 0.00192 -0.00024 0.00189
Cl4 -0.00491 0.00482 -0.01025
Cl5 -0.00123 -0.00156 -0.00001
Cl6 0.00015 -0.00015 -0.00028
Cl7 -0.00219 0.00213 0.00027
Cl8 -0.00004 0.00019 -0.00008
Cl9 0.05432 0.04236 0.01701
Cl10 0.00395 -0.01270 0.00514
Cl11 -0.01316 -0.00702 -0.00757
Cl12 0.00159 -0.00030 -0.00059
Cl13 -0.00008 -0.00038 0.00008
Cl14 0.00010 -0.00076 0.00008
Cl15 0.00067 -0.00050 0.00067
Cl16 0.00016 0.00027 0.00177
Cl17 -0.00010 0.00026 -0.00064
Cl18 -0.00028 -0.00072 -0.00067
Cl19 -0.00016 -0.00008 -0.00052
Cl20 0.00003 -0.00027 -0.00060
Cl21 -0.00002 0.00005 -0.00002
Cl22 0.00032 0.00004 -0.00013
Cl23 -0.00035 0.00007 -0.00016
Cl24 0.00045 -0.00024 -0.00046
Se1 -0.00072 0.00129 -0.00158

Cl9 moved by 0.00271 0.01475 -0.00001; energy -33347.925234
Be1 -0.00031 0.00078 -0.00023
Be2 0.00183 0.04257 -0.03567
Be3 0.03087 0.06691 0.01176
Be4 -0.00155 0.00102 -0.00142
Be5 0.00007 0.00021 -0.00027
Be6 0.00013 0.00028 0.00012
Si1 0.00036 -0.00082 0.00077
Si2 -0.00084 -0.00130 0.00134
Cl1 0.00000 0.00006 -0.00018
Cl2 -0.00004 -0.00053 0.00003
Cl3 -0.00073 -0.00196 0.00059
Cl4 -0.00171 -0.00124 -0.00243
Cl5 0.00112 0.00354 0.00071
Cl6 0.00016 -0.00015 -0.00041
Cl7 -0.00105 0.00610 0.00022
Cl8 -0.00020 0.00058 -0.00002
Cl9 -0.04951 -0.15224 0.02743
Cl10 0.00960 0.03283 -0.01497
Cl11 0.00663 0.00143 0.00473
Cl12 0.00265 0.00609 0.00858
Cl13 0.00034 0.00039 -0.00120
Cl14 0.00152 0.00066 -0.00106
Cl15 0.00142 0.00219 -0.00104
Cl16 0.00049 0.00096 0.00217
Cl17 0.00013 -0.00015 0.00063
Cl18 0.00022 0.00005 0.00070
Cl19 -0.00008 0.00010 0.00006
Cl20 0.00006 -0.00013 -0.00002
Cl21 -0.00003 0.00012 -0.00002
Cl22 0.00021 0.00077 -0.00093
Cl23 -0.00044 0.00013 -0.00022
Cl24 0.00013 -0.00041 -0.00027
Se1 -0.00147 -0.00883 0.00053

Cl9 moved by -0.00271 -0.01475 0.00001; energy -33347.925199
Be1 0.00086 -0.00056 -0.00052
Be2 -0.00116 -0.04257 0.03733
Be3 -0.03357 -0.07176 -0.01533
Be4 0.00183 -0.00040 0.00137
Be5 0.00008 -0.00006 0.00065
Be6 0.00011 0.00021 0.00064
Si1 0.00013 0.00025 -0.00055
Si2 -0.00072 0.00206 -0.00145
Cl1 0.00007 0.00049 -0.00023
Cl2 -0.00022 -0.00037 0.00007
Cl3 0.00015 0.00235 -0.00071
Cl4 0.00178 0.00141 0.00264
Cl5 -0.00126 -0.00368 -0.00097
Cl6 0.00003 -0.00009 0.00013
Cl7 -0.00042 -0.00347 0.00009
Cl8 -0.00005 -0.00033 0.00032
Cl9 0.05232 0.15856 -0.02700
Cl10 -0.00958 -0.03535 0.01629
Cl11 -0.00648 -0.00151 -0.00415
Cl12 -0.00255 -0.00610 -0.00859
Cl13 -0.00052 -0.00125 0.00050
Cl14 -0.00080 -0.00140 0.00043
Cl15 0.00014 -0.00236 0.00149
Cl16 -0.00029 -0.00016 0.00075
Cl17 -0.00026 0.00057 -0.00058
Cl18 -0.00067 -0.00051 -0.00042
Cl19 -0.00012 -0.00001 -0.00028
Cl20 0.00010 -0.00019 -0.00036
Cl21 -0.00005 -0.00005 0.00007
Cl22 0.00039 -0.00063 0.00047
Cl23 -0.00018 -0.00003 0.00004
Cl24 0.00062 -0.00029 -0.00051
Se1 0.00029 0.00727 -0.00165

Cl9 moved by 0.00062 0.00328 0.01462; energy -33347.925685
Be1 -0.00288 -0.00036 -0.00414
Be2 0.00370 -0.02145 0.04711
Be3 0.01239 0.02099 0.02137
Be4 -0.00271 0.00027 -0.00390
Be5 -0.00026 -0.00051 -0.00272
Be6 -0.00024 -0.00047 -0.00239
Si1 0.00009 -0.00014 -0.00240
Si2 -0.00087 0.00169 0.00015
Cl1 0.00069 0.00075 0.00121
Cl2 0.00065 -0.00066 0.00205
Cl3 -0.00084 -0.00222 0.01684
Cl4 0.00721 -0.00490 0.00783
Cl5 0.00099 0.00179 0.00018
Cl6 -0.00018 0.00015 0.00074
Cl7 -0.00079 0.00222 0.00096
Cl8 -0.00011 -0.00031 0.00108
Cl9 -0.02736 -0.00276 -0.10082
Cl10 -0.00192 -0.00810 -0.00513
Cl11 0.00856 0.00489 0.00359
Cl12 0.00341 0.01146 0.00974
Cl13 -0.00079 -0.00149 0.00117
Cl14 0.00154 0.00023 -0.00162
Cl15 0.00055 -0.00082 0.00000
Cl16 0.00000 0.00023 0.00059
Cl17 0.00047 0.00012 0.00157
Cl18 0.00066 0.00031 0.00180
Cl19 -0.00007 0.00051 0.00134
Cl20 0.00009 0.00034 0.00132
Cl21 0.00008 0.00012 0.00029
Cl22 0.00037 -0.00026 0.00007
Cl23 -0.00002 -0.00002 0.00029
Cl24 0.00058 -0.00036 -0.00048
Se1 -0.00302 -0.00120 0.00229

Cl9 moved by -0.00062 -0.00328 -0.01462; energy -33347.925687
Be1 0.00337 0.00057 0.00336
Be2 -0.00301 0.01982 -0.04471
Be3 -0.01266 -0.02217 -0.02307
Be4 0.00303 0.00034 0.00389
Be5 0.00041 0.00066 0.00309
Be6 0.00048 0.00096 0.00314
Si1 0.00039 -0.00044 0.00262
Si2 -0.00067 -0.00092 -0.00035
Cl1 -0.00061 -0.00019 -0.00161
Cl2 -0.00090 -0.00024 -0.00193
Cl3 0.00020 0.00251 -0.01636
Cl4 -0.00697 0.00492 -0.00750
Cl5 -0.00115 -0.00197 -0.00046
Cl6 0.00036 -0.00039 -0.00102
Cl7 -0.00071 0.00038 -0.00065
Cl8 -0.00015 0.00056 -0.00077
Cl9 0.02736 0.00668 0.09864
Cl10 0.00234 0.00674 0.00587
Cl11 -0.00851 -0.00506 -0.00298
Cl12 -0.00332 -0.01174 -0.00984
Cl13 0.00064 0.00066 -0.00194
Cl14 -0.00084 -0.00098 0.00100
Cl15 0.00097 0.00052 0.00054
Cl16 0.00018 0.00056 0.00230
Cl17 -0.00060 0.00030 -0.00153
Cl18 -0.00111 -0.00078 -0.00153
Cl19 -0.00014 -0.00042 -0.00154
Cl20 0.00007 -0.00066 -0.00169
Cl21 -0.00016 -0.00005 -0.00024
Cl22 0.00023 0.00038 -0.00052
Cl23 -0.00060 0.00011 -0.00047
Cl24 0.00017 -0.00034 -0.00031
Se1 0.00194 -0.00032 -0.00342

Cl10 moved by 0.01500 0.00000 -0.00001; energy -33347.926007
Be1 0.00150 -0.00063 -0.00254
Be2 0.02617 0.02509 0.00721
Be3 0.01159 0.00398 -0.00419
Be4 0.00124 -0.00084 -0.00221
Be5 -0.00011 -0.00015 -0.00059
Be6 -0.00004 0.00017 -0.00047
Si1 0.00031 -0.00035 -0.00041
Si2 -0.00072 0.00074 -0.00017
Cl1 0.00009 0.00068 0.00056
Cl2 -0.00009 -0.00050 0.00066
Cl3 -0.00177 0.00064 0.00066
Cl4 0.01248 0.00601 0.00636
Cl5 0.00017 0.00064 -0.00043
Cl6 0.00004 -0.00006 0.00001
Cl7 -0.00081 0.00177 0.00034
Cl8 -0.00016 0.00017 0.00004
Cl9 -0.00403 0.01048 -0.00413
Cl10 -0.05687 -0.03704 -0.01135
Cl11 0.00443 -0.00455 0.00968
Cl12 -0.00185 0.00030 -0.00175
Cl13 -0.00009 -0.00055 -0.00032
Cl14 0.00496 0.00004 -0.00065
Cl15 0.00069 -0.00022 0.00018
Cl16 0.00041 -0.00027 0.00169
Cl17 -0.00013 0.00031 0.00078
Cl18 -0.00014 0.00001 0.00062
Cl19 -0.00005 0.00015 0.00031
Cl20 0.00013 -0.00004 0.00022
Cl21 -0.00003 0.00009 0.00010
Cl22 0.00030 -0.00002 -0.00016
Cl23 -0.00028 0.00005 -0.00002
Cl24 0.00039 -0.00045 -0.00033
Se1 0.00229 -0.00562 0.00030

Cl10 moved by -0.01500 0.00000 0.00001; energy -33347.926002
Be1 -0.00095 0.00083 0.00173
Be2 -0.02539 -0.02312 -0.00690
Be3 -0.01116 -0.00415 0.00303
Be4 -0.00098 0.00148 0.00221
Be5 0.00026 0.00030 0.00095
Be6 0.00028 0.00031 0.00121
Si1 0.00018 -0.00021 0.00059
Si2 -0.00083 0.00005 0.00000
Cl1 -0.00001 -0.00011 -0.00096
Cl2 -0.00017 -0.00040 -0.00054
Cl3 0.00116 -0.00033 -0.00069
Cl4 -0.01220 -0.00567 -0.00584
Cl5 -0.00034 -0.00091 0.00010
Cl6 0.00014 -0.00018 -0.00027
Cl7 -0.00070 0.00082 -0.00004
Cl8 -0.00009 0.00006 0.00028
Cl9 0.00340 -0.01040 0.00461
Cl10 0.05709 0.03447 0.01123
Cl11 -0.00436 0.00449 -0.00928
Cl12 0.00198 -0.00029 0.00191
Cl13 -0.00010 -0.00032 -0.00036
Cl14 -0.00431 -0.00093 -0.00003
Cl15 0.00083 -0.00006 0.00035
Cl16 -0.00020 0.00103 0.00122
Cl17 0.00001 0.00011 -0.00074
Cl18 -0.00031 -0.00049 -0.00035
Cl19 -0.00015 -0.00006 -0.00051
Cl20 0.00003 -0.00028 -0.00059
Cl21 -0.00005 -0.00002 -0.00004
Cl22 0.00030 0.00014 -0.00028
Cl23 -0.00033 0.00004 -0.00015
Cl24 0.00037 -0.00025 -0.00045
Se1 -0.00339 0.00405 -0.00141

Cl10 moved by 0.00271 0.01475 -0.00001; energy -33347.925314
Be1 -0.00178 0.00038 -0.00244
Be2 0.02776 0.05977 0.00888
Be3 0.00296 0.03717 -0.02860
Be4 -0.00041 0.00139 0.00078
Be5 0.00014 0.00020 -0.00001
Be6 0.00015 0.00025 0.00008
Si1 0.00026 -0.00145 0.00159
Si2 -0.00075 -0.00098 -0.00089
Cl1 0.00060 0.00084 0.00037
Cl2 0.00011 -0.00078 0.00078
Cl3 0.00257 0.00775 0.01029
Cl4 0.00649 0.00193 0.00469
Cl5 0.00218 0.00252 -0.00151
Cl6 0.00031 -0.00011 -0.00074
Cl7 -0.00286 0.00605 -0.00054
Cl8 -0.00027 0.00118 -0.00088
Cl9 0.01098 0.03433 -0.01594
Cl10 -0.04692 -0.14313 0.02404
Cl11 -0.00228 -0.00101 -0.00345
Cl12 -0.00038 -0.00251 0.00020
Cl13 0.00015 0.00027 -0.00026
Cl14 0.00232 0.00183 0.00062
Cl15 0.00073 0.00021 0.00072
Cl16 -0.00097 0.00099 0.00028
Cl17 -0.00001 0.00011 -0.00022
Cl18 -0.00032 -0.00062 0.00007
Cl19 -0.00014 0.00008 0.00000
Cl20 0.00006 -0.00011 -0.00005
Cl21 0.00008 0.00033 -0.00019
Cl22 0.00027 0.00017 -0.00018
Cl23 -0.00045 0.00019 -0.00031
Cl24 0.00033 -0.00031 -0.00015
Se1 -0.00089 -0.00695 0.00297

Cl10 moved by -0.00271 -0.01475 0.00001; energy -33347.925369
Be1 0.00232 -0.00015 0.00171
Be2 -0.02430 -0.05455 -0.00742
Be3 -0.00256 -0.03632 0.02527
Be4 0.00067 -0.00079 -0.00084
Be5 0.00001 -0.00006 0.00037
Be6 0.00009 0.00023 0.00065
Si1 0.00023 0.00089 -0.00142
Si2 -0.00080 0.00178 0.00077
Cl1 -0.00053 -0.00029 -0.00077
Cl2 -0.00037 -0.00012 -0.00068
Cl3 -0.00312 -0.00735 -0.01016
Cl4 -0.00637 -0.00190 -0.00440
Cl5 -0.00239 -0.00287 0.00122
Cl6 -0.00013 -0.00013 0.00048
Cl7 0.00147 -0.00366 0.00085
Cl8 0.00002 -0.00095 0.00121
Cl9 -0.01115 -0.03332 0.01593
Cl10 0.04401 0.13568 -0.02299
Cl11 0.00249 0.00080 0.00412
Cl12 0.00050 0.00252 0.00005
Cl13 -0.00034 -0.00116 -0.00043
Cl14 -0.00168 -0.00258 -0.00129
Cl15 0.00080 -0.00050 -0.00022
Cl16 0.00120 -0.00021 0.00267
Cl17 -0.00011 0.00030 0.00028
Cl18 -0.00012 0.00016 0.00021
Cl19 -0.00007 0.00001 -0.00020
Cl20 0.00010 -0.00021 -0.00032
Cl21 -0.00016 -0.00026 0.00025
Cl22 0.00034 -0.00005 -0.00028
Cl23 -0.00017 -0.00010 0.00014
Cl24 0.00042 -0.00039 -0.00063
Se1 -0.00031 0.00555 -0.00415

Cl10 moved by 0.00062 0.00328 0.01462; energy -33347.925755
Be1 -0.00270 0.00015 -0.00403
Be2 0.01109 0.01676 0.01946
Be3 0.00095 -0.01453 0.03835
Be4 -0.00305 -0.00001 -0.00353
Be5 -0.00026 -0.00064 -0.00247
Be6 -0.00019 -0.00028 -0.00237
Si1 -0.00014 0.00025 -0.00227
Si2 -0.00084 0.00122 -0.00028
Cl1 0.00089 0.00077 0.00138
Cl2 0.00038 -0.00057 0.00152
Cl3 0.00312 0.01279 0.01064
Cl4 0.00718 0.00456 0.00280
Cl5 0.00116 0.00007 -0.00111
Cl6 -0.00024 0.00011 0.00098
Cl7 -0.00101 0.00151 0.00023
Cl8 -0.00026 -0.00112 0.00271
Cl9 -0.00246 -0.00715 -0.00529
Cl10 -0.02133 -0.00821 -0.08980
Cl11 0.00652 -0.00479 0.00735
Cl12 -0.00073 -0.00245 0.01641
Cl13 -0.00014 -0.00080 -0.00050
Cl14 0.00258 0.00194 -0.00122
Cl15 0.00066 -0.00046 -0.00013
Cl16 0.00059 -0.00105 0.00041
Cl17 0.00070 0.00002 0.00193
Cl18 0.00042 0.00022 0.00147
Cl19 -0.00010 0.00053 0.00135
Cl20 0.00011 0.00028 0.00117
Cl21 0.00010 0.00007 0.00026
Cl22 0.00032 -0.00018 0.00000
Cl23 0.00005 -0.00004 0.00025
Cl24 0.00043 -0.00050 -0.00034
Se1 -0.00381 0.00156 0.00467

Cl10 moved by -0.00062 -0.00328 -0.01462; energy -33347.925740
Be1 0.00320 0.00007 0.00325
Be2 -0.00998 -0.01502 -0.01955
Be3 -0.00056 0.01670 -0.04232
Be4 0.00337 0.00064 0.00352
Be5 0.00041 0.00079 0.00284
Be6 0.00043 0.00077 0.00312
Si1 0.00062 -0.00082 0.00247
Si2 -0.00071 -0.00044 0.00009
Cl1 -0.00081 -0.00021 -0.00178
Cl2 -0.00064 -0.00033 -0.00141
Cl3 -0.00365 -0.01209 -0.01039
Cl4 -0.00699 -0.00443 -0.00255
Cl5 -0.00134 -0.00032 0.00078
Cl6 0.00042 -0.00035 -0.00124
Cl7 -0.00050 0.00108 0.00007
Cl8 -0.00001 0.00133 -0.00231
Cl9 0.00187 0.00707 0.00586
Cl10 0.02117 0.00324 0.09302
Cl11 -0.00647 0.00473 -0.00683
Cl12 0.00093 0.00256 -0.01677
Cl13 -0.00004 -0.00008 -0.00017
Cl14 -0.00193 -0.00273 0.00062
Cl15 0.00086 0.00017 0.00066
Cl16 -0.00038 0.00181 0.00249
Cl17 -0.00083 0.00040 -0.00189
Cl18 -0.00087 -0.00070 -0.00120
Cl19 -0.00010 -0.00044 -0.00156
Cl20 0.00005 -0.00060 -0.00155
Cl21 -0.00018 -0.00001 -0.00021
Cl22 0.00028 0.00030 -0.00044
Cl23 -0.00066 0.00013 -0.00043
Cl24 0.00032 -0.00020 -0.00044
Se1 0.00274 -0.00303 -0.00577

Cl11 moved by 0.01500 0.00000 -0.00001; energy -33347.925300
Be1 -0.00015 0.00033 -0.00051
Be2 -0.00092 0.00032 -0.00260
Be3 0.07752 -0.01560 0.01446
Be4 0.03092 -0.01660 -0.02649
Be5 -0.00021 0.00026 -0.00077
Be6 -0.00001 0.00036 0.00035
Si1 0.00029 -0.00015 -0.00048
Si2 -0.00214 0.00273 -0.00029
Cl1 0.00010 0.00029 -0.00016
Cl2 -0.00007 -0.00048 0.00008
Cl3 -0.00011 0.00037 0.00074
Cl4 0.00135 -0.00033 0.00015
Cl5 0.00056 0.00027 -0.00047
Cl6 0.00000 -0.00007 0.00010
Cl7 0.00028 0.00119 0.00045
Cl8 -0.00010 -0.00007 0.00036
Cl9 0.01291 0.00439 0.00755
Cl10 0.00455 -0.00405 0.00764
Cl11 -0.15216 0.04223 0.01022
Cl12 0.02971 -0.01634 -0.01272
Cl13 0.00042 -0.00158 0.00027
Cl14 0.00199 0.00117 -0.00157
Cl15 0.00112 -0.00054 -0.00014
Cl16 0.00018 0.00012 0.00113
Cl17 -0.00220 0.00012 -0.00087
Cl18 -0.00155 0.00276 0.00300
Cl19 0.00006 -0.00009 -0.00011
Cl20 0.00014 -0.00019 0.00008
Cl21 -0.00004 0.00003 0.00010
Cl22 0.00041 -0.00043 0.00004
Cl23 -0.00028 0.00002 -0.00003
Cl24 0.00089 -0.00070 -0.00013
Se1 -0.00347 0.00024 0.00066

Cl11 moved by -0.01500 0.00000 0.00001; energy -33347.925332
Be1 0.00068 -0.00014 -0.00031
Be2 0.00137 0.00036 0.00236
Be3 -0.07069 0.01426 -0.01371
Be4 -0.03067 0.01670 0.02565
Be5 0.00033 -0.00013 0.00112
Be6 0.00024 0.00013 0.00038
Si1 0.00020 -0.00042 0.00068
Si2 0.00056 -0.00199 0.00014
Cl1 -0.00002 0.00027 -0.00023
Cl2 -0.00018 -0.00042 0.00005
Cl3 -0.00048 0.00000 -0.00069
Cl4 -0.00121 0.00044 0.00019
Cl5 -0.00074 -0.00053 0.00015
Cl6 0.00018 -0.00017 -0.00037
Cl7 -0.00180 0.00140 -0.00015
Cl8 -0.00016 0.00031 -0.00005
Cl9 -0.01335 -0.00411 -0.00694
Cl10 -0.00425 0.00240 -0.00675
Cl11 0.14549 -0.04013 -0.01123
Cl12 -0.02906 0.01593 0.01250
Cl13 -0.00062 0.00075 -0.00097
Cl14 -0.00129 -0.00194 0.00096
Cl15 0.00041 0.00025 0.00066
Cl16 0.00001 0.00067 0.00177
Cl17 0.00206 0.00030 0.00106
Cl18 0.00113 -0.00316 -0.00264
Cl19 -0.00026 0.00018 -0.00008
Cl20 0.00003 -0.00012 -0.00044
Cl21 -0.00005 0.00004 -0.00004
Cl22 0.00020 0.00055 -0.00049
Cl23 -0.00034 0.00007 -0.00015
Cl24 -0.00012 -0.00001 -0.00064
Se1 0.00241 -0.00176 -0.00179

Cl11 moved by 0.00271 0.01475 -0.00001; energy -33347.926093
Be1 0.00025 -0.00030 -0.00160
Be2 0.00115 0.00271 -0.00248
Be3 -0.00273 0.01375 0.00014
Be4 -0.00768 0.02186 0.01746
Be5 0.00023 0.00240 -0.00224
Be6 -0.00018 0.00010 -0.00051
Si1 0.00034 -0.00021 -0.00037
Si2 0.00075 -0.00056 0.00103
Cl1 0.00019 0.00036 0.00027
Cl2 -0.00001 -0.00042 0.00060
Cl3 -0.00044 0.00022 0.00060
Cl4 -0.00008 0.00002 0.00112
Cl5 0.00061 0.00039 -0.00056
Cl6 -0.00002 -0.00014 0.00007
Cl7 -0.00091 0.00253 -0.00007
Cl8 -0.00014 0.00004 0.00033
Cl9 0.00890 0.00108 0.00624
Cl10 -0.00350 -0.00149 -0.00287
Cl11 0.01381 -0.04850 -0.02704
Cl12 -0.01096 -0.00214 0.00355
Cl13 -0.00038 -0.00012 -0.00056
Cl14 0.00274 0.00329 -0.00280
Cl15 0.00061 -0.00013 0.00019
Cl16 0.00011 0.00058 0.00151
Cl17 -0.00016 -0.00230 -0.00193
Cl18 0.00008 0.00633 0.01078
Cl19 0.00010 -0.00001 0.00048
Cl20 0.00006 -0.00032 0.00065
Cl21 -0.00004 0.00005 0.00008
Cl22 0.00005 0.00060 -0.00091
Cl23 -0.00030 0.00003 -0.00003
Cl24 -0.00046 0.00281 -0.00192
Se1 -0.00200 -0.00252 0.00082

Cl11 moved by -0.00271 -0.01475 0.00001; energy -33347.926096
Be1 0.00027 0.00050 0.00080
Be2 -0.00071 -0.00201 0.00224
Be3 0.00275 -0.01340 -0.00176
Be4 0.00822 -0.02115 -0.01801
Be5 -0.00009 -0.00227 0.00260
Be6 0.00042 0.00038 0.00125
Si1 0.00015 -0.00037 0.00058
Si2 -0.00227 0.00132 -0.00120
Cl1 -0.00011 0.00020 -0.00067
Cl2 -0.00025 -0.00048 -0.00047
Cl3 -0.00014 0.00015 -0.00056
Cl4 0.00023 0.00009 -0.00081
Cl5 -0.00079 -0.00065 0.00024
Cl6 0.00020 -0.00010 -0.00034
Cl7 -0.00062 0.00008 0.00038
Cl8 -0.00011 0.00021 -0.00002
Cl9 -0.00928 -0.00092 -0.00574
Cl10 0.00382 -0.00014 0.00373
Cl11 -0.01335 0.04801 0.02829
Cl12 0.01098 0.00230 -0.00345
Cl13 0.00019 -0.00074 -0.00012
Cl14 -0.00210 -0.00419 0.00226
Cl15 0.00091 -0.00015 0.00034
Cl16 0.00007 0.00022 0.00138
Cl17 0.00002 0.00271 0.00205
Cl18 -0.00053 -0.00694 -0.01073
Cl19 -0.00031 0.00010 -0.00068
Cl20 0.00011 0.00001 -0.00102
Cl21 -0.00004 0.00002 -0.00002
Cl22 0.00055 -0.00047 0.00046
Cl23 -0.00032 0.00006 -0.00015
Cl24 0.00120 -0.00336 0.00107
Se1 0.00094 0.00098 -0.00195

Cl11 moved by 0.00062 0.00328 0.01462; energy -33347.925618
Be1 -0.00014 -0.00078 -0.00376
Be2 -0.00040 -0.00069 -0.00366
Be3 0.00908 0.00348 0.01842
Be4 -0.01973 0.02426 0.04989
Be5 -0.00211 -0.00130 -0.00418
Be6 -0.00087 -0.00021 -0.00277
Si1 0.00054 0.00069 -0.00273
Si2 -0.00071 0.00005 0.00321
Cl1 0.00050 0.00041 0.00132
Cl2 0.00032 -0.00033 0.00169
Cl3 -0.00034 0.00072 0.00156
Cl4 -0.00010 0.00072 0.00353
Cl5 -0.00019 -0.00018 -0.00001
Cl6 -0.00032 -0.00004 0.00084
Cl7 -0.00125 0.00190 -0.00006
Cl8 -0.00006 -0.00063 0.00122
Cl9 0.00937 0.00335 0.00381
Cl10 0.00866 -0.00648 0.00767
Cl11 0.01189 -0.03875 -0.10246
Cl12 -0.01483 0.00517 -0.00222
Cl13 0.00018 -0.00098 -0.00059
Cl14 0.00042 -0.00085 -0.00067
Cl15 0.00098 -0.00044 -0.00105
Cl16 0.00040 0.00064 0.00171
Cl17 -0.00237 0.00059 0.01649
Cl18 0.00080 0.00969 0.01058
Cl19 0.00065 0.00044 0.00149
Cl20 0.00038 0.00058 0.00212
Cl21 -0.00013 -0.00021 0.00048
Cl22 0.00025 0.00072 -0.00128
Cl23 -0.00015 -0.00005 0.00025
Cl24 0.00007 -0.00060 -0.00081
Se1 -0.00076 -0.00089 -0.00005

Cl11 moved by -0.00062 -0.00328 -0.01462; energy -33347.925585
Be1 0.00067 0.00097 0.00296
Be2 0.00083 0.00134 0.00344
Be3 -0.00822 -0.00345 -0.01996
Be4 0.02254 -0.02623 -0.05419
Be5 0.00228 0.00146 0.00454
Be6 0.00111 0.00069 0.00351
Si1 -0.00006 -0.00127 0.00293
Si2 -0.00085 0.00072 -0.00339
Cl1 -0.00042 0.00015 -0.00172
Cl2 -0.00058 -0.00057 -0.00157
Cl3 -0.00025 -0.00035 -0.00152
Cl4 0.00021 -0.00060 -0.00313
Cl5 0.00002 -0.00008 -0.00032
Cl6 0.00051 -0.00020 -0.00111
Cl7 -0.00027 0.00070 0.00037
Cl8 -0.00020 0.00088 -0.00091
Cl9 -0.00977 -0.00314 -0.00345
Cl10 -0.00821 0.00472 -0.00673
Cl11 -0.01473 0.04149 0.10767
Cl12 0.01482 -0.00509 0.00242
Cl13 -0.00037 0.00013 -0.00010
Cl14 0.00030 0.00011 0.00002
Cl15 0.00054 0.00015 0.00157
Cl16 -0.00021 0.00015 0.00118
Cl17 0.00234 -0.00016 -0.01684
Cl18 -0.00125 -0.01037 -0.01047
Cl19 -0.00086 -0.00035 -0.00169
Cl20 -0.00022 -0.00090 -0.00250
Cl21 0.00005 0.00028 -0.00043
Cl22 0.00036 -0.00060 0.00084
Cl23 -0.00047 0.00015 -0.00042
Cl24 0.00069 -0.00011 0.00003
Se1 -0.00033 -0.00061 -0.00105

Cl12 moved by 0.01500 0.00000 -0.00001; energy -33347.925353
Be1 0.00013 0.00023 -0.00043
Be2 -0.00012 0.00057 -0.00113
Be3 0.03229 -0.01756 -0.02864
Be4 0.06739 -0.01340 0.01269
Be5 -0.00113 -0.00006 -0.00220
Be6 -0.00032 0.00049 0.00028
Si1 0.00048 -0.00004 -0.00015
Si2 -0.00260 0.00132 -0.00031
Cl1 0.00009 0.00025 -0.00018
Cl2 -0.00007 -0.00045 0.00009
Cl3 -0.00022 0.00015 0.00030
Cl4 0.00027 -0.00007 0.00014
Cl5 -0.00014 -0.00014 -0.00001
Cl6 -0.00002 -0.00018 -0.00004
Cl7 -0.00037 0.00094 0.00031
Cl8 -0.00013 0.00002 0.00028
Cl9 -0.00177 0.00296 0.00302
Cl10 -0.00174 -0.00092 -0.00039
Cl11 0.02919 -0.01641 -0.01230
Cl12 -0.14282 0.04291 0.01404
Cl13 0.00064 0.00018 0.00004
Cl14 0.00119 -0.00138 0.00080
Cl15 0.00100 -0.00011 0.00008
Cl16 0.00017 0.00041 0.00168
Cl17 0.00406 -0.00258 0.00718
Cl18 0.01233 0.00356 0.00680
Cl19 0.00115 -0.00035 -0.00007
Cl20 0.00026 -0.00002 0.00051
Cl21 -0.00012 -0.00008 0.00010
Cl22 0.00069 0.00004 -0.00043
Cl23 -0.00036 0.00004 -0.00011
Cl24 0.00117 -0.00057 -0.00021
Se1 -0.00058 0.00027 -0.00174

Cl12 moved by -0.01500 0.00000 0.00001; energy -33347.925319
Be1 0.00041 -0.00002 -0.00035
Be2 0.00056 0.00011 0.00092
Be3 -0.03171 0.01822 0.02799
Be4 -0.07309 0.01544 -0.01492
Be5 0.00124 0.00018 0.00257
Be6 0.00055 0.00001 0.00049
Si1 0.00001 -0.00054 0.00037
Si2 0.00106 -0.00053 0.00010
Cl1 -0.00002 0.00031 -0.00023
Cl2 -0.00019 -0.00045 0.00002
Cl3 -0.00037 0.00022 -0.00027
Cl4 -0.00012 0.00018 0.00016
Cl5 -0.00004 -0.00012 -0.00031
Cl6 0.00021 -0.00006 -0.00024
Cl7 -0.00113 0.00164 0.00000
Cl8 -0.00013 0.00023 0.00002
Cl9 0.00124 -0.00286 -0.00269
Cl10 0.00209 -0.00073 0.00113
Cl11 -0.02959 0.01670 0.01316
Cl12 0.14940 -0.04509 -0.01252
Cl13 -0.00082 -0.00105 -0.00071
Cl14 -0.00048 0.00059 -0.00138
Cl15 0.00051 -0.00016 0.00047
Cl16 0.00001 0.00038 0.00122
Cl17 -0.00415 0.00301 -0.00715
Cl18 -0.01283 -0.00412 -0.00671
Cl19 -0.00133 0.00043 -0.00016
Cl20 -0.00009 -0.00031 -0.00089
Cl21 0.00003 0.00015 -0.00005
Cl22 -0.00008 0.00007 0.00000
Cl23 -0.00027 0.00005 -0.00007
Cl24 -0.00042 -0.00013 -0.00057
Se1 -0.00047 -0.00176 0.00059

Cl12 moved by 0.00271 0.01475 -0.00001; energy -33347.926091
Be1 -0.00001 -0.00002 -0.00129
Be2 0.00033 0.00278 -0.00263
Be3 -0.00916 0.02376 0.01972
Be4 -0.00300 0.01435 0.00039
Be5 0.00091 0.00258 -0.00198
Be6 0.00006 -0.00004 -0.00068
Si1 0.00028 -0.00028 -0.00042
Si2 -0.00033 -0.00164 -0.00077
Cl1 0.00015 0.00030 0.00030
Cl2 0.00001 -0.00042 0.00052
Cl3 -0.00031 0.00003 0.00086
Cl4 0.00027 -0.00001 0.00075
Cl5 0.00026 0.00023 -0.00028
Cl6 0.00001 -0.00010 0.00005
Cl7 -0.00073 0.00166 0.00009
Cl8 -0.00013 0.00004 0.00034
Cl9 -0.00018 0.00672 0.01117
Cl10 0.00011 -0.00341 -0.00170
Cl11 -0.01043 -0.00244 0.00365
Cl12 0.01679 -0.04930 -0.03158
Cl13 0.00092 0.00248 -0.00027
Cl14 0.00034 0.00004 -0.00083
Cl15 0.00081 0.00309 0.00024
Cl16 0.00017 0.00046 0.00142
Cl17 -0.00408 -0.00072 -0.00356
Cl18 0.00804 0.00064 0.00578
Cl19 -0.00023 -0.00004 0.00067
Cl20 -0.00002 -0.00019 0.00033
Cl21 -0.00001 0.00007 0.00009
Cl22 0.00034 0.00146 -0.00034
Cl23 -0.00029 0.00003 0.00000
Cl24 0.00017 -0.00030 -0.00040
Se1 -0.00108 -0.00181 0.00035

Cl12 moved by -0.00271 -0.01475 0.00001; energy -33347.926088
Be1 0.00053 0.00023 0.00050
Be2 0.00010 -0.00209 0.00240
Be3 0.00942 -0.02374 -0.02066
Be4 0.00376 -0.01397 -0.00031
Be5 -0.00078 -0.00247 0.00236
Be6 0.00019 0.00053 0.00144
Si1 0.00020 -0.00030 0.00063
Si2 -0.00124 0.00245 0.00059
Cl1 -0.00007 0.00026 -0.00070
Cl2 -0.00027 -0.00048 -0.00041
Cl3 -0.00028 0.00034 -0.00081
Cl4 -0.00012 0.00011 -0.00044
Cl5 -0.00044 -0.00049 -0.00004
Cl6 0.00018 -0.00014 -0.00033
Cl7 -0.00077 0.00091 0.00021
Cl8 -0.00012 0.00021 -0.00003
Cl9 -0.00033 -0.00640 -0.01052
Cl10 0.00023 0.00176 0.00251
Cl11 0.01067 0.00215 -0.00312
Cl12 -0.01690 0.04978 0.03092
Cl13 -0.00106 -0.00326 -0.00045
Cl14 0.00036 -0.00081 0.00023
Cl15 0.00070 -0.00354 0.00030
Cl16 0.00002 0.00033 0.00147
Cl17 0.00397 0.00112 0.00362
Cl18 -0.00860 -0.00109 -0.00558
Cl19 0.00003 0.00013 -0.00088
Cl20 0.00018 -0.00013 -0.00071
Cl21 -0.00007 0.00000 -0.00004
Cl22 0.00027 -0.00138 -0.00012
Cl23 -0.00033 0.00007 -0.00018
Cl24 0.00059 -0.00041 -0.00038
Se1 0.00000 0.00032 -0.00150

Cl12 moved by 0.00062 0.00328 0.01462; energy -33347.925557
Be1 -0.00067 -0.00033 -0.00341
Be2 -0.00180 -0.00083 -0.00429
Be3 -0.02472 0.02979 0.05757
Be4 0.00742 0.00346 0.01929
Be5 -0.00079 -0.00136 -0.00349
Be6 -0.00030 -0.00060 -0.00296
Si1 0.00017 0.00065 -0.00284
Si2 -0.00057 -0.00048 0.00355
Cl1 0.00046 0.00039 0.00137
Cl2 0.00033 -0.00031 0.00156
Cl3 -0.00001 0.00092 0.00222
Cl4 0.00079 0.00041 0.00165
Cl5 0.00016 0.00009 -0.00012
Cl6 -0.00027 0.00000 0.00088
Cl7 -0.00054 0.00143 0.00010
Cl8 0.00001 -0.00072 0.00128
Cl9 0.00042 0.01006 0.01058
Cl10 -0.00167 -0.00100 0.01674
Cl11 -0.01449 0.00509 -0.00213
Cl12 0.01817 -0.04592 -0.11099
Cl13 -0.00021 -0.00073 -0.00106
Cl14 0.00124 -0.00052 -0.00056
Cl15 0.00103 -0.00030 -0.00127
Cl16 0.00035 0.00052 0.00148
Cl17 0.00869 -0.00471 0.00759
Cl18 0.00849 0.00299 0.00382
Cl19 0.00000 0.00081 0.00289
Cl20 0.00007 0.00040 0.00137
Cl21 -0.00003 -0.00012 0.00038
Cl22 0.00023 0.00157 -0.00083
Cl23 0.00001 -0.00007 0.00029
Cl24 -0.00007 -0.00025 -0.00086
Se1 -0.00190 -0.00035 0.00016

Cl12 moved by -0.00062 -0.00328 -0.01462; energy -33347.925582
Be1 0.00119 0.00053 0.00261
Be2 0.00220 0.00148 0.00405
Be3 0.02260 -0.02692 -0.05466
Be4 -0.00748 -0.00274 -0.01930
Be5 0.00094 0.00152 0.00385
Be6 0.00054 0.00109 0.00372
Si1 0.00031 -0.00123 0.00304
Si2 -0.00098 0.00128 -0.00375
Cl1 -0.00039 0.00017 -0.00178
Cl2 -0.00058 -0.00059 -0.00144
Cl3 -0.00058 -0.00054 -0.00217
Cl4 -0.00063 -0.00030 -0.00134
Cl5 -0.00033 -0.00035 -0.00021
Cl6 0.00045 -0.00024 -0.00115
Cl7 -0.00096 0.00115 0.00021
Cl8 -0.00026 0.00097 -0.00097
Cl9 -0.00092 -0.00966 -0.01001
Cl10 0.00191 -0.00066 -0.01547
Cl11 0.01474 -0.00530 0.00256
Cl12 -0.01489 0.04291 0.10632
Cl13 0.00002 -0.00016 0.00038
Cl14 -0.00053 -0.00025 -0.00005
Cl15 0.00049 0.00003 0.00180
Cl16 -0.00017 0.00027 0.00141
Cl17 -0.00894 0.00524 -0.00760
Cl18 -0.00903 -0.00349 -0.00350
Cl19 -0.00016 -0.00072 -0.00317
Cl20 0.00009 -0.00072 -0.00174
Cl21 -0.00005 0.00019 -0.00033
Cl22 0.00037 -0.00151 0.00037
Cl23 -0.00063 0.00016 -0.00047
Cl24 0.00083 -0.00045 0.00008
Se1 0.00080 -0.00115 -0.00128

Cl13 moved by 0.01500 0.00000 -0.00001; energy -33347.925803
Be1 0.00028 0.00005 -0.00049
Be2 0.00032 -0.00005 0.00015
Be3 -0.00014 -0.00017 -0.00026
Be4 -0.00020 -0.00020 -0.00033
Be5 0.00109 -0.00080 0.00058
Be6 0.00053 -0.00002 -0.00020
Si1 -0.00007 -0.00009 -0.00068
Si2 0.06303 0.08470 0.02371
Cl1 0.00003 0.00030 -0.00007
Cl2 -0.00011 -0.00030 0.00019
Cl3 -0.00029 0.00019 -0.00008
Cl4 0.00000 0.00010 0.00016
Cl5 -0.00033 -0.00024 0.00004
Cl6 0.00105 -0.00100 0.00155
Cl7 -0.00092 0.00160 0.00025
Cl8 -0.00010 0.00000 0.00034
Cl9 -0.00026 0.00053 -0.00062
Cl10 0.00017 -0.00058 0.00033
Cl11 0.00058 -0.00046 0.00063
Cl12 0.00078 0.00087 -0.00030
Cl13 -0.08378 -0.10055 -0.02933
Cl14 -0.00013 -0.00031 0.00022
Cl15 -0.00251 -0.00264 -0.00289
Cl16 0.00015 0.00049 0.00171
Cl17 0.00283 -0.00041 -0.00033
Cl18 -0.00027 0.00037 0.00003
Cl19 -0.00058 0.00059 0.00036
Cl20 -0.00024 -0.00007 -0.00022
Cl21 0.00002 0.00006 0.00007
Cl22 -0.00242 0.00590 -0.00109
Cl23 -0.00016 -0.00005 -0.00018
Cl24 0.02131 0.01322 0.00822
Se1 0.00035 -0.00103 -0.00149

Cl13 moved by -0.01500 0.00000 0.00001; energy -33347.925808
Be1 0.00024 0.00016 -0.00031
Be2 0.00009 0.00071 -0.00039
Be3 0.00069 0.00030 -0.00128
Be4 0.00052 0.00081 0.00034
Be5 -0.00095 0.00093 -0.00022
Be6 -0.00029 0.00051 0.00096
Si1 0.00053 -0.00048 0.00091
Si2 -0.06447 -0.08106 -0.02305
Cl1 0.00005 0.00026 -0.00033
Cl2 -0.00014 -0.00061 -0.00007
Cl3 -0.00030 0.00018 0.00012
Cl4 0.00015 0.00001 0.00015
Cl5 0.00016 -0.00002 -0.00037
Cl6 -0.00089 0.00078 -0.00188
Cl7 -0.00058 0.00098 0.00005
Cl8 -0.00015 0.00025 -0.00004
Cl9 -0.00024 -0.00035 0.00105
Cl10 0.00016 -0.00108 0.00055
Cl11 -0.00046 0.00031 -0.00006
Cl12 -0.00067 -0.00087 0.00039
Cl13 0.08320 0.09676 0.02772
Cl14 0.00083 -0.00045 -0.00084
Cl15 0.00401 0.00222 0.00332
Cl16 0.00004 0.00030 0.00118
Cl17 -0.00294 0.00074 0.00032
Cl18 -0.00018 -0.00084 0.00024
Cl19 0.00038 -0.00050 -0.00057
Cl20 0.00040 -0.00026 -0.00015
Cl21 -0.00010 0.00001 -0.00002
Cl22 0.00294 -0.00585 0.00065
Cl23 -0.00045 0.00014 0.00002
Cl24 -0.02017 -0.01353 -0.00876
Se1 -0.00142 -0.00047 0.00037

Cl13 moved by 0.00271 0.01475 -0.00001; energy -33347.924473
Be1 0.00032 -0.00009 -0.00033
Be2 0.00034 -0.00058 0.00069
Be3 0.00081 -0.00104 0.00071
Be4 -0.00008 -0.00325 0.00098
Be5 -0.00044 -0.00384 -0.00011
Be6 0.00036 -0.00030 -0.00046
Si1 -0.00096 0.00079 -0.00175
Si2 0.09591 0.20325 0.05109
Cl1 0.00006 0.00036 -0.00003
Cl2 -0.00006 -0.00003 0.00012
Cl3 -0.00029 0.00020 -0.00023
Cl4 -0.00006 0.00013 0.00002
Cl5 -0.00054 -0.00040 0.00044
Cl6 -0.00015 -0.00029 -0.00020
Cl7 -0.00065 0.00122 0.00037
Cl8 0.00008 -0.00029 0.00075
Cl9 -0.00030 0.00100 -0.00121
Cl10 0.00005 -0.00004 -0.00010
Cl11 -0.00099 0.00038 -0.00028
Cl12 0.00078 0.00287 -0.00093
Cl13 -0.11653 -0.24650 -0.06327
Cl14 -0.00004 -0.00029 0.00021
Cl15 0.00308 0.01397 0.01447
Cl16 0.00061 0.00060 0.00251
Cl17 -0.00018 0.00436 0.00057
Cl18 0.00027 0.00192 -0.00027
Cl19 -0.00011 0.00165 0.00089
Cl20 -0.00022 0.00030 0.00022
Cl21 0.00010 -0.00003 0.00023
Cl22 0.00804 0.02116 -0.00603
Cl23 0.00029 -0.00033 0.00035
Cl24 0.01178 0.00389 0.00455
Se1 -0.00127 -0.00076 -0.00398

Cl13 moved by -0.00271 -0.01475 0.00001; energy -33347.924564
Be1 0.00021 0.00029 -0.00047
Be2 0.00007 0.00124 -0.00093
Be3 -0.00028 0.00115 -0.00228
Be4 0.00039 0.00389 -0.00098
Be5 0.00057 0.00401 0.00049
Be6 -0.00013 0.00079 0.00124
Si1 0.00143 -0.00140 0.00189
Si2 -0.08937 -0.18869 -0.04663
Cl1 0.00002 0.00020 -0.00038
Cl2 -0.00019 -0.00087 -0.00001
Cl3 -0.00029 0.00017 0.00028
Cl4 0.00022 -0.00002 0.00029
Cl5 0.00036 0.00014 -0.00076
Cl6 0.00033 0.00005 -0.00003
Cl7 -0.00086 0.00136 -0.00006
Cl8 -0.00033 0.00054 -0.00042
Cl9 -0.00020 -0.00081 0.00163
Cl10 0.00028 -0.00161 0.00099
Cl11 0.00112 -0.00052 0.00085
Cl12 -0.00069 -0.00297 0.00106
Cl13 0.10795 0.23122 0.05776
Cl14 0.00073 -0.00048 -0.00083
Cl15 -0.00154 -0.01402 -0.01361
Cl16 -0.00042 0.00019 0.00039
Cl17 0.00002 -0.00398 -0.00056
Cl18 -0.00073 -0.00241 0.00054
Cl19 -0.00008 -0.00160 -0.00115
Cl20 0.00039 -0.00063 -0.00061
Cl21 -0.00018 0.00012 -0.00017
Cl22 -0.00720 -0.02042 0.00537
Cl23 -0.00090 0.00042 -0.00049
Cl24 -0.01088 -0.00463 -0.00526
Se1 0.00017 -0.00073 0.00283

Cl13 moved by 0.00062 0.00328 0.01462; energy -33347.925789
Be1 0.00010 0.00014 -0.00117
Be2 -0.00006 0.00017 -0.00056
Be3 0.00028 0.00006 0.00107
Be4 -0.00047 -0.00091 0.00114
Be5 -0.00017 -0.00134 0.00027
Be6 0.00009 0.00026 -0.00033
Si1 -0.00089 -0.00036 -0.00210
Si2 0.04394 0.09013 0.04648
Cl1 0.00012 0.00022 0.00018
Cl2 -0.00004 -0.00050 0.00041
Cl3 -0.00021 0.00022 0.00036
Cl4 0.00009 0.00013 0.00044
Cl5 -0.00052 -0.00037 0.00038
Cl6 0.00120 -0.00068 0.00195
Cl7 -0.00068 0.00133 0.00026
Cl8 0.00006 -0.00032 0.00091
Cl9 -0.00068 -0.00047 0.00167
Cl10 0.00016 -0.00057 0.00014
Cl11 0.00043 -0.00030 -0.00003
Cl12 0.00060 0.00069 -0.00091
Cl13 -0.05364 -0.10989 -0.06061
Cl14 0.00001 -0.00035 0.00013
Cl15 0.00260 0.02049 0.01226
Cl16 0.00065 0.00065 0.00254
Cl17 -0.00050 0.00246 0.00018
Cl18 0.00000 0.00048 -0.00028
Cl19 -0.00017 0.00065 0.00051
Cl20 0.00013 -0.00004 -0.00002
Cl21 0.00020 0.00033 0.00028
Cl22 -0.00116 -0.00647 -0.00279
Cl23 0.00022 -0.00043 0.00294
Cl24 0.00960 0.00551 -0.00178
Se1 -0.00129 -0.00090 -0.00392

Cl13 moved by -0.00062 -0.00328 -0.01462; energy -33347.925802
Be1 0.00043 0.00007 0.00039
Be2 0.00047 0.00047 0.00035
Be3 0.00025 0.00002 -0.00261
Be4 0.00077 0.00156 -0.00119
Be5 0.00032 0.00154 0.00011
Be6 0.00015 0.00023 0.00109
Si1 0.00141 -0.00022 0.00232
Si2 -0.04410 -0.08693 -0.04725
Cl1 -0.00004 0.00034 -0.00058
Cl2 -0.00022 -0.00040 -0.00030
Cl3 -0.00037 0.00016 -0.00032
Cl4 0.00006 -0.00002 -0.00013
Cl5 0.00035 0.00011 -0.00071
Cl6 -0.00106 0.00047 -0.00226
Cl7 -0.00082 0.00124 0.00005
Cl8 -0.00032 0.00057 -0.00061
Cl9 0.00016 0.00066 -0.00118
Cl10 0.00018 -0.00108 0.00074
Cl11 -0.00031 0.00016 0.00061
Cl12 -0.00047 -0.00065 0.00101
Cl13 0.05214 0.10623 0.06046
Cl14 0.00070 -0.00041 -0.00075
Cl15 -0.00110 -0.02027 -0.01148
Cl16 -0.00046 0.00014 0.00035
Cl17 0.00037 -0.00209 -0.00014
Cl18 -0.00046 -0.00098 0.00056
Cl19 -0.00003 -0.00059 -0.00075
Cl20 0.00003 -0.00029 -0.00036
Cl21 -0.00029 -0.00026 -0.00022
Cl22 0.00171 0.00646 0.00239
Cl23 -0.00084 0.00055 -0.00326
Cl24 -0.00879 -0.00620 0.00091
Se1 0.00019 -0.00058 0.00279

Cl14 moved by 0.01500 0.00000 -0.00001; energy -33347.925934
Be1 0.00113 -0.00127 -0.00091
Be2 0.00083 -0.00196 -0.00215
Be3 -0.00194 -0.00150 -0.00321
Be4 -0.00080 -0.00104 0.00177
Be5 0.00064 -0.00088 0.00318
Be6 0.00046 0.00006 0.00252
Si1 0.00047 0.00119 0.00317
Si2 0.00161 0.00013 0.00144
Cl1 0.00011 0.00103 -0.00080
Cl2 -0.00029 -0.00030 -0.00038
Cl3 -0.00107 0.00140 0.00067
Cl4 -0.00003 0.00055 0.00111
Cl5 0.02040 0.01071 -0.01296
Cl6 0.00051 -0.00069 -0.00122
Cl7 -0.00698 0.00907 0.00052
Cl8 -0.00032 0.00010 -0.00085
Cl9 0.00000 0.00123 0.00117
Cl10 0.00483 0.00042 0.00233
Cl11 0.00170 0.00210 -0.00022
Cl12 0.00091 -0.00015 0.00093
Cl13 -0.00057 -0.00074 -0.00061
Cl14 -0.06634 -0.03107 0.03626
Cl15 0.00243 -0.00017 -0.00031
Cl16 -0.00545 -0.00133 -0.00612
Cl17 -0.00007 0.00081 -0.00097
Cl18 -0.00024 0.00124 -0.00212
Cl19 -0.00040 -0.00003 -0.00123
Cl20 -0.00005 -0.00029 -0.00156
Cl21 -0.00039 -0.00074 -0.00081
Cl22 0.00005 0.00028 -0.00068
Cl23 -0.00049 -0.00005 -0.00048
Cl24 0.00023 -0.00022 -0.00072
Se1 0.04912 0.01208 -0.01677

Cl14 moved by -0.01500 0.00000 0.00001; energy -33347.925914
Be1 -0.00062 0.00148 0.00013
Be2 -0.00044 0.00263 0.00192
Be3 0.00245 0.00163 0.00172
Be4 0.00106 0.00167 -0.00177
Be5 -0.00050 0.00102 -0.00283
Be6 -0.00022 0.00043 -0.00179
Si1 0.00001 -0.00178 -0.00299
Si2 -0.00321 0.00063 -0.00160
Cl1 -0.00003 -0.00048 0.00040
Cl2 0.00004 -0.00060 0.00050
Cl3 0.00049 -0.00102 -0.00063
Cl4 0.00021 -0.00045 -0.00082
Cl5 -0.02097 -0.01118 0.01287
Cl6 -0.00033 0.00046 0.00096
Cl7 0.00567 -0.00656 -0.00028
Cl8 0.00006 0.00014 0.00116
Cl9 -0.00050 -0.00104 -0.00076
Cl10 -0.00445 -0.00194 -0.00138
Cl11 -0.00159 -0.00222 0.00076
Cl12 -0.00076 0.00017 -0.00088
Cl13 0.00039 -0.00013 -0.00008
Cl14 0.06890 0.03180 -0.03873
Cl15 -0.00088 -0.00019 0.00075
Cl16 0.00581 0.00220 0.00906
Cl17 -0.00005 -0.00040 0.00101
Cl18 -0.00021 -0.00172 0.00239
Cl19 0.00020 0.00012 0.00103
Cl20 0.00021 -0.00003 0.00119
Cl21 0.00031 0.00081 0.00087
Cl22 0.00056 -0.00016 0.00022
Cl23 -0.00013 0.00014 0.00030
Cl24 0.00057 -0.00046 -0.00004
Se1 -0.05206 -0.01497 0.01727

Cl14 moved by 0.00271 0.01475 -0.00001; energy -33347.926031
Be1 0.00109 -0.00121 -0.00147
Be2 0.00076 -0.00290 -0.00198
Be3 -0.00061 -0.00238 -0.00214
Be4 0.00042 -0.00071 0.00155
Be5 0.00052 -0.00071 0.00256
Be6 0.00037 0.00005 0.00201
Si1 0.00035 0.00081 0.00216
Si2 -0.00067 0.00039 0.00004
Cl1 0.00014 0.00110 -0.00054
Cl2 -0.00024 -0.00035 -0.00013
Cl3 -0.00095 0.00131 0.00075
Cl4 -0.00029 0.00147 0.00187
Cl5 0.00981 0.00719 -0.00829
Cl6 0.00037 -0.00049 -0.00086
Cl7 0.00624 0.01441 -0.00560
Cl8 -0.00024 0.00004 -0.00055
Cl9 0.00017 0.00127 0.00076
Cl10 0.00151 0.00153 0.00265
Cl11 0.00192 0.00386 -0.00118
Cl12 -0.00075 0.00058 -0.00003
Cl13 -0.00011 -0.00040 -0.00038
Cl14 -0.04215 -0.04613 0.02871
Cl15 0.00047 0.00113 0.00138
Cl16 -0.00302 -0.00279 -0.00504
Cl17 -0.00021 0.00081 -0.00096
Cl18 -0.00026 0.00098 -0.00202
Cl19 -0.00036 -0.00002 -0.00098
Cl20 -0.00001 -0.00025 -0.00126
Cl21 -0.00027 -0.00051 -0.00054
Cl22 0.00025 -0.00003 -0.00015
Cl23 -0.00038 -0.00003 -0.00036
Cl24 0.00081 0.00094 0.00088
Se1 0.02531 0.02102 -0.01088

Cl14 moved by -0.00271 -0.01475 0.00001; energy -33347.926035
Be1 -0.00055 0.00140 0.00064
Be2 -0.00032 0.00353 0.00174
Be3 0.00114 0.00249 0.00061
Be4 -0.00012 0.00134 -0.00152
Be5 -0.00037 0.00085 -0.00219
Be6 -0.00013 0.00043 -0.00127
Si1 0.00013 -0.00139 -0.00196
Si2 -0.00090 0.00036 -0.00028
Cl1 -0.00006 -0.00053 0.00015
Cl2 -0.00002 -0.00055 0.00025
Cl3 0.00036 -0.00093 -0.00070
Cl4 0.00043 -0.00133 -0.00151
Cl5 -0.01011 -0.00750 0.00800
Cl6 -0.00019 0.00025 0.00059
Cl7 -0.00806 -0.01236 0.00621
Cl8 -0.00002 0.00021 0.00086
Cl9 -0.00068 -0.00107 -0.00034
Cl10 -0.00112 -0.00313 -0.00174
Cl11 -0.00173 -0.00384 0.00165
Cl12 0.00089 -0.00057 0.00010
Cl13 -0.00006 -0.00046 -0.00029
Cl14 0.04410 0.04608 -0.03039
Cl15 0.00105 -0.00140 -0.00084
Cl16 0.00328 0.00362 0.00791
Cl17 0.00009 -0.00039 0.00099
Cl18 -0.00020 -0.00145 0.00227
Cl19 0.00015 0.00011 0.00078
Cl20 0.00017 -0.00007 0.00089
Cl21 0.00019 0.00058 0.00060
Cl22 0.00036 0.00014 -0.00028
Cl23 -0.00023 0.00012 0.00019
Cl24 -0.00006 -0.00168 -0.00170
Se1 -0.02738 -0.02287 0.01057

Cl14 moved by 0.00062 0.00328 0.01462; energy -33347.926151
Be1 0.00014 0.00073 -0.00084
Be2 0.00060 0.00080 0.00132
Be3 0.00143 0.00124 0.00194
Be4 -0.00014 0.00095 -0.00091
Be5 -0.00043 0.00042 -0.00186
Be6 -0.00019 0.00029 -0.00141
Si1 0.00059 -0.00115 -0.00245
Si2 -0.00332 0.00012 -0.00261
Cl1 0.00005 -0.00008 0.00045
Cl2 0.00000 -0.00055 0.00056
Cl3 -0.00013 -0.00034 -0.00031
Cl4 -0.00026 0.00049 0.00056
Cl5 -0.00516 -0.00422 0.00511
Cl6 -0.00031 0.00034 0.00079
Cl7 0.00141 -0.00360 -0.00170
Cl8 -0.00029 -0.00008 0.00082
Cl9 -0.00054 -0.00032 -0.00080
Cl10 0.00017 0.00069 -0.00020
Cl11 -0.00076 -0.00149 0.00020
Cl12 0.00094 -0.00058 -0.00011
Cl13 0.00042 -0.00001 -0.00003
Cl14 0.02744 0.01209 -0.04187
Cl15 0.00087 0.00072 0.00103
Cl16 -0.00977 -0.00394 0.01402
Cl17 0.00013 -0.00008 0.00077
Cl18 -0.00051 -0.00141 0.00309
Cl19 0.00008 0.00016 0.00077
Cl20 0.00020 -0.00003 0.00083
Cl21 0.00008 0.00051 0.00056
Cl22 0.00054 -0.00029 0.00034
Cl23 -0.00040 0.00012 0.00043
Cl24 0.00122 0.00137 0.00173
Se1 -0.01408 -0.00285 0.01977

Cl14 moved by -0.00062 -0.00328 -0.01462; energy -33347.926164
Be1 0.00040 -0.00053 0.00007
Be2 -0.00018 -0.00012 -0.00156
Be3 -0.00092 -0.00112 -0.00354
Be4 0.00043 -0.00034 0.00091
Be5 0.00059 -0.00028 0.00226
Be6 0.00043 0.00020 0.00218
Si1 -0.00010 0.00058 0.00269
Si2 0.00182 0.00065 0.00247
Cl1 0.00002 0.00064 -0.00086
Cl2 -0.00026 -0.00035 -0.00046
Cl3 -0.00045 0.00072 0.00035
Cl4 0.00041 -0.00035 -0.00023
Cl5 0.00504 0.00401 -0.00549
Cl6 0.00050 -0.00058 -0.00108
Cl7 -0.00288 0.00625 0.00198
Cl8 0.00003 0.00034 -0.00053
Cl9 0.00004 0.00050 0.00124
Cl10 0.00018 -0.00235 0.00109
Cl11 0.00089 0.00136 0.00038
Cl12 -0.00082 0.00061 0.00019
Cl13 -0.00061 -0.00086 -0.00066
Cl14 -0.02625 -0.01246 0.04089
Cl15 0.00064 -0.00103 -0.00053
Cl16 0.00963 0.00454 -0.01056
Cl17 -0.00025 0.00051 -0.00073
Cl18 0.00009 0.00099 -0.00295
Cl19 -0.00029 -0.00007 -0.00099
Cl20 -0.00004 -0.00030 -0.00123
Cl21 -0.00016 -0.00044 -0.00051
Cl22 0.00006 0.00042 -0.00079
Cl23 -0.00023 -0.00003 -0.00061
Cl24 -0.00049 -0.00215 -0.00259
Se1 0.01273 0.00107 -0.02084

Cl15 moved by 0.01500 0.00000 -0.00001; energy -33347.925724
Be1 0.00043 -0.00002 0.00020
Be2 0.00060 0.00055 0.00061
Be3 -0.00045 0.00040 -0.00132
Be4 -0.00040 0.00111 -0.00078
Be5 0.00042 0.00048 -0.00030
Be6 0.00020 0.00006 0.00071
Si1 0.00015 0.00017 0.00153
Si2 0.07104 -0.04033 -0.08040
Cl1 -0.00001 0.00036 -0.00044
Cl2 -0.00016 -0.00027 -0.00026
Cl3 -0.00036 0.00011 -0.00031
Cl4 -0.00004 0.00002 -0.00011
Cl5 -0.00050 -0.00036 -0.00132
Cl6 0.00028 -0.00051 -0.00068
Cl7 -0.00046 0.00138 0.00118
Cl8 -0.00013 0.00029 -0.00033
Cl9 -0.00016 0.00073 -0.00014
Cl10 0.00010 -0.00085 0.00035
Cl11 0.00042 -0.00029 0.00053
Cl12 0.00031 0.00001 0.00030
Cl13 -0.00337 0.00255 0.00107
Cl14 0.00198 -0.00096 -0.00009
Cl15 -0.09519 0.04718 0.08945
Cl16 -0.00031 0.00026 0.00093
Cl17 -0.00026 -0.00022 0.00028
Cl18 0.00020 -0.00129 0.00151
Cl19 -0.00002 0.00002 -0.00004
Cl20 -0.00005 -0.00016 -0.00024
Cl21 -0.00013 -0.00020 -0.00020
Cl22 -0.00217 -0.00037 -0.00589
Cl23 -0.00034 -0.00001 -0.00029
Cl24 0.02173 -0.01010 -0.01063
Se1 0.00664 0.00026 0.00511

Cl15 moved by -0.01500 0.00000 0.00001; energy -33347.925705
Be1 0.00010 0.00022 -0.00100
Be2 -0.00019 0.00011 -0.00085
Be3 0.00099 -0.00028 -0.00020
Be4 0.00068 -0.00049 0.00078
Be5 -0.00026 -0.00033 0.00070
Be6 0.00004 0.00043 0.00004
Si1 0.00032 -0.00074 -0.00132
Si2 -0.07204 0.03945 0.07708
Cl1 0.00009 0.00020 0.00004
Cl2 -0.00009 -0.00064 0.00038
Cl3 -0.00022 0.00026 0.00035
Cl4 0.00020 0.00009 0.00042
Cl5 0.00035 0.00011 0.00101
Cl6 -0.00010 0.00027 0.00041
Cl7 -0.00102 0.00119 -0.00084
Cl8 -0.00012 -0.00004 0.00063
Cl9 -0.00034 -0.00054 0.00057
Cl10 0.00024 -0.00081 0.00054
Cl11 -0.00030 0.00015 0.00002
Cl12 -0.00017 -0.00001 -0.00023
Cl13 0.00315 -0.00333 -0.00166
Cl14 -0.00133 0.00024 -0.00045
Cl15 0.09595 -0.04567 -0.08584
Cl16 0.00048 0.00052 0.00193
Cl17 0.00014 0.00065 -0.00024
Cl18 -0.00066 0.00085 -0.00128
Cl19 -0.00019 0.00007 -0.00017
Cl20 0.00021 -0.00016 -0.00014
Cl21 0.00005 0.00027 0.00025
Cl22 0.00268 0.00050 0.00549
Cl23 -0.00028 0.00010 0.00012
Cl24 -0.02061 0.00910 0.00952
Se1 -0.00772 -0.00175 -0.00605

Cl15 moved by 0.00271 0.01475 -0.00001; energy -33347.926023
Be1 0.00024 0.00014 -0.00079
Be2 0.00046 0.00012 0.00029
Be3 0.00073 -0.00026 -0.00056
Be4 0.00062 -0.00070 0.00090
Be5 0.00004 -0.00112 0.00025
Be6 0.00015 0.00009 -0.00060
Si1 0.00001 -0.00029 -0.00172
Si2 -0.02381 0.04550 0.04498
Cl1 0.00008 0.00021 0.00015
Cl2 -0.00005 -0.00037 0.00034
Cl3 -0.00027 0.00015 0.00004
Cl4 -0.00003 0.00010 0.00023
Cl5 -0.00013 -0.00013 0.00036
Cl6 -0.00011 0.00009 0.00043
Cl7 -0.00096 0.00082 -0.00035
Cl8 -0.00004 -0.00015 0.00078
Cl9 0.00010 0.00237 -0.00101
Cl10 0.00007 -0.00046 0.00003
Cl11 -0.00026 -0.00003 0.00002
Cl12 0.00014 0.00341 -0.00084
Cl13 -0.00303 0.01437 0.01712
Cl14 0.00066 0.00078 0.00034
Cl15 0.02896 -0.06087 -0.05658
Cl16 0.00103 0.00052 0.00295
Cl17 -0.00006 0.00108 -0.00026
Cl18 -0.00073 0.00094 -0.00089
Cl19 -0.00039 0.00036 0.00036
Cl20 0.00003 -0.00001 0.00009
Cl21 0.00009 0.00020 0.00032
Cl22 0.00130 -0.00337 -0.00797
Cl23 -0.00009 -0.00009 0.00026
Cl24 -0.00306 -0.00288 0.00253
Se1 -0.00167 -0.00054 -0.00118

Cl15 moved by -0.00271 -0.01475 0.00001; energy -33347.926025
Be1 0.00029 0.00006 -0.00002
Be2 -0.00005 0.00052 -0.00051
Be3 -0.00019 0.00036 -0.00096
Be4 -0.00031 0.00133 -0.00089
Be5 0.00011 0.00126 0.00012
Be6 0.00009 0.00040 0.00133
Si1 0.00048 -0.00030 0.00189
Si2 0.02268 -0.04413 -0.04557
Cl1 0.00000 0.00035 -0.00054
Cl2 -0.00020 -0.00053 -0.00021
Cl3 -0.00032 0.00022 0.00001
Cl4 0.00018 0.00001 0.00008
Cl5 -0.00005 -0.00015 -0.00067
Cl6 0.00029 -0.00032 -0.00068
Cl7 -0.00053 0.00172 0.00065
Cl8 -0.00022 0.00040 -0.00046
Cl9 -0.00063 -0.00228 0.00148
Cl10 0.00026 -0.00119 0.00085
Cl11 0.00038 -0.00011 0.00053
Cl12 0.00001 -0.00323 0.00088
Cl13 0.00289 -0.01556 -0.01821
Cl14 0.00003 -0.00153 -0.00093
Cl15 -0.02763 0.06016 0.05782
Cl16 -0.00082 0.00027 -0.00001
Cl17 -0.00006 -0.00065 0.00030
Cl18 0.00026 -0.00141 0.00114
Cl19 0.00018 -0.00027 -0.00056
Cl20 0.00013 -0.00031 -0.00046
Cl21 -0.00017 -0.00012 -0.00025
Cl22 -0.00076 0.00346 0.00762
Cl23 -0.00053 0.00018 -0.00043
Cl24 0.00370 0.00227 -0.00328
Se1 0.00050 -0.00091 -0.00007

Cl15 moved by 0.00062 0.00328 0.01462; energy -33347.924980
Be1 -0.00018 0.00062 -0.00300
Be2 -0.00006 -0.00044 -0.00102
Be3 0.00113 -0.00017 0.00200
Be4 0.00097 -0.00038 0.00321
Be5 0.00040 -0.00098 0.00035
Be6 -0.00002 0.00069 -0.00243
Si1 -0.00033 -0.00106 -0.00579
Si2 -0.07067 0.06550 0.14237
Cl1 0.00023 -0.00019 0.00115
Cl2 0.00011 -0.00102 0.00166
Cl3 -0.00003 0.00026 0.00083
Cl4 0.00002 0.00028 0.00107
Cl5 -0.00188 -0.00078 0.00299
Cl6 -0.00043 0.00069 0.00196
Cl7 0.00103 -0.00027 0.00122
Cl8 0.00011 -0.00064 0.00203
Cl9 -0.00057 -0.00057 -0.00007
Cl10 0.00006 -0.00025 -0.00016
Cl11 -0.00041 -0.00007 -0.00108
Cl12 -0.00011 0.00073 -0.00169
Cl13 -0.00373 0.01717 0.01225
Cl14 -0.00010 0.00109 0.00035
Cl15 0.08870 -0.08350 -0.18224
Cl16 0.00256 0.00074 0.00575
Cl17 -0.00024 0.00122 -0.00077
Cl18 0.00003 -0.00066 -0.00047
Cl19 -0.00063 0.00025 0.00083
Cl20 0.00027 -0.00006 0.00037
Cl21 0.00043 0.00075 0.00094
Cl22 -0.00933 -0.00239 0.02083
Cl23 0.00018 0.00002 0.00090
Cl24 -0.00609 0.00265 0.00002
Se1 -0.00143 0.00072 -0.00435

Cl15 moved by -0.00062 -0.00328 -0.01462; energy -33347.924924
Be1 0.00071 -0.00042 0.00220
Be2 0.00049 0.00108 0.00081
Be3 -0.00060 0.00027 -0.00347
Be4 -0.00067 0.00104 -0.00318
Be5 -0.00026 0.00114 -0.00004
Be6 0.00025 -0.00022 0.00314
Si1 0.00083 0.00047 0.00592
Si2 0.07602 -0.06966 -0.15121
Cl1 -0.00015 0.00075 -0.00154
Cl2 -0.00036 0.00013 -0.00153
Cl3 -0.00055 0.00011 -0.00079
Cl4 0.00013 -0.00017 -0.00076
Cl5 0.00166 0.00051 -0.00321
Cl6 0.00060 -0.00092 -0.00220
Cl7 -0.00248 0.00277 -0.00090
Cl8 -0.00037 0.00088 -0.00170
Cl9 0.00006 0.00076 0.00046
Cl10 0.00027 -0.00137 0.00102
Cl11 0.00053 -0.00008 0.00162
Cl12 0.00024 -0.00075 0.00175
Cl13 0.00364 -0.01846 -0.01312
Cl14 0.00079 -0.00181 -0.00101
Cl15 -0.09445 0.08839 0.19174
Cl16 -0.00228 0.00007 -0.00268
Cl17 0.00011 -0.00080 0.00082
Cl18 -0.00049 0.00016 0.00076
Cl19 0.00044 -0.00015 -0.00102
Cl20 -0.00011 -0.00026 -0.00073
Cl21 -0.00051 -0.00067 -0.00087
Cl22 0.01021 0.00262 -0.02182
Cl23 -0.00080 0.00007 -0.00107
Cl24 0.00679 -0.00334 -0.00068
Se1 0.00030 -0.00216 0.00326

Cl16 moved by 0.01500 0.00000 -0.00001; energy -33347.926007
Be1 0.00099 -0.00039 0.00041
Be2 0.00124 0.00002 0.00116
Be3 0.00013 -0.00020 -0.00128
Be4 -0.00003 0.00029 -0.00060
Be5 -0.00010 0.00005 -0.00040
Be6 -0.00039 -0.00015 -0.00015
Si1 0.00337 -0.00174 0.00142
Si2 0.00030 -0.00033 -0.00264
Cl1 0.00008 0.00063 -0.00051
Cl2 0.00011 -0.00006 0.00001
Cl3 -0.00078 0.00035 -0.00047
Cl4 -0.00042 0.00110 -0.00044
Cl5 0.01565 0.00770 0.00343
Cl6 -0.00036 0.00019 -0.00001
Cl7 -0.00667 0.00445 -0.00412
Cl8 0.00167 0.00071 -0.00021
Cl9 -0.00032 0.00050 0.00003
Cl10 0.00046 -0.00197 0.00117
Cl11 0.00015 -0.00007 0.00058
Cl12 0.00015 0.00007 0.00029
Cl13 -0.00004 0.00008 0.00011
Cl14 -0.00530 -0.00254 -0.00955
Cl15 0.00037 0.00087 0.00252
Cl16 -0.05665 -0.02359 -0.05343
Cl17 0.00002 0.00021 0.00033
Cl18 -0.00014 -0.00022 0.00032
Cl19 0.00000 0.00012 0.00024
Cl20 0.00020 -0.00009 0.00003
Cl21 0.00046 -0.00016 0.00081
Cl22 0.00020 -0.00026 0.00056
Cl23 -0.00202 0.00028 -0.00029
Cl24 0.00024 -0.00028 -0.00003
Se1 0.04743 0.01444 0.06069

Cl16 moved by -0.01500 0.00000 0.00001; energy -33347.926003
Be1 -0.00046 0.00059 -0.00121
Be2 -0.00081 0.00065 -0.00139
Be3 0.00040 0.00032 -0.00024
Be4 0.00032 0.00035 0.00060
Be5 0.00025 0.00010 0.00077
Be6 0.00062 0.00063 0.00090
Si1 -0.00293 0.00109 -0.00114
Si2 -0.00186 0.00110 0.00247
Cl1 0.00001 -0.00006 0.00011
Cl2 -0.00036 -0.00083 0.00011
Cl3 0.00019 0.00002 0.00052
Cl4 0.00055 -0.00100 0.00075
Cl5 -0.01616 -0.00828 -0.00411
Cl6 0.00054 -0.00042 -0.00027
Cl7 0.00518 -0.00182 0.00451
Cl8 -0.00193 -0.00040 0.00054
Cl9 -0.00019 -0.00032 0.00039
Cl10 -0.00015 0.00033 -0.00032
Cl11 -0.00003 -0.00008 -0.00003
Cl12 -0.00001 -0.00005 -0.00021
Cl13 -0.00014 -0.00095 -0.00079
Cl14 0.00596 0.00179 0.00893
Cl15 0.00115 -0.00116 -0.00201
Cl16 0.05725 0.02516 0.05795
Cl17 -0.00014 0.00021 -0.00029
Cl18 -0.00031 -0.00026 -0.00005
Cl19 -0.00020 -0.00003 -0.00045
Cl20 -0.00004 -0.00023 -0.00040
Cl21 -0.00049 0.00024 -0.00073
Cl22 0.00040 0.00038 -0.00101
Cl23 0.00140 -0.00018 0.00007
Cl24 0.00052 -0.00042 -0.00075
Se1 -0.04852 -0.01650 -0.06321

Cl16 moved by 0.00271 0.01475 -0.00001; energy -33347.926058
Be1 0.00066 0.00015 -0.00040
Be2 0.00072 -0.00066 0.00090
Be3 0.00012 -0.00085 -0.00032
Be4 0.00012 0.00032 -0.00076
Be5 -0.00002 0.00016 -0.00033
Be6 0.00027 0.00042 0.00040
Si1 0.00103 -0.00270 -0.00015
Si2 -0.00080 0.00018 -0.00188
Cl1 0.00021 0.00119 -0.00081
Cl2 -0.00023 -0.00062 -0.00009
Cl3 -0.00048 0.00019 -0.00025
Cl4 0.00035 0.00416 -0.00081
Cl5 0.01100 0.00411 0.00373
Cl6 -0.00032 0.00038 0.00036
Cl7 0.00109 0.01141 0.01337
Cl8 0.00011 0.00128 0.00073
Cl9 -0.00014 0.00071 -0.00012
Cl10 -0.00043 -0.00031 -0.00101
Cl11 -0.00020 0.00016 0.00053
Cl12 0.00010 0.00008 0.00019
Cl13 0.00001 -0.00015 -0.00004
Cl14 -0.00243 -0.00370 -0.00552
Cl15 0.00056 0.00019 0.00099
Cl16 -0.03388 -0.04483 -0.05055
Cl17 -0.00001 0.00011 0.00035
Cl18 -0.00016 -0.00026 0.00041
Cl19 -0.00003 -0.00003 0.00000
Cl20 0.00002 -0.00016 -0.00007
Cl21 0.00038 0.00074 0.00024
Cl22 0.00032 -0.00020 0.00036
Cl23 -0.00119 0.00038 -0.00005
Cl24 0.00052 -0.00044 0.00000
Se1 0.02272 0.02859 0.04060

Cl16 moved by -0.00271 -0.01475 0.00001; energy -33347.926046
Be1 -0.00013 0.00003 -0.00040
Be2 -0.00028 0.00131 -0.00112
Be3 0.00041 0.00097 -0.00120
Be4 0.00017 0.00032 0.00076
Be5 0.00017 -0.00001 0.00069
Be6 -0.00004 0.00004 0.00035
Si1 -0.00054 0.00217 0.00031
Si2 -0.00074 0.00059 0.00168
Cl1 -0.00014 -0.00067 0.00044
Cl2 -0.00002 -0.00027 0.00021
Cl3 -0.00011 0.00019 0.00029
Cl4 -0.00018 -0.00384 0.00109
Cl5 -0.01141 -0.00438 -0.00425
Cl6 0.00050 -0.00062 -0.00062
Cl7 -0.00264 -0.00908 -0.01350
Cl8 -0.00033 -0.00104 -0.00039
Cl9 -0.00037 -0.00052 0.00054
Cl10 0.00074 -0.00133 0.00187
Cl11 0.00032 -0.00030 0.00002
Cl12 0.00004 -0.00006 -0.00012
Cl13 -0.00019 -0.00071 -0.00063
Cl14 0.00307 0.00285 0.00494
Cl15 0.00095 -0.00046 -0.00045
Cl16 0.03466 0.04558 0.05483
Cl17 -0.00011 0.00030 -0.00031
Cl18 -0.00029 -0.00022 -0.00013
Cl19 -0.00018 0.00012 -0.00021
Cl20 0.00014 -0.00016 -0.00031
Cl21 -0.00048 -0.00069 -0.00019
Cl22 0.00028 0.00031 -0.00079
Cl23 0.00056 -0.00029 -0.00013
Cl24 0.00023 -0.00026 -0.00077
Se1 -0.02406 -0.02987 -0.04250

Cl16 moved by 0.00062 0.00328 0.01462; energy -33347.925157
Be1 0.00134 -0.00080 0.00073
Be2 0.00219 -0.00062 0.00326
Be3 0.00050 -0.00071 0.00021
Be4 0.00003 0.00086 -0.00161
Be5 -0.00037 0.00035 -0.00233
Be6 -0.00057 -0.00059 -0.00132
Si1 0.00168 0.00065 -0.00519
Si2 0.00014 -0.00088 -0.00578
Cl1 -0.00011 0.00024 -0.00030
Cl2 0.00008 0.00007 0.00025
Cl3 -0.00097 0.00039 -0.00099
Cl4 -0.00079 0.00138 -0.00121
Cl5 0.00909 0.00467 -0.01067
Cl6 -0.00076 0.00043 0.00153
Cl7 -0.00459 0.01939 0.00599
Cl8 0.00062 -0.00015 0.00400
Cl9 -0.00053 0.00098 -0.00086
Cl10 0.00027 -0.00196 -0.00064
Cl11 -0.00030 0.00010 0.00059
Cl12 0.00030 -0.00004 0.00012
Cl13 0.00020 0.00063 0.00058
Cl14 -0.00764 -0.00613 0.01197
Cl15 0.00022 0.00147 0.00425
Cl16 -0.05951 -0.05016 -0.16009
Cl17 0.00012 -0.00006 0.00103
Cl18 -0.00008 -0.00084 0.00141
Cl19 0.00012 0.00025 0.00094
Cl20 0.00016 0.00007 0.00084
Cl21 0.00120 -0.00038 0.00178
Cl22 0.00024 -0.00070 0.00146
Cl23 -0.00092 -0.00014 0.00305
Cl24 0.00049 -0.00026 0.00061
Se1 0.05816 0.03248 0.14638

Cl16 moved by -0.00062 -0.00328 -0.01462; energy -33347.925054
Be1 -0.00081 0.00098 -0.00147
Be2 -0.00178 0.00131 -0.00350
Be3 0.00003 0.00085 -0.00178
Be4 0.00026 -0.00024 0.00160
Be5 0.00052 -0.00020 0.00271
Be6 0.00080 0.00106 0.00208
Si1 -0.00119 -0.00122 0.00539
Si2 -0.00174 0.00168 0.00564
Cl1 0.00018 0.00033 -0.00012
Cl2 -0.00033 -0.00094 -0.00013
Cl3 0.00039 -0.00002 0.00102
Cl4 0.00095 -0.00132 0.00150
Cl5 -0.00935 -0.00491 0.01039
Cl6 0.00093 -0.00067 -0.00180
Cl7 0.00310 -0.01725 -0.00592
Cl8 -0.00081 0.00044 -0.00366
Cl9 0.00004 -0.00081 0.00130
Cl10 0.00007 0.00027 0.00154
Cl11 0.00043 -0.00025 -0.00003
Cl12 -0.00016 0.00006 -0.00003
Cl13 -0.00037 -0.00151 -0.00127
Cl14 0.00838 0.00545 -0.01316
Cl15 0.00128 -0.00179 -0.00384
Cl16 0.06485 0.05475 0.17391
Cl17 -0.00024 0.00048 -0.00099
Cl18 -0.00037 0.00037 -0.00115
Cl19 -0.00032 -0.00016 -0.00115
Cl20 -0.00001 -0.00039 -0.00122
Cl21 -0.00123 0.00042 -0.00168
Cl22 0.00037 0.00081 -0.00191
Cl23 0.00026 0.00023 -0.00312
Cl24 0.00027 -0.00043 -0.00138
Se1 -0.06441 -0.03739 -0.15778

Cl17 moved by 0.01500 0.00000 -0.00001; energy -33347.926017
Be1 0.00009 0.00003 -0.00128
Be2 0.00002 0.00014 -0.00092
Be3 0.00171 -0.00117 -0.00308
Be4 0.01312 0.00445 -0.00155
Be5 0.02550 0.02535 0.00698
Be6 0.00117 -0.00048 -0.00192
Si1 0.00029 -0.00001 0.00039
Si2 0.00064 -0.00069 0.00068
Cl1 0.00009 0.00021 0.00047
Cl2 -0.00004 0.00000 0.00088
Cl3 -0.00023 0.00031 0.00046
Cl4 0.00014 0.00015 0.00057
Cl5 -0.00020 -0.00020 -0.00003
Cl6 0.00020 0.00012 -0.00048
Cl7 -0.00075 0.00130 0.00017
Cl8 -0.00014 0.00015 0.00006
Cl9 -0.00022 0.00028 0.00071
Cl10 0.00010 -0.00076 0.00121
Cl11 -0.00206 0.00023 -0.00217
Cl12 0.00420 -0.00487 0.01006
Cl13 0.00278 -0.00100 -0.00074
Cl14 0.00035 -0.00053 -0.00009
Cl15 0.00056 -0.00010 0.00009
Cl16 0.00017 0.00043 0.00161
Cl17 -0.05526 -0.04218 -0.01213
Cl18 -0.00318 0.01224 -0.00468
Cl19 0.01284 0.00595 0.00649
Cl20 -0.00120 0.00050 0.00089
Cl21 -0.00006 0.00001 -0.00040
Cl22 0.00007 0.00052 -0.00069
Cl23 -0.00040 -0.00004 -0.00004
Cl24 0.00009 0.00020 -0.00040
Se1 -0.00037 -0.00054 -0.00113

Cl17 moved by -0.01500 0.00000 0.00001; energy -33347.926017
Be1 0.00044 0.00017 0.00049
Be2 0.00040 0.00052 0.00069
Be3 -0.00114 0.00128 0.00156
Be4 -0.01275 -0.00349 0.00117
Be5 -0.02573 -0.02655 -0.00719
Be6 -0.00096 0.00098 0.00268
Si1 0.00018 -0.00058 -0.00016
Si2 -0.00219 0.00145 -0.00085
Cl1 -0.00001 0.00035 -0.00087
Cl2 -0.00021 -0.00090 -0.00077
Cl3 -0.00036 0.00006 -0.00041
Cl4 0.00002 -0.00004 -0.00026
Cl5 0.00003 -0.00005 -0.00030
Cl6 -0.00001 -0.00036 0.00019
Cl7 -0.00075 0.00128 0.00014
Cl8 -0.00011 0.00010 0.00024
Cl9 -0.00029 -0.00010 -0.00029
Cl10 0.00023 -0.00089 -0.00033
Cl11 0.00220 -0.00037 0.00264
Cl12 -0.00402 0.00480 -0.00983
Cl13 -0.00299 0.00027 0.00012
Cl14 0.00036 -0.00023 -0.00054
Cl15 0.00096 -0.00018 0.00045
Cl16 0.00001 0.00036 0.00127
Cl17 0.05536 0.04366 0.01320
Cl18 0.00288 -0.01263 0.00490
Cl19 -0.01319 -0.00609 -0.00693
Cl20 0.00140 -0.00075 -0.00119
Cl21 -0.00002 0.00007 0.00045
Cl22 0.00053 -0.00039 0.00024
Cl23 -0.00022 0.00013 -0.00014
Cl24 0.00067 -0.00090 -0.00039
Se1 -0.00072 -0.00097 0.00001

Cl17 moved by 0.00271 0.01475 -0.00001; energy -33347.925251
Be1 0.00026 0.00024 -0.00091
Be2 0.00021 0.00041 -0.00049
Be3 -0.00041 0.00100 -0.00051
Be4 0.00420 0.04366 -0.03346
Be5 0.03023 0.06514 0.01117
Be6 -0.00171 0.00097 -0.00109
Si1 0.00019 -0.00206 0.00163
Si2 -0.00049 -0.00628 -0.00030
Cl1 0.00025 -0.00008 0.00043
Cl2 0.00033 -0.00017 0.00065
Cl3 -0.00028 0.00026 0.00024
Cl4 0.00007 0.00009 0.00036
Cl5 0.00021 0.00001 -0.00036
Cl6 0.00062 0.00173 -0.00132
Cl7 -0.00076 0.00143 0.00013
Cl8 -0.00022 0.00088 -0.00062
Cl9 -0.00030 -0.00023 0.00028
Cl10 0.00025 -0.00093 0.00040
Cl11 -0.00040 -0.00250 0.00069
Cl12 -0.00198 -0.00125 -0.00302
Cl13 -0.00013 0.00375 0.00096
Cl14 0.00094 0.00008 -0.00070
Cl15 0.00029 0.00082 0.00106
Cl16 0.00010 0.00030 0.00122
Cl17 -0.05056 -0.14984 0.02646
Cl18 0.01124 0.03176 -0.01409
Cl19 0.00609 0.00128 0.00408
Cl20 0.00280 0.00604 0.00877
Cl21 0.00039 0.00095 -0.00098
Cl22 0.00033 0.00160 -0.00123
Cl23 -0.00057 0.00004 -0.00002
Cl24 0.00020 0.00230 0.00050
Se1 -0.00138 -0.00138 0.00005

Cl17 moved by -0.00271 -0.01475 0.00001; energy -33347.925212
Be1 0.00027 -0.00004 0.00012
Be2 0.00021 0.00025 0.00026
Be3 0.00097 -0.00085 -0.00097
Be4 -0.00374 -0.04383 0.03546
Be5 -0.03331 -0.06974 -0.01276
Be6 0.00194 -0.00051 0.00178
Si1 0.00029 0.00147 -0.00136
Si2 -0.00099 0.00697 0.00013
Cl1 -0.00017 0.00064 -0.00082
Cl2 -0.00057 -0.00072 -0.00052
Cl3 -0.00031 0.00011 -0.00020
Cl4 0.00009 0.00002 -0.00005
Cl5 -0.00038 -0.00026 0.00003
Cl6 -0.00041 -0.00188 0.00098
Cl7 -0.00075 0.00116 0.00018
Cl8 -0.00003 -0.00061 0.00090
Cl9 -0.00021 0.00040 0.00013
Cl10 0.00008 -0.00072 0.00047
Cl11 0.00054 0.00236 -0.00031
Cl12 0.00205 0.00133 0.00300
Cl13 -0.00004 -0.00456 -0.00161
Cl14 -0.00024 -0.00084 0.00008
Cl15 0.00122 -0.00109 -0.00052
Cl16 0.00008 0.00048 0.00167
Cl17 0.05386 0.15635 -0.02655
Cl18 -0.01205 -0.03309 0.01478
Cl19 -0.00627 -0.00112 -0.00427
Cl20 -0.00267 -0.00639 -0.00923
Cl21 -0.00047 -0.00087 0.00100
Cl22 0.00027 -0.00146 0.00077
Cl23 -0.00006 0.00006 -0.00016
Cl24 0.00053 -0.00290 -0.00123
Se1 0.00028 -0.00013 -0.00118

Cl17 moved by 0.00062 0.00328 0.01462; energy -33347.925707
Be1 -0.00010 -0.00040 -0.00339
Be2 -0.00009 -0.00029 -0.00287
Be3 -0.00283 -0.00029 -0.00468
Be4 0.00233 -0.01964 0.04421
Be5 0.01197 0.01987 0.02171
Be6 -0.00289 0.00034 -0.00358
Si1 0.00033 0.00090 0.00001
Si2 -0.00042 -0.00072 0.00239
Cl1 0.00058 0.00015 0.00139
Cl2 0.00077 0.00004 0.00180
Cl3 -0.00025 0.00061 0.00148
Cl4 0.00007 0.00053 0.00166
Cl5 -0.00085 -0.00054 0.00057
Cl6 -0.00003 -0.00057 -0.00001
Cl7 -0.00094 0.00134 0.00013
Cl8 -0.00004 -0.00022 0.00055
Cl9 0.00038 0.00051 0.00164
Cl10 0.00093 -0.00123 0.00240
Cl11 -0.00101 -0.00245 0.01772
Cl12 0.00665 -0.00517 0.00778
Cl13 -0.00041 0.00112 -0.00002
Cl14 -0.00048 -0.00106 0.00057
Cl15 0.00091 -0.00026 -0.00030
Cl16 0.00040 0.00064 0.00233
Cl17 -0.02383 -0.00356 -0.09758
Cl18 -0.00239 -0.00664 -0.00614
Cl19 0.00754 0.00473 0.00297
Cl20 0.00358 0.01152 0.01011
Cl21 -0.00072 -0.00103 0.00179
Cl22 0.00027 0.00063 -0.00130
Cl23 -0.00017 0.00004 -0.00014
Cl24 -0.00016 0.00105 -0.00007
Se1 0.00092 0.00005 -0.00315

Cl17 moved by -0.00062 -0.00328 -0.01462; energy -33347.925713
Be1 0.00062 0.00060 0.00259
Be2 0.00051 0.00095 0.00263
Be3 0.00333 0.00043 0.00316
Be4 -0.00190 0.01809 -0.04178
Be5 -0.01265 -0.02099 -0.02153
Be6 0.00316 0.00013 0.00431
Si1 0.00016 -0.00149 0.00017
Si2 -0.00113 0.00148 -0.00255
Cl1 -0.00050 0.00041 -0.00178
Cl2 -0.00102 -0.00094 -0.00168
Cl3 -0.00034 -0.00024 -0.00144
Cl4 0.00008 -0.00042 -0.00135
Cl5 0.00068 0.00028 -0.00090
Cl6 0.00021 0.00032 -0.00025
Cl7 -0.00057 0.00124 0.00018
Cl8 -0.00021 0.00047 -0.00024
Cl9 -0.00088 -0.00032 -0.00122
Cl10 -0.00059 -0.00043 -0.00152
Cl11 0.00106 0.00221 -0.01672
Cl12 -0.00644 0.00509 -0.00767
Cl13 0.00024 -0.00196 -0.00066
Cl14 0.00119 0.00031 -0.00119
Cl15 0.00061 -0.00003 0.00082
Cl16 -0.00021 0.00014 0.00056
Cl17 0.02436 0.00758 0.09527
Cl18 0.00205 0.00645 0.00627
Cl19 -0.00780 -0.00467 -0.00313
Cl20 -0.00348 -0.01215 -0.01068
Cl21 0.00067 0.00114 -0.00183
Cl22 0.00034 -0.00051 0.00085
Cl23 -0.00045 0.00006 -0.00004
Cl24 0.00091 -0.00169 -0.00069
Se1 -0.00201 -0.00155 0.00203

Cl18 moved by 0.01500 0.00000 -0.00001; energy -33347.925999
Be1 0.00005 -0.00010 -0.00126
Be2 0.00005 0.00025 -0.00101
Be3 0.00147 -0.00075 -0.00313
Be4 0.02678 0.02833 0.00799
Be5 0.01272 0.00384 -0.00077
Be6 0.00150 -0.00092 -0.00196
Si1 0.00031 -0.00012 -0.00029
Si2 -0.00039 -0.00057 0.00018
Cl1 -0.00007 0.00038 0.00060
Cl2 -0.00006 -0.00024 0.00059
Cl3 -0.00023 0.00029 0.00046
Cl4 0.00013 0.00018 0.00060
Cl5 -0.00021 -0.00019 -0.00003
Cl6 0.00000 -0.00013 -0.00003
Cl7 -0.00077 0.00131 0.00015
Cl8 -0.00013 0.00003 0.00029
Cl9 -0.00020 0.00053 0.00102
Cl10 0.00025 -0.00094 0.00112
Cl11 -0.00130 0.00045 0.00122
Cl12 0.01273 0.00627 0.00722
Cl13 -0.00014 0.00008 -0.00022
Cl14 0.00032 -0.00041 -0.00061
Cl15 0.00119 -0.00073 0.00065
Cl16 0.00018 0.00044 0.00158
Cl17 -0.00316 0.01257 -0.00488
Cl18 -0.05751 -0.04450 -0.01515
Cl19 0.00457 -0.00493 0.01009
Cl20 -0.00204 0.00010 -0.00243
Cl21 0.00001 0.00004 0.00010
Cl22 0.00393 -0.00027 -0.00059
Cl23 -0.00030 -0.00004 0.00002
Cl24 0.00063 0.00033 -0.00051
Se1 -0.00033 -0.00055 -0.00101

Cl18 moved by -0.01500 0.00000 0.00001; energy -33347.926007
Be1 0.00047 0.00030 0.00046
Be2 0.00036 0.00040 0.00076
Be3 -0.00091 0.00086 0.00158
Be4 -0.02615 -0.02633 -0.00739
Be5 -0.01265 -0.00404 0.00155
Be6 -0.00129 0.00141 0.00270
Si1 0.00018 -0.00045 0.00050
Si2 -0.00113 0.00135 -0.00035
Cl1 0.00015 0.00018 -0.00100
Cl2 -0.00019 -0.00066 -0.00047
Cl3 -0.00035 0.00009 -0.00041
Cl4 0.00002 -0.00007 -0.00028
Cl5 0.00002 -0.00007 -0.00029
Cl6 0.00018 -0.00011 -0.00024
Cl7 -0.00073 0.00127 0.00015
Cl8 -0.00013 0.00022 0.00002
Cl9 -0.00031 -0.00034 -0.00059
Cl10 0.00008 -0.00071 -0.00023
Cl11 0.00138 -0.00065 -0.00073
Cl12 -0.01244 -0.00603 -0.00691
Cl13 -0.00005 -0.00096 -0.00046
Cl14 0.00036 -0.00036 0.00000
Cl15 0.00034 0.00043 -0.00011
Cl16 0.00001 0.00035 0.00132
Cl17 0.00289 -0.01223 0.00497
Cl18 0.05686 0.04300 0.01434
Cl19 -0.00484 0.00511 -0.01046
Cl20 0.00219 -0.00043 0.00213
Cl21 -0.00009 0.00003 -0.00004
Cl22 -0.00333 0.00027 0.00009
Cl23 -0.00032 0.00014 -0.00020
Cl24 0.00012 -0.00103 -0.00027
Se1 -0.00073 -0.00093 -0.00014

Cl18 moved by 0.00271 0.01475 -0.00001; energy -33347.925188
Be1 0.00030 0.00016 -0.00074
Be2 0.00023 0.00044 -0.00069
Be3 -0.00155 0.00073 -0.00236
Be4 0.03472 0.07199 0.01389
Be5 0.00373 0.04599 -0.03705
Be6 -0.00061 0.00115 0.00064
Si1 0.00045 -0.00147 -0.00034
Si2 -0.00096 -0.00570 0.00151
Cl1 0.00015 0.00018 -0.00024
Cl2 -0.00017 -0.00075 0.00011
Cl3 -0.00032 0.00026 0.00024
Cl4 0.00008 0.00011 0.00039
Cl5 0.00048 0.00020 -0.00062
Cl6 -0.00018 0.00013 0.00015
Cl7 -0.00091 0.00156 0.00001
Cl8 -0.00018 0.00027 0.00009
Cl9 0.00023 0.00036 0.00084
Cl10 0.00042 -0.00128 0.00111
Cl11 0.00275 0.00614 0.00911
Cl12 0.00610 0.00126 0.00437
Cl13 0.00049 0.00170 -0.00007
Cl14 0.00179 0.00055 -0.00184
Cl15 -0.00020 0.00111 -0.00034
Cl16 0.00013 0.00038 0.00087
Cl17 0.01179 0.03306 -0.01497
Cl18 -0.05531 -0.15932 0.02955
Cl19 -0.00206 -0.00133 -0.00320
Cl20 -0.00044 -0.00275 0.00052
Cl21 0.00014 0.00068 0.00006
Cl22 0.00052 0.00364 -0.00100
Cl23 -0.00046 0.00011 0.00005
Cl24 0.00087 0.00226 -0.00118
Se1 -0.00200 -0.00182 0.00114

Cl18 moved by -0.00271 -0.01475 0.00001; energy -33347.925230
Be1 0.00022 0.00004 -0.00006
Be2 0.00019 0.00022 0.00045
Be3 0.00210 -0.00058 0.00088
Be4 -0.03113 -0.06651 -0.01186
Be5 -0.00377 -0.04504 0.03536
Be6 0.00083 -0.00069 0.00005
Si1 0.00002 0.00091 0.00059
Si2 -0.00056 0.00654 -0.00167
Cl1 -0.00006 0.00038 -0.00014
Cl2 -0.00008 -0.00014 0.00002
Cl3 -0.00026 0.00012 -0.00019
Cl4 0.00008 0.00000 -0.00008
Cl5 -0.00067 -0.00046 0.00030
Cl6 0.00038 -0.00038 -0.00045
Cl7 -0.00059 0.00102 0.00030
Cl8 -0.00008 -0.00002 0.00021
Cl9 -0.00074 -0.00018 -0.00042
Cl10 -0.00009 -0.00037 -0.00023
Cl11 -0.00260 -0.00626 -0.00848
Cl12 -0.00600 -0.00131 -0.00432
Cl13 -0.00069 -0.00260 -0.00062
Cl14 -0.00112 -0.00133 0.00124
Cl15 0.00175 -0.00142 0.00088
Cl16 0.00006 0.00041 0.00204
Cl17 -0.01156 -0.03178 0.01459
Cl18 0.05142 0.15261 -0.02921
Cl19 0.00192 0.00135 0.00310
Cl20 0.00059 0.00242 -0.00072
Cl21 -0.00022 -0.00063 -0.00001
Cl22 0.00004 -0.00357 0.00054
Cl23 -0.00016 -0.00002 -0.00023
Cl24 -0.00017 -0.00308 0.00043
Se1 0.00094 0.00034 -0.00232

Cl18 moved by 0.00062 0.00328 0.01462; energy -33347.925701
Be1 -0.00012 -0.00054 -0.00322
Be2 -0.00008 -0.00012 -0.00296
Be3 -0.00253 0.00012 -0.00468
Be4 0.01335 0.02253 0.02166
Be5 0.00218 -0.01911 0.04457
Be6 -0.00304 -0.00008 -0.00350
Si1 0.00035 0.00042 -0.00048
Si2 -0.00110 -0.00042 0.00373
Cl1 0.00080 0.00007 0.00180
Cl2 0.00052 -0.00002 0.00152
Cl3 -0.00027 0.00064 0.00155
Cl4 0.00010 0.00048 0.00156
Cl5 -0.00099 -0.00063 0.00068
Cl6 0.00000 -0.00022 0.00003
Cl7 -0.00094 0.00137 0.00006
Cl8 -0.00009 -0.00016 0.00050
Cl9 0.00064 0.00056 0.00189
Cl10 0.00070 -0.00108 0.00194
Cl11 0.00344 0.01162 0.01046
Cl12 0.00804 0.00473 0.00338
Cl13 -0.00006 -0.00034 -0.00061
Cl14 -0.00155 -0.00191 0.00290
Cl15 0.00191 -0.00113 -0.00026
Cl16 0.00028 0.00062 0.00254
Cl17 -0.00220 -0.00616 -0.00619
Cl18 -0.02694 -0.00510 -0.09754
Cl19 0.00689 -0.00520 0.00763
Cl20 -0.00091 -0.00286 0.01648
Cl21 -0.00008 -0.00023 -0.00004
Cl22 0.00032 0.00213 -0.00124
Cl23 -0.00028 -0.00010 0.00001
Cl24 0.00009 -0.00016 -0.00103
Se1 0.00156 0.00028 -0.00317

Cl18 moved by -0.00062 -0.00328 -0.01462; energy -33347.925691
Be1 0.00064 0.00075 0.00242
Be2 0.00050 0.00078 0.00272
Be3 0.00304 0.00002 0.00317
Be4 -0.01221 -0.02059 -0.02147
Be5 -0.00219 0.02152 -0.04671
Be6 0.00332 0.00056 0.00423
Si1 0.00014 -0.00100 0.00067
Si2 -0.00045 0.00122 -0.00389
Cl1 -0.00072 0.00050 -0.00219
Cl2 -0.00077 -0.00088 -0.00140
Cl3 -0.00031 -0.00027 -0.00150
Cl4 0.00005 -0.00037 -0.00125
Cl5 0.00081 0.00037 -0.00100
Cl6 0.00018 -0.00003 -0.00031
Cl7 -0.00057 0.00122 0.00024
Cl8 -0.00016 0.00040 -0.00019
Cl9 -0.00114 -0.00038 -0.00148
Cl10 -0.00036 -0.00057 -0.00106
Cl11 -0.00326 -0.01146 -0.00972
Cl12 -0.00784 -0.00469 -0.00335
Cl13 -0.00012 -0.00054 -0.00007
Cl14 0.00220 0.00111 -0.00341
Cl15 -0.00037 0.00082 0.00078
Cl16 -0.00010 0.00016 0.00036
Cl17 0.00196 0.00629 0.00637
Cl18 0.02583 0.00087 0.10018
Cl19 -0.00718 0.00539 -0.00787
Cl20 0.00114 0.00264 -0.01729
Cl21 -0.00001 0.00030 0.00010
Cl22 0.00026 -0.00203 0.00080
Cl23 -0.00034 0.00020 -0.00019
Cl24 0.00068 -0.00052 0.00024
Se1 -0.00263 -0.00177 0.00203

Cl19 moved by 0.01500 0.00000 -0.00001; energy -33347.925323
Be1 -0.00005 0.00041 -0.00145
Be2 0.00007 0.00046 -0.00013
Be3 -0.00013 0.00029 -0.00090
Be4 -0.00107 0.00000 -0.00242
Be5 0.07416 -0.01500 0.01488
Be6 0.03068 -0.01570 -0.02643
Si1 -0.00111 0.00183 -0.00013
Si2 0.00040 0.00079 0.00139
Cl1 -0.00214 0.00009 -0.00109
Cl2 -0.00142 0.00254 0.00316
Cl3 -0.00010 0.00003 0.00001
Cl4 0.00014 0.00001 0.00044
Cl5 -0.00023 -0.00019 -0.00008
Cl6 0.00043 -0.00050 -0.00051
Cl7 -0.00077 0.00129 0.00018
Cl8 -0.00004 -0.00032 0.00040
Cl9 -0.00019 0.00010 0.00024
Cl10 0.00022 -0.00087 0.00046
Cl11 0.00022 0.00011 0.00100
Cl12 0.00130 -0.00035 0.00016
Cl13 -0.00057 -0.00036 -0.00041
Cl14 0.00005 -0.00058 -0.00006
Cl15 0.00084 -0.00044 -0.00022
Cl16 0.00019 0.00045 0.00166
Cl17 0.01297 0.00415 0.00655
Cl18 0.00446 -0.00312 0.00780
Cl19 -0.14885 0.04251 0.01095
Cl20 0.03030 -0.01609 -0.01318
Cl21 0.00043 -0.00094 0.00055
Cl22 -0.00008 0.00054 -0.00131
Cl23 0.00020 -0.00029 0.00014
Cl24 -0.00012 -0.00029 -0.00058
Se1 -0.00020 -0.00056 -0.00109

Cl19 moved by -0.01500 0.00000 0.00001; energy -33347.925359
Be1 0.00055 -0.00023 0.00063
Be2 0.00034 0.00020 -0.00013
Be3 0.00067 -0.00018 -0.00066
Be4 0.00140 0.00065 0.00242
Be5 -0.06785 0.01375 -0.01230
Be6 -0.03045 0.01568 0.02631
Si1 0.00156 -0.00244 0.00035
Si2 -0.00195 -0.00003 -0.00158
Cl1 0.00220 0.00048 0.00084
Cl2 0.00120 -0.00335 -0.00295
Cl3 -0.00048 0.00035 0.00005
Cl4 0.00002 0.00011 -0.00011
Cl5 0.00005 -0.00007 -0.00024
Cl6 -0.00025 0.00026 0.00023
Cl7 -0.00073 0.00129 0.00013
Cl8 -0.00021 0.00057 -0.00009
Cl9 -0.00031 0.00008 0.00019
Cl10 0.00012 -0.00078 0.00044
Cl11 -0.00010 -0.00025 -0.00044
Cl12 -0.00118 0.00037 -0.00006
Cl13 0.00039 -0.00051 -0.00027
Cl14 0.00065 -0.00018 -0.00055
Cl15 0.00068 0.00017 0.00075
Cl16 -0.00001 0.00033 0.00124
Cl17 -0.01305 -0.00364 -0.00633
Cl18 -0.00495 0.00264 -0.00752
Cl19 0.14199 -0.04027 -0.01261
Cl20 -0.02963 0.01535 0.01249
Cl21 -0.00052 0.00105 -0.00051
Cl22 0.00068 -0.00041 0.00087
Cl23 -0.00081 0.00037 -0.00032
Cl24 0.00088 -0.00041 -0.00020
Se1 -0.00089 -0.00093 -0.00006

Cl19 moved by 0.00271 0.01475 -0.00001; energy -33347.926111
Be1 0.00044 0.00264 -0.00284
Be2 -0.00008 0.00022 -0.00099
Be3 0.00021 -0.00026 -0.00184
Be4 0.00103 0.00286 -0.00222
Be5 -0.00299 0.01406 0.00066
Be6 -0.00728 0.02172 0.01760
Si1 0.00167 -0.00136 0.00103
Si2 -0.00066 -0.00128 0.00076
Cl1 -0.00008 -0.00232 -0.00253
Cl2 0.00025 0.00608 0.01119
Cl3 -0.00007 0.00012 0.00061
Cl4 0.00005 -0.00015 0.00099
Cl5 -0.00017 -0.00018 -0.00005
Cl6 -0.00004 -0.00006 -0.00014
Cl7 -0.00075 0.00133 0.00015
Cl8 -0.00038 0.00065 -0.00049
Cl9 -0.00011 0.00013 0.00067
Cl10 0.00028 -0.00082 0.00093
Cl11 -0.00004 -0.00007 0.00082
Cl12 -0.00010 -0.00007 0.00085
Cl13 0.00036 0.00112 -0.00008
Cl14 0.00022 -0.00047 -0.00013
Cl15 0.00075 0.00012 0.00031
Cl16 0.00019 0.00032 0.00171
Cl17 0.00826 0.00101 0.00569
Cl18 -0.00433 -0.00118 -0.00353
Cl19 0.01448 -0.04628 -0.02713
Cl20 -0.01005 -0.00278 0.00311
Cl21 -0.00028 0.00037 -0.00012
Cl22 0.00049 0.00249 -0.00191
Cl23 -0.00109 0.00286 -0.00144
Cl24 0.00027 -0.00018 -0.00049
Se1 -0.00042 -0.00066 -0.00115

Cl19 moved by -0.00271 -0.01475 0.00001; energy -33347.926112
Be1 0.00008 -0.00246 0.00203
Be2 0.00049 0.00043 0.00075
Be3 0.00033 0.00037 0.00030
Be4 -0.00071 -0.00219 0.00222
Be5 0.00266 -0.01368 -0.00036
Be6 0.00773 -0.02112 -0.01733
Si1 -0.00116 0.00077 -0.00083
Si2 -0.00091 0.00202 -0.00093
Cl1 0.00015 0.00287 0.00221
Cl2 -0.00051 -0.00711 -0.01130
Cl3 -0.00051 0.00026 -0.00056
Cl4 0.00011 0.00026 -0.00068
Cl5 0.00000 -0.00008 -0.00028
Cl6 0.00022 -0.00017 -0.00013
Cl7 -0.00075 0.00125 0.00015
Cl8 0.00012 -0.00039 0.00079
Cl9 -0.00039 0.00006 -0.00024
Cl10 0.00005 -0.00083 -0.00004
Cl11 0.00016 -0.00008 -0.00026
Cl12 0.00023 0.00008 -0.00077
Cl13 -0.00053 -0.00195 -0.00058
Cl14 0.00048 -0.00030 -0.00049
Cl15 0.00077 -0.00040 0.00022
Cl16 0.00000 0.00047 0.00118
Cl17 -0.00828 -0.00062 -0.00558
Cl18 0.00386 0.00072 0.00377
Cl19 -0.01433 0.04596 0.02755
Cl20 0.01008 0.00261 -0.00346
Cl21 0.00020 -0.00029 0.00017
Cl22 0.00009 -0.00247 0.00152
Cl23 0.00046 -0.00264 0.00121
Cl24 0.00049 -0.00052 -0.00030
Se1 -0.00066 -0.00084 0.00001

Cl19 moved by 0.00062 0.00328 0.01462; energy -33347.925603
Be1 -0.00199 -0.00111 -0.00476
Be2 -0.00076 -0.00004 -0.00312
Be3 -0.00007 -0.00081 -0.00411
Be4 -0.00066 -0.00113 -0.00370
Be5 0.00769 0.00326 0.01922
Be6 -0.01993 0.02387 0.05099
Si1 0.00036 -0.00081 0.00301
Si2 -0.00126 -0.00132 -0.00079
Cl1 -0.00232 0.00046 0.01635
Cl2 0.00100 0.00965 0.01092
Cl3 0.00047 0.00051 0.00157
Cl4 0.00038 0.00075 0.00241
Cl5 -0.00085 -0.00073 0.00075
Cl6 0.00040 -0.00026 -0.00109
Cl7 -0.00069 0.00114 0.00027
Cl8 -0.00019 0.00076 -0.00080
Cl9 0.00019 0.00020 0.00172
Cl10 0.00059 -0.00080 0.00198
Cl11 0.00002 0.00051 0.00185
Cl12 0.00006 0.00075 0.00312
Cl13 0.00047 0.00086 0.00013
Cl14 -0.00078 -0.00107 0.00081
Cl15 0.00082 0.00036 0.00110
Cl16 0.00045 0.00042 0.00253
Cl17 0.00837 0.00334 0.00337
Cl18 0.00895 -0.00547 0.00779
Cl19 0.01293 -0.03807 -0.10444
Cl20 -0.01493 0.00485 -0.00226
Cl21 0.00018 -0.00031 -0.00019
Cl22 0.00040 0.00004 0.00012
Cl23 -0.00059 -0.00014 -0.00044
Cl24 0.00047 -0.00016 -0.00034
Se1 0.00082 0.00050 -0.00396

Cl19 moved by -0.00062 -0.00328 -0.01462; energy -33347.925580
Be1 0.00253 0.00132 0.00395
Be2 0.00117 0.00070 0.00288
Be3 0.00061 0.00092 0.00257
Be4 0.00096 0.00175 0.00372
Be5 -0.00722 -0.00319 -0.01886
Be6 0.02271 -0.02590 -0.05463
Si1 0.00012 0.00023 -0.00281
Si2 -0.00030 0.00208 0.00064
Cl1 0.00249 0.00011 -0.01714
Cl2 -0.00126 -0.01077 -0.01098
Cl3 -0.00106 -0.00013 -0.00152
Cl4 -0.00022 -0.00064 -0.00210
Cl5 0.00068 0.00047 -0.00107
Cl6 -0.00022 0.00002 0.00082
Cl7 -0.00082 0.00145 0.00003
Cl8 -0.00006 -0.00051 0.00111
Cl9 -0.00069 -0.00001 -0.00129
Cl10 -0.00026 -0.00085 -0.00109
Cl11 0.00009 -0.00065 -0.00131
Cl12 0.00004 -0.00073 -0.00297
Cl13 -0.00064 -0.00168 -0.00079
Cl14 0.00148 0.00031 -0.00143
Cl15 0.00070 -0.00064 -0.00057
Cl16 -0.00026 0.00037 0.00036
Cl17 -0.00841 -0.00291 -0.00338
Cl18 -0.00928 0.00488 -0.00747
Cl19 -0.01613 0.04095 0.10896
Cl20 0.01495 -0.00511 0.00201
Cl21 -0.00027 0.00040 0.00024
Cl22 0.00021 0.00010 -0.00058
Cl23 -0.00003 0.00022 0.00027
Cl24 0.00029 -0.00054 -0.00044
Se1 -0.00190 -0.00201 0.00282

Cl20 moved by 0.01500 0.00000 -0.00001; energy -33347.925356
Be1 -0.00111 -0.00021 -0.00275
Be2 -0.00025 0.00061 -0.00016
Be3 0.00014 0.00018 -0.00082
Be4 -0.00011 0.00060 -0.00105
Be5 0.03096 -0.01580 -0.02601
Be6 0.06804 -0.01357 0.01308
Si1 -0.00169 0.00073 0.00004
Si2 0.00010 0.00135 -0.00108
Cl1 0.00460 -0.00249 0.00721
Cl2 0.01273 0.00339 0.00632
Cl3 0.00104 -0.00024 -0.00008
Cl4 0.00028 0.00020 0.00085
Cl5 -0.00010 -0.00035 0.00004
Cl6 0.00029 -0.00011 -0.00044
Cl7 -0.00069 0.00122 0.00019
Cl8 0.00023 0.00010 -0.00010
Cl9 -0.00020 0.00006 0.00022
Cl10 0.00022 -0.00086 0.00047
Cl11 0.00011 -0.00011 0.00058
Cl12 0.00024 -0.00013 0.00004
Cl13 -0.00041 -0.00069 -0.00022
Cl14 0.00023 -0.00044 -0.00017
Cl15 0.00063 -0.00017 0.00047
Cl16 0.00021 0.00031 0.00154
Cl17 -0.00138 0.00318 0.00296
Cl18 -0.00232 -0.00038 -0.00088
Cl19 0.02960 -0.01549 -0.01301
Cl20 -0.14236 0.04024 0.01282
Cl21 0.00071 0.00071 0.00035
Cl22 -0.00023 -0.00069 0.00063
Cl23 0.00050 -0.00018 0.00005
Cl24 0.00043 -0.00052 -0.00012
Se1 -0.00044 -0.00045 -0.00099

Cl20 moved by -0.01500 0.00000 0.00001; energy -33347.925321
Be1 0.00160 0.00039 0.00196
Be2 0.00066 0.00006 -0.00005
Be3 0.00040 -0.00006 -0.00070
Be4 0.00044 0.00004 0.00108
Be5 -0.03080 0.01645 0.02725
Be6 -0.07395 0.01547 -0.01455
Si1 0.00218 -0.00129 0.00012
Si2 -0.00165 -0.00056 0.00089
Cl1 -0.00448 0.00306 -0.00761
Cl2 -0.01302 -0.00438 -0.00638
Cl3 -0.00160 0.00061 0.00010
Cl4 -0.00012 -0.00009 -0.00054
Cl5 -0.00007 0.00009 -0.00037
Cl6 -0.00011 -0.00011 0.00019
Cl7 -0.00081 0.00136 0.00011
Cl8 -0.00049 0.00014 0.00041
Cl9 -0.00031 0.00012 0.00019
Cl10 0.00011 -0.00080 0.00041
Cl11 0.00000 -0.00004 -0.00004
Cl12 -0.00011 0.00014 0.00002
Cl13 0.00023 -0.00018 -0.00046
Cl14 0.00048 -0.00032 -0.00046
Cl15 0.00089 -0.00011 0.00006
Cl16 -0.00003 0.00047 0.00134
Cl17 0.00122 -0.00284 -0.00302
Cl18 0.00189 -0.00010 0.00100
Cl19 -0.03033 0.01600 0.01312
Cl20 0.14917 -0.04273 -0.01173
Cl21 -0.00079 -0.00063 -0.00029
Cl22 0.00083 0.00079 -0.00105
Cl23 -0.00112 0.00027 -0.00023
Cl24 0.00034 -0.00018 -0.00066
Se1 -0.00065 -0.00105 -0.00012

Cl20 moved by 0.00271 0.01475 -0.00001; energy -33347.926102
Be1 0.00109 0.00262 -0.00249
Be2 0.00015 0.00005 -0.00117
Be3 0.00000 -0.00004 -0.00164
Be4 0.00041 0.00283 -0.00244
Be5 -0.00792 0.02184 0.01849
Be6 -0.00246 0.01378 0.00079
Si1 0.00066 -0.00236 -0.00086
Si2 -0.00066 -0.00074 0.00016
Cl1 -0.00413 -0.00071 -0.00378
Cl2 0.00790 0.00038 0.00549
Cl3 -0.00040 0.00013 0.00077
Cl4 -0.00003 0.00002 0.00066
Cl5 -0.00020 -0.00012 -0.00009
Cl6 0.00018 0.00340 -0.00004
Cl7 -0.00077 0.00132 0.00015
Cl8 -0.00006 0.00153 0.00008
Cl9 -0.00014 0.00010 0.00071
Cl10 0.00029 -0.00080 0.00088
Cl11 0.00004 -0.00024 0.00112
Cl12 0.00024 -0.00007 0.00061
Cl13 -0.00006 -0.00003 -0.00029
Cl14 0.00021 -0.00046 -0.00013
Cl15 0.00074 0.00000 0.00037
Cl16 0.00018 0.00036 0.00169
Cl17 0.00033 0.00692 0.01121
Cl18 -0.00034 -0.00290 -0.00227
Cl19 -0.01007 -0.00273 0.00317
Cl20 0.01434 -0.04716 -0.02904
Cl21 0.00107 0.00327 0.00010
Cl22 0.00012 0.00056 -0.00057
Cl23 -0.00051 0.00012 -0.00007
Cl24 0.00022 -0.00013 -0.00043
Se1 -0.00042 -0.00073 -0.00113

Cl20 moved by -0.00271 -0.01475 0.00001; energy -33347.926104
Be1 -0.00058 -0.00246 0.00170
Be2 0.00026 0.00061 0.00094
Be3 0.00054 0.00017 0.00012
Be4 -0.00011 -0.00218 0.00244
Be5 0.00785 -0.02182 -0.01763
Be6 0.00320 -0.01352 0.00004
Si1 -0.00020 0.00182 0.00106
Si2 -0.00088 0.00153 -0.00034
Cl1 0.00422 0.00125 0.00340
Cl2 -0.00826 -0.00125 -0.00544
Cl3 -0.00018 0.00025 -0.00073
Cl4 0.00019 0.00009 -0.00035
Cl5 0.00003 -0.00014 -0.00024
Cl6 -0.00001 -0.00382 -0.00022
Cl7 -0.00074 0.00126 0.00016
Cl8 -0.00019 -0.00131 0.00021
Cl9 -0.00037 0.00008 -0.00029
Cl10 0.00004 -0.00085 0.00001
Cl11 0.00008 0.00009 -0.00056
Cl12 -0.00011 0.00009 -0.00054
Cl13 -0.00013 -0.00084 -0.00039
Cl14 0.00050 -0.00030 -0.00049
Cl15 0.00078 -0.00029 0.00016
Cl16 0.00000 0.00042 0.00120
Cl17 -0.00045 -0.00637 -0.01095
Cl18 -0.00010 0.00243 0.00246
Cl19 0.00999 0.00268 -0.00340
Cl20 -0.01453 0.04728 0.02804
Cl21 -0.00112 -0.00310 -0.00009
Cl22 0.00048 -0.00045 0.00013
Cl23 -0.00010 -0.00003 -0.00010
Cl24 0.00054 -0.00056 -0.00035
Se1 -0.00067 -0.00077 0.00000

Cl20 moved by 0.00062 0.00328 0.01462; energy -33347.925570
Be1 -0.00062 -0.00129 -0.00402
Be2 -0.00017 -0.00048 -0.00337
Be3 -0.00061 -0.00037 -0.00382
Be4 -0.00199 -0.00100 -0.00442
Be5 -0.02294 0.02678 0.05634
Be6 0.00731 0.00323 0.01929
Si1 0.00055 -0.00128 0.00337
Si2 -0.00023 -0.00080 -0.00032
Cl1 0.00887 -0.00450 0.00707
Cl2 0.00831 0.00269 0.00347
Cl3 -0.00033 0.00091 0.00334
Cl4 0.00005 0.00059 0.00166
Cl5 -0.00101 -0.00084 0.00094
Cl6 0.00048 -0.00012 -0.00132
Cl7 -0.00080 0.00125 0.00019
Cl8 -0.00017 0.00162 -0.00034
Cl9 0.00017 0.00019 0.00179
Cl10 0.00059 -0.00076 0.00187
Cl11 0.00031 0.00068 0.00259
Cl12 0.00080 0.00038 0.00161
Cl13 -0.00012 0.00007 -0.00025
Cl14 -0.00102 -0.00122 0.00100
Cl15 0.00071 0.00017 0.00077
Cl16 0.00032 0.00047 0.00251
Cl17 0.00105 0.01054 0.01096
Cl18 -0.00251 0.00019 0.01654
Cl19 -0.01475 0.00495 -0.00230
Cl20 0.01660 -0.04261 -0.10967
Cl21 -0.00018 -0.00016 -0.00059
Cl22 0.00046 0.00019 -0.00003
Cl23 -0.00074 0.00016 -0.00051
Cl24 0.00013 -0.00010 -0.00037
Se1 0.00147 0.00049 -0.00399

Cl20 moved by -0.00062 -0.00328 -0.01462; energy -33347.925602
Be1 0.00114 0.00150 0.00320
Be2 0.00058 0.00115 0.00314
Be3 0.00115 0.00050 0.00229
Be4 0.00226 0.00162 0.00442
Be5 0.02052 -0.02407 -0.05155
Be6 -0.00739 -0.00266 -0.01853
Si1 -0.00006 0.00073 -0.00319
Si2 -0.00131 0.00158 0.00016
Cl1 -0.00892 0.00517 -0.00752
Cl2 -0.00865 -0.00361 -0.00330
Cl3 -0.00021 -0.00054 -0.00338
Cl4 0.00011 -0.00048 -0.00134
Cl5 0.00084 0.00058 -0.00127
Cl6 -0.00030 -0.00010 0.00106
Cl7 -0.00070 0.00133 0.00012
Cl8 -0.00008 -0.00142 0.00063
Cl9 -0.00068 0.00000 -0.00137
Cl10 -0.00026 -0.00090 -0.00099
Cl11 -0.00019 -0.00082 -0.00203
Cl12 -0.00066 -0.00036 -0.00153
Cl13 -0.00007 -0.00094 -0.00043
Cl14 0.00172 0.00045 -0.00162
Cl15 0.00081 -0.00046 -0.00025
Cl16 -0.00014 0.00032 0.00039
Cl17 -0.00117 -0.00990 -0.01076
Cl18 0.00197 -0.00067 -0.01590
Cl19 0.01469 -0.00492 0.00197
Cl20 -0.01343 0.03945 0.10456
Cl21 0.00009 0.00022 0.00065
Cl22 0.00015 -0.00007 -0.00041
Cl23 0.00012 -0.00007 0.00033
Cl24 0.00062 -0.00059 -0.00042
Se1 -0.00255 -0.00199 0.00286

Cl21 moved by 0.01500 0.00000 -0.00001; energy -33347.925790
Be1 0.00126 -0.00077 0.00003
Be2 0.00061 0.00010 -0.00065
Be3 0.00031 0.00001 -0.00084
Be4 0.00023 -0.00006 0.00023
Be5 -0.00037 -0.00014 0.00065
Be6 -0.00032 -0.00025 0.00006
Si1 0.06520 0.08426 0.02359
Si2 -0.00085 0.00032 -0.00130
Cl1 0.00276 0.00000 -0.00047
Cl2 -0.00016 0.00020 -0.00009
Cl3 -0.00075 0.00064 0.00045
Cl4 -0.00022 0.00013 0.00010
Cl5 -0.00018 -0.00033 -0.00134
Cl6 -0.00323 -0.00195 -0.00266
Cl7 -0.00089 0.00138 0.00004
Cl8 -0.00290 0.00598 -0.00093
Cl9 -0.00027 0.00011 0.00034
Cl10 0.00018 -0.00071 0.00056
Cl11 0.00007 -0.00007 0.00019
Cl12 -0.00001 0.00005 0.00004
Cl13 -0.00003 -0.00030 -0.00012
Cl14 0.00000 -0.00055 -0.00013
Cl15 0.00067 0.00000 0.00071
Cl16 0.00055 0.00074 0.00258
Cl17 -0.00008 0.00065 -0.00079
Cl18 -0.00017 -0.00007 0.00006
Cl19 0.00037 -0.00029 0.00019
Cl20 0.00082 0.00080 -0.00057
Cl21 -0.08558 -0.10172 -0.02709
Cl22 0.00026 -0.00008 0.00025
Cl23 0.02206 0.01339 0.00798
Cl24 0.00051 -0.00037 -0.00023
Se1 0.00015 -0.00111 -0.00085

Cl21 moved by -0.01500 0.00000 0.00001; energy -33347.925794
Be1 -0.00074 0.00097 -0.00084
Be2 -0.00019 0.00057 0.00042
Be3 0.00023 0.00011 -0.00069
Be4 0.00007 0.00069 -0.00023
Be5 0.00053 0.00029 -0.00029
Be6 0.00059 0.00072 0.00070
Si1 -0.06447 -0.08180 -0.02253
Si2 -0.00070 0.00045 0.00114
Cl1 -0.00268 0.00048 0.00002
Cl2 -0.00010 -0.00110 0.00021
Cl3 0.00017 -0.00026 -0.00040
Cl4 0.00038 -0.00002 0.00021
Cl5 -0.00001 0.00006 0.00102
Cl6 0.00337 0.00158 0.00230
Cl7 -0.00061 0.00120 0.00027
Cl8 0.00255 -0.00581 0.00125
Cl9 -0.00023 0.00007 0.00009
Cl10 0.00015 -0.00094 0.00032
Cl11 0.00006 -0.00007 0.00037
Cl12 0.00014 -0.00004 0.00004
Cl13 -0.00015 -0.00056 -0.00056
Cl14 0.00070 -0.00021 -0.00048
Cl15 0.00085 -0.00029 -0.00019
Cl16 -0.00039 0.00004 0.00028
Cl17 -0.00004 -0.00023 0.00083
Cl18 -0.00028 -0.00041 0.00021
Cl19 -0.00058 0.00037 -0.00039
Cl20 -0.00068 -0.00115 0.00021
Cl21 0.08499 0.09870 0.02618
Cl22 0.00034 0.00020 -0.00070
Cl23 -0.02230 -0.01291 -0.00792
Cl24 0.00025 -0.00033 -0.00055
Se1 -0.00122 -0.00036 -0.00028

Cl21 moved by 0.00271 0.01475 -0.00001; energy -33347.924489
Be1 -0.00023 -0.00367 -0.00062
Be2 0.00045 -0.00014 -0.00070
Be3 0.00038 -0.00013 -0.00059
Be4 0.00020 -0.00065 0.00074
Be5 0.00053 -0.00112 0.00144
Be6 -0.00011 -0.00329 0.00115
Si1 0.09720 0.20061 0.04981
Si2 -0.00029 0.00070 -0.00221
Cl1 0.00017 0.00425 0.00042
Cl2 0.00036 0.00173 -0.00037
Cl3 -0.00028 0.00159 0.00087
Cl4 -0.00020 0.00046 0.00048
Cl5 -0.00129 -0.00097 0.00001
Cl6 0.00241 0.01395 0.01265
Cl7 -0.00081 0.00125 0.00014
Cl8 0.00774 0.02140 -0.00622
Cl9 -0.00027 0.00019 0.00030
Cl10 0.00022 -0.00052 0.00043
Cl11 0.00006 -0.00006 0.00001
Cl12 -0.00006 0.00007 -0.00012
Cl13 -0.00006 -0.00049 0.00002
Cl14 -0.00048 -0.00082 0.00033
Cl15 0.00052 0.00009 0.00103
Cl16 -0.00002 0.00122 0.00110
Cl17 -0.00010 0.00121 -0.00143
Cl18 -0.00021 0.00045 -0.00029
Cl19 -0.00099 0.00050 -0.00048
Cl20 0.00084 0.00302 -0.00114
Cl21 -0.11840 -0.24432 -0.06011
Cl22 0.00028 -0.00034 0.00060
Cl23 0.01115 0.00406 0.00451
Cl24 0.00023 -0.00041 -0.00007
Se1 0.00107 0.00018 -0.00170

Cl21 moved by -0.00271 -0.01475 0.00001; energy -33347.924566
Be1 0.00074 0.00390 -0.00017
Be2 -0.00004 0.00081 0.00050
Be3 0.00016 0.00025 -0.00094
Be4 0.00009 0.00127 -0.00074
Be5 -0.00038 0.00126 -0.00110
Be6 0.00036 0.00379 -0.00041
Si1 -0.08851 -0.18760 -0.04518
Si2 -0.00125 0.00007 0.00203
Cl1 -0.00013 -0.00374 -0.00085
Cl2 -0.00062 -0.00264 0.00049
Cl3 -0.00029 -0.00125 -0.00088
Cl4 0.00036 -0.00036 -0.00017
Cl5 0.00108 0.00070 -0.00030
Cl6 -0.00220 -0.01394 -0.01260
Cl7 -0.00070 0.00135 0.00017
Cl8 -0.00777 -0.02053 0.00630
Cl9 -0.00024 0.00000 0.00012
Cl10 0.00011 -0.00114 0.00044
Cl11 0.00006 -0.00008 0.00054
Cl12 0.00020 -0.00006 0.00020
Cl13 -0.00012 -0.00038 -0.00069
Cl14 0.00117 0.00005 -0.00093
Cl15 0.00100 -0.00037 -0.00050
Cl16 0.00021 -0.00041 0.00182
Cl17 -0.00002 -0.00078 0.00147
Cl18 -0.00024 -0.00092 0.00056
Cl19 0.00079 -0.00041 0.00028
Cl20 -0.00074 -0.00346 0.00082
Cl21 0.10980 0.23017 0.05556
Cl22 0.00032 0.00046 -0.00104
Cl23 -0.01162 -0.00402 -0.00462
Cl24 0.00052 -0.00028 -0.00071
Se1 -0.00212 -0.00169 0.00053

Cl21 moved by 0.00062 0.00328 0.01462; energy -33347.925816
Be1 0.00008 -0.00114 -0.00013
Be2 0.00021 0.00041 -0.00052
Be3 0.00015 0.00008 -0.00149
Be4 -0.00017 0.00019 -0.00063
Be5 0.00008 0.00000 0.00180
Be6 -0.00049 -0.00096 0.00128
Si1 0.04420 0.08684 0.04534
Si2 -0.00030 0.00021 -0.00240
Cl1 -0.00016 0.00221 0.00005
Cl2 0.00009 0.00026 -0.00038
Cl3 -0.00035 0.00070 0.00047
Cl4 0.00013 0.00014 0.00020
Cl5 -0.00235 -0.00087 0.00288
Cl6 0.00205 0.02038 0.01026
Cl7 -0.00108 0.00169 0.00011
Cl8 -0.00179 -0.00647 -0.00236
Cl9 -0.00021 0.00006 0.00050
Cl10 0.00025 -0.00099 0.00072
Cl11 0.00013 -0.00003 0.00065
Cl12 0.00011 0.00007 0.00034
Cl13 -0.00004 -0.00026 -0.00006
Cl14 -0.00064 -0.00089 0.00048
Cl15 0.00049 0.00023 0.00127
Cl16 0.00080 0.00066 0.00303
Cl17 -0.00049 -0.00047 0.00176
Cl18 -0.00015 -0.00006 -0.00004
Cl19 0.00022 -0.00009 -0.00037
Cl20 0.00057 0.00061 -0.00104
Cl21 -0.05215 -0.10665 -0.05815
Cl22 0.00027 -0.00028 0.00058
Cl23 0.00857 0.00550 -0.00176
Cl24 0.00028 -0.00036 -0.00010
Se1 0.00172 -0.00073 -0.00231

Cl21 moved by -0.00062 -0.00328 -0.01462; energy -33347.925815
Be1 0.00045 0.00138 -0.00067
Be2 0.00020 0.00026 0.00030
Be3 0.00039 0.00004 -0.00003
Be4 0.00046 0.00042 0.00066
Be5 0.00007 0.00011 -0.00143
Be6 0.00074 0.00147 -0.00057
Si1 -0.04238 -0.08516 -0.04577
Si2 -0.00125 0.00058 0.00225
Cl1 0.00023 -0.00169 -0.00044
Cl2 -0.00034 -0.00117 0.00051
Cl3 -0.00024 -0.00036 -0.00045
Cl4 0.00003 -0.00004 0.00011
Cl5 0.00226 0.00064 -0.00332
Cl6 -0.00188 -0.02012 -0.01030
Cl7 -0.00042 0.00089 0.00020
Cl8 0.00148 0.00658 0.00272
Cl9 -0.00029 0.00013 -0.00008
Cl10 0.00009 -0.00067 0.00016
Cl11 -0.00001 -0.00011 -0.00011
Cl12 0.00003 -0.00006 -0.00027
Cl13 -0.00015 -0.00062 -0.00063
Cl14 0.00137 0.00014 -0.00112
Cl15 0.00104 -0.00052 -0.00075
Cl16 -0.00065 0.00014 -0.00018
Cl17 0.00035 0.00089 -0.00166
Cl18 -0.00030 -0.00041 0.00030
Cl19 -0.00042 0.00018 0.00017
Cl20 -0.00041 -0.00091 0.00068
Cl21 0.05076 0.10413 0.05875
Cl22 0.00033 0.00040 -0.00104
Cl23 -0.00915 -0.00541 0.00149
Cl24 0.00047 -0.00034 -0.00069
Se1 -0.00286 -0.00077 0.00119

Cl22 moved by 0.01500 0.00000 -0.00001; energy -33347.926185
Be1 0.00024 0.00028 -0.00065
Be2 0.00025 0.00040 -0.00024
Be3 -0.00002 0.00033 -0.00077
Be4 0.00002 0.00031 -0.00009
Be5 0.00107 -0.00007 0.00005
Be6 0.00095 0.00042 0.00006
Si1 0.00046 -0.00001 0.00039
Si2 0.02171 -0.00569 0.00751
Cl1 -0.00006 0.00023 -0.00017
Cl2 -0.00013 -0.00062 0.00006
Cl3 -0.00025 0.00017 0.00007
Cl4 0.00008 0.00005 0.00027
Cl5 -0.00022 -0.00016 -0.00030
Cl6 0.00314 0.00002 0.00001
Cl7 -0.00102 0.00170 0.00017
Cl8 -0.00015 0.00012 0.00002
Cl9 -0.00027 0.00001 0.00030
Cl10 0.00016 -0.00086 0.00047
Cl11 0.00017 -0.00034 0.00028
Cl12 0.00045 -0.00002 -0.00004
Cl13 -0.00274 0.00783 -0.00356
Cl14 0.00010 -0.00039 -0.00005
Cl15 -0.00163 0.00137 -0.01003
Cl16 -0.00001 0.00043 0.00137
Cl17 -0.00029 0.00029 -0.00002
Cl18 0.00340 -0.00060 0.00014
Cl19 -0.00047 0.00032 -0.00005
Cl20 -0.00045 -0.00025 0.00001
Cl21 -0.00008 0.00002 0.00000
Cl22 -0.03323 0.00775 -0.00904
Cl23 0.00006 0.00004 0.00001
Cl24 0.00808 -0.01216 0.01408
Se1 0.00067 -0.00088 -0.00026

Cl22 moved by -0.01500 0.00000 0.00001; energy -33347.926176
Be1 0.00030 -0.00009 -0.00012
Be2 0.00017 0.00026 0.00002
Be3 0.00056 -0.00021 -0.00076
Be4 0.00027 0.00031 0.00007
Be5 -0.00093 0.00022 0.00031
Be6 -0.00072 0.00006 0.00069
Si1 0.00004 -0.00057 -0.00017
Si2 -0.02349 0.00745 -0.00887
Cl1 0.00014 0.00034 -0.00023
Cl2 -0.00012 -0.00027 0.00004
Cl3 -0.00033 0.00021 -0.00004
Cl4 0.00007 0.00006 0.00003
Cl5 0.00005 -0.00009 -0.00003
Cl6 -0.00298 -0.00035 -0.00039
Cl7 -0.00049 0.00088 0.00013
Cl8 -0.00011 0.00013 0.00028
Cl9 -0.00024 0.00019 0.00011
Cl10 0.00017 -0.00079 0.00041
Cl11 -0.00005 0.00020 0.00028
Cl12 -0.00032 0.00004 0.00012
Cl13 0.00263 -0.00865 0.00284
Cl14 0.00061 -0.00037 -0.00057
Cl15 0.00322 -0.00162 0.01051
Cl16 0.00019 0.00035 0.00152
Cl17 0.00017 0.00014 0.00006
Cl18 -0.00387 0.00025 0.00020
Cl19 0.00028 -0.00023 -0.00015
Cl20 0.00061 -0.00007 -0.00039
Cl21 0.00000 0.00005 0.00005
Cl22 0.03384 -0.00857 0.00968
Cl23 -0.00068 0.00005 -0.00019
Cl24 -0.00722 0.01129 -0.01464
Se1 -0.00176 -0.00061 -0.00084

Cl22 moved by 0.00271 0.01475 -0.00001; energy -33347.925442
Be1 0.00063 -0.00052 0.00142
Be2 0.00048 0.00012 0.00127
Be3 0.00064 -0.00082 -0.00117
Be4 -0.00034 -0.00278 -0.00123
Be5 -0.00017 -0.00270 -0.00012
Be6 0.00060 -0.00083 0.00060
Si1 0.00034 0.00077 0.00160
Si2 -0.00299 0.10976 -0.10282
Cl1 -0.00005 0.00075 -0.00075
Cl2 -0.00011 0.00065 -0.00128
Cl3 -0.00048 0.00015 -0.00070
Cl4 -0.00002 -0.00001 -0.00063
Cl5 0.00017 -0.00002 -0.00058
Cl6 0.00069 0.00047 0.00002
Cl7 -0.00064 0.00088 0.00006
Cl8 -0.00017 0.00013 -0.00012
Cl9 -0.00023 0.00078 -0.00025
Cl10 0.00009 -0.00071 0.00018
Cl11 -0.00041 0.00051 0.00082
Cl12 0.00011 0.00145 0.00129
Cl13 0.00510 0.02045 -0.01194
Cl14 0.00052 -0.00051 -0.00060
Cl15 -0.00009 -0.00317 -0.00342
Cl16 -0.00024 0.00020 0.00073
Cl17 0.00034 0.00168 0.00024
Cl18 0.00018 0.00336 0.00143
Cl19 0.00031 0.00254 -0.00071
Cl20 -0.00076 0.00047 -0.00014
Cl21 -0.00018 -0.00033 -0.00023
Cl22 0.00209 -0.13403 0.12202
Cl23 0.00008 0.00087 0.00089
Cl24 -0.00510 0.00059 -0.00718
Se1 -0.00041 -0.00011 0.00128

Cl22 moved by -0.00271 -0.01475 0.00001; energy -33347.925422
Be1 -0.00010 0.00071 -0.00220
Be2 -0.00006 0.00055 -0.00150
Be3 -0.00010 0.00093 -0.00039
Be4 0.00065 0.00338 0.00122
Be5 0.00032 0.00283 0.00049
Be6 -0.00035 0.00130 0.00017
Si1 0.00011 -0.00137 -0.00148
Si2 0.00213 -0.11215 0.10873
Cl1 0.00013 -0.00018 0.00034
Cl2 -0.00014 -0.00154 0.00137
Cl3 -0.00011 0.00023 0.00075
Cl4 0.00017 0.00012 0.00094
Cl5 -0.00035 -0.00023 0.00025
Cl6 -0.00052 -0.00069 -0.00028
Cl7 -0.00086 0.00170 0.00025
Cl8 -0.00008 0.00011 0.00045
Cl9 -0.00027 -0.00058 0.00068
Cl10 0.00024 -0.00095 0.00071
Cl11 0.00052 -0.00064 -0.00026
Cl12 0.00001 -0.00139 -0.00116
Cl13 -0.00547 -0.02199 0.01161
Cl14 0.00018 -0.00026 -0.00001
Cl15 0.00165 0.00296 0.00382
Cl16 0.00043 0.00059 0.00216
Cl17 -0.00047 -0.00125 -0.00020
Cl18 -0.00060 -0.00379 -0.00114
Cl19 -0.00049 -0.00235 0.00045
Cl20 0.00089 -0.00078 -0.00025
Cl21 0.00011 0.00042 0.00029
Cl22 -0.00207 0.13769 -0.12872
Cl23 -0.00069 -0.00080 -0.00109
Cl24 0.00587 -0.00119 0.00640
Se1 -0.00066 -0.00138 -0.00241

Cl22 moved by 0.00062 0.00328 0.01462; energy -33347.925450
Be1 -0.00012 0.00020 -0.00223
Be2 -0.00007 0.00030 -0.00168
Be3 0.00024 0.00087 0.00006
Be4 0.00052 0.00171 0.00216
Be5 0.00106 0.00140 0.00143
Be6 -0.00029 0.00032 -0.00144
Si1 -0.00076 -0.00074 -0.00396
Si2 0.00685 -0.08363 0.12783
Cl1 0.00027 0.00014 0.00073
Cl2 -0.00011 -0.00095 0.00202
Cl3 -0.00013 0.00029 0.00083
Cl4 0.00016 0.00021 0.00100
Cl5 -0.00048 -0.00030 0.00089
Cl6 0.00063 0.00153 0.00285
Cl7 -0.00072 0.00167 0.00031
Cl8 0.00002 -0.00044 0.00120
Cl9 -0.00034 -0.00043 0.00055
Cl10 0.00021 -0.00076 0.00058
Cl11 0.00022 -0.00067 -0.00051
Cl12 -0.00012 0.00026 -0.00026
Cl13 0.00025 -0.00113 -0.00433
Cl14 -0.00005 -0.00025 0.00017
Cl15 -0.00508 -0.00763 0.02282
Cl16 0.00078 0.00078 0.00284
Cl17 -0.00043 -0.00037 -0.00078
Cl18 -0.00046 -0.00016 -0.00042
Cl19 -0.00107 -0.00090 0.00051
Cl20 0.00071 -0.00051 0.00010
Cl21 0.00039 0.00068 0.00059
Cl22 -0.00861 0.09843 -0.15626
Cl23 0.00036 0.00171 0.00227
Cl24 0.00770 -0.00983 0.00478
Se1 -0.00155 -0.00177 -0.00467

Cl22 moved by -0.00062 -0.00328 -0.01462; energy -33347.925470
Be1 0.00065 -0.00001 0.00146
Be2 0.00049 0.00037 0.00147
Be3 0.00029 -0.00073 -0.00154
Be4 -0.00025 -0.00105 -0.00216
Be5 -0.00093 -0.00125 -0.00114
Be6 0.00053 0.00015 0.00219
Si1 0.00128 0.00016 0.00419
Si2 -0.00814 0.07922 -0.12421
Cl1 -0.00020 0.00042 -0.00114
Cl2 -0.00013 0.00008 -0.00198
Cl3 -0.00045 0.00008 -0.00080
Cl4 0.00000 -0.00010 -0.00071
Cl5 0.00031 0.00005 -0.00122
Cl6 -0.00047 -0.00180 -0.00315
Cl7 -0.00078 0.00090 -0.00001
Cl8 -0.00028 0.00070 -0.00090
Cl9 -0.00016 0.00062 -0.00015
Cl10 0.00012 -0.00089 0.00029
Cl11 -0.00009 0.00053 0.00106
Cl12 0.00027 -0.00022 0.00034
Cl13 -0.00040 0.00040 0.00355
Cl14 0.00076 -0.00050 -0.00080
Cl15 0.00637 0.00714 -0.02168
Cl16 -0.00060 0.00000 0.00005
Cl17 0.00031 0.00079 0.00084
Cl18 0.00002 -0.00035 0.00070
Cl19 0.00087 0.00101 -0.00070
Cl20 -0.00057 0.00021 -0.00046
Cl21 -0.00048 -0.00061 -0.00054
Cl22 0.00909 -0.09288 0.15168
Cl23 -0.00100 -0.00170 -0.00253
Cl24 -0.00685 0.00900 -0.00558
Se1 0.00043 0.00026 0.00356

Cl23 moved by 0.01500 0.00000 -0.00001; energy -33347.924450
Be1 0.00145 0.00043 0.00071
Be2 0.00032 0.00045 -0.00076
Be3 0.00019 0.00019 -0.00146
Be4 0.00042 0.00048 -0.00036
Be5 -0.00115 0.00116 0.00033
Be6 -0.00123 0.00126 0.00067
Si1 0.21030 -0.03645 0.04386
Si2 -0.00187 -0.00063 -0.00171
Cl1 -0.00026 0.00013 -0.00066
Cl2 0.00016 0.00009 -0.00036
Cl3 -0.00077 0.00015 0.00015
Cl4 0.00012 -0.00011 -0.00007
Cl5 -0.00071 -0.00028 0.00026
Cl6 0.02162 -0.00801 -0.00617
Cl7 -0.00084 0.00122 0.00011
Cl8 0.00809 -0.00718 0.00891
Cl9 -0.00021 -0.00004 0.00054
Cl10 0.00019 -0.00098 0.00084
Cl11 0.00009 -0.00006 0.00044
Cl12 0.00002 0.00004 0.00037
Cl13 0.00005 0.00013 0.00005
Cl14 0.00017 -0.00042 -0.00038
Cl15 0.00073 0.00008 0.00071
Cl16 -0.00163 -0.00019 0.00105
Cl17 -0.00015 -0.00004 0.00023
Cl18 -0.00022 -0.00039 0.00019
Cl19 0.00039 -0.00082 -0.00021
Cl20 0.00088 -0.00051 -0.00058
Cl21 0.02198 0.00741 0.00639
Cl22 0.00067 0.00038 0.00038
Cl23 -0.26113 0.04296 -0.05218
Cl24 0.00099 -0.00036 -0.00034
Se1 0.00134 -0.00007 -0.00095

Cl23 moved by -0.01500 0.00000 0.00001; energy -33347.924370
Be1 -0.00093 -0.00023 -0.00151
Be2 0.00010 0.00021 0.00053
Be3 0.00034 -0.00007 -0.00007
Be4 -0.00013 0.00015 0.00035
Be5 0.00133 -0.00100 0.00005
Be6 0.00149 -0.00079 0.00006
Si1 -0.22686 0.03957 -0.04815
Si2 0.00036 0.00144 0.00156
Cl1 0.00035 0.00045 0.00028
Cl2 -0.00041 -0.00098 0.00048
Cl3 0.00019 0.00023 -0.00011
Cl4 0.00004 0.00022 0.00038
Cl5 0.00053 0.00002 -0.00058
Cl6 -0.02176 0.00805 0.00611
Cl7 -0.00067 0.00136 0.00020
Cl8 -0.00838 0.00754 -0.00874
Cl9 -0.00030 0.00023 -0.00012
Cl10 0.00014 -0.00068 0.00005
Cl11 0.00003 -0.00008 0.00012
Cl12 0.00011 -0.00002 -0.00029
Cl13 -0.00025 -0.00102 -0.00076
Cl14 0.00053 -0.00034 -0.00024
Cl15 0.00079 -0.00038 -0.00020
Cl16 0.00180 0.00096 0.00187
Cl17 0.00003 0.00045 -0.00018
Cl18 -0.00024 -0.00008 0.00007
Cl19 -0.00062 0.00094 0.00000
Cl20 -0.00073 0.00020 0.00021
Cl21 -0.02238 -0.00760 -0.00656
Cl22 -0.00007 -0.00027 -0.00084
Cl23 0.27824 -0.04673 0.05667
Cl24 -0.00025 -0.00034 -0.00045
Se1 -0.00243 -0.00142 -0.00019

Cl23 moved by 0.00271 0.01475 -0.00001; energy -33347.926190
Be1 -0.00001 -0.00104 -0.00030
Be2 0.00030 0.00013 -0.00024
Be3 0.00031 -0.00002 -0.00061
Be4 0.00023 0.00029 0.00012
Be5 0.00057 0.00012 0.00043
Be6 0.00001 -0.00092 0.00011
Si1 0.00437 0.02145 -0.00152
Si2 -0.00059 0.00115 -0.00046
Cl1 0.00057 0.00321 0.00071
Cl2 0.00066 0.00237 -0.00049
Cl3 -0.00032 0.00031 0.00018
Cl4 -0.00005 0.00026 0.00032
Cl5 -0.00033 -0.00032 -0.00011
Cl6 -0.00638 -0.00239 0.00252
Cl7 -0.00075 0.00122 0.00012
Cl8 -0.01032 0.00176 -0.00758
Cl9 -0.00027 0.00015 0.00019
Cl10 0.00018 -0.00071 0.00039
Cl11 0.00004 -0.00008 0.00021
Cl12 0.00005 -0.00001 -0.00001
Cl13 -0.00016 -0.00068 -0.00068
Cl14 0.00022 -0.00045 -0.00023
Cl15 0.00070 -0.00022 0.00035
Cl16 0.00000 0.00058 0.00112
Cl17 -0.00016 0.00017 0.00005
Cl18 -0.00031 -0.00019 -0.00002
Cl19 -0.00033 0.00264 -0.00091
Cl20 0.00001 -0.00011 -0.00016
Cl21 0.01680 0.00305 0.00574
Cl22 0.00037 0.00098 0.00145
Cl23 -0.00559 -0.03174 0.00034
Cl24 0.00036 -0.00041 -0.00033
Se1 -0.00016 -0.00055 -0.00068

Cl23 moved by -0.00271 -0.01475 0.00001; energy -33347.926189
Be1 0.00055 0.00125 -0.00049
Be2 0.00011 0.00053 0.00000
Be3 0.00023 0.00014 -0.00093
Be4 0.00007 0.00034 -0.00012
Be5 -0.00042 0.00003 -0.00005
Be6 0.00023 0.00141 0.00063
Si1 -0.00241 -0.02234 0.00209
Si2 -0.00096 -0.00039 0.00028
Cl1 -0.00049 -0.00273 -0.00116
Cl2 -0.00087 -0.00316 0.00058
Cl3 -0.00026 0.00006 -0.00013
Cl4 0.00021 -0.00015 -0.00001
Cl5 0.00016 0.00007 -0.00021
Cl6 0.00666 0.00208 -0.00280
Cl7 -0.00075 0.00137 0.00018
Cl8 0.01003 -0.00156 0.00783
Cl9 -0.00024 0.00003 0.00024
Cl10 0.00015 -0.00095 0.00049
Cl11 0.00008 -0.00006 0.00035
Cl12 0.00008 0.00002 0.00009
Cl13 -0.00002 -0.00018 0.00000
Cl14 0.00048 -0.00032 -0.00039
Cl15 0.00082 -0.00006 0.00018
Cl16 0.00017 0.00020 0.00179
Cl17 0.00004 0.00024 -0.00001
Cl18 -0.00014 -0.00029 0.00029
Cl19 0.00013 -0.00267 0.00074
Cl20 0.00016 -0.00021 -0.00022
Cl21 -0.01708 -0.00299 -0.00577
Cl22 0.00024 -0.00081 -0.00184
Cl23 0.00358 0.03233 -0.00074
Cl24 0.00039 -0.00029 -0.00045
Se1 -0.00091 -0.00095 -0.00046

Cl23 moved by 0.00062 0.00328 0.01462; energy -33347.926095
Be1 0.00030 0.00000 0.00023
Be2 0.00006 0.00054 -0.00074
Be3 0.00017 0.00017 -0.00165
Be4 0.00008 0.00012 -0.00045
Be5 -0.00027 0.00017 0.00055
Be6 0.00005 0.00037 0.00158
Si1 0.04501 -0.00543 0.03333
Si2 -0.00117 0.00010 -0.00220
Cl1 0.00015 0.00202 0.00022
Cl2 -0.00006 -0.00056 -0.00060
Cl3 -0.00048 0.00016 0.00007
Cl4 0.00028 0.00003 0.00017
Cl5 -0.00041 -0.00020 0.00004
Cl6 -0.01222 0.00440 0.00022
Cl7 -0.00086 0.00154 0.00022
Cl8 0.01150 -0.00855 0.00475
Cl9 -0.00018 -0.00004 0.00061
Cl10 0.00024 -0.00104 0.00082
Cl11 0.00012 -0.00002 0.00058
Cl12 0.00004 0.00010 0.00039
Cl13 -0.00021 -0.00006 0.00267
Cl14 -0.00006 -0.00060 0.00029
Cl15 0.00055 0.00022 0.00120
Cl16 -0.00008 0.00051 0.00440
Cl17 -0.00004 0.00026 -0.00004
Cl18 -0.00014 -0.00011 0.00017
Cl19 0.00007 -0.00072 -0.00036
Cl20 0.00020 -0.00016 -0.00061
Cl21 0.01148 0.00381 -0.00129
Cl22 0.00042 0.00126 0.00237
Cl23 -0.05480 0.00310 -0.04452
Cl24 0.00065 -0.00039 -0.00020
Se1 -0.00040 -0.00100 -0.00225

Cl23 moved by -0.00062 -0.00328 -0.01462; energy -33347.926102
Be1 0.00023 0.00020 -0.00102
Be2 0.00035 0.00012 0.00049
Be3 0.00037 -0.00005 0.00011
Be4 0.00022 0.00051 0.00044
Be5 0.00041 -0.00001 -0.00018
Be6 0.00019 0.00012 -0.00081
Si1 -0.04408 0.00489 -0.03235
Si2 -0.00039 0.00067 0.00202
Cl1 -0.00007 -0.00150 -0.00065
Cl2 -0.00019 -0.00035 0.00071
Cl3 -0.00011 0.00022 -0.00003
Cl4 -0.00013 0.00008 0.00014
Cl5 0.00023 -0.00005 -0.00036
Cl6 0.01240 -0.00462 -0.00052
Cl7 -0.00065 0.00105 0.00009
Cl8 -0.01186 0.00894 -0.00446
Cl9 -0.00032 0.00022 -0.00019
Cl10 0.00010 -0.00062 0.00007
Cl11 0.00000 -0.00012 -0.00003
Cl12 0.00009 -0.00008 -0.00031
Cl13 0.00001 -0.00081 -0.00320
Cl14 0.00075 -0.00017 -0.00091
Cl15 0.00097 -0.00050 -0.00066
Cl16 0.00030 0.00029 -0.00160
Cl17 -0.00009 0.00015 0.00008
Cl18 -0.00031 -0.00037 0.00010
Cl19 -0.00027 0.00081 0.00014
Cl20 -0.00004 -0.00017 0.00023
Cl21 -0.01159 -0.00375 0.00142
Cl22 0.00019 -0.00107 -0.00273
Cl23 0.05384 -0.00323 0.04346
Cl24 0.00011 -0.00030 -0.00058
Se1 -0.00067 -0.00050 0.00108

Cl24 moved by 0.01500 0.00000 -0.00001; energy -33347.924414
Be1 0.00015 0.00020 -0.00112
Be2 0.00042 0.00046 -0.00058
Be3 -0.00098 0.00113 -0.00065
Be4 -0.00113 0.00134 0.00043
Be5 0.00123 0.00039 0.00132
Be6 0.00025 0.00034 -0.00025
Si1 -0.00142 0.00061 0.00001
Si2 0.21543 -0.03466 0.05115
Cl1 0.00009 0.00017 0.00011
Cl2 -0.00009 -0.00063 0.00047
Cl3 -0.00025 0.00021 0.00022
Cl4 0.00007 0.00009 0.00051
Cl5 -0.00049 -0.00018 -0.00022
Cl6 0.00120 -0.00096 -0.00073
Cl7 -0.00169 0.00270 0.00001
Cl8 0.00011 0.00010 -0.00018
Cl9 -0.00033 -0.00015 0.00048
Cl10 0.00018 -0.00088 0.00051
Cl11 0.00056 -0.00099 0.00015
Cl12 0.00086 -0.00035 -0.00037
Cl13 0.02048 0.00715 0.00637
Cl14 0.00018 0.00008 0.00046
Cl15 0.02178 -0.00733 -0.00548
Cl16 -0.00004 0.00056 0.00152
Cl17 -0.00035 0.00010 -0.00048
Cl18 0.00003 0.00025 -0.00029
Cl19 -0.00060 0.00002 0.00002
Cl20 0.00013 -0.00033 -0.00041
Cl21 0.00009 -0.00014 -0.00004
Cl22 0.00794 -0.00686 0.00841
Cl23 0.00031 -0.00008 0.00019
Cl24 -0.26661 0.03967 -0.06141
Se1 0.00254 -0.00205 -0.00014

Cl24 moved by -0.01500 0.00000 0.00001; energy -33347.924313
Be1 0.00037 0.00000 0.00033
Be2 -0.00001 0.00021 0.00033
Be3 0.00155 -0.00099 -0.00088
Be4 0.00144 -0.00072 -0.00045
Be5 -0.00110 -0.00024 -0.00094
Be6 -0.00001 0.00014 0.00100
Si1 0.00190 -0.00119 0.00020
Si2 -0.23423 0.03899 -0.05645
Cl1 -0.00001 0.00039 -0.00051
Cl2 -0.00017 -0.00027 -0.00036
Cl3 -0.00033 0.00017 -0.00018
Cl4 0.00009 0.00002 -0.00020
Cl5 0.00032 -0.00007 -0.00010
Cl6 -0.00101 0.00072 0.00045
Cl7 0.00021 -0.00015 0.00026
Cl8 -0.00036 0.00015 0.00048
Cl9 -0.00018 0.00032 -0.00005
Cl10 0.00015 -0.00078 0.00038
Cl11 -0.00046 0.00088 0.00040
Cl12 -0.00073 0.00037 0.00045
Cl13 -0.02099 -0.00827 -0.00728
Cl14 0.00051 -0.00086 -0.00109
Cl15 -0.02056 0.00733 0.00624
Cl16 0.00023 0.00022 0.00137
Cl17 0.00023 0.00033 0.00053
Cl18 -0.00048 -0.00072 0.00055
Cl19 0.00040 0.00007 -0.00023
Cl20 0.00003 0.00001 0.00003
Cl21 -0.00017 0.00021 0.00009
Cl22 -0.00735 0.00708 -0.00899
Cl23 -0.00093 0.00017 -0.00037
Cl24 0.28530 -0.04410 0.06597
Se1 -0.00368 0.00059 -0.00099

Cl24 moved by 0.00271 0.01475 -0.00001; energy -33347.926184
Be1 0.00029 0.00001 -0.00024
Be2 0.00029 0.00035 -0.00005
Be3 0.00079 0.00019 -0.00049
Be4 0.00006 -0.00076 -0.00025
Be5 -0.00015 -0.00102 0.00021
Be6 0.00023 0.00002 0.00024
Si1 0.00008 -0.00001 -0.00005
Si2 0.00634 0.02123 -0.00119
Cl1 0.00003 0.00035 -0.00022
Cl2 -0.00011 -0.00030 0.00000
Cl3 -0.00031 0.00018 -0.00004
Cl4 0.00008 0.00004 0.00011
Cl5 -0.00011 -0.00016 -0.00012
Cl6 0.00011 -0.00027 -0.00023
Cl7 -0.00063 0.00101 -0.00024
Cl8 -0.00010 0.00007 0.00020
Cl9 -0.00037 0.00001 0.00026
Cl10 0.00007 -0.00077 0.00029
Cl11 -0.00019 0.00284 -0.00066
Cl12 0.00000 0.00004 0.00005
Cl13 0.01671 0.00280 0.00578
Cl14 0.00044 0.00102 0.00134
Cl15 -0.00480 -0.00234 0.00281
Cl16 0.00014 0.00032 0.00157
Cl17 0.00043 0.00266 0.00070
Cl18 0.00051 0.00245 -0.00037
Cl19 -0.00013 0.00020 0.00007
Cl20 -0.00008 0.00005 -0.00003
Cl21 -0.00004 -0.00006 0.00002
Cl22 -0.00988 0.00179 -0.00837
Cl23 -0.00021 -0.00004 -0.00007
Cl24 -0.00898 -0.03157 -0.00006
Se1 -0.00048 -0.00032 -0.00096

Cl24 moved by -0.00271 -0.01475 0.00001; energy -33347.926192
Be1 0.00023 0.00019 -0.00056
Be2 0.00013 0.00032 -0.00019
Be3 -0.00026 -0.00006 -0.00103
Be4 0.00023 0.00139 0.00024
Be5 0.00031 0.00117 0.00016
Be6 0.00001 0.00046 0.00051
Si1 0.00040 -0.00057 0.00026
Si2 -0.00634 -0.02070 0.00145
Cl1 0.00005 0.00021 -0.00018
Cl2 -0.00014 -0.00060 0.00012
Cl3 -0.00027 0.00019 0.00008
Cl4 0.00008 0.00007 0.00020
Cl5 -0.00006 -0.00010 -0.00020
Cl6 0.00008 0.00002 -0.00003
Cl7 -0.00087 0.00159 0.00054
Cl8 -0.00016 0.00018 0.00011
Cl9 -0.00014 0.00017 0.00016
Cl10 0.00026 -0.00088 0.00059
Cl11 0.00031 -0.00312 0.00126
Cl12 0.00014 -0.00002 0.00002
Cl13 -0.01709 -0.00369 -0.00656
Cl14 0.00027 -0.00173 -0.00190
Cl15 0.00642 0.00199 -0.00229
Cl16 0.00005 0.00047 0.00133
Cl17 -0.00055 -0.00230 -0.00070
Cl18 -0.00092 -0.00282 0.00061
Cl19 -0.00007 -0.00011 -0.00028
Cl20 0.00024 -0.00038 -0.00035
Cl21 -0.00004 0.00013 0.00003
Cl22 0.01045 -0.00171 0.00786
Cl23 -0.00041 0.00013 -0.00011
Cl24 0.00826 0.03130 -0.00101
Se1 -0.00060 -0.00119 -0.00016

Cl24 moved by 0.00062 0.00328 0.01462; energy -33347.926056
Be1 0.00014 0.00023 -0.00129
Be2 0.00015 0.00011 -0.00046
Be3 -0.00012 0.00017 -0.00030
Be4 0.00004 0.00052 0.00127
Be5 0.00012 -0.00001 0.00074
Be6 -0.00005 0.00043 -0.00038
Si1 0.00005 -0.00091 -0.00146
Si2 0.05198 -0.00595 0.03627
Cl1 0.00012 0.00014 0.00023
Cl2 -0.00005 -0.00063 0.00049
Cl3 -0.00023 0.00023 0.00032
Cl4 0.00004 0.00015 0.00049
Cl5 -0.00065 -0.00037 0.00018
Cl6 -0.00069 0.00044 0.00264
Cl7 -0.00164 0.00180 0.00437
Cl8 -0.00011 -0.00012 0.00087
Cl9 -0.00022 0.00018 0.00011
Cl10 0.00020 -0.00059 0.00041
Cl11 0.00026 -0.00094 -0.00003
Cl12 0.00023 -0.00003 -0.00043
Cl13 0.01193 0.00362 -0.00137
Cl14 0.00005 0.00131 0.00196
Cl15 -0.01028 0.00406 0.00052
Cl16 0.00046 0.00070 0.00239
Cl17 0.00004 0.00160 0.00028
Cl18 -0.00019 -0.00043 -0.00043
Cl19 -0.00030 0.00002 0.00001
Cl20 0.00031 -0.00020 -0.00012
Cl21 0.00012 0.00031 0.00025
Cl22 0.01199 -0.00877 0.00464
Cl23 -0.00023 0.00007 0.00010
Cl24 -0.06391 0.00440 -0.04935
Se1 0.00044 -0.00152 -0.00291

Cl24 moved by -0.00062 -0.00328 -0.01462; energy -33347.926075
Be1 0.00039 -0.00003 0.00049
Be2 0.00027 0.00056 0.00021
Be3 0.00065 -0.00004 -0.00123
Be4 0.00025 0.00011 -0.00125
Be5 0.00003 0.00015 -0.00036
Be6 0.00029 0.00005 0.00112
Si1 0.00044 0.00033 0.00163
Si2 -0.05332 0.00684 -0.03560
Cl1 -0.00004 0.00042 -0.00062
Cl2 -0.00020 -0.00027 -0.00037
Cl3 -0.00035 0.00015 -0.00027
Cl4 0.00011 -0.00004 -0.00017
Cl5 0.00047 0.00011 -0.00051
Cl6 0.00091 -0.00067 -0.00301
Cl7 0.00010 0.00078 -0.00386
Cl8 -0.00015 0.00037 -0.00055
Cl9 -0.00029 0.00000 0.00031
Cl10 0.00013 -0.00107 0.00048
Cl11 -0.00013 0.00080 0.00057
Cl12 -0.00009 0.00004 0.00050
Cl13 -0.01218 -0.00452 0.00076
Cl14 0.00066 -0.00199 -0.00251
Cl15 0.01182 -0.00433 -0.00003
Cl16 -0.00027 0.00009 0.00051
Cl17 -0.00017 -0.00122 -0.00027
Cl18 -0.00027 -0.00005 0.00069
Cl19 0.00009 0.00007 -0.00021
Cl20 -0.00015 -0.00012 -0.00026
Cl21 -0.00019 -0.00023 -0.00019
Cl22 -0.01151 0.00906 -0.00511
Cl23 -0.00039 0.00002 -0.00027
Cl24 0.06460 -0.00538 0.04757
Se1 -0.00150 0.00000 0.00178

Se1 moved by 0.01500 0.00000 -0.00001; energy -33347.925011
Be1 -0.00289 0.00448 0.00079
Be2 -0.00536 0.00300 0.00086
Be3 0.00476 0.00178 0.00658
Be4 0.00119 0.00172 -0.00329
Be5 -0.00069 0.00117 -0.00402
Be6 0.00061 0.00121 -0.00267
Si1 -0.00241 -0.00291 -0.00610
Si2 -0.01106 0.00395 0.00200
Cl1 -0.00027 -0.00152 0.00118
Cl2 -0.00019 -0.00126 0.00047
Cl3 0.00157 -0.00240 -0.00017
Cl4 0.00301 -0.00105 -0.00172
Cl5 0.03293 0.01342 -0.01756
Cl6 -0.00027 0.00070 0.00157
Cl7 0.05020 -0.06028 -0.00191
Cl8 0.00109 0.00052 0.00243
Cl9 -0.00008 -0.00083 -0.00213
Cl10 0.00298 -0.00163 -0.00286
Cl11 -0.00288 -0.00103 0.00039
Cl12 0.00002 -0.00053 -0.00122
Cl13 0.00079 -0.00132 -0.00093
Cl14 0.05197 0.01776 -0.02091
Cl15 0.00790 -0.00255 -0.00038
Cl16 0.04818 0.01561 0.05963
Cl17 0.00012 -0.00067 0.00171
Cl18 -0.00003 -0.00177 0.00262
Cl19 0.00024 0.00011 0.00127
Cl20 0.00019 -0.00005 0.00185
Cl21 0.00065 0.00153 0.00200
Cl22 0.00151 -0.00004 -0.00126
Cl23 0.00157 0.00008 -0.00004
Cl24 0.00349 -0.00085 0.00059
Se1 -0.18883 0.01366 -0.01879

Se1 moved by -0.01500 0.00000 0.00001; energy -33347.925026
Be1 0.00342 -0.00429 -0.00158
Be2 0.00580 -0.00234 -0.00107
Be3 -0.00425 -0.00166 -0.00813
Be4 -0.00090 -0.00109 0.00330
Be5 0.00083 -0.00102 0.00438
Be6 -0.00038 -0.00074 0.00342
Si1 0.00290 0.00233 0.00631
Si2 0.00956 -0.00322 -0.00220
Cl1 0.00034 0.00210 -0.00159
Cl2 -0.00006 0.00036 -0.00036
Cl3 -0.00215 0.00279 0.00021
Cl4 -0.00286 0.00116 0.00202
Cl5 -0.03603 -0.01491 0.01866
Cl6 0.00045 -0.00093 -0.00184
Cl7 -0.05130 0.06073 0.00212
Cl8 -0.00133 -0.00027 -0.00214
Cl9 -0.00040 0.00102 0.00256
Cl10 -0.00269 0.00002 0.00375
Cl11 0.00300 0.00088 0.00016
Cl12 0.00013 0.00055 0.00130
Cl13 -0.00098 0.00046 0.00026
Cl14 -0.04921 -0.01724 0.01877
Cl15 -0.00646 0.00229 0.00089
Cl16 -0.04776 -0.01433 -0.05493
Cl17 -0.00024 0.00108 -0.00167
Cl18 -0.00043 0.00129 -0.00235
Cl19 -0.00045 -0.00001 -0.00147
Cl20 -0.00003 -0.00027 -0.00222
Cl21 -0.00073 -0.00146 -0.00196
Cl22 -0.00091 0.00016 0.00082
Cl23 -0.00220 0.00001 -0.00015
Cl24 -0.00274 0.00017 -0.00137
Se1 0.18804 -0.01362 0.01609

Se1 moved by 0.00271 0.01475 -0.00001; energy -33347.924783
Be1 -0.00113 0.00461 0.00037
Be2 0.00279 0.01447 0.00192
Be3 0.00271 0.01155 -0.00471
Be4 -0.00086 0.00221 -0.00164
Be5 -0.00051 0.00100 -0.00290
Be6 -0.00003 0.00212 -0.00321
Si1 -0.00116 -0.00258 -0.00102
Si2 -0.00106 0.00055 0.00289
Cl1 -0.00024 -0.00247 0.00156
Cl2 -0.00021 -0.00177 0.00074
Cl3 0.00127 -0.00253 -0.00177
Cl4 0.00056 -0.00284 -0.00175
Cl5 0.02630 0.02995 -0.01956
Cl6 0.00025 0.00012 -0.00003
Cl7 -0.05244 0.12830 0.00128
Cl8 0.00040 0.00121 0.00058
Cl9 -0.00223 -0.00775 0.00116
Cl10 -0.00414 -0.00622 0.00359
Cl11 0.00052 -0.00217 0.00057
Cl12 0.00106 -0.00134 0.00047
Cl13 -0.00020 -0.00057 -0.00061
Cl14 0.02336 0.02251 -0.01126
Cl15 0.00305 -0.00058 0.00153
Cl16 0.02421 0.02941 0.04085
Cl17 0.00018 -0.00061 0.00128
Cl18 0.00000 -0.00162 0.00187
Cl19 0.00014 0.00011 0.00139
Cl20 0.00040 -0.00018 0.00143
Cl21 -0.00028 0.00131 0.00020
Cl22 0.00039 0.00070 -0.00157
Cl23 0.00069 0.00013 -0.00037
Cl24 -0.00035 0.00023 -0.00106
Se1 -0.02343 -0.21726 -0.01221

Se1 moved by -0.00271 -0.01475 0.00001; energy -33347.924775
Be1 0.00165 -0.00440 -0.00110
Be2 -0.00238 -0.01375 -0.00211
Be3 -0.00219 -0.01142 0.00309
Be4 0.00114 -0.00159 0.00161
Be5 0.00066 -0.00086 0.00327
Be6 0.00027 -0.00166 0.00397
Si1 0.00165 0.00199 0.00118
Si2 -0.00056 0.00027 -0.00304
Cl1 0.00032 0.00304 -0.00199
Cl2 -0.00005 0.00088 -0.00064
Cl3 -0.00186 0.00289 0.00178
Cl4 -0.00039 0.00294 0.00201
Cl5 -0.02771 -0.03044 0.01987
Cl6 -0.00008 -0.00035 -0.00023
Cl7 0.05537 -0.13355 -0.00168
Cl8 -0.00065 -0.00096 -0.00026
Cl9 0.00174 0.00796 -0.00072
Cl10 0.00434 0.00483 -0.00266
Cl11 -0.00039 0.00204 0.00003
Cl12 -0.00092 0.00136 -0.00036
Cl13 0.00002 -0.00032 -0.00008
Cl14 -0.02151 -0.02281 0.00977
Cl15 -0.00152 0.00028 -0.00106
Cl16 -0.02355 -0.02887 -0.03697
Cl17 -0.00030 0.00103 -0.00122
Cl18 -0.00045 0.00115 -0.00159
Cl19 -0.00034 -0.00002 -0.00160
Cl20 -0.00024 -0.00014 -0.00180
Cl21 0.00021 -0.00124 -0.00014
Cl22 0.00022 -0.00058 0.00112
Cl23 -0.00132 -0.00004 0.00020
Cl24 0.00113 -0.00093 0.00031
Se1 0.01768 0.22328 0.01102

Se1 moved by 0.00062 0.00328 0.01462; energy -33347.924613
Be1 -0.00084 -0.00087 -0.00291
Be2 -0.00204 0.00062 -0.00685
Be3 -0.00100 -0.00009 -0.00625
Be4 0.00085 -0.00137 0.00334
Be5 0.00107 -0.00037 0.00660
Be6 0.00138 0.00103 0.00602
Si1 -0.00152 -0.00012 0.01272
Si2 -0.00401 0.00567 0.01838
Cl1 0.00038 0.00146 -0.00119
Cl2 -0.00048 -0.00102 -0.00071
Cl3 0.00054 0.00101 0.00232
Cl4 0.00064 -0.00134 0.00286
Cl5 -0.02035 -0.01011 0.03004
Cl6 0.00185 -0.00167 -0.00433
Cl7 -0.01402 0.03080 0.02031
Cl8 0.00022 0.00217 -0.00449
Cl9 0.00031 -0.00076 0.00303
Cl10 0.00006 0.00133 0.00555
Cl11 0.00135 0.00061 0.00051
Cl12 -0.00085 0.00083 0.00063
Cl13 -0.00102 -0.00366 -0.00299
Cl14 -0.01098 -0.00271 0.01997
Cl15 0.00659 -0.00183 -0.00330
Cl16 0.06879 0.03877 0.15821
Cl17 -0.00056 0.00074 -0.00243
Cl18 -0.00060 0.00124 -0.00247
Cl19 -0.00056 -0.00042 -0.00303
Cl20 -0.00028 -0.00065 -0.00313
Cl21 -0.00038 -0.00073 -0.00144
Cl22 0.00060 0.00198 -0.00504
Cl23 -0.00045 0.00002 -0.00180
Cl24 0.00061 -0.00069 -0.00279
Se1 -0.02531 -0.05984 -0.23534

Se1 moved by -0.00062 -0.00328 -0.01462; energy -33347.924691
Be1 0.00133 0.00108 0.00205
Be2 0.00241 0.00004 0.00655
Be3 0.00153 0.00024 0.00479
Be4 -0.00056 0.00201 -0.00327
Be5 -0.00091 0.00052 -0.00621
Be6 -0.00114 -0.00053 -0.00527
Si1 0.00197 -0.00048 -0.01248
Si2 0.00252 -0.00497 -0.01868
Cl1 -0.00029 -0.00089 0.00080
Cl2 0.00023 0.00010 0.00085
Cl3 -0.00111 -0.00063 -0.00224
Cl4 -0.00046 0.00141 -0.00252
Cl5 0.01971 0.00966 -0.03043
Cl6 -0.00166 0.00143 0.00406
Cl7 0.01275 -0.02841 -0.01958
Cl8 -0.00046 -0.00191 0.00477
Cl9 -0.00079 0.00094 -0.00262
Cl10 0.00027 -0.00296 -0.00469
Cl11 -0.00123 -0.00076 0.00001
Cl12 0.00099 -0.00083 -0.00058
Cl13 0.00084 0.00281 0.00232
Cl14 0.01207 0.00231 -0.02072
Cl15 -0.00531 0.00146 0.00350
Cl16 -0.06312 -0.03463 -0.14476
Cl17 0.00044 -0.00031 0.00245
Cl18 0.00015 -0.00172 0.00272
Cl19 0.00035 0.00052 0.00282
Cl20 0.00044 0.00033 0.00275
Cl21 0.00029 0.00081 0.00149
Cl22 0.00000 -0.00186 0.00461
Cl23 -0.00015 0.00007 0.00160
Cl24 0.00012 0.00000 0.00202
Se1 0.01882 0.05515 0.22389
```

The force constants are Φ(iα, jβ) = −ΔF(jβ)/Δu(iα), with the forces at rest taken off. In the first cell the force on Be1 changes by -0.12342 eV/Å along its shift, so its spring that way is 0.12342/0.015 = 8.228 eV/Å² from this one sense. The two senses are averaged, and symmetry supplies the other atoms.

An exact Φ is symmetric, and each row sums to zero over the atoms, since moving the whole crystal costs nothing. The raw one is asymmetric by 0.00066 eV/Å² in root mean square and 0.011 at most, and its sums miss zero by up to 0.00031. Both faults were taken out. That repair, weighted by the masses and applied to a mode's eigenvector, measures the mode's noise, which is taken as no less than the root-mean-square asymmetry divided by the mode's mean mass, weighted by the squared displacements. For the lowest mode its size is 4.56e-05 eV/Å²/amu, which is worth 521.47 × √4.56e-05 = 3.5 cm⁻¹. A mode whose frequency is under its own noise can't be told from zero.

Each site's own block of Φ gives the springs that hold it when all other atoms stand still, and the frequencies at which it would rattle alone:

| Site | Atoms | Principal springs (eV/Å²) | Lone frequencies (cm⁻¹) |
| --- | --- | --- | --- |
| Be1 | 1 | 7.59 7.98 12.01 | 479 491 602 |
| Be2 | 1 | 7.41 8.07 11.97 | 473 494 601 |
| Be3 | 1 | 7.45 8.07 11.93 | 474 494 600 |
| Be4 | 1 | 7.58 7.99 11.96 | 478 491 601 |
| Be5 | 1 | 7.71 8.06 12.06 | 482 493 603 |
| Be6 | 1 | 7.64 8.06 12.01 | 480 493 602 |
| Si1 | 1 | 25.04 25.24 25.84 | 492 494 500 |
| Si2 | 1 | 24.04 25.59 26.24 | 482 498 504 |
| Cl1 | 1 | 2.07 7.32 11.93 | 126 237 302 |
| Cl2 | 1 | 2.11 6.89 11.44 | 127 230 296 |
| Cl3 | 1 | 2.12 6.92 11.41 | 128 230 296 |
| Cl4 | 1 | 2.03 6.98 11.53 | 125 231 297 |
| Cl5 | 1 | 1.43 1.53 8.04 | 105 108 248 |
| Cl6 | 1 | 2.19 2.21 19.38 | 130 130 386 |
| Cl7 | 1 | 1.62 2.29 12.81 | 111 133 313 |
| Cl8 | 1 | 2.08 2.23 19.47 | 126 131 386 |
| Cl9 | 1 | 1.98 7.26 11.64 | 123 236 299 |
| Cl10 | 1 | 2.42 6.56 10.44 | 136 224 283 |
| Cl11 | 1 | 2.13 6.92 11.41 | 128 230 296 |
| Cl12 | 1 | 2.00 6.97 11.62 | 124 231 299 |
| Cl13 | 1 | 2.12 2.19 19.46 | 128 130 386 |
| Cl14 | 1 | 1.28 1.44 7.80 | 99 105 245 |
| Cl15 | 1 | 2.14 2.68 18.14 | 128 143 373 |
| Cl16 | 1 | 1.57 2.32 13.29 | 110 133 319 |
| Cl17 | 1 | 2.08 6.95 11.51 | 126 231 297 |
| Cl18 | 1 | 2.05 7.18 11.82 | 125 235 301 |
| Cl19 | 1 | 2.02 6.91 11.27 | 125 230 294 |
| Cl20 | 1 | 2.04 6.93 11.35 | 125 231 295 |
| Cl21 | 1 | 2.04 2.25 19.37 | 125 131 385 |
| Cl22 | 1 | 2.12 2.20 19.66 | 127 130 388 |
| Cl23 | 1 | 2.15 2.19 19.38 | 128 129 386 |
| Cl24 | 1 | 2.10 2.26 20.00 | 127 132 392 |
| Se1 | 1 | 11.81 15.34 16.03 | 202 230 235 |

### The modes

Dividing Φ by the square roots of the two masses gives the dynamical matrix, whose eigenvalues are the squared frequencies. Three are the crystal's rigid translations, which leaves 96 optical modes. The matrix was first split by the point group's representations, so that each mode has a label however close two frequencies lie. By symmetry the optical modes are 96A, allowed in both Raman and infrared spectra.

For the highest mode the eigenvalue is 1.7801 eV/Å²/amu, and 521.47 × √1.7801 = 695.7 cm⁻¹. These are transverse frequencies, without the field of a long polar wave. The number of atoms that take part is the inverse of the sum of the squares of their shares of the kinetic energy.

| Mode | cm⁻¹ | THz | Symmetry | Allowed in | Atoms taking part | Kinetic energy and motion |
| --- | --- | --- | --- | --- | --- | --- |
| 1 | 33.3 | 1.00 | A | Raman and infrared | 21.6 | Cl 87% |
| 2 | 33.8 | 1.01 | A | Raman and infrared | 16.8 | Cl 83% |
| 3 | 36.5 | 1.09 | A | Raman and infrared | 21.9 | Cl 82% |
| 4 | 39.8 | 1.19 | A | Raman and infrared | 23.9 | Cl 86% |
| 5 | 40.8 | 1.22 | A | Raman and infrared | 20.9 | Cl 85% |
| 6 | 43.2 | 1.30 | A | Raman and infrared | 23.0 | Cl 85% |
| 7 | 50.8 | 1.52 | A | Raman and infrared | 20.1 | Cl 95% |
| 8 | 51.9 | 1.56 | A | Raman and infrared | 20.0 | Cl 93% |
| 9 | 54.6 | 1.64 | A | Raman and infrared | 15.6 | Cl 86% |
| 10 | 56.7 | 1.70 | A | Raman and infrared | 12.2 | Cl 96% |
| 11 | 57.5 | 1.72 | A | Raman and infrared | 17.0 | Cl 90% |
| 12 | 58.3 | 1.75 | A | Raman and infrared | 10.3 | Cl 97% |
| 13 | 61.6 | 1.85 | A | Raman and infrared | 13.7 | Cl 91% |
| 14 | 61.9 | 1.86 | A | Raman and infrared | 15.7 | Cl 90% |
| 15 | 65.8 | 1.97 | A | Raman and infrared | 12.8 | Cl 90% |
| 16 | 66.9 | 2.01 | A | Raman and infrared | 11.7 | Cl 88% |
| 17 | 67.7 | 2.03 | A | Raman and infrared | 13.5 | Cl 93% |
| 18 | 69.7 | 2.09 | A | Raman and infrared | 16.4 | Cl 87% |
| 19 | 71.5 | 2.14 | A | Raman and infrared | 12.5 | Cl 91% |
| 20 | 73.9 | 2.22 | A | Raman and infrared | 11.3 | Cl 93% |
| 21 | 74.6 | 2.24 | A | Raman and infrared | 17.8 | Cl 88% |
| 22 | 76.5 | 2.29 | A | Raman and infrared | 18.4 | Cl 92% |
| 23 | 81.8 | 2.45 | A | Raman and infrared | 7.5 | Cl 98% |
| 24 | 92.9 | 2.79 | A | Raman and infrared | 9.2 | Cl 99% |
| 25 | 94.3 | 2.83 | A | Raman and infrared | 10.1 | Cl 99% |
| 26 | 105.1 | 3.15 | A | Raman and infrared | 5.0 | Cl 93% |
| 27 | 119.3 | 3.58 | A | Raman and infrared | 10.7 | Cl 89% |
| 28 | 120.2 | 3.60 | A | Raman and infrared | 13.4 | Cl 88% |
| 29 | 121.1 | 3.63 | A | Raman and infrared | 12.2 | Cl 86% |
| 30 | 121.6 | 3.65 | A | Raman and infrared | 12.6 | Cl 87% |
| 31 | 124.7 | 3.74 | A | Raman and infrared | 6.6 | Cl 80%, Se 18% |
| 32 | 126.5 | 3.79 | A | Raman and infrared | 10.8 | Cl 91% |
| 33 | 127.1 | 3.81 | A | Raman and infrared | 14.4 | Cl 92% |
| 34 | 129.9 | 3.89 | A | Raman and infrared | 12.3 | Cl 96% |
| 35 | 131.2 | 3.93 | A | Raman and infrared | 10.1 | Cl 97% |
| 36 | 142.0 | 4.26 | A | Raman and infrared | 12.5 | Cl 100% |
| 37 | 150.5 | 4.51 | A | Raman and infrared | 7.6 | Cl 100% |
| 38 | 155.1 | 4.65 | A | Raman and infrared | 10.1 | Cl 100% |
| 39 | 156.4 | 4.69 | A | Raman and infrared | 8.0 | Cl 100% |
| 40 | 159.0 | 4.77 | A | Raman and infrared | 10.3 | Cl 100% |
| 41 | 160.6 | 4.81 | A | Raman and infrared | 9.0 | Cl 100% |
| 42 | 168.5 | 5.05 | A | Raman and infrared | 12.7 | Cl 96% |
| 43 | 173.6 | 5.20 | A | Raman and infrared | 15.5 | Cl 91% |
| 44 | 174.1 | 5.22 | A | Raman and infrared | 14.1 | Cl 87% |
| 45 | 175.8 | 5.27 | A | Raman and infrared | 6.9 | Cl 79%, Se 19% |
| 46 | 176.6 | 5.29 | A | Raman and infrared | 13.5 | Cl 87% |
| 47 | 186.1 | 5.58 | A | Raman and infrared | 4.9 | Cl 87% |
| 48 | 208.0 | 6.24 | A | Raman and infrared | 11.7 | Cl 94% |
| 49 | 208.5 | 6.25 | A | Raman and infrared | 10.7 | Cl 94% |
| 50 | 209.4 | 6.28 | A | Raman and infrared | 9.6 | Cl 94% |
| 51 | 209.6 | 6.29 | A | Raman and infrared | 8.8 | Cl 94% |
| 52 | 214.7 | 6.44 | A | Raman and infrared | 9.8 | Cl 82%, Si 18% |
| 53 | 216.3 | 6.48 | A | Raman and infrared | 10.2 | Cl 84%, Si 16% |
| 54 | 217.8 | 6.53 | A | Raman and infrared | 10.3 | Cl 84%, Si 16% |
| 55 | 219.5 | 6.58 | A | Raman and infrared | 11.5 | Cl 85% |
| 56 | 221.1 | 6.63 | A | Raman and infrared | 14.6 | Cl 89% |
| 57 | 221.9 | 6.65 | A | Raman and infrared | 13.4 | Cl 94% |
| 58 | 222.0 | 6.65 | A | Raman and infrared | 13.6 | Cl 88% |
| 59 | 224.5 | 6.73 | A | Raman and infrared | 5.0 | Cl 84%, Si 16% |
| 60 | 269.2 | 8.07 | A | Raman and infrared | 2.2 | Cl 97% |
| 61 | 272.5 | 8.17 | A | Raman and infrared | 2.9 | Cl 54%, Se 45% |
| 62 | 280.3 | 8.40 | A | Raman and infrared | 12.0 | Cl 100% |
| 63 | 287.6 | 8.62 | A | Raman and infrared | 13.3 | Cl 94% |
| 64 | 316.5 | 9.49 | A | Raman and infrared | 10.4 | Cl 99% |
| 65 | 318.4 | 9.55 | A | Raman and infrared | 11.0 | Cl 98% |
| 66 | 331.6 | 9.94 | A | Raman and infrared | 9.1 | Cl 100% |
| 67 | 332.6 | 9.97 | A | Raman and infrared | 8.9 | Cl 99% |
| 68 | 336.9 | 10.10 | A | Raman and infrared | 11.4 | Cl 100% |
| 69 | 368.5 | 11.05 | A | Raman and infrared | 2.8 | Cl 64%, Se 36% |
| 70 | 389.5 | 11.68 | A | Raman and infrared | 3.1 | Cl 73%, Se 27% |
| 71 | 415.1 | 12.44 | A | Raman and infrared | 4.0 | Cl 100% |
| 72 | 415.9 | 12.47 | A | Raman and infrared | 3.9 | Be 82%, Cl 18%; stretches Be–Cl |
| 73 | 416.4 | 12.48 | A | Raman and infrared | 4.5 | Cl 95% |
| 74 | 423.0 | 12.68 | A | Raman and infrared | 6.1 | Be 87%; stretches Be–Cl |
| 75 | 434.4 | 13.02 | A | Raman and infrared | 6.3 | Be 88%; stretches Be–Cl |
| 76 | 435.9 | 13.07 | A | Raman and infrared | 7.2 | Be 89%; stretches Be–Cl |
| 77 | 437.4 | 13.11 | A | Raman and infrared | 5.0 | Be 89%; stretches Be–Cl |
| 78 | 439.9 | 13.19 | A | Raman and infrared | 5.1 | Be 88%; stretches Be–Cl |
| 79 | 491.7 | 14.74 | A | Raman and infrared | 7.6 | Be 89%; stretches Be–Cl |
| 80 | 573.1 | 17.18 | A | Raman and infrared | 6.1 | Be 41%, Si 35%, Cl 24%; stretches Be–Cl and Si–Cl |
| 81 | 577.7 | 17.32 | A | Raman and infrared | 7.7 | Be 71%, Cl 18%; stretches Be–Cl |
| 82 | 583.3 | 17.49 | A | Raman and infrared | 10.5 | Be 47%, Si 30%, Cl 23%; stretches Be–Cl and Si–Cl |
| 83 | 587.0 | 17.60 | A | Raman and infrared | 9.0 | Be 54%, Si 24%, Cl 23%; stretches Be–Cl |
| 84 | 590.1 | 17.69 | A | Raman and infrared | 9.9 | Be 43%, Si 33%, Cl 25%; stretches Be–Cl and Si–Cl |
| 85 | 591.4 | 17.73 | A | Raman and infrared | 6.4 | Be 39%, Si 35%, Cl 26%; stretches Si–Cl and Be–Cl |
| 86 | 597.0 | 17.90 | A | Raman and infrared | 6.2 | Si 41%, Be 31%, Cl 27%; stretches Si–Cl |
| 87 | 598.8 | 17.95 | A | Raman and infrared | 8.5 | Be 67%, Cl 19%; stretches Be–Cl |
| 88 | 600.6 | 18.01 | A | Raman and infrared | 9.3 | Be 47%, Si 30%, Cl 24%; stretches Be–Cl and Si–Cl |
| 89 | 605.5 | 18.15 | A | Raman and infrared | 4.6 | Si 53%, Cl 30%, Be 17%; stretches Si–Cl |
| 90 | 612.8 | 18.37 | A | Raman and infrared | 9.4 | Be 62%, Cl 20%, Si 18%; stretches Be–Cl |
| 91 | 619.6 | 18.57 | A | Raman and infrared | 9.4 | Be 66%, Cl 17%, Si 16%; stretches Be–Cl |
| 92 | 626.9 | 18.80 | A | Raman and infrared | 9.2 | Be 49%, Si 29%, Cl 22%; stretches Be–Cl and Si–Cl |
| 93 | 631.4 | 18.93 | A | Raman and infrared | 9.1 | Be 51%, Si 28%, Cl 22%; stretches Be–Cl and Si–Cl |
| 94 | 666.9 | 19.99 | A | Raman and infrared | 4.7 | Be 93%; stretches Be–Cl |
| 95 | 668.7 | 20.05 | A | Raman and infrared | 4.7 | Be 93%; stretches Be–Cl |
| 96 | 695.7 | 20.86 | A | Raman and infrared | 6.7 | Be 94%; stretches Be–Cl |

The eigenvectors of the lowest and highest modes follow, weighted by mass and of unit length, with one partner of any degenerate set:

| Atom | 33 cm⁻¹ (A) | 34 cm⁻¹ (A) | 36 cm⁻¹ (A) | 669 cm⁻¹ (A) | 696 cm⁻¹ (A) |
| --- | --- | --- | --- | --- | --- |
| Be1 | 0.031 -0.053 0.012 | -0.001 -0.021 0.049 | -0.040 0.065 0.041 | 0.204 0.112 0.425 | -0.183 -0.107 -0.350 |
| Be2 | 0.048 -0.024 0.002 | 0.029 -0.074 0.044 | 0.028 0.018 0.019 | -0.199 -0.011 -0.446 | 0.161 0.031 0.351 |
| Be3 | 0.027 0.042 -0.004 | 0.046 -0.037 0.031 | 0.039 -0.043 0.027 | 0.009 0.053 -0.040 | -0.155 -0.121 -0.308 |
| Be4 | -0.052 0.078 0.019 | 0.028 0.031 0.028 | 0.014 -0.049 0.038 | 0.205 0.126 0.402 | 0.170 0.084 0.332 |
| Be5 | -0.074 0.018 0.041 | 0.022 0.095 0.018 | -0.017 -0.009 0.042 | -0.192 -0.061 -0.436 | -0.166 -0.072 -0.373 |
| Be6 | -0.014 -0.045 0.028 | 0.009 0.081 0.026 | -0.060 0.042 0.053 | 0.003 0.005 0.014 | 0.177 0.052 0.373 |
| Si1 | -0.009 -0.126 -0.028 | 0.003 0.116 -0.044 | -0.175 0.070 -0.049 | 0.026 -0.021 0.001 | -0.008 0.004 -0.015 |
| Si2 | -0.141 0.135 -0.023 | -0.019 0.070 -0.059 | -0.022 -0.127 -0.038 | -0.026 -0.011 0.010 | -0.009 0.001 -0.013 |
| Cl1 | 0.071 -0.117 0.032 | -0.008 0.025 -0.037 | -0.104 0.119 0.129 | -0.036 -0.055 -0.035 | 0.022 0.077 -0.028 |
| Cl2 | 0.011 -0.103 0.029 | -0.008 0.117 0.200 | -0.186 0.131 0.091 | -0.010 0.026 -0.059 | -0.017 -0.055 0.018 |
| Cl3 | 0.068 -0.088 0.013 | 0.013 -0.087 0.040 | -0.039 0.118 -0.042 | -0.072 0.029 0.029 | 0.059 -0.023 -0.022 |
| Cl4 | 0.077 -0.089 0.029 | 0.015 -0.207 0.185 | 0.033 0.111 0.137 | 0.082 -0.039 -0.027 | -0.060 0.030 0.023 |
| Cl5 | 0.189 -0.133 -0.017 | -0.104 -0.158 -0.082 | 0.211 0.014 -0.038 | -0.001 0.000 0.001 | 0.000 -0.001 0.001 |
| Cl6 | -0.107 -0.139 -0.089 | 0.034 0.181 -0.058 | -0.186 0.026 -0.023 | -0.006 0.003 0.008 | -0.002 0.000 0.003 |
| Cl7 | 0.207 0.025 -0.146 | -0.126 -0.224 -0.140 | 0.233 0.031 -0.022 | 0.003 0.000 -0.003 | -0.004 0.001 0.001 |
| Cl8 | 0.072 -0.139 -0.037 | -0.079 0.047 -0.111 | -0.203 0.121 -0.022 | -0.001 0.005 -0.008 | 0.001 -0.004 0.007 |
| Cl9 | 0.137 0.013 0.037 | 0.159 -0.131 0.084 | 0.122 -0.073 -0.035 | 0.004 -0.055 0.076 | 0.020 0.075 -0.030 |
| Cl10 | 0.078 -0.009 -0.065 | 0.037 -0.117 0.035 | 0.098 -0.013 0.096 | 0.024 0.018 0.038 | -0.016 -0.035 0.013 |
| Cl11 | 0.039 0.201 0.077 | 0.090 0.009 0.097 | 0.077 -0.049 0.074 | 0.018 -0.030 -0.053 | 0.053 -0.023 -0.021 |
| Cl12 | -0.061 0.129 -0.083 | 0.047 -0.033 0.023 | 0.014 -0.178 0.077 | -0.057 0.004 -0.027 | -0.058 0.030 0.022 |
| Cl13 | -0.172 0.129 0.078 | 0.004 0.080 -0.121 | -0.006 -0.137 -0.099 | 0.006 0.007 0.001 | 0.002 0.002 0.002 |
| Cl14 | 0.080 0.115 0.026 | -0.041 -0.149 0.021 | 0.174 -0.002 -0.108 | 0.001 0.001 0.000 | -0.002 -0.002 0.002 |
| Cl15 | -0.055 0.174 0.026 | -0.054 -0.002 -0.045 | 0.010 -0.224 0.017 | 0.004 -0.002 -0.006 | -0.002 0.000 0.003 |
| Cl16 | 0.150 -0.098 0.006 | -0.058 -0.324 -0.015 | 0.158 0.111 -0.120 | 0.001 0.002 0.003 | -0.001 -0.001 -0.002 |
| Cl17 | -0.189 0.096 0.004 | 0.088 0.133 0.099 | 0.051 -0.075 0.087 | 0.021 0.066 -0.023 | 0.018 0.058 -0.018 |
| Cl18 | -0.172 0.150 0.153 | -0.011 0.126 0.000 | -0.030 -0.056 0.056 | -0.029 -0.093 0.037 | -0.020 -0.067 0.029 |
| Cl19 | -0.126 -0.039 -0.011 | 0.064 0.265 0.019 | -0.043 0.067 0.144 | 0.058 -0.010 0.029 | 0.058 -0.026 -0.022 |
| Cl20 | -0.067 -0.072 0.168 | 0.032 0.192 0.029 | -0.112 0.003 0.042 | -0.018 0.026 0.058 | -0.063 0.030 0.024 |
| Cl21 | 0.025 -0.149 -0.074 | 0.032 0.085 0.059 | -0.201 0.088 -0.087 | 0.000 0.006 0.003 | 0.002 0.000 0.002 |
| Cl22 | -0.267 0.106 -0.058 | -0.029 0.138 -0.015 | -0.091 -0.081 0.012 | 0.001 0.006 -0.006 | 0.001 -0.002 0.005 |
| Cl23 | -0.031 -0.127 0.071 | 0.026 0.197 -0.095 | -0.192 0.076 -0.093 | -0.016 0.004 -0.004 | 0.007 -0.001 0.001 |
| Cl24 | -0.120 0.190 -0.146 | -0.020 0.085 -0.074 | -0.008 -0.123 -0.093 | 0.012 -0.001 0.002 | 0.007 0.000 0.001 |
| Se1 | 0.209 -0.030 -0.019 | -0.104 -0.303 -0.071 | 0.276 0.022 -0.142 | -0.004 -0.001 -0.002 | 0.007 -0.001 -0.002 |

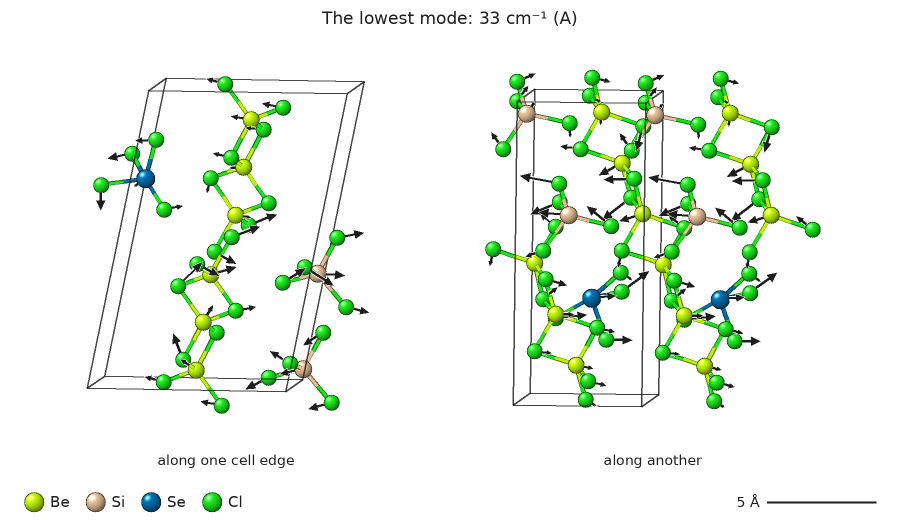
The lowest mode of polymorph F2 of Be6Si2SeCl24, at 33 cm⁻¹ (A). Its kinetic energy and motion: Cl 87%. The arrows give the atoms' displacements, much enlarged and seen along two edges of the cell. Those under 15% of the largest are left out.

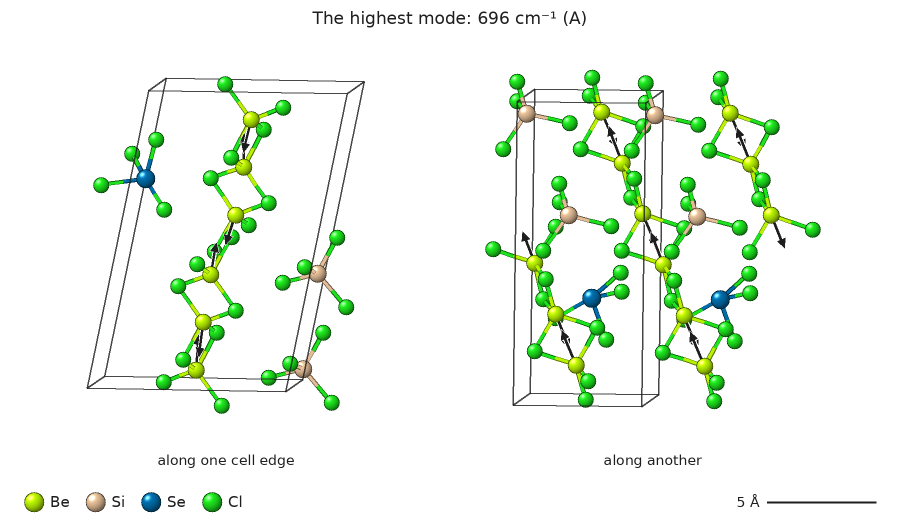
The highest mode of polymorph F2 of Be6Si2SeCl24, at 696 cm⁻¹ (A). Its kinetic energy and motion: Be 94%; stretches Be–Cl. The arrows give the atoms' displacements, much enlarged and seen along two edges of the cell. Those under 15% of the largest are left out.

### Convergence and error bars

To test the settings, a mode was frozen in, by 0.03 Å for the atom that moves most, in both senses. The table has its normal coordinate Q in Å √amu, and the returned forces projected on it, in eV/(Å √amu). The frequency is 521.47 times the root of (F₋ − F₊)/2Q.

| Mode | k-mesh | Cutoff (eV) | Q | F₊ | F₋ | cm⁻¹ |
| --- | --- | --- | --- | --- | --- | --- |
| 492 cm⁻¹ (A) | 4×3×2 | 500 | 0.23012 | -0.204509 | 0.204634 | 491.68 |
| 492 cm⁻¹ (A) | 6×4×3 | 500 | 0.23012 | -0.204509 | 0.204634 | 491.68 |
| 492 cm⁻¹ (A) | 4×3×2 | 650 | 0.23012 | -0.204544 | 0.204672 | 491.72 |
| 696 cm⁻¹ (A) | 4×3×2 | 500 | 0.21622 | -0.385721 | 0.384671 | 696.03 |
| 696 cm⁻¹ (A) | 6×4×3 | 500 | 0.21622 | -0.385720 | 0.384672 | 696.03 |
| 696 cm⁻¹ (A) | 4×3×2 | 650 | 0.21622 | -0.385747 | 0.384707 | 696.06 |

So the mode at 492 cm⁻¹ (A) moves by 0.00 for the finer mesh, 0.04 for the higher cutoff, 0.04 for freezing the mode in place of single atoms and 0.09 for the noise in the force constants, which add in quadrature to ±0.2 cm⁻¹.

So the mode at 696 cm⁻¹ (A) moves by 0.00 for the finer mesh, 0.03 for the higher cutoff, 0.28 for freezing the mode in place of single atoms and 0.04 for the noise in the force constants, which add in quadrature to ±0.3 cm⁻¹.

The error bars are numerical, and rounded up. They leave out the functional's own error, which is usually the larger, and all effects of temperature.

### Against the learned potential

The search for structures calculated the same modes in its learned interatomic potential, which is neither PET-MAD nor PET-OMat, and returned the frequencies in the last column.

| Place | DFT (cm⁻¹) | Potential (cm⁻¹) |
| --- | --- | --- |
| 1 | 33 | 30 |
| 2 | 34 | 31 |
| 3 | 36 | 33 |
| 4 | 40 | 37 |
| 5 | 41 | 38 |
| 6 | 43 | 40 |
| 7 | 51 | 46 |
| 8 | 52 | 49 |
| 9 | 55 | 50 |
| 10 | 57 | 52 |
| 11 | 57 | 53 |
| 12 | 58 | 54 |
| 13 | 62 | 56 |
| 14 | 62 | 58 |
| 15 | 66 | 61 |
| 16 | 67 | 62 |
| 17 | 68 | 63 |
| 18 | 70 | 64 |
| 19 | 72 | 66 |
| 20 | 74 | 69 |
| 21 | 75 | 70 |
| 22 | 77 | 70 |
| 23 | 82 | 77 |
| 24 | 93 | 89 |
| 25 | 94 | 90 |
| 26 | 105 | 108 |
| 27 | 119 | 119 |
| 28 | 120 | 120 |
| 29 | 121 | 121 |
| 30 | 122 | 121 |
| 31 | 125 | 127 |
| 32 | 127 | 127 |
| 33 | 127 | 129 |
| 34 | 130 | 130 |
| 35 | 131 | 132 |
| 36 | 142 | 142 |
| 37 | 151 | 151 |
| 38 | 155 | 156 |
| 39 | 156 | 157 |
| 40 | 159 | 159 |
| 41 | 161 | 168 |
| 42 | 168 | 169 |
| 43 | 174 | 173 |
| 44 | 174 | 175 |
| 45 | 176 | 177 |
| 46 | 177 | 188 |
| 47 | 186 | 196 |
| 48 | 208 | 209 |
| 49 | 208 | 209 |
| 50 | 209 | 210 |
| 51 | 210 | 211 |
| 52 | 215 | 217 |
| 53 | 216 | 219 |
| 54 | 218 | 220 |
| 55 | 219 | 222 |
| 56 | 221 | 223 |
| 57 | 222 | 224 |
| 58 | 222 | 224 |
| 59 | 224 | 226 |
| 60 | 269 | 277 |
| 61 | 273 | 281 |
| 62 | 280 | 284 |
| 63 | 288 | 291 |
| 64 | 316 | 321 |
| 65 | 318 | 322 |
| 66 | 332 | 336 |
| 67 | 333 | 337 |
| 68 | 337 | 341 |
| 69 | 368 | 407 |
| 70 | 389 | 420 |
| 71 | 415 | 425 |
| 72 | 416 | 426 |
| 73 | 416 | 430 |
| 74 | 423 | 435 |
| 75 | 434 | 447 |
| 76 | 436 | 448 |
| 77 | 437 | 449 |
| 78 | 440 | 452 |
| 79 | 492 | 507 |
| 80 | 573 | 592 |
| 81 | 578 | 593 |
| 82 | 583 | 600 |
| 83 | 587 | 602 |
| 84 | 590 | 604 |
| 85 | 591 | 605 |
| 86 | 597 | 610 |
| 87 | 599 | 612 |
| 88 | 601 | 615 |
| 89 | 606 | 620 |
| 90 | 613 | 627 |
| 91 | 620 | 636 |
| 92 | 627 | 643 |
| 93 | 631 | 646 |
| 94 | 667 | 686 |
| 95 | 669 | 687 |
| 96 | 696 | 715 |

Paired in order of frequency, the learned potential's 96 optical modes differ from DFT's by 10 cm⁻¹ in root mean square, and by 38 at most. Above 100 cm⁻¹ the potential is 1.3% higher at the median. Its lowest is 30 cm⁻¹ and its highest 715. Each method is on its own relaxed cell.

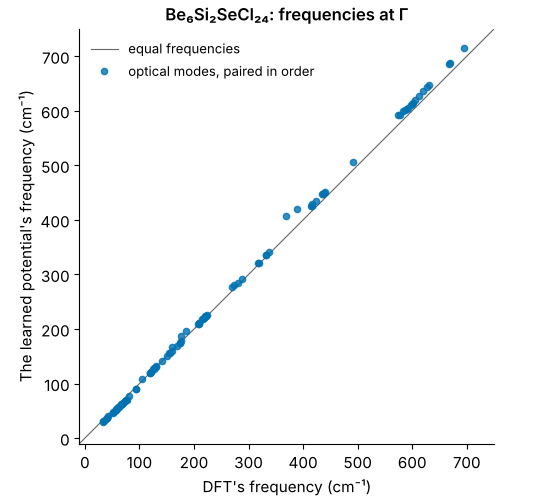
The optical frequencies at Γ of polymorph F2 of Be6Si2SeCl24, in the learned potential against DFT, paired in order of frequency and not by symmetry. An imaginary frequency is drawn as negative.

```
Our DFT code, r²SCAN+rVV10, a relaxation of the cell and the atoms: 33 atoms (P1 at rest), 4×3×2 k-points, 500 eV, 6 s on one NVIDIA H100 GPU
Our DFT code, r²SCAN+rVV10, the forces and stress at rest: 33 atoms (P1 at rest), 4×3×2 k-points, 500 eV, 4 s on one NVIDIA H100 GPU
Our DFT code, r²SCAN+rVV10, the forces of a displaced cell: 33 atoms (P1 at rest), 4×3×2 k-points, 500 eV, 4 s (median of 198 runs) on one NVIDIA H100 GPU
Our DFT code, r²SCAN+rVV10, the forces of a frozen mode: 33 atoms (P1 at rest), 4×3×2 k-points, 500 eV, 4 s (median of 4 runs) on one NVIDIA H100 GPU
Our DFT code, r²SCAN+rVV10, the forces of a frozen mode: 33 atoms (P1 at rest), 6×4×3 k-points, 500 eV, 5 s (median of 4 runs) on one NVIDIA H100 GPU
Our DFT code, r²SCAN+rVV10, the forces of a frozen mode: 33 atoms (P1 at rest), 4×3×2 k-points, 650 eV, 4 s (median of 4 runs) on one NVIDIA H100 GPU
```

### Limits

Only Γ was calculated, so these modes say nothing of distortions that enlarge the cell. They are harmonic, at 0 K.

## The vibrations under pressure: polymorph F2 of Be6Si2SeCl24

The state of this polymorph that was run is F2-1.

The modes are from r²SCAN+rVV10, in our DFT code.

Pressure shortens bonds and usually raises their frequencies, and a mode that falls instead may point to a coming distortion. The elastic constants and the atoms' shifts under strain, from strained cells, gave the cell and the atoms for a small pressure of each sign. Each of those cells then had its force constants calculated as the relaxed one had, by displacements of 0.015 Å in r²SCAN+rVV10, in our DFT code.

### The squeezed cell

Its vectors, as rows in Å, are:

```
 6.0998   0.0034   0.0019
 1.7277   9.3720   0.0025
 0.5989   3.0948  13.7909
```

It returned this stress in GPa, positive in tension:

```
-0.1314  -0.0005   0.0012
-0.0005  -0.1324   0.0004
 0.0012   0.0004  -0.1319
```

So its pressure is +0.1314 GPa from the relaxed cell's 0.0005, at a volume -1.20% from it. The largest force left on an atom is 2.1 meV/Å. Its displaced cells returned these forces in eV/Å, with the shifts in Å:

```
at rest
Be1 0.00024 0.00007 -0.00039
Be2 0.00029 0.00043 -0.00010
Be3 0.00029 0.00009 -0.00085
Be4 0.00015 0.00034 0.00000
Be5 0.00006 0.00005 0.00018
Be6 0.00012 0.00026 0.00037
Si1 0.00025 -0.00022 0.00004
Si2 -0.00073 0.00044 -0.00008
Cl1 -0.00019 -0.00007 -0.00003
Cl2 0.00010 -0.00007 -0.00016
Cl3 0.00014 -0.00009 -0.00011
Cl4 -0.00046 0.00010 0.00034
Cl5 0.00042 0.00014 -0.00041
Cl6 0.00047 -0.00029 -0.00039
Cl7 -0.00097 0.00185 0.00019
Cl8 -0.00020 -0.00031 0.00044
Cl9 -0.00041 -0.00045 0.00042
Cl10 0.00038 -0.00036 0.00029
Cl11 0.00049 -0.00036 0.00020
Cl12 -0.00034 0.00017 0.00020
Cl13 0.00010 -0.00005 -0.00039
Cl14 -0.00011 -0.00052 -0.00009
Cl15 0.00121 -0.00032 0.00007
Cl16 -0.00010 0.00049 0.00126
Cl17 -0.00030 -0.00021 0.00025
Cl18 -0.00004 0.00015 -0.00010
Cl19 0.00035 -0.00014 -0.00021
Cl20 -0.00036 0.00000 -0.00003
Cl21 0.00021 0.00046 -0.00008
Cl22 0.00019 -0.00034 0.00007
Cl23 -0.00082 0.00015 -0.00007
Cl24 -0.00012 -0.00020 -0.00035
Se1 -0.00032 -0.00119 -0.00048

Be1 moved by 0.01500 0.00001 0.00000
Be1 -0.12371 -0.00974 -0.02276
Be2 -0.01799 0.01239 0.02141
Be3 0.00118 0.00056 0.00097
Be4 0.00046 0.00028 0.00077
Be5 0.00106 -0.00047 0.00077
Be6 0.00092 -0.00446 0.01544
Si1 -0.00269 0.00129 -0.00163
Si2 -0.00080 0.00008 0.00113
Cl1 0.02659 0.03054 0.00637
Cl2 0.01251 0.00120 0.00113
Cl3 0.06828 -0.01473 0.00625
Cl4 0.03021 -0.01306 -0.02021
Cl5 0.00205 0.00046 -0.00061
Cl6 0.00082 -0.00040 0.00000
Cl7 -0.00038 0.00210 0.00081
Cl8 0.00076 -0.00081 0.00157
Cl9 0.00100 -0.00129 -0.00262
Cl10 0.00161 -0.00267 -0.00224
Cl11 0.00007 -0.00028 -0.00020
Cl12 -0.00047 -0.00008 -0.00068
Cl13 0.00012 0.00000 -0.00057
Cl14 0.00078 0.00016 -0.00042
Cl15 0.00137 -0.00037 -0.00038
Cl16 0.00064 0.00076 0.00229
Cl17 -0.00046 -0.00019 -0.00011
Cl18 -0.00024 0.00023 -0.00049
Cl19 0.00005 0.00010 -0.00255
Cl20 -0.00172 0.00110 -0.00111
Cl21 0.00124 -0.00023 -0.00017
Cl22 0.00016 0.00004 -0.00041
Cl23 0.00038 -0.00036 0.00001
Cl24 -0.00022 -0.00015 -0.00048
Se1 -0.00355 -0.00202 -0.00128

Be1 moved by -0.01500 -0.00001 0.00000
Be1 0.13030 0.00717 0.02483
Be2 0.01877 -0.01157 -0.02167
Be3 -0.00061 -0.00039 -0.00269
Be4 -0.00016 0.00040 -0.00076
Be5 -0.00095 0.00058 -0.00040
Be6 -0.00083 0.00495 -0.01466
Si1 0.00321 -0.00173 0.00175
Si2 -0.00065 0.00081 -0.00130
Cl1 -0.02655 -0.02934 -0.00592
Cl2 -0.01238 -0.00090 -0.00200
Cl3 -0.07447 0.01580 -0.00869
Cl4 -0.03118 0.01296 0.02024
Cl5 -0.00122 -0.00018 -0.00020
Cl6 0.00012 -0.00018 -0.00079
Cl7 -0.00155 0.00159 -0.00043
Cl8 -0.00117 0.00020 -0.00072
Cl9 -0.00182 0.00040 0.00350
Cl10 -0.00084 0.00197 0.00287
Cl11 0.00091 -0.00043 0.00060
Cl12 -0.00020 0.00042 0.00108
Cl13 0.00008 -0.00011 -0.00021
Cl14 -0.00101 -0.00122 0.00024
Cl15 0.00104 -0.00026 0.00052
Cl16 -0.00084 0.00023 0.00022
Cl17 -0.00013 -0.00024 0.00061
Cl18 0.00017 0.00007 0.00028
Cl19 0.00065 -0.00037 0.00215
Cl20 0.00101 -0.00111 0.00105
Cl21 -0.00082 0.00115 0.00001
Cl22 0.00022 -0.00072 0.00056
Cl23 -0.00203 0.00067 -0.00016
Cl24 -0.00001 -0.00025 -0.00022
Se1 0.00295 -0.00035 0.00033

Be1 moved by 0.00272 0.01475 0.00000
Be1 -0.03327 -0.12350 -0.01802
Be2 0.00886 -0.00506 0.00481
Be3 0.00004 0.00019 0.00029
Be4 0.00015 0.00066 0.00136
Be5 0.00076 -0.00028 0.00122
Be6 -0.00443 -0.02828 0.01822
Si1 0.00011 0.00896 -0.00111
Si2 -0.00072 0.00116 -0.00079
Cl1 0.03388 0.07367 0.00931
Cl2 0.00568 0.04370 -0.02766
Cl3 -0.00007 0.01241 0.00173
Cl4 -0.00982 0.02172 0.01669
Cl5 -0.00123 -0.00175 0.00146
Cl6 0.00100 -0.00170 -0.00109
Cl7 -0.00114 0.00122 0.00043
Cl8 -0.00017 -0.00305 0.00257
Cl9 -0.00138 0.00030 -0.00077
Cl10 -0.00011 -0.00041 -0.00019
Cl11 0.00065 -0.00080 -0.00067
Cl12 -0.00024 -0.00002 -0.00037
Cl13 0.00005 -0.00022 -0.00035
Cl14 -0.00132 -0.00147 0.00080
Cl15 0.00112 -0.00026 0.00051
Cl16 -0.00044 0.00070 0.00055
Cl17 -0.00039 -0.00006 -0.00035
Cl18 -0.00027 0.00026 -0.00083
Cl19 0.00060 0.00238 -0.00245
Cl20 -0.00094 0.00279 -0.00221
Cl21 -0.00046 -0.00334 -0.00051
Cl22 0.00037 -0.00093 0.00023
Cl23 -0.00028 -0.00115 0.00009
Cl24 -0.00004 -0.00030 -0.00022
Se1 0.00345 0.00244 -0.00271

Be1 moved by -0.00272 -0.01475 0.00000
Be1 0.02935 0.11961 0.01336
Be2 -0.00824 0.00603 -0.00493
Be3 0.00055 0.00000 -0.00198
Be4 0.00015 0.00002 -0.00134
Be5 -0.00061 0.00037 -0.00084
Be6 0.00459 0.02864 -0.01756
Si1 0.00040 -0.00939 0.00123
Si2 -0.00073 -0.00028 0.00063
Cl1 -0.03085 -0.06880 -0.00721
Cl2 -0.00526 -0.04473 0.02923
Cl3 0.00099 -0.01272 -0.00175
Cl4 0.00910 -0.02143 -0.01632
Cl5 0.00205 0.00201 -0.00226
Cl6 -0.00006 0.00112 0.00029
Cl7 -0.00080 0.00247 -0.00004
Cl8 -0.00024 0.00244 -0.00170
Cl9 0.00055 -0.00119 0.00157
Cl10 0.00086 -0.00034 0.00076
Cl11 0.00032 0.00008 0.00107
Cl12 -0.00044 0.00036 0.00076
Cl13 0.00015 0.00011 -0.00044
Cl14 0.00108 0.00040 -0.00097
Cl15 0.00130 -0.00037 -0.00037
Cl16 0.00025 0.00028 0.00198
Cl17 -0.00020 -0.00037 0.00085
Cl18 0.00019 0.00004 0.00062
Cl19 0.00009 -0.00267 0.00199
Cl20 0.00018 -0.00278 0.00212
Cl21 0.00088 0.00425 0.00035
Cl22 0.00001 0.00025 -0.00008
Cl23 -0.00137 0.00146 -0.00024
Cl24 -0.00020 -0.00010 -0.00048
Se1 -0.00406 -0.00478 0.00170

Be1 moved by 0.00064 0.00328 0.01462
Be1 -0.03176 -0.03656 -0.16518
Be2 0.02331 0.00019 0.01818
Be3 0.00071 0.00137 0.00502
Be4 0.00085 0.00170 0.00613
Be5 0.00208 0.00087 0.00634
Be6 0.01376 0.00909 0.02066
Si1 -0.00103 0.00224 -0.00383
Si2 -0.00062 -0.00109 0.00635
Cl1 0.01505 0.02849 0.02106
Cl2 0.00099 -0.02512 0.04428
Cl3 0.01293 0.00106 0.01890
Cl4 -0.02695 0.02586 0.05135
Cl5 -0.00025 -0.00031 0.00085
Cl6 0.00009 -0.00011 0.00034
Cl7 -0.00197 0.00257 0.00108
Cl8 -0.00032 -0.00128 0.00256
Cl9 -0.00295 0.00031 -0.00362
Cl10 -0.00177 -0.00206 -0.00298
Cl11 0.00043 -0.00163 -0.00307
Cl12 -0.00034 -0.00076 -0.00273
Cl13 0.00001 -0.00001 -0.00119
Cl14 -0.00087 -0.00169 -0.00014
Cl15 0.00177 -0.00080 -0.00237
Cl16 0.00063 0.00036 0.00224
Cl17 -0.00118 -0.00052 -0.00275
Cl18 -0.00092 0.00000 -0.00300
Cl19 -0.00059 -0.00181 -0.00451
Cl20 -0.00279 -0.00105 -0.00363
Cl21 0.00049 -0.00069 0.00015
Cl22 -0.00003 0.00139 -0.00215
Cl23 0.00040 -0.00023 0.00057
Cl24 -0.00081 0.00006 -0.00125
Se1 0.00164 0.00014 -0.00367

Be1 moved by -0.00064 -0.00328 -0.01462
Be1 0.02882 0.04003 0.16637
Be2 -0.02306 0.00063 -0.01866
Be3 -0.00013 -0.00120 -0.00673
Be4 -0.00056 -0.00102 -0.00613
Be5 -0.00194 -0.00078 -0.00597
Be6 -0.01325 -0.00850 -0.01962
Si1 0.00153 -0.00268 0.00391
Si2 -0.00083 0.00198 -0.00651
Cl1 -0.01466 -0.02761 -0.02099
Cl2 -0.00056 0.02307 -0.04240
Cl3 -0.01255 -0.00127 -0.01899
Cl4 0.02838 -0.02811 -0.05514
Cl5 0.00110 0.00059 -0.00167
Cl6 0.00084 -0.00046 -0.00113
Cl7 0.00004 0.00111 -0.00070
Cl8 -0.00009 0.00067 -0.00168
Cl9 0.00215 -0.00120 0.00446
Cl10 0.00254 0.00134 0.00357
Cl11 0.00055 0.00092 0.00348
Cl12 -0.00033 0.00109 0.00313
Cl13 0.00020 -0.00010 0.00040
Cl14 0.00065 0.00064 -0.00004
Cl15 0.00064 0.00017 0.00251
Cl16 -0.00082 0.00062 0.00028
Cl17 0.00058 0.00010 0.00325
Cl18 0.00085 0.00030 0.00280
Cl19 0.00128 0.00153 0.00409
Cl20 0.00205 0.00103 0.00358
Cl21 -0.00006 0.00160 -0.00030
Cl22 0.00041 -0.00207 0.00230
Cl23 -0.00205 0.00054 -0.00072
Cl24 0.00057 -0.00046 0.00055
Se1 -0.00230 -0.00251 0.00271

Be2 moved by 0.01500 0.00001 0.00000
Be1 -0.01825 0.01217 0.02152
Be2 -0.13347 0.00206 -0.02342
Be3 0.00154 -0.00345 0.01241
Be4 0.00110 -0.00021 0.00033
Be5 0.00039 0.00000 0.00088
Be6 0.00110 0.00076 0.00231
Si1 -0.00080 -0.00085 0.00054
Si2 -0.00143 0.00004 0.00103
Cl1 0.00074 -0.00220 -0.00290
Cl2 0.00148 -0.00093 -0.00339
Cl3 0.03164 -0.01417 -0.02191
Cl4 0.07983 -0.01701 0.01039
Cl5 0.00090 -0.00040 -0.00016
Cl6 0.00055 -0.00022 -0.00038
Cl7 0.00121 0.00018 0.00041
Cl8 0.00062 -0.00006 0.00001
Cl9 0.01187 -0.00137 0.00376
Cl10 0.02614 0.02088 0.00503
Cl11 -0.00067 0.00082 -0.00063
Cl12 -0.00067 0.00035 -0.00187
Cl13 0.00022 0.00006 -0.00071
Cl14 0.00054 -0.00007 0.00019
Cl15 0.00161 -0.00012 -0.00028
Cl16 0.00095 0.00083 0.00321
Cl17 -0.00049 -0.00017 -0.00004
Cl18 -0.00019 0.00020 -0.00039
Cl19 0.00021 -0.00040 -0.00113
Cl20 -0.00083 0.00003 -0.00038
Cl21 0.00062 0.00063 -0.00013
Cl22 0.00023 -0.00007 -0.00027
Cl23 -0.00071 0.00023 -0.00025
Cl24 0.00011 -0.00016 -0.00043
Se1 -0.00611 0.00260 -0.00337

Be2 moved by -0.01500 -0.00001 0.00000
Be1 0.01852 -0.01198 -0.02224
Be2 0.12761 0.00144 0.02010
Be3 -0.00082 0.00364 -0.01415
Be4 -0.00078 0.00088 -0.00033
Be5 -0.00026 0.00009 -0.00051
Be6 -0.00085 -0.00024 -0.00155
Si1 0.00129 0.00041 -0.00047
Si2 -0.00003 0.00084 -0.00119
Cl1 -0.00113 0.00204 0.00280
Cl2 -0.00128 0.00080 0.00301
Cl3 -0.03129 0.01432 0.02241
Cl4 -0.07396 0.01583 -0.00740
Cl5 -0.00005 0.00068 -0.00066
Cl6 0.00038 -0.00036 -0.00041
Cl7 -0.00313 0.00349 -0.00004
Cl8 -0.00102 -0.00056 0.00087
Cl9 -0.01258 0.00005 -0.00236
Cl10 -0.02579 -0.02283 -0.00488
Cl11 0.00162 -0.00152 0.00104
Cl12 -0.00001 -0.00002 0.00226
Cl13 -0.00001 -0.00017 -0.00008
Cl14 -0.00077 -0.00098 -0.00036
Cl15 0.00081 -0.00051 0.00041
Cl16 -0.00114 0.00016 -0.00069
Cl17 -0.00011 -0.00025 0.00055
Cl18 0.00011 0.00010 0.00019
Cl19 0.00048 0.00012 0.00070
Cl20 0.00009 -0.00004 0.00033
Cl21 -0.00019 0.00028 -0.00002
Cl22 0.00015 -0.00060 0.00042
Cl23 -0.00093 0.00007 0.00010
Cl24 -0.00034 -0.00024 -0.00027
Se1 0.00541 -0.00495 0.00241

Be2 moved by 0.00272 0.01475 0.00000
Be1 0.00867 -0.00551 0.00454
Be2 -0.02096 -0.10816 -0.00799
Be3 -0.00315 -0.02614 0.01680
Be4 0.00086 -0.00002 0.00088
Be5 0.00005 0.00034 0.00144
Be6 -0.00022 0.00023 0.00143
Si1 0.00022 0.00152 -0.00140
Si2 -0.00099 0.00197 0.00091
Cl1 -0.00072 0.00022 -0.00045
Cl2 -0.00075 0.00083 -0.00128
Cl3 -0.01028 0.02124 0.01746
Cl4 -0.00148 0.01271 0.00136
Cl5 -0.00251 -0.00295 0.00135
Cl6 0.00028 -0.00036 0.00015
Cl7 -0.00008 -0.00264 0.00032
Cl8 0.00016 -0.00132 0.00068
Cl9 0.00391 0.04198 -0.03057
Cl10 0.02760 0.05402 0.00364
Cl11 0.00027 0.00220 -0.00147
Cl12 -0.00017 0.00259 -0.00185
Cl13 -0.00026 -0.00088 -0.00039
Cl14 -0.00228 -0.00327 0.00115
Cl15 0.00150 -0.00051 -0.00072
Cl16 -0.00022 -0.00037 0.00087
Cl17 -0.00051 -0.00009 -0.00043
Cl18 -0.00013 0.00029 -0.00062
Cl19 0.00045 -0.00031 -0.00071
Cl20 -0.00017 -0.00033 -0.00085
Cl21 0.00006 0.00007 0.00010
Cl22 0.00026 -0.00052 0.00003
Cl23 -0.00068 -0.00005 0.00015
Cl24 0.00004 -0.00020 -0.00060
Se1 0.00124 0.01344 -0.00394

Be2 moved by -0.00272 -0.01475 0.00000
Be1 -0.00824 0.00554 -0.00539
Be2 0.02571 0.11303 0.01115
Be3 0.00379 0.02646 -0.01846
Be4 -0.00057 0.00070 -0.00089
Be5 0.00008 -0.00025 -0.00110
Be6 0.00046 0.00027 -0.00070
Si1 0.00028 -0.00197 0.00149
Si2 -0.00046 -0.00110 -0.00108
Cl1 0.00035 -0.00034 0.00040
Cl2 0.00096 -0.00096 0.00098
Cl3 0.01036 -0.02157 -0.01738
Cl4 -0.00012 -0.01239 -0.00089
Cl5 0.00332 0.00319 -0.00216
Cl6 0.00066 -0.00021 -0.00095
Cl7 -0.00183 0.00631 0.00005
Cl8 -0.00057 0.00072 0.00020
Cl9 -0.00500 -0.04221 0.02965
Cl10 -0.02987 -0.05942 -0.00481
Cl11 0.00073 -0.00292 0.00191
Cl12 -0.00050 -0.00224 0.00229
Cl13 0.00047 0.00078 -0.00041
Cl14 0.00204 0.00222 -0.00132
Cl15 0.00092 -0.00011 0.00086
Cl16 0.00002 0.00136 0.00165
Cl17 -0.00008 -0.00033 0.00095
Cl18 0.00006 0.00001 0.00043
Cl19 0.00024 0.00004 0.00031
Cl20 -0.00056 0.00033 0.00081
Cl21 0.00037 0.00085 -0.00025
Cl22 0.00012 -0.00015 0.00012
Cl23 -0.00096 0.00036 -0.00030
Cl24 -0.00028 -0.00021 -0.00010
Se1 -0.00187 -0.01577 0.00294

Be2 moved by 0.00064 0.00328 0.01462
Be1 0.02324 -0.00016 0.01819
Be2 -0.02452 -0.03161 -0.16936
Be3 0.01350 0.01052 0.01717
Be4 0.00210 0.00125 0.00584
Be5 0.00072 0.00145 0.00610
Be6 0.00048 0.00137 0.00619
Si1 0.00119 0.00099 0.00384
Si2 -0.00108 -0.00176 0.00472
Cl1 -0.00251 -0.00113 -0.00345
Cl2 -0.00231 0.00082 -0.00423
Cl3 -0.03021 0.02909 0.05798
Cl4 0.01338 0.00061 0.01916
Cl5 -0.00261 -0.00172 0.00248
Cl6 0.00082 -0.00101 -0.00189
Cl7 0.00048 0.00160 -0.00063
Cl8 -0.00041 -0.00033 -0.00110
Cl9 0.00001 -0.02640 0.04680
Cl10 0.01347 0.01871 0.01883
Cl11 -0.00198 -0.00168 -0.00318
Cl12 -0.00128 -0.00160 -0.00386
Cl13 0.00029 0.00052 -0.00104
Cl14 -0.00260 -0.00262 0.00205
Cl15 0.00200 -0.00008 -0.00112
Cl16 0.00114 0.00108 0.00436
Cl17 -0.00113 -0.00041 -0.00256
Cl18 -0.00091 -0.00022 -0.00292
Cl19 0.00038 -0.00104 -0.00312
Cl20 -0.00036 -0.00112 -0.00323
Cl21 -0.00034 -0.00013 -0.00031
Cl22 0.00008 0.00103 -0.00184
Cl23 -0.00142 0.00010 -0.00062
Cl24 -0.00053 -0.00006 -0.00075
Se1 0.00092 0.00393 -0.00848

Be2 moved by -0.00064 -0.00328 -0.01462
Be1 -0.02244 0.00034 -0.01870
Be2 0.02856 0.02867 0.16739
Be3 -0.01317 -0.01044 -0.01912
Be4 -0.00182 -0.00057 -0.00584
Be5 -0.00059 -0.00135 -0.00574
Be6 -0.00024 -0.00085 -0.00543
Si1 -0.00069 -0.00142 -0.00376
Si2 -0.00038 0.00263 -0.00487
Cl1 0.00212 0.00099 0.00339
Cl2 0.00249 -0.00095 0.00389
Cl3 0.02803 -0.02676 -0.05362
Cl4 -0.01442 -0.00040 -0.01864
Cl5 0.00342 0.00198 -0.00329
Cl6 0.00011 0.00044 0.00111
Cl7 -0.00239 0.00206 0.00102
Cl8 0.00000 -0.00028 0.00197
Cl9 -0.00115 0.02761 -0.04853
Cl10 -0.01330 -0.02022 -0.01836
Cl11 0.00296 0.00097 0.00358
Cl12 0.00062 0.00195 0.00427
Cl13 -0.00008 -0.00062 0.00025
Cl14 0.00236 0.00157 -0.00223
Cl15 0.00042 -0.00056 0.00126
Cl16 -0.00133 -0.00010 -0.00184
Cl17 0.00053 -0.00002 0.00307
Cl18 0.00084 0.00052 0.00272
Cl19 0.00031 0.00076 0.00271
Cl20 -0.00037 0.00111 0.00317
Cl21 0.00077 0.00104 0.00015
Cl22 0.00030 -0.00170 0.00199
Cl23 -0.00022 0.00021 0.00047
Cl24 0.00029 -0.00035 0.00005
Se1 -0.00157 -0.00626 0.00752

Be3 moved by 0.01500 0.00001 0.00000
Be1 0.00112 -0.00035 0.00010
Be2 0.00140 -0.00333 0.01440
Be3 -0.12459 -0.00478 -0.01953
Be4 -0.01808 0.01314 0.02070
Be5 0.00097 0.00067 0.00186
Be6 0.00042 0.00022 0.00101
Si1 0.00012 -0.00063 0.00110
Si2 0.00197 -0.00182 -0.00037
Cl1 -0.00034 -0.00008 -0.00033
Cl2 -0.00008 -0.00001 -0.00049
Cl3 -0.00019 0.00006 -0.00233
Cl4 -0.00179 0.00101 -0.00075
Cl5 -0.00127 -0.00113 0.00015
Cl6 0.00065 -0.00034 -0.00080
Cl7 -0.00230 0.00117 -0.00012
Cl8 -0.00023 0.00007 -0.00001
Cl9 0.02579 0.02846 0.00623
Cl10 0.01165 0.00059 0.00005
Cl11 0.07175 -0.01618 0.00870
Cl12 0.03163 -0.01549 -0.02253
Cl13 -0.00033 0.00059 -0.00051
Cl14 -0.00231 -0.00098 0.00131
Cl15 0.00048 0.00029 0.00085
Cl16 -0.00023 0.00037 0.00153
Cl17 0.00111 -0.00117 -0.00271
Cl18 0.00116 -0.00191 -0.00251
Cl19 -0.00005 -0.00012 -0.00053
Cl20 -0.00049 -0.00025 -0.00085
Cl21 0.00025 0.00056 -0.00022
Cl22 -0.00010 0.00010 -0.00003
Cl23 -0.00089 0.00020 -0.00018
Cl24 -0.00140 0.00058 -0.00088
Se1 0.00420 0.00050 -0.00231

Be3 moved by -0.01500 -0.00001 0.00000
Be1 -0.00066 0.00050 -0.00088
Be2 -0.00096 0.00419 -0.01456
Be3 0.13139 0.00230 0.02088
Be4 0.01858 -0.01252 -0.02076
Be5 -0.00086 -0.00057 -0.00152
Be6 -0.00019 0.00029 -0.00027
Si1 0.00038 0.00021 -0.00104
Si2 -0.00345 0.00272 0.00021
Cl1 -0.00003 -0.00006 0.00027
Cl2 0.00029 -0.00012 0.00017
Cl3 0.00049 -0.00023 0.00212
Cl4 0.00090 -0.00082 0.00142
Cl5 0.00213 0.00142 -0.00098
Cl6 0.00028 -0.00024 0.00002
Cl7 0.00039 0.00252 0.00049
Cl8 -0.00018 -0.00070 0.00090
Cl9 -0.02630 -0.02815 -0.00496
Cl10 -0.01092 -0.00096 0.00003
Cl11 -0.07727 0.01691 -0.01063
Cl12 -0.03238 0.01547 0.02222
Cl13 0.00054 -0.00070 -0.00027
Cl14 0.00212 -0.00003 -0.00152
Cl15 0.00194 -0.00092 -0.00073
Cl16 0.00004 0.00061 0.00098
Cl17 -0.00171 0.00075 0.00327
Cl18 -0.00122 0.00224 0.00235
Cl19 0.00076 -0.00016 0.00012
Cl20 -0.00024 0.00025 0.00081
Cl21 0.00017 0.00035 0.00007
Cl22 0.00048 -0.00078 0.00018
Cl23 -0.00075 0.00010 0.00003
Cl24 0.00117 -0.00100 0.00018
Se1 -0.00493 -0.00286 0.00140

Be3 moved by 0.00272 0.01475 0.00000
Be1 0.00087 0.00000 0.00098
Be2 -0.00300 -0.02598 0.01899
Be3 -0.02854 -0.12125 -0.02483
Be4 0.00946 -0.00598 0.00448
Be5 -0.00025 -0.00007 0.00140
Be6 0.00014 0.00061 0.00174
Si1 0.00009 0.00048 -0.00052
Si2 -0.00156 0.00290 -0.00163
Cl1 -0.00032 -0.00004 -0.00066
Cl2 -0.00014 0.00005 -0.00100
Cl3 0.00032 0.00210 -0.00263
Cl4 -0.00119 0.00250 -0.00219
Cl5 -0.00160 -0.00212 0.00036
Cl6 0.00040 -0.00027 -0.00011
Cl7 -0.00084 -0.00232 0.00076
Cl8 -0.00002 -0.00087 0.00058
Cl9 0.03234 0.07213 0.00888
Cl10 0.00656 0.03527 -0.02305
Cl11 -0.00051 0.01283 0.00250
Cl12 -0.01212 0.02453 0.01947
Cl13 -0.00021 -0.00100 -0.00014
Cl14 -0.00203 -0.00276 0.00191
Cl15 0.00141 -0.00058 0.00006
Cl16 -0.00037 -0.00040 0.00072
Cl17 -0.00124 0.00077 -0.00086
Cl18 -0.00060 0.00056 -0.00064
Cl19 0.00052 -0.00050 -0.00108
Cl20 -0.00026 -0.00018 -0.00059
Cl21 0.00017 0.00030 -0.00004
Cl22 0.00041 -0.00119 0.00107
Cl23 -0.00071 0.00006 0.00004
Cl24 0.00072 -0.00011 -0.00038
Se1 0.00214 0.01054 -0.00356

Be3 moved by -0.00272 -0.01475 0.00000
Be1 -0.00039 0.00013 -0.00175
Be2 0.00352 0.02669 -0.01923
Be3 0.02477 0.11709 0.01976
Be4 -0.00912 0.00676 -0.00440
Be5 0.00038 0.00017 -0.00102
Be6 0.00009 -0.00009 -0.00098
Si1 0.00041 -0.00090 0.00059
Si2 0.00011 -0.00201 0.00144
Cl1 -0.00005 -0.00010 0.00060
Cl2 0.00034 -0.00018 0.00067
Cl3 -0.00004 -0.00229 0.00236
Cl4 0.00025 -0.00229 0.00284
Cl5 0.00246 0.00241 -0.00119
Cl6 0.00054 -0.00031 -0.00067
Cl7 -0.00108 0.00598 -0.00039
Cl8 -0.00038 0.00025 0.00031
Cl9 -0.02991 -0.06788 -0.00595
Cl10 -0.00562 -0.03669 0.02519
Cl11 0.00216 -0.01368 -0.00187
Cl12 0.01173 -0.02412 -0.01953
Cl13 0.00041 0.00089 -0.00064
Cl14 0.00183 0.00172 -0.00211
Cl15 0.00100 -0.00006 0.00009
Cl16 0.00018 0.00138 0.00179
Cl17 0.00065 -0.00119 0.00134
Cl18 0.00052 -0.00028 0.00043
Cl19 0.00018 0.00022 0.00066
Cl20 -0.00046 0.00016 0.00054
Cl21 0.00025 0.00061 -0.00011
Cl22 -0.00003 0.00051 -0.00091
Cl23 -0.00093 0.00024 -0.00019
Cl24 -0.00094 -0.00029 -0.00032
Se1 -0.00283 -0.01288 0.00266

Be3 moved by 0.00064 0.00328 0.01462
Be1 0.00216 0.00084 0.00553
Be2 0.01262 0.00970 0.01850
Be3 -0.02716 -0.04310 -0.16567
Be4 0.02260 -0.00011 0.01865
Be5 0.00055 0.00118 0.00626
Be6 0.00086 0.00154 0.00644
Si1 0.00040 -0.00184 0.00635
Si2 -0.00048 -0.00074 -0.00526
Cl1 -0.00103 -0.00034 -0.00296
Cl2 -0.00074 -0.00021 -0.00304
Cl3 -0.00073 -0.00168 -0.00422
Cl4 -0.00279 -0.00095 -0.00304
Cl5 -0.00096 -0.00010 0.00029
Cl6 0.00122 -0.00070 -0.00266
Cl7 -0.00249 0.00226 -0.00005
Cl8 -0.00047 0.00145 -0.00178
Cl9 0.01456 0.02785 0.02134
Cl10 -0.00178 -0.01930 0.04258
Cl11 0.01419 0.00095 0.01972
Cl12 -0.02947 0.02960 0.05419
Cl13 0.00053 0.00114 0.00121
Cl14 -0.00298 -0.00196 0.00345
Cl15 0.00070 -0.00010 0.00281
Cl16 -0.00068 0.00082 0.00202
Cl17 -0.00275 0.00065 -0.00395
Cl18 -0.00242 -0.00095 -0.00378
Cl19 0.00028 -0.00127 -0.00350
Cl20 -0.00039 -0.00090 -0.00301
Cl21 0.00013 0.00060 -0.00085
Cl22 0.00023 -0.00091 0.00117
Cl23 -0.00148 0.00041 -0.00097
Cl24 0.00017 0.00007 0.00004
Se1 0.00757 -0.00394 -0.00584

Be3 moved by -0.00064 -0.00328 -0.01462
Be1 -0.00168 -0.00071 -0.00632
Be2 -0.01180 -0.00874 -0.01845
Be3 0.02435 0.04680 0.16583
Be4 -0.02262 0.00075 -0.01892
Be5 -0.00042 -0.00109 -0.00590
Be6 -0.00063 -0.00103 -0.00570
Si1 0.00010 0.00141 -0.00629
Si2 -0.00096 0.00162 0.00510
Cl1 0.00066 0.00020 0.00290
Cl2 0.00095 0.00008 0.00271
Cl3 0.00101 0.00150 0.00398
Cl4 0.00187 0.00113 0.00372
Cl5 0.00180 0.00039 -0.00111
Cl6 -0.00029 0.00013 0.00188
Cl7 0.00056 0.00143 0.00042
Cl8 0.00006 -0.00208 0.00266
Cl9 -0.01468 -0.02774 -0.02038
Cl10 0.00273 0.01671 -0.03963
Cl11 -0.01314 -0.00168 -0.01918
Cl12 0.03127 -0.03196 -0.05827
Cl13 -0.00033 -0.00125 -0.00200
Cl14 0.00275 0.00092 -0.00364
Cl15 0.00171 -0.00053 -0.00267
Cl16 0.00049 0.00016 0.00050
Cl17 0.00217 -0.00108 0.00447
Cl18 0.00236 0.00125 0.00359
Cl19 0.00042 0.00099 0.00308
Cl20 -0.00033 0.00089 0.00296
Cl21 0.00030 0.00031 0.00069
Cl22 0.00015 0.00024 -0.00102
Cl23 -0.00017 -0.00011 0.00082
Cl24 -0.00041 -0.00047 -0.00075
Se1 -0.00823 0.00159 0.00491

Be4 moved by 0.01500 0.00001 0.00000
Be1 0.00055 0.00001 0.00033
Be2 0.00124 0.00099 0.00176
Be3 -0.01813 0.01293 0.02029
Be4 -0.12742 -0.00499 -0.02459
Be5 0.00052 -0.00477 0.01487
Be6 0.00107 -0.00025 0.00087
Si1 -0.00063 -0.00048 0.00132
Si2 0.00196 0.00057 -0.00100
Cl1 -0.00038 -0.00001 -0.00039
Cl2 -0.00005 -0.00003 -0.00049
Cl3 0.00000 -0.00036 -0.00100
Cl4 -0.00090 0.00011 -0.00001
Cl5 0.00032 0.00008 -0.00051
Cl6 0.00093 -0.00017 -0.00096
Cl7 -0.00150 0.00218 -0.00005
Cl8 -0.00016 -0.00004 0.00005
Cl9 0.00093 -0.00243 -0.00216
Cl10 0.00147 -0.00110 -0.00289
Cl11 0.03127 -0.01404 -0.01946
Cl12 0.07331 -0.01695 0.00987
Cl13 -0.00025 -0.00023 -0.00101
Cl14 -0.00107 -0.00007 -0.00046
Cl15 0.00067 0.00027 0.00080
Cl16 -0.00027 0.00050 0.00115
Cl17 0.01261 0.00126 0.00177
Cl18 0.02632 0.02834 0.00532
Cl19 -0.00090 0.00098 -0.00122
Cl20 -0.00064 0.00031 -0.00226
Cl21 0.00029 0.00050 -0.00043
Cl22 0.00007 -0.00082 0.00058
Cl23 -0.00053 0.00018 -0.00016
Cl24 -0.00144 -0.00005 -0.00044
Se1 0.00076 -0.00242 0.00049

Be4 moved by -0.01500 -0.00001 0.00000
Be1 -0.00007 0.00012 -0.00112
Be2 -0.00064 -0.00012 -0.00194
Be3 0.01852 -0.01270 -0.02194
Be4 0.12186 0.00840 0.02164
Be5 -0.00025 0.00488 -0.01454
Be6 -0.00082 0.00075 -0.00014
Si1 0.00112 0.00004 -0.00123
Si2 -0.00336 0.00033 0.00085
Cl1 0.00000 -0.00013 0.00033
Cl2 0.00026 -0.00010 0.00017
Cl3 0.00029 0.00017 0.00077
Cl4 -0.00002 0.00009 0.00069
Cl5 0.00052 0.00020 -0.00031
Cl6 0.00001 -0.00040 0.00017
Cl7 -0.00044 0.00151 0.00042
Cl8 -0.00025 -0.00057 0.00083
Cl9 -0.00177 0.00151 0.00295
Cl10 -0.00072 0.00037 0.00343
Cl11 -0.03023 0.01365 0.02053
Cl12 -0.06779 0.01592 -0.00720
Cl13 0.00044 0.00011 0.00021
Cl14 0.00084 -0.00098 0.00028
Cl15 0.00174 -0.00090 -0.00067
Cl16 0.00008 0.00048 0.00136
Cl17 -0.01315 -0.00211 -0.00070
Cl18 -0.02677 -0.02934 -0.00600
Cl19 0.00157 -0.00126 0.00082
Cl20 -0.00010 -0.00032 0.00220
Cl21 0.00014 0.00042 0.00027
Cl22 0.00030 0.00015 -0.00043
Cl23 -0.00111 0.00012 0.00001
Cl24 0.00119 -0.00036 -0.00027
Se1 -0.00139 0.00004 -0.00144

Be4 moved by 0.00272 0.01475 0.00000
Be1 0.00023 0.00039 0.00103
Be2 -0.00008 0.00027 0.00123
Be3 0.00958 -0.00633 0.00391
Be4 -0.02684 -0.11953 -0.01324
Be5 -0.00442 -0.02808 0.01858
Be6 0.00082 -0.00005 0.00149
Si1 -0.00008 0.00140 0.00098
Si2 -0.00119 0.01001 -0.00185
Cl1 -0.00042 0.00004 -0.00081
Cl2 0.00000 0.00008 -0.00079
Cl3 0.00026 -0.00030 -0.00073
Cl4 -0.00027 -0.00022 -0.00057
Cl5 -0.00027 -0.00025 0.00011
Cl6 0.00093 -0.00044 -0.00106
Cl7 -0.00069 0.00150 0.00036
Cl8 -0.00012 -0.00052 0.00043
Cl9 -0.00099 0.00007 -0.00024
Cl10 -0.00056 0.00081 -0.00084
Cl11 -0.01052 0.02170 0.01762
Cl12 -0.00217 0.01401 0.00156
Cl13 -0.00044 -0.00359 -0.00096
Cl14 -0.00162 -0.00122 0.00072
Cl15 0.00190 -0.00137 -0.00029
Cl16 -0.00016 0.00050 0.00180
Cl17 0.00582 0.04361 -0.02958
Cl18 0.03028 0.06748 0.00621
Cl19 -0.00019 0.00262 -0.00239
Cl20 -0.00014 0.00249 -0.00229
Cl21 -0.00015 -0.00044 -0.00002
Cl22 0.00016 -0.00354 0.00226
Cl23 -0.00060 0.00011 -0.00029
Cl24 0.00067 -0.00144 0.00009
Se1 0.00127 0.00025 -0.00245

Be4 moved by -0.00272 -0.01475 0.00000
Be1 0.00024 -0.00026 -0.00183
Be2 0.00065 0.00060 -0.00144
Be3 -0.00903 0.00641 -0.00569
Be4 0.03146 0.12425 0.01693
Be5 0.00462 0.02833 -0.01815
Be6 -0.00060 0.00056 -0.00076
Si1 0.00057 -0.00184 -0.00091
Si2 -0.00028 -0.00912 0.00168
Cl1 0.00005 -0.00018 0.00076
Cl2 0.00021 -0.00020 0.00048
Cl3 0.00003 0.00012 0.00051
Cl4 -0.00065 0.00042 0.00127
Cl5 0.00111 0.00054 -0.00093
Cl6 0.00000 -0.00013 0.00028
Cl7 -0.00124 0.00220 0.00001
Cl8 -0.00028 -0.00010 0.00045
Cl9 0.00018 -0.00095 0.00108
Cl10 0.00131 -0.00154 0.00144
Cl11 0.01125 -0.02246 -0.01680
Cl12 0.00086 -0.01352 -0.00138
Cl13 0.00065 0.00348 0.00017
Cl14 0.00142 0.00018 -0.00092
Cl15 0.00051 0.00074 0.00042
Cl16 -0.00004 0.00048 0.00071
Cl17 -0.00660 -0.04321 0.02824
Cl18 -0.03367 -0.07220 -0.00854
Cl19 0.00092 -0.00292 0.00201
Cl20 -0.00058 -0.00250 0.00229
Cl21 0.00058 0.00136 -0.00013
Cl22 0.00022 0.00287 -0.00211
Cl23 -0.00104 0.00020 0.00014
Cl24 -0.00090 0.00104 -0.00079
Se1 -0.00192 -0.00264 0.00152

Be4 moved by 0.00064 0.00328 0.01462
Be1 0.00098 0.00134 0.00575
Be2 0.00053 0.00122 0.00585
Be3 0.02269 -0.00061 0.01816
Be4 -0.02737 -0.03930 -0.16728
Be5 0.01337 0.00933 0.02049
Be6 0.00219 0.00110 0.00666
Si1 -0.00045 -0.00224 0.00558
Si2 -0.00020 0.00192 -0.00815
Cl1 -0.00103 -0.00019 -0.00301
Cl2 -0.00080 -0.00037 -0.00320
Cl3 0.00014 -0.00092 -0.00311
Cl4 -0.00045 -0.00094 -0.00289
Cl5 0.00177 0.00081 -0.00162
Cl6 0.00138 -0.00017 -0.00231
Cl7 -0.00010 0.00139 0.00062
Cl8 -0.00035 0.00112 -0.00171
Cl9 -0.00277 -0.00130 -0.00333
Cl10 -0.00198 0.00112 -0.00367
Cl11 -0.02854 0.02829 0.05443
Cl12 0.01298 0.00105 0.01967
Cl13 -0.00036 0.00020 0.00044
Cl14 0.00129 0.00053 -0.00117
Cl15 0.00061 0.00048 0.00302
Cl16 -0.00070 -0.00016 -0.00008
Cl17 -0.00026 -0.02369 0.04361
Cl18 0.01429 0.02667 0.02014
Cl19 -0.00213 -0.00129 -0.00390
Cl20 -0.00133 -0.00168 -0.00440
Cl21 0.00036 0.00096 -0.00090
Cl22 0.00010 -0.00225 0.00302
Cl23 -0.00112 0.00032 -0.00059
Cl24 0.00048 -0.00083 0.00109
Se1 -0.00322 -0.00188 0.00279

Be4 moved by -0.00064 -0.00328 -0.01462
Be1 -0.00051 -0.00120 -0.00654
Be2 0.00005 -0.00035 -0.00604
Be3 -0.02178 0.00083 -0.01958
Be4 0.03091 0.03648 0.16558
Be5 -0.01351 -0.00932 -0.02042
Be6 -0.00197 -0.00058 -0.00593
Si1 0.00095 0.00180 -0.00549
Si2 -0.00127 -0.00102 0.00798
Cl1 0.00066 0.00006 0.00295
Cl2 0.00101 0.00025 0.00288
Cl3 0.00014 0.00074 0.00288
Cl4 -0.00047 0.00114 0.00357
Cl5 -0.00093 -0.00052 0.00079
Cl6 -0.00045 -0.00041 0.00152
Cl7 -0.00183 0.00230 -0.00025
Cl8 -0.00006 -0.00174 0.00259
Cl9 0.00193 0.00041 0.00414
Cl10 0.00271 -0.00184 0.00424
Cl11 0.02720 -0.02645 -0.04969
Cl12 -0.01369 -0.00071 -0.01939
Cl13 0.00058 -0.00032 -0.00122
Cl14 -0.00150 -0.00156 0.00098
Cl15 0.00181 -0.00111 -0.00288
Cl16 0.00051 0.00115 0.00259
Cl17 -0.00053 0.02525 -0.04544
Cl18 -0.01509 -0.02738 -0.02049
Cl19 0.00283 0.00101 0.00348
Cl20 0.00061 0.00167 0.00436
Cl21 0.00007 -0.00004 0.00074
Cl22 0.00028 0.00157 -0.00287
Cl23 -0.00052 -0.00002 0.00044
Cl24 -0.00070 0.00041 -0.00179
Se1 0.00257 -0.00049 -0.00374

Be5 moved by 0.01500 0.00001 0.00000
Be1 0.00123 0.00058 0.00150
Be2 0.00061 0.00036 0.00058
Be3 0.00121 -0.00040 -0.00028
Be4 0.00046 -0.00435 0.01485
Be5 -0.12254 -0.00668 -0.02032
Be6 -0.01821 0.01245 0.02146
Si1 0.00298 -0.00232 -0.00029
Si2 -0.00358 0.00193 -0.00161
Cl1 0.00125 -0.00093 -0.00311
Cl2 0.00118 -0.00211 -0.00286
Cl3 -0.00030 -0.00003 -0.00046
Cl4 -0.00060 -0.00014 -0.00054
Cl5 0.00069 0.00034 -0.00067
Cl6 -0.00025 0.00030 0.00041
Cl7 -0.00093 0.00187 0.00015
Cl8 -0.00048 0.00009 0.00036
Cl9 -0.00057 -0.00042 0.00009
Cl10 0.00019 -0.00026 -0.00005
Cl11 0.00022 -0.00015 -0.00207
Cl12 -0.00151 0.00125 -0.00088
Cl13 0.00115 -0.00077 -0.00054
Cl14 0.00045 -0.00018 -0.00072
Cl15 0.00156 -0.00042 0.00042
Cl16 -0.00027 0.00042 0.00082
Cl17 0.02558 0.02825 0.00594
Cl18 0.01255 0.00190 0.00095
Cl19 0.06858 -0.01547 0.00711
Cl20 0.03048 -0.01397 -0.02104
Cl21 -0.00025 0.00102 -0.00019
Cl22 0.00123 -0.00076 0.00115
Cl23 -0.00207 0.00090 -0.00055
Cl24 0.00106 -0.00066 -0.00026
Se1 -0.00107 -0.00163 0.00066

Be5 moved by -0.01500 -0.00001 0.00000
Be1 -0.00077 -0.00044 -0.00231
Be2 -0.00004 0.00051 -0.00077
Be3 -0.00063 0.00058 -0.00142
Be4 -0.00031 0.00501 -0.01482
Be5 0.12868 0.00404 0.02368
Be6 0.01865 -0.01198 -0.02078
Si1 -0.00251 0.00190 0.00036
Si2 0.00215 -0.00106 0.00150
Cl1 -0.00163 0.00079 0.00310
Cl2 -0.00096 0.00201 0.00257
Cl3 0.00060 -0.00015 0.00024
Cl4 -0.00031 0.00034 0.00123
Cl5 0.00015 -0.00006 -0.00015
Cl6 0.00120 -0.00088 -0.00120
Cl7 -0.00100 0.00183 0.00023
Cl8 0.00008 -0.00071 0.00053
Cl9 -0.00025 -0.00047 0.00074
Cl10 0.00056 -0.00046 0.00063
Cl11 0.00076 -0.00056 0.00249
Cl12 0.00086 -0.00093 0.00127
Cl13 -0.00095 0.00066 -0.00025
Cl14 -0.00069 -0.00087 0.00055
Cl15 0.00086 -0.00022 -0.00030
Cl16 0.00008 0.00056 0.00170
Cl17 -0.02578 -0.02740 -0.00496
Cl18 -0.01269 -0.00115 -0.00174
Cl19 -0.07425 0.01654 -0.00978
Cl20 -0.03127 0.01365 0.02032
Cl21 0.00068 -0.00011 0.00004
Cl22 -0.00085 0.00010 -0.00103
Cl23 0.00044 -0.00061 0.00040
Cl24 -0.00130 0.00026 -0.00045
Se1 0.00044 -0.00073 -0.00163

Be5 moved by 0.00272 0.01475 0.00000
Be1 -0.00009 -0.00007 0.00087
Be2 0.00030 0.00072 0.00138
Be3 0.00108 -0.00023 0.00044
Be4 -0.00455 -0.02791 0.01840
Be5 -0.03009 -0.12326 -0.01394
Be6 0.00891 -0.00584 0.00472
Si1 -0.00066 0.00237 -0.00126
Si2 -0.00082 0.00990 -0.00119
Cl1 -0.00108 0.00086 -0.00112
Cl2 -0.00042 0.00040 -0.00071
Cl3 0.00032 -0.00047 -0.00105
Cl4 -0.00036 -0.00006 -0.00026
Cl5 0.00011 0.00002 -0.00025
Cl6 0.00076 -0.00060 -0.00048
Cl7 -0.00093 0.00166 0.00024
Cl8 0.00002 -0.00115 0.00140
Cl9 -0.00053 -0.00029 -0.00027
Cl10 0.00012 -0.00017 -0.00052
Cl11 0.00063 0.00196 -0.00215
Cl12 -0.00069 0.00290 -0.00203
Cl13 -0.00056 -0.00400 -0.00100
Cl14 -0.00096 -0.00108 0.00034
Cl15 0.00167 -0.00161 -0.00068
Cl16 -0.00016 0.00057 0.00144
Cl17 0.03178 0.07038 0.00788
Cl18 0.00619 0.04492 -0.02993
Cl19 -0.00063 0.01332 0.00155
Cl20 -0.01061 0.02236 0.01701
Cl21 -0.00009 -0.00060 0.00012
Cl22 0.00023 -0.00317 0.00223
Cl23 0.00004 0.00015 -0.00008
Cl24 0.00041 -0.00145 -0.00017
Se1 0.00064 -0.00053 -0.00093

Be5 moved by -0.00272 -0.01475 0.00000
Be1 0.00057 0.00021 -0.00164
Be2 0.00028 0.00015 -0.00156
Be3 -0.00048 0.00041 -0.00212
Be4 0.00478 0.02844 -0.01847
Be5 0.02594 0.11935 0.01058
Be6 -0.00863 0.00645 -0.00391
Si1 0.00116 -0.00279 0.00129
Si2 -0.00062 -0.00902 0.00107
Cl1 0.00070 -0.00099 0.00104
Cl2 0.00062 -0.00054 0.00037
Cl3 -0.00004 0.00028 0.00082
Cl4 -0.00056 0.00026 0.00093
Cl5 0.00073 0.00026 -0.00057
Cl6 0.00016 0.00003 -0.00028
Cl7 -0.00100 0.00204 0.00014
Cl8 -0.00043 0.00052 -0.00051
Cl9 -0.00030 -0.00060 0.00109
Cl10 0.00063 -0.00055 0.00109
Cl11 0.00034 -0.00268 0.00251
Cl12 -0.00001 -0.00256 0.00239
Cl13 0.00077 0.00388 0.00020
Cl14 0.00073 0.00003 -0.00051
Cl15 0.00075 0.00097 0.00080
Cl16 -0.00004 0.00041 0.00107
Cl17 -0.02911 -0.06586 -0.00533
Cl18 -0.00606 -0.04545 0.03163
Cl19 0.00198 -0.01374 -0.00175
Cl20 0.01010 -0.02228 -0.01741
Cl21 0.00051 0.00151 -0.00027
Cl22 0.00014 0.00250 -0.00210
Cl23 -0.00168 0.00016 -0.00006
Cl24 -0.00065 0.00105 -0.00053
Se1 -0.00127 -0.00184 -0.00002

Be5 moved by 0.00064 0.00328 0.01462
Be1 0.00073 0.00095 0.00581
Be2 0.00097 0.00163 0.00587
Be3 0.00212 0.00091 0.00525
Be4 0.01358 0.00966 0.02062
Be5 -0.02941 -0.03331 -0.16860
Be6 0.02249 -0.00060 0.01876
Si1 0.00020 -0.00096 -0.00421
Si2 -0.00215 0.00313 -0.00325
Cl1 -0.00258 0.00082 -0.00415
Cl2 -0.00221 -0.00098 -0.00391
Cl3 0.00006 -0.00114 -0.00343
Cl4 -0.00045 -0.00076 -0.00260
Cl5 0.00235 0.00128 -0.00234
Cl6 -0.00032 -0.00047 0.00133
Cl7 -0.00082 0.00184 0.00007
Cl8 -0.00020 -0.00083 0.00127
Cl9 -0.00126 -0.00071 -0.00253
Cl10 -0.00042 -0.00036 -0.00249
Cl11 -0.00039 -0.00207 -0.00414
Cl12 -0.00274 -0.00095 -0.00346
Cl13 0.00035 -0.00131 -0.00039
Cl14 0.00264 0.00117 -0.00260
Cl15 0.00081 -0.00045 0.00006
Cl16 -0.00069 0.00011 -0.00113
Cl17 0.01382 0.02612 0.02073
Cl18 0.00038 -0.02675 0.04831
Cl19 0.01358 0.00089 0.01914
Cl20 -0.02752 0.02659 0.05170
Cl21 0.00061 0.00140 0.00134
Cl22 0.00007 -0.00123 0.00193
Cl23 -0.00050 0.00037 0.00023
Cl24 0.00113 -0.00064 0.00024
Se1 -0.00422 -0.00335 0.00658

Be5 moved by -0.00064 -0.00328 -0.01462
Be1 -0.00026 -0.00082 -0.00660
Be2 -0.00039 -0.00076 -0.00606
Be3 -0.00152 -0.00073 -0.00694
Be4 -0.01300 -0.00890 -0.02032
Be5 0.02619 0.03700 0.17071
Be6 -0.02257 0.00108 -0.01829
Si1 0.00031 0.00052 0.00429
Si2 0.00070 -0.00226 0.00309
Cl1 0.00223 -0.00096 0.00411
Cl2 0.00243 0.00085 0.00359
Cl3 0.00022 0.00096 0.00321
Cl4 -0.00046 0.00095 0.00329
Cl5 -0.00151 -0.00100 0.00153
Cl6 0.00125 -0.00010 -0.00211
Cl7 -0.00111 0.00186 0.00030
Cl8 -0.00021 0.00021 -0.00039
Cl9 0.00043 -0.00018 0.00336
Cl10 0.00117 -0.00036 0.00307
Cl11 0.00135 0.00135 0.00454
Cl12 0.00206 0.00128 0.00386
Cl13 -0.00014 0.00120 -0.00040
Cl14 -0.00287 -0.00223 0.00242
Cl15 0.00160 -0.00018 0.00008
Cl16 0.00050 0.00087 0.00365
Cl17 -0.01371 -0.02558 -0.02009
Cl18 -0.00025 0.02500 -0.04610
Cl19 -0.01281 -0.00118 -0.01942
Cl20 0.02917 -0.02912 -0.05622
Cl21 -0.00019 -0.00050 -0.00149
Cl22 0.00031 0.00058 -0.00178
Cl23 -0.00115 -0.00006 -0.00038
Cl24 -0.00136 0.00025 -0.00094
Se1 0.00359 0.00098 -0.00754

Be6 moved by 0.01500 0.00001 0.00000
Be1 0.00118 -0.00469 0.01448
Be2 0.00128 -0.00010 0.00034
Be3 0.00060 0.00005 -0.00009
Be4 0.00110 0.00089 0.00199
Be5 -0.01846 0.01238 0.02136
Be6 -0.12867 -0.00373 -0.02432
Si1 0.00316 -0.00013 -0.00103
Si2 -0.00186 -0.00022 0.00066
Cl1 0.01258 0.00099 0.00209
Cl2 0.02550 0.02675 0.00497
Cl3 -0.00124 0.00098 -0.00110
Cl4 -0.00078 0.00040 -0.00187
Cl5 0.00041 -0.00008 -0.00015
Cl6 -0.00006 0.00032 0.00047
Cl7 -0.00111 0.00196 0.00000
Cl8 -0.00027 -0.00082 0.00099
Cl9 -0.00061 -0.00040 0.00006
Cl10 0.00022 -0.00030 -0.00002
Cl11 0.00036 -0.00063 -0.00074
Cl12 -0.00078 0.00019 -0.00020
Cl13 0.00053 0.00012 -0.00048
Cl14 0.00023 -0.00033 -0.00047
Cl15 0.00129 -0.00030 -0.00007
Cl16 -0.00061 0.00076 0.00050
Cl17 0.00075 -0.00228 -0.00245
Cl18 0.00135 -0.00083 -0.00322
Cl19 0.03091 -0.01333 -0.02019
Cl20 0.07420 -0.01668 0.00945
Cl21 -0.00024 0.00030 -0.00068
Cl22 0.00105 0.00000 -0.00046
Cl23 -0.00222 0.00029 -0.00012
Cl24 0.00001 -0.00011 -0.00056
Se1 0.00020 -0.00144 0.00086

Be6 moved by -0.01500 -0.00001 0.00000
Be1 -0.00057 0.00483 -0.01531
Be2 -0.00068 0.00095 -0.00055
Be3 0.00000 0.00012 -0.00161
Be4 -0.00078 -0.00021 -0.00196
Be5 0.01839 -0.01224 -0.02094
Be6 0.12289 0.00699 0.02208
Si1 -0.00261 -0.00029 0.00111
Si2 0.00039 0.00110 -0.00082
Cl1 -0.01286 -0.00158 -0.00156
Cl2 -0.02569 -0.02816 -0.00578
Cl3 0.00150 -0.00116 0.00089
Cl4 -0.00014 -0.00021 0.00255
Cl5 0.00043 0.00037 -0.00068
Cl6 0.00098 -0.00089 -0.00126
Cl7 -0.00083 0.00174 0.00037
Cl8 -0.00015 0.00020 -0.00010
Cl9 -0.00022 -0.00049 0.00077
Cl10 0.00053 -0.00042 0.00060
Cl11 0.00061 -0.00008 0.00113
Cl12 0.00009 0.00015 0.00060
Cl13 -0.00032 -0.00023 -0.00031
Cl14 -0.00045 -0.00071 0.00028
Cl15 0.00113 -0.00033 0.00021
Cl16 0.00041 0.00023 0.00201
Cl17 -0.00136 0.00182 0.00291
Cl18 -0.00142 0.00113 0.00296
Cl19 -0.03016 0.01336 0.02045
Cl20 -0.06857 0.01531 -0.00722
Cl21 0.00065 0.00060 0.00052
Cl22 -0.00067 -0.00067 0.00061
Cl23 0.00056 0.00002 -0.00003
Cl24 -0.00024 -0.00029 -0.00014
Se1 -0.00084 -0.00095 -0.00180

Be6 moved by 0.00272 0.01475 0.00000
Be1 -0.00418 -0.02833 0.01762
Be2 0.00095 0.00023 0.00110
Be3 0.00031 0.00043 0.00050
Be4 -0.00017 0.00022 0.00127
Be5 0.00872 -0.00613 0.00449
Be6 -0.02579 -0.11855 -0.00870
Si1 -0.00027 0.00929 -0.00142
Si2 -0.00067 0.00236 -0.00140
Cl1 0.00515 0.04635 -0.03216
Cl2 0.02885 0.06493 0.00562
Cl3 -0.00050 0.00243 -0.00228
Cl4 -0.00018 0.00263 -0.00181
Cl5 0.00012 -0.00069 0.00022
Cl6 0.00117 -0.00166 -0.00108
Cl7 -0.00077 0.00114 0.00028
Cl8 -0.00021 -0.00341 0.00253
Cl9 -0.00066 -0.00036 -0.00037
Cl10 0.00028 -0.00033 -0.00029
Cl11 0.00058 -0.00056 -0.00039
Cl12 -0.00017 -0.00016 -0.00066
Cl13 -0.00008 -0.00051 -0.00027
Cl14 -0.00023 -0.00064 -0.00007
Cl15 0.00104 -0.00044 0.00054
Cl16 -0.00057 0.00082 0.00024
Cl17 -0.00081 0.00029 -0.00029
Cl18 -0.00092 0.00110 -0.00117
Cl19 -0.00973 0.02172 0.01675
Cl20 -0.00213 0.01339 0.00126
Cl21 -0.00032 -0.00305 -0.00062
Cl22 0.00053 -0.00137 0.00028
Cl23 -0.00005 -0.00119 0.00031
Cl24 0.00000 -0.00042 -0.00015
Se1 0.00073 0.00049 0.00012

Be6 moved by -0.00272 -0.01475 0.00000
Be1 0.00473 0.02861 -0.01833
Be2 -0.00039 0.00064 -0.00131
Be3 0.00027 -0.00026 -0.00221
Be4 0.00047 0.00045 -0.00128
Be5 -0.00864 0.00613 -0.00420
Be6 0.03029 0.12296 0.01324
Si1 0.00076 -0.00972 0.00149
Si2 -0.00078 -0.00150 0.00126
Cl1 -0.00574 -0.04561 0.03015
Cl2 -0.03189 -0.06995 -0.00801
Cl3 0.00081 -0.00263 0.00209
Cl4 -0.00072 -0.00242 0.00255
Cl5 0.00071 0.00098 -0.00105
Cl6 -0.00024 0.00109 0.00029
Cl7 -0.00116 0.00256 0.00010
Cl8 -0.00021 0.00279 -0.00164
Cl9 -0.00016 -0.00053 0.00121
Cl10 0.00047 -0.00039 0.00088
Cl11 0.00039 -0.00015 0.00080
Cl12 -0.00050 0.00050 0.00107
Cl13 0.00029 0.00041 -0.00052
Cl14 0.00001 -0.00041 -0.00011
Cl15 0.00138 -0.00020 -0.00041
Cl16 0.00038 0.00017 0.00228
Cl17 0.00022 -0.00070 0.00081
Cl18 0.00085 -0.00080 0.00100
Cl19 0.01021 -0.02209 -0.01684
Cl20 0.00076 -0.01326 -0.00153
Cl21 0.00075 0.00396 0.00046
Cl22 -0.00015 0.00071 -0.00014
Cl23 -0.00158 0.00149 -0.00046
Cl24 -0.00024 0.00002 -0.00056
Se1 -0.00137 -0.00288 -0.00107

Be6 moved by 0.00064 0.00328 0.01462
Be1 0.01377 0.00871 0.01962
Be2 0.00231 0.00109 0.00574
Be3 0.00092 0.00140 0.00522
Be4 0.00057 0.00134 0.00634
Be5 0.02270 -0.00079 0.01885
Be6 -0.02718 -0.03504 -0.16852
Si1 0.00084 0.00145 -0.00750
Si2 -0.00013 0.00207 0.00481
Cl1 0.00098 -0.02529 0.04545
Cl2 0.01355 0.02528 0.02037
Cl3 -0.00235 -0.00106 -0.00360
Cl4 -0.00143 -0.00145 -0.00382
Cl5 0.00182 0.00156 -0.00253
Cl6 -0.00028 0.00032 0.00222
Cl7 -0.00115 0.00215 0.00004
Cl8 -0.00025 -0.00218 0.00325
Cl9 -0.00122 -0.00054 -0.00246
Cl10 -0.00046 -0.00047 -0.00251
Cl11 0.00050 -0.00128 -0.00287
Cl12 -0.00039 -0.00094 -0.00309
Cl13 -0.00051 -0.00090 -0.00089
Cl14 0.00198 0.00069 -0.00227
Cl15 0.00149 -0.00137 -0.00243
Cl16 -0.00073 0.00070 -0.00072
Cl17 -0.00263 -0.00112 -0.00350
Cl18 -0.00250 0.00108 -0.00428
Cl19 -0.02881 0.02820 0.05482
Cl20 0.01299 0.00081 0.01902
Cl21 -0.00023 0.00050 0.00055
Cl22 -0.00006 -0.00031 -0.00176
Cl23 -0.00036 -0.00049 0.00129
Cl24 -0.00070 -0.00027 -0.00103
Se1 -0.00305 -0.00385 0.00620

Be6 moved by -0.00064 -0.00328 -0.01462
Be1 -0.01357 -0.00866 -0.02069
Be2 -0.00175 -0.00022 -0.00594
Be3 -0.00033 -0.00122 -0.00692
Be4 -0.00027 -0.00066 -0.00632
Be5 -0.02226 0.00093 -0.01822
Be6 0.03078 0.03204 0.16747
Si1 -0.00036 -0.00187 0.00757
Si2 -0.00132 -0.00119 -0.00496
Cl1 -0.00159 0.02718 -0.04782
Cl2 -0.01406 -0.02639 -0.02085
Cl3 0.00264 0.00089 0.00338
Cl4 0.00053 0.00165 0.00451
Cl5 -0.00098 -0.00127 0.00170
Cl6 0.00122 -0.00090 -0.00301
Cl7 -0.00078 0.00155 0.00034
Cl8 -0.00015 0.00156 -0.00236
Cl9 0.00040 -0.00035 0.00329
Cl10 0.00121 -0.00025 0.00310
Cl11 0.00047 0.00056 0.00327
Cl12 -0.00028 0.00128 0.00349
Cl13 0.00071 0.00079 0.00010
Cl14 -0.00220 -0.00174 0.00208
Cl15 0.00092 0.00074 0.00257
Cl16 0.00053 0.00029 0.00323
Cl17 0.00202 0.00070 0.00400
Cl18 0.00241 -0.00078 0.00406
Cl19 0.02715 -0.02600 -0.05081
Cl20 -0.01379 -0.00081 -0.01921
Cl21 0.00066 0.00040 -0.00070
Cl22 0.00044 -0.00036 0.00190
Cl23 -0.00127 0.00078 -0.00144
Cl24 0.00047 -0.00013 0.00033
Se1 0.00240 0.00147 -0.00714

Si1 moved by 0.01500 0.00001 0.00000
Be1 -0.00273 0.00046 -0.00169
Be2 -0.00076 0.00059 0.00088
Be3 0.00016 -0.00005 -0.00065
Be4 -0.00072 0.00017 -0.00064
Be5 0.00282 -0.00139 0.00032
Be6 0.00302 -0.00080 0.00111
Si1 -0.38409 0.00254 -0.00469
Si2 0.00190 0.00146 0.00254
Cl1 0.00125 0.00002 0.00019
Cl2 0.00045 -0.00044 -0.00044
Cl3 0.00135 -0.00008 -0.00080
Cl4 0.00037 0.00009 0.00079
Cl5 0.00159 0.00060 -0.00061
Cl6 0.06489 -0.03852 -0.07486
Cl7 -0.00088 0.00216 0.00042
Cl8 0.02300 -0.00792 0.00987
Cl9 -0.00031 -0.00034 0.00023
Cl10 0.00044 -0.00036 -0.00011
Cl11 0.00053 -0.00027 0.00050
Cl12 -0.00009 0.00016 0.00011
Cl13 -0.00020 -0.00122 -0.00132
Cl14 0.00012 -0.00045 0.00025
Cl15 0.00112 -0.00053 -0.00047
Cl16 0.00316 0.00073 0.00257
Cl17 -0.00024 -0.00028 0.00035
Cl18 0.00003 0.00036 -0.00004
Cl19 -0.00099 0.00160 -0.00042
Cl20 -0.00235 0.00080 0.00019
Cl21 0.06490 0.08172 0.02272
Cl22 0.00041 -0.00027 -0.00102
Cl23 0.22674 -0.03834 0.04717
Cl24 -0.00181 -0.00006 -0.00049
Se1 -0.00309 -0.00216 -0.00198

Si1 moved by -0.01500 -0.00001 0.00000
Be1 0.00317 -0.00033 0.00086
Be2 0.00133 0.00027 -0.00106
Be3 0.00043 0.00022 -0.00103
Be4 0.00102 0.00051 0.00065
Be5 -0.00266 0.00147 0.00004
Be6 -0.00274 0.00131 -0.00035
Si1 0.36725 0.00344 -0.00297
Si2 -0.00332 -0.00058 -0.00266
Cl1 -0.00163 -0.00014 -0.00023
Cl2 -0.00026 0.00029 0.00013
Cl3 -0.00105 -0.00010 0.00057
Cl4 -0.00128 0.00010 -0.00010
Cl5 -0.00074 -0.00031 -0.00022
Cl6 -0.06413 0.03923 0.07666
Cl7 -0.00105 0.00154 -0.00004
Cl8 -0.02308 0.00618 -0.00761
Cl9 -0.00051 -0.00054 0.00059
Cl10 0.00031 -0.00036 0.00069
Cl11 0.00044 -0.00045 -0.00009
Cl12 -0.00057 0.00017 0.00028
Cl13 0.00040 0.00110 0.00050
Cl14 -0.00034 -0.00060 -0.00043
Cl15 0.00129 -0.00010 0.00059
Cl16 -0.00333 0.00027 -0.00001
Cl17 -0.00036 -0.00015 0.00016
Cl18 -0.00011 -0.00006 -0.00016
Cl19 0.00167 -0.00185 0.00000
Cl20 0.00160 -0.00081 -0.00023
Cl21 -0.06467 -0.08366 -0.02362
Cl22 -0.00004 -0.00041 0.00114
Cl23 -0.21099 0.03492 -0.04279
Cl24 0.00156 -0.00034 -0.00021
Se1 0.00240 -0.00024 0.00099

Si1 moved by 0.00272 0.01475 0.00000
Be1 0.00118 0.00903 -0.00022
Be2 -0.00052 0.00232 0.00090
Be3 -0.00014 0.00083 -0.00261
Be4 -0.00027 0.00197 -0.00250
Be5 -0.00152 0.00275 -0.00109
Be6 0.00071 0.00956 0.00004
Si1 -0.06258 -0.37049 0.00928
Si2 -0.00246 -0.00124 0.00254
Cl1 -0.00106 -0.00619 0.00028
Cl2 -0.00076 -0.00612 0.00041
Cl3 0.00075 -0.00147 -0.00136
Cl4 0.00053 -0.00106 -0.00038
Cl5 0.00302 0.00237 -0.00135
Cl6 -0.02664 0.05049 0.05462
Cl7 -0.00091 0.00221 0.00030
Cl8 -0.00297 0.10758 -0.10553
Cl9 -0.00030 -0.00098 0.00066
Cl10 0.00031 -0.00152 0.00103
Cl11 0.00063 -0.00028 0.00123
Cl12 -0.00004 0.00013 0.00113
Cl13 0.00023 0.00080 -0.00088
Cl14 0.00138 0.00031 -0.00115
Cl15 0.00164 -0.00043 -0.00080
Cl16 -0.00089 -0.00167 0.00305
Cl17 0.00001 -0.00205 0.00186
Cl18 0.00014 -0.00104 0.00090
Cl19 0.00224 -0.00127 -0.00056
Cl20 0.00031 -0.00215 -0.00056
Cl21 0.08971 0.18788 0.04507
Cl22 0.00051 0.00070 -0.00081
Cl23 0.00065 0.02223 -0.00230
Cl24 0.00047 -0.00006 -0.00109
Se1 -0.00339 -0.00316 -0.00009

Si1 moved by -0.00272 -0.01475 0.00000
Be1 -0.00071 -0.00891 -0.00060
Be2 0.00110 -0.00146 -0.00111
Be3 0.00074 -0.00066 0.00091
Be4 0.00057 -0.00131 0.00253
Be5 0.00165 -0.00266 0.00150
Be6 -0.00049 -0.00904 0.00070
Si1 0.07432 0.38125 0.00097
Si2 0.00102 0.00209 -0.00273
Cl1 0.00068 0.00606 -0.00033
Cl2 0.00097 0.00599 -0.00072
Cl3 -0.00047 0.00130 0.00116
Cl4 -0.00145 0.00126 0.00108
Cl5 -0.00222 -0.00210 0.00058
Cl6 0.02707 -0.05173 -0.05496
Cl7 -0.00102 0.00148 0.00008
Cl8 0.00182 -0.10524 0.10067
Cl9 -0.00052 0.00009 0.00017
Cl10 0.00044 0.00080 -0.00045
Cl11 0.00034 -0.00043 -0.00084
Cl12 -0.00063 0.00020 -0.00074
Cl13 -0.00003 -0.00090 0.00010
Cl14 -0.00162 -0.00137 0.00097
Cl15 0.00077 -0.00019 0.00094
Cl16 0.00073 0.00265 -0.00047
Cl17 -0.00061 0.00164 -0.00139
Cl18 -0.00022 0.00135 -0.00112
Cl19 -0.00156 0.00099 0.00013
Cl20 -0.00101 0.00213 0.00049
Cl21 -0.09760 -0.20080 -0.04971
Cl22 -0.00014 -0.00136 0.00097
Cl23 -0.00398 -0.02159 0.00171
Cl24 -0.00072 -0.00034 0.00040
Se1 0.00277 0.00080 -0.00091

Si1 moved by 0.00064 0.00328 0.01462
Be1 -0.00120 0.00122 -0.00396
Be2 0.00060 -0.00067 0.00426
Be3 0.00124 -0.00049 0.00520
Be4 0.00130 0.00141 0.00476
Be5 -0.00061 -0.00056 -0.00409
Be6 -0.00079 0.00108 -0.00692
Si1 -0.01157 -0.08389 -0.37682
Si2 -0.00288 0.00204 0.01327
Cl1 0.00039 -0.00156 0.00257
Cl2 0.00002 -0.00014 0.00382
Cl3 0.00175 0.00029 -0.00087
Cl4 -0.00105 0.00023 0.00034
Cl5 0.00407 0.00109 -0.00411
Cl6 -0.08467 0.08213 0.17208
Cl7 0.00010 0.00013 -0.00040
Cl8 0.00746 -0.07867 0.12543
Cl9 -0.00084 0.00018 -0.00222
Cl10 -0.00013 0.00097 -0.00226
Cl11 -0.00005 -0.00071 -0.00232
Cl12 -0.00052 -0.00032 -0.00244
Cl13 -0.00065 -0.00153 -0.00232
Cl14 0.00325 0.00116 -0.00338
Cl15 0.00268 -0.00240 -0.00562
Cl16 0.00099 -0.00044 -0.00363
Cl17 0.00003 0.00083 0.00022
Cl18 -0.00038 -0.00051 -0.00035
Cl19 0.00054 0.00058 0.00245
Cl20 -0.00029 -0.00149 0.00342
Cl21 0.04296 0.08570 0.04558
Cl22 0.00056 0.00137 -0.00460
Cl23 0.04484 -0.00511 0.03233
Cl24 -0.00007 -0.00031 -0.00203
Se1 -0.00707 -0.00161 0.01259

Si1 moved by -0.00064 -0.00328 -0.01462
Be1 0.00168 -0.00107 0.00318
Be2 -0.00002 0.00154 -0.00443
Be3 -0.00065 0.00066 -0.00690
Be4 -0.00100 -0.00073 -0.00476
Be5 0.00072 0.00065 0.00442
Be6 0.00101 -0.00055 0.00765
Si1 0.02151 0.07461 0.37116
Si2 0.00145 -0.00113 -0.01342
Cl1 -0.00077 0.00140 -0.00263
Cl2 0.00019 -0.00002 -0.00412
Cl3 -0.00147 -0.00047 0.00063
Cl4 0.00014 -0.00004 0.00033
Cl5 -0.00326 -0.00081 0.00334
Cl6 0.07846 -0.07693 -0.16300
Cl7 -0.00204 0.00357 0.00077
Cl8 -0.00823 0.08320 -0.12853
Cl9 0.00002 -0.00107 0.00303
Cl10 0.00088 -0.00170 0.00283
Cl11 0.00102 0.00000 0.00272
Cl12 -0.00015 0.00065 0.00283
Cl13 0.00084 0.00141 0.00152
Cl14 -0.00349 -0.00222 0.00320
Cl15 -0.00027 0.00176 0.00576
Cl16 -0.00118 0.00142 0.00617
Cl17 -0.00062 -0.00124 0.00029
Cl18 0.00031 0.00080 0.00016
Cl19 0.00016 -0.00086 -0.00286
Cl20 -0.00043 0.00145 -0.00346
Cl21 -0.04383 -0.08686 -0.04514
Cl22 -0.00019 -0.00204 0.00474
Cl23 -0.04711 0.00542 -0.03325
Cl24 -0.00017 -0.00010 0.00133
Se1 0.00649 -0.00074 -0.01360

Si2 moved by 0.01500 0.00001 0.00000
Be1 0.00017 0.00008 -0.00028
Be2 -0.00041 0.00030 -0.00039
Be3 0.00302 -0.00127 -0.00042
Be4 0.00283 -0.00061 0.00065
Be5 -0.00282 0.00048 -0.00128
Be6 -0.00101 0.00051 0.00098
Si1 0.00289 -0.00248 -0.00181
Si2 -0.39043 0.00021 -0.01373
Cl1 -0.00009 -0.00011 -0.00005
Cl2 0.00015 -0.00008 -0.00041
Cl3 0.00018 -0.00005 0.00010
Cl4 -0.00032 0.00010 0.00022
Cl5 0.00124 0.00033 0.00016
Cl6 -0.00023 0.00149 -0.00003
Cl7 0.00105 -0.00119 -0.00017
Cl8 -0.00048 -0.00038 0.00144
Cl9 -0.00036 -0.00052 0.00033
Cl10 0.00043 -0.00036 0.00022
Cl11 -0.00087 0.00148 -0.00009
Cl12 -0.00221 0.00098 0.00031
Cl13 0.06383 0.08129 0.02329
Cl14 0.00232 -0.00088 -0.00280
Cl15 0.07228 -0.03641 -0.06834
Cl16 0.00100 0.00027 0.00227
Cl17 0.00117 -0.00022 0.00056
Cl18 0.00036 -0.00014 -0.00039
Cl19 0.00156 -0.00022 -0.00075
Cl20 0.00053 -0.00005 0.00053
Cl21 0.00014 0.00097 0.00031
Cl22 0.02282 -0.00770 0.00909
Cl23 -0.00196 0.00055 -0.00052
Cl24 0.23397 -0.03686 0.05484
Se1 -0.01073 0.00048 -0.00383

Si2 moved by -0.01500 -0.00001 0.00000
Be1 0.00031 0.00005 -0.00049
Be2 0.00099 0.00058 0.00020
Be3 -0.00240 0.00143 -0.00128
Be4 -0.00249 0.00129 -0.00063
Be5 0.00292 -0.00039 0.00160
Be6 0.00124 -0.00001 -0.00023
Si1 -0.00233 0.00202 0.00184
Si2 0.37176 0.00663 0.00478
Cl1 -0.00028 -0.00003 -0.00001
Cl2 0.00005 -0.00004 0.00008
Cl3 0.00010 -0.00013 -0.00032
Cl4 -0.00059 0.00010 0.00046
Cl5 -0.00039 -0.00004 -0.00097
Cl6 0.00112 -0.00204 -0.00072
Cl7 -0.00296 0.00486 0.00051
Cl8 0.00007 -0.00024 -0.00055
Cl9 -0.00046 -0.00037 0.00050
Cl10 0.00032 -0.00037 0.00037
Cl11 0.00183 -0.00216 0.00048
Cl12 0.00152 -0.00065 0.00010
Cl13 -0.06369 -0.08408 -0.02479
Cl14 -0.00253 -0.00018 0.00258
Cl15 -0.07040 0.03725 0.07147
Cl16 -0.00118 0.00072 0.00027
Cl17 -0.00176 -0.00019 -0.00004
Cl18 -0.00044 0.00042 0.00020
Cl19 -0.00084 -0.00006 0.00034
Cl20 -0.00126 0.00004 -0.00056
Cl21 0.00028 -0.00005 -0.00046
Cl22 -0.02214 0.00587 -0.00754
Cl23 0.00030 -0.00025 0.00037
Cl24 -0.21662 0.03287 -0.05037
Se1 0.00998 -0.00286 0.00284

Si2 moved by 0.00272 0.01475 0.00000
Be1 -0.00014 0.00086 -0.00208
Be2 -0.00023 0.00201 -0.00269
Be3 -0.00144 0.00271 -0.00248
Be4 0.00074 0.00971 -0.00055
Be5 0.00100 0.00931 0.00050
Be6 -0.00073 0.00234 0.00168
Si1 0.00171 -0.00247 0.00167
Si2 -0.06738 -0.37026 0.01710
Cl1 -0.00013 -0.00060 0.00011
Cl2 0.00003 -0.00155 0.00054
Cl3 0.00029 -0.00005 0.00093
Cl4 -0.00016 0.00005 0.00127
Cl5 0.00062 0.00034 -0.00147
Cl6 0.00074 0.00030 -0.00039
Cl7 -0.00155 0.00272 -0.00020
Cl8 -0.00045 0.00039 -0.00044
Cl9 -0.00010 -0.00220 0.00208
Cl10 0.00073 -0.00180 0.00142
Cl11 0.00260 -0.00138 0.00000
Cl12 0.00026 -0.00192 -0.00023
Cl13 0.08937 0.18904 0.04701
Cl14 0.00008 -0.00052 -0.00083
Cl15 -0.02529 0.04470 0.04577
Cl16 -0.00060 0.00038 0.00020
Cl17 -0.00109 -0.00670 0.00069
Cl18 -0.00089 -0.00589 0.00039
Cl19 0.00098 -0.00188 -0.00166
Cl20 0.00075 -0.00132 -0.00087
Cl21 0.00014 0.00088 -0.00026
Cl22 -0.00272 0.11200 -0.10860
Cl23 -0.00205 0.00118 -0.00059
Cl24 0.00358 0.02104 -0.00227
Se1 0.00133 -0.00141 0.00425

Si2 moved by -0.00272 -0.01475 0.00000
Be1 0.00061 -0.00072 0.00130
Be2 0.00081 -0.00115 0.00252
Be3 0.00204 -0.00253 0.00084
Be4 -0.00045 -0.00903 0.00055
Be5 -0.00088 -0.00922 -0.00017
Be6 0.00097 -0.00184 -0.00096
Si1 -0.00124 0.00205 -0.00162
Si2 0.07693 0.38233 -0.00631
Cl1 -0.00024 0.00046 -0.00016
Cl2 0.00017 0.00143 -0.00087
Cl3 -0.00001 -0.00013 -0.00116
Cl4 -0.00076 0.00014 -0.00059
Cl5 0.00022 -0.00006 0.00067
Cl6 0.00020 -0.00088 -0.00036
Cl7 -0.00038 0.00098 0.00059
Cl8 0.00005 -0.00102 0.00133
Cl9 -0.00073 0.00132 -0.00128
Cl10 0.00001 0.00109 -0.00086
Cl11 -0.00164 0.00067 0.00039
Cl12 -0.00091 0.00224 0.00060
Cl13 -0.09734 -0.20315 -0.05249
Cl14 -0.00030 -0.00051 0.00064
Cl15 0.02738 -0.04598 -0.04540
Cl16 0.00043 0.00061 0.00234
Cl17 0.00048 0.00628 -0.00018
Cl18 0.00082 0.00619 -0.00058
Cl19 -0.00029 0.00161 0.00127
Cl20 -0.00148 0.00132 0.00084
Cl21 0.00029 0.00004 0.00011
Cl22 0.00241 -0.10949 0.10277
Cl23 0.00042 -0.00088 0.00047
Cl24 -0.00557 -0.02116 0.00106
Se1 -0.00203 -0.00100 -0.00528

Si2 moved by 0.00064 0.00328 0.01462
Be1 0.00133 -0.00068 0.00582
Be2 0.00125 0.00157 0.00390
Be3 -0.00038 -0.00080 -0.00606
Be4 -0.00062 0.00085 -0.00780
Be5 -0.00124 0.00128 -0.00266
Be6 0.00065 -0.00073 0.00586
Si1 0.00309 0.00142 0.01314
Si2 -0.02186 -0.07378 -0.36591
Cl1 -0.00072 0.00070 -0.00298
Cl2 -0.00047 0.00106 -0.00314
Cl3 -0.00042 -0.00037 -0.00250
Cl4 -0.00056 -0.00041 -0.00220
Cl5 0.00275 0.00128 -0.00354
Cl6 0.00056 -0.00191 -0.00541
Cl7 -0.00136 0.00098 -0.00080
Cl8 -0.00081 0.00152 -0.00346
Cl9 -0.00006 0.00050 0.00074
Cl10 0.00038 -0.00150 0.00055
Cl11 0.00075 0.00056 0.00325
Cl12 -0.00043 -0.00099 0.00397
Cl13 0.04312 0.08684 0.04685
Cl14 0.00147 -0.00063 -0.00288
Cl15 -0.08479 0.07143 0.15125
Cl16 -0.00272 -0.00083 -0.00430
Cl17 0.00028 -0.00200 0.00289
Cl18 0.00001 0.00034 0.00351
Cl19 0.00197 0.00008 -0.00146
Cl20 -0.00109 0.00012 -0.00052
Cl21 -0.00099 -0.00134 -0.00197
Cl22 0.00773 -0.07961 0.12445
Cl23 -0.00266 0.00031 -0.00223
Cl24 0.05378 -0.00660 0.03504
Se1 0.00205 0.00131 0.01861

Si2 moved by -0.00064 -0.00328 -0.01462
Be1 -0.00086 0.00081 -0.00660
Be2 -0.00067 -0.00070 -0.00409
Be3 0.00095 0.00098 0.00434
Be4 0.00091 -0.00015 0.00779
Be5 0.00137 -0.00117 0.00303
Be6 -0.00041 0.00124 -0.00509
Si1 -0.00264 -0.00185 -0.01310
Si2 0.02928 0.06692 0.36116
Cl1 0.00034 -0.00083 0.00292
Cl2 0.00067 -0.00120 0.00281
Cl3 0.00070 0.00019 0.00228
Cl4 -0.00035 0.00060 0.00288
Cl5 -0.00192 -0.00100 0.00272
Cl6 0.00038 0.00134 0.00464
Cl7 -0.00056 0.00269 0.00118
Cl8 0.00041 -0.00215 0.00435
Cl9 -0.00076 -0.00138 0.00008
Cl10 0.00038 0.00077 0.00004
Cl11 0.00024 -0.00128 -0.00284
Cl12 -0.00023 0.00130 -0.00357
Cl13 -0.04427 -0.08920 -0.04709
Cl14 -0.00171 -0.00042 0.00270
Cl15 0.08038 -0.06707 -0.14239
Cl16 0.00255 0.00183 0.00687
Cl17 -0.00088 0.00157 -0.00239
Cl18 -0.00008 -0.00007 -0.00369
Cl19 -0.00127 -0.00036 0.00104
Cl20 0.00036 -0.00013 0.00046
Cl21 0.00142 0.00226 0.00182
Cl22 -0.00763 0.08404 -0.12813
Cl23 0.00104 -0.00001 0.00209
Cl24 -0.05438 0.00611 -0.03659
Se1 -0.00275 -0.00367 -0.01963

Cl1 moved by 0.01500 0.00001 0.00000
Be1 0.02661 0.02736 0.00712
Be2 0.00121 -0.00027 -0.00234
Be3 0.00014 -0.00002 -0.00168
Be4 -0.00004 0.00013 -0.00081
Be5 0.00152 -0.00113 -0.00208
Be6 0.01285 0.00364 0.00021
Si1 0.00169 -0.00138 0.00083
Si2 -0.00063 0.00047 -0.00063
Cl1 -0.05718 -0.04241 -0.01583
Cl2 -0.00275 0.01243 -0.00492
Cl3 0.01295 0.00528 0.00616
Cl4 -0.00166 0.00085 0.00156
Cl5 0.00132 -0.00061 0.00059
Cl6 0.00025 -0.00021 -0.00057
Cl7 -0.00084 0.00184 -0.00021
Cl8 -0.00045 0.00017 -0.00006
Cl9 -0.00033 -0.00050 0.00108
Cl10 0.00043 0.00020 0.00103
Cl11 0.00054 -0.00021 0.00063
Cl12 -0.00028 0.00027 0.00060
Cl13 0.00009 -0.00003 -0.00032
Cl14 -0.00004 -0.00043 -0.00010
Cl15 0.00116 -0.00027 0.00025
Cl16 -0.00007 0.00072 0.00103
Cl17 -0.00025 -0.00001 0.00075
Cl18 -0.00015 0.00028 0.00065
Cl19 -0.00181 0.00014 -0.00272
Cl20 0.00425 -0.00516 0.01015
Cl21 0.00318 0.00012 -0.00031
Cl22 0.00009 -0.00041 0.00034
Cl23 -0.00112 0.00077 -0.00007
Cl24 -0.00007 -0.00022 -0.00027
Se1 -0.00062 -0.00142 -0.00004

Cl1 moved by -0.01500 -0.00001 0.00000
Be1 -0.02653 -0.02867 -0.00853
Be2 -0.00066 0.00116 0.00217
Be3 0.00045 0.00019 -0.00001
Be4 0.00034 0.00054 0.00083
Be5 -0.00136 0.00121 0.00246
Be6 -0.01259 -0.00278 0.00013
Si1 -0.00119 0.00092 -0.00075
Si2 -0.00082 0.00041 0.00048
Cl1 0.05710 0.04339 0.01688
Cl2 0.00310 -0.01248 0.00454
Cl3 -0.01279 -0.00569 -0.00662
Cl4 0.00080 -0.00059 -0.00080
Cl5 -0.00050 0.00092 -0.00145
Cl6 0.00068 -0.00036 -0.00021
Cl7 -0.00110 0.00186 0.00059
Cl8 0.00004 -0.00078 0.00094
Cl9 -0.00049 -0.00040 -0.00025
Cl10 0.00033 -0.00093 -0.00045
Cl11 0.00043 -0.00050 -0.00023
Cl12 -0.00039 0.00006 -0.00021
Cl13 0.00011 -0.00008 -0.00047
Cl14 -0.00018 -0.00061 -0.00008
Cl15 0.00125 -0.00037 -0.00012
Cl16 -0.00013 0.00026 0.00147
Cl17 -0.00035 -0.00041 -0.00025
Cl18 0.00007 0.00003 -0.00085
Cl19 0.00251 -0.00042 0.00223
Cl20 -0.00493 0.00505 -0.01004
Cl21 -0.00277 0.00093 0.00022
Cl22 0.00029 -0.00026 -0.00020
Cl23 -0.00052 -0.00047 -0.00009
Cl24 -0.00017 -0.00018 -0.00044
Se1 -0.00002 -0.00097 -0.00088

Cl1 moved by 0.00272 0.01475 0.00000
Be1 0.03281 0.06851 0.01227
Be2 -0.00163 0.00096 -0.00166
Be3 0.00025 0.00010 -0.00128
Be4 0.00017 0.00041 -0.00029
Be5 -0.00051 0.00093 0.00049
Be6 0.00377 0.04616 -0.03533
Si1 0.00062 -0.00660 0.00007
Si2 -0.00075 -0.00008 0.00072
Cl1 -0.05091 -0.15750 0.02765
Cl2 0.01143 0.03212 -0.01442
Cl3 0.00605 0.00135 0.00397
Cl4 0.00236 0.00624 0.00940
Cl5 0.00017 0.00222 -0.00306
Cl6 -0.00006 0.00073 0.00033
Cl7 -0.00099 0.00247 -0.00049
Cl8 -0.00019 0.00119 -0.00059
Cl9 -0.00013 -0.00072 0.00106
Cl10 0.00077 0.00026 0.00079
Cl11 0.00050 -0.00025 0.00038
Cl12 -0.00036 0.00021 0.00038
Cl13 0.00012 0.00003 -0.00046
Cl14 0.00066 0.00018 -0.00065
Cl15 0.00128 -0.00040 -0.00037
Cl16 0.00029 0.00160 0.00084
Cl17 -0.00036 -0.00053 0.00029
Cl18 0.00004 0.00006 -0.00018
Cl19 -0.00023 -0.00264 0.00001
Cl20 -0.00233 -0.00136 -0.00294
Cl21 0.00047 0.00457 0.00102
Cl22 0.00012 0.00013 -0.00012
Cl23 -0.00104 0.00348 0.00116
Cl24 -0.00021 -0.00012 -0.00050
Se1 -0.00217 -0.00371 0.00149

Cl1 moved by -0.00272 -0.01475 0.00000
Be1 -0.03570 -0.07325 -0.01513
Be2 0.00219 -0.00011 0.00141
Be3 0.00033 0.00007 -0.00042
Be4 0.00013 0.00028 0.00031
Be5 0.00066 -0.00081 -0.00007
Be6 -0.00333 -0.04650 0.03819
Si1 -0.00006 0.00609 0.00002
Si2 -0.00071 0.00096 -0.00086
Cl1 0.05410 0.16363 -0.02783
Cl2 -0.01157 -0.03312 0.01451
Cl3 -0.00574 -0.00147 -0.00417
Cl4 -0.00330 -0.00607 -0.00880
Cl5 0.00066 -0.00190 0.00218
Cl6 0.00098 -0.00128 -0.00110
Cl7 -0.00094 0.00123 0.00085
Cl8 -0.00022 -0.00179 0.00146
Cl9 -0.00069 -0.00017 -0.00022
Cl10 -0.00001 -0.00097 -0.00020
Cl11 0.00047 -0.00046 0.00002
Cl12 -0.00032 0.00012 0.00002
Cl13 0.00009 -0.00013 -0.00033
Cl14 -0.00086 -0.00122 0.00045
Cl15 0.00114 -0.00024 0.00049
Cl16 -0.00047 -0.00055 0.00162
Cl17 -0.00025 0.00009 0.00021
Cl18 -0.00012 0.00024 -0.00005
Cl19 0.00094 0.00236 -0.00060
Cl20 0.00153 0.00141 0.00278
Cl21 -0.00002 -0.00359 -0.00115
Cl22 0.00026 -0.00080 0.00026
Cl23 -0.00063 -0.00305 -0.00124
Cl24 -0.00002 -0.00028 -0.00021
Se1 0.00149 0.00129 -0.00236

Cl1 moved by 0.00064 0.00328 0.01462
Be1 0.01345 0.02227 0.02175
Be2 -0.00290 0.00063 -0.00377
Be3 -0.00001 -0.00048 -0.00374
Be4 -0.00020 -0.00036 -0.00287
Be5 -0.00311 -0.00027 -0.00364
Be6 0.00281 -0.02179 0.04696
Si1 0.00053 -0.00137 0.00258
Si2 -0.00075 0.00047 -0.00288
Cl1 -0.02754 -0.00352 -0.10209
Cl2 -0.00178 -0.00600 -0.00664
Cl3 0.00708 0.00412 0.00288
Cl4 0.00330 0.01196 0.01097
Cl5 0.00130 -0.00183 0.00187
Cl6 0.00063 -0.00041 -0.00106
Cl7 -0.00099 0.00141 0.00121
Cl8 -0.00025 0.00029 -0.00068
Cl9 0.00015 -0.00058 0.00196
Cl10 0.00120 0.00019 0.00185
Cl11 0.00052 0.00013 0.00166
Cl12 -0.00032 0.00067 0.00170
Cl13 0.00024 0.00011 -0.00007
Cl14 -0.00053 -0.00060 0.00053
Cl15 0.00100 0.00005 0.00125
Cl16 -0.00033 0.00008 0.00126
Cl17 0.00034 0.00022 0.00170
Cl18 0.00076 -0.00007 0.00189
Cl19 -0.00080 -0.00292 0.01744
Cl20 0.00652 -0.00528 0.00749
Cl21 0.00003 0.00212 0.00030
Cl22 0.00020 -0.00078 0.00110
Cl23 -0.00134 0.00200 0.00048
Cl24 0.00017 -0.00026 0.00005
Se1 0.00062 -0.00023 -0.00146

Cl1 moved by -0.00064 -0.00328 -0.01462
Be1 -0.01385 -0.02347 -0.02273
Be2 0.00351 0.00022 0.00356
Be3 0.00060 0.00065 0.00204
Be4 0.00050 0.00103 0.00288
Be5 0.00320 0.00037 0.00401
Be6 -0.00239 0.02005 -0.04380
Si1 -0.00003 0.00093 -0.00250
Si2 -0.00071 0.00041 0.00273
Cl1 0.02789 0.00708 0.09969
Cl2 0.00208 0.00616 0.00618
Cl3 -0.00685 -0.00432 -0.00305
Cl4 -0.00427 -0.01209 -0.01050
Cl5 -0.00050 0.00217 -0.00274
Cl6 0.00030 -0.00016 0.00027
Cl7 -0.00093 0.00230 -0.00090
Cl8 -0.00016 -0.00090 0.00156
Cl9 -0.00097 -0.00031 -0.00113
Cl10 -0.00045 -0.00092 -0.00126
Cl11 0.00046 -0.00084 -0.00125
Cl12 -0.00035 -0.00033 -0.00131
Cl13 -0.00003 -0.00022 -0.00072
Cl14 0.00031 -0.00045 -0.00071
Cl15 0.00142 -0.00069 -0.00112
Cl16 0.00014 0.00089 0.00127
Cl17 -0.00093 -0.00064 -0.00120
Cl18 -0.00083 0.00037 -0.00209
Cl19 0.00142 0.00254 -0.01740
Cl20 -0.00718 0.00517 -0.00751
Cl21 0.00041 -0.00119 -0.00045
Cl22 0.00018 0.00012 -0.00095
Cl23 -0.00031 -0.00162 -0.00060
Cl24 -0.00040 -0.00014 -0.00076
Se1 -0.00127 -0.00215 0.00050

Cl2 moved by 0.01500 0.00001 0.00000
Be1 0.01266 0.00319 -0.00069
Be2 0.00165 -0.00068 -0.00237
Be3 0.00011 -0.00013 -0.00167
Be4 -0.00001 0.00025 -0.00091
Be5 0.00115 -0.00068 -0.00209
Be6 0.02589 0.02710 0.00787
Si1 0.00062 -0.00116 0.00015
Si2 -0.00068 0.00037 -0.00066
Cl1 -0.00318 0.01213 -0.00461
Cl2 -0.05737 -0.04175 -0.01560
Cl3 0.00513 -0.00507 0.01006
Cl4 -0.00252 0.00036 -0.00189
Cl5 0.00031 0.00025 -0.00057
Cl6 0.00090 -0.00082 0.00002
Cl7 -0.00097 0.00185 0.00012
Cl8 0.00383 -0.00112 -0.00003
Cl9 -0.00051 -0.00034 0.00119
Cl10 0.00042 -0.00012 0.00076
Cl11 0.00054 -0.00024 0.00063
Cl12 -0.00028 0.00030 0.00063
Cl13 0.00012 0.00001 -0.00031
Cl14 -0.00028 -0.00061 0.00007
Cl15 0.00117 -0.00023 0.00030
Cl16 0.00014 0.00033 0.00149
Cl17 -0.00021 0.00023 0.00106
Cl18 0.00003 0.00009 0.00057
Cl19 -0.00095 0.00045 0.00083
Cl20 0.01290 0.00589 0.00684
Cl21 0.00017 0.00096 0.00004
Cl22 0.00019 -0.00032 0.00006
Cl23 -0.00052 0.00095 -0.00020
Cl24 -0.00008 -0.00020 -0.00027
Se1 -0.00038 -0.00125 -0.00082

Cl2 moved by -0.01500 -0.00001 0.00000
Be1 -0.01223 -0.00339 0.00027
Be2 -0.00111 0.00156 0.00217
Be3 0.00048 0.00030 -0.00004
Be4 0.00030 0.00042 0.00090
Be5 -0.00099 0.00076 0.00243
Be6 -0.02530 -0.02524 -0.00653
Si1 -0.00009 0.00073 -0.00007
Si2 -0.00078 0.00053 0.00047
Cl1 0.00267 -0.01236 0.00460
Cl2 0.05733 0.04059 0.01425
Cl3 -0.00491 0.00498 -0.01045
Cl4 0.00160 -0.00018 0.00266
Cl5 0.00053 0.00004 -0.00025
Cl6 0.00005 0.00023 -0.00080
Cl7 -0.00096 0.00185 0.00025
Cl8 -0.00423 0.00037 0.00085
Cl9 -0.00031 -0.00055 -0.00035
Cl10 0.00034 -0.00060 -0.00017
Cl11 0.00044 -0.00047 -0.00023
Cl12 -0.00039 0.00004 -0.00023
Cl13 0.00009 -0.00012 -0.00047
Cl14 0.00006 -0.00044 -0.00025
Cl15 0.00124 -0.00040 -0.00015
Cl16 -0.00034 0.00065 0.00102
Cl17 -0.00038 -0.00065 -0.00055
Cl18 -0.00010 0.00021 -0.00076
Cl19 0.00160 -0.00080 -0.00131
Cl20 -0.01349 -0.00566 -0.00666
Cl21 0.00025 -0.00006 -0.00019
Cl22 0.00020 -0.00037 0.00010
Cl23 -0.00114 -0.00065 0.00005
Cl24 -0.00015 -0.00021 -0.00043
Se1 -0.00026 -0.00112 -0.00014

Cl2 moved by 0.00272 0.01475 0.00000
Be1 0.00341 0.04512 -0.03572
Be2 -0.00032 0.00127 0.00016
Be3 0.00031 0.00015 -0.00117
Be4 0.00016 0.00046 -0.00051
Be5 -0.00176 0.00077 -0.00123
Be6 0.03337 0.06983 0.01357
Si1 -0.00003 -0.00634 0.00136
Si2 -0.00074 -0.00105 0.00128
Cl1 0.01170 0.03295 -0.01455
Cl2 -0.05243 -0.15691 0.02704
Cl3 -0.00189 -0.00130 -0.00318
Cl4 -0.00097 -0.00238 0.00060
Cl5 0.00067 0.00064 -0.00086
Cl6 -0.00048 0.00117 -0.00072
Cl7 -0.00113 0.00242 0.00027
Cl8 -0.00040 0.00324 -0.00016
Cl9 -0.00033 -0.00052 0.00037
Cl10 0.00033 -0.00063 0.00033
Cl11 0.00046 -0.00030 0.00040
Cl12 -0.00033 0.00022 0.00041
Cl13 0.00026 0.00035 -0.00053
Cl14 0.00001 -0.00047 -0.00019
Cl15 0.00138 -0.00025 -0.00050
Cl16 0.00032 0.00023 0.00183
Cl17 0.00016 0.00006 0.00082
Cl18 0.00018 -0.00020 0.00052
Cl19 0.00304 0.00614 0.00890
Cl20 0.00578 0.00117 0.00422
Cl21 0.00084 0.00260 0.00017
Cl22 0.00002 0.00081 -0.00073
Cl23 -0.00018 0.00313 -0.00088
Cl24 -0.00029 -0.00002 -0.00056
Se1 -0.00111 -0.00237 -0.00077

Cl2 moved by -0.00272 -0.01475 0.00000
Be1 -0.00314 -0.04412 0.03288
Be2 0.00088 -0.00043 -0.00040
Be3 0.00027 0.00002 -0.00054
Be4 0.00014 0.00022 0.00051
Be5 0.00190 -0.00065 0.00165
Be6 -0.02990 -0.06457 -0.01086
Si1 0.00056 0.00598 -0.00127
Si2 -0.00072 0.00196 -0.00147
Cl1 -0.01172 -0.03222 0.01408
Cl2 0.04926 0.15059 -0.02725
Cl3 0.00225 0.00105 0.00306
Cl4 0.00005 0.00257 0.00025
Cl5 0.00017 -0.00036 0.00004
Cl6 0.00144 -0.00178 -0.00005
Cl7 -0.00080 0.00126 0.00010
Cl8 -0.00005 -0.00390 0.00102
Cl9 -0.00049 -0.00037 0.00048
Cl10 0.00043 -0.00008 0.00026
Cl11 0.00051 -0.00041 0.00001
Cl12 -0.00034 0.00012 -0.00001
Cl13 -0.00005 -0.00046 -0.00026
Cl14 -0.00023 -0.00058 0.00001
Cl15 0.00103 -0.00038 0.00064
Cl16 -0.00053 0.00076 0.00065
Cl17 -0.00076 -0.00049 -0.00033
Cl18 -0.00025 0.00051 -0.00073
Cl19 -0.00231 -0.00640 -0.00923
Cl20 -0.00655 -0.00125 -0.00430
Cl21 -0.00043 -0.00172 -0.00033
Cl22 0.00037 -0.00151 0.00089
Cl23 -0.00153 -0.00296 0.00076
Cl24 0.00006 -0.00039 -0.00014
Se1 0.00049 0.00000 -0.00014

Cl2 moved by 0.00064 0.00328 0.01462
Be1 0.00243 -0.01743 0.04048
Be2 -0.00294 0.00007 -0.00385
Be3 -0.00002 -0.00067 -0.00361
Be4 -0.00017 -0.00020 -0.00301
Be5 -0.00300 0.00016 -0.00376
Be6 0.01285 0.02166 0.02229
Si1 -0.00010 -0.00096 0.00418
Si2 -0.00097 0.00085 -0.00291
Cl1 -0.00225 -0.00643 -0.00634
Cl2 -0.02617 -0.00652 -0.09353
Cl3 0.00736 -0.00525 0.00752
Cl4 -0.00136 -0.00285 0.01702
Cl5 0.00013 0.00002 -0.00025
Cl6 0.00170 -0.00141 -0.00110
Cl7 -0.00071 0.00163 -0.00002
Cl8 -0.00055 0.00193 -0.00067
Cl9 0.00038 -0.00063 0.00239
Cl10 0.00095 0.00019 0.00160
Cl11 0.00049 0.00018 0.00176
Cl12 -0.00030 0.00063 0.00164
Cl13 0.00027 0.00008 -0.00008
Cl14 -0.00053 -0.00063 0.00045
Cl15 0.00093 0.00003 0.00151
Cl16 -0.00005 0.00029 0.00163
Cl17 0.00060 0.00028 0.00198
Cl18 0.00053 0.00001 0.00148
Cl19 0.00393 0.01207 0.01038
Cl20 0.00716 0.00461 0.00308
Cl21 0.00021 0.00054 -0.00037
Cl22 0.00014 -0.00146 0.00237
Cl23 -0.00110 0.00032 -0.00080
Cl24 0.00025 -0.00029 0.00005
Se1 -0.00009 -0.00084 -0.00150

Cl2 moved by -0.00064 -0.00328 -0.01462
Be1 -0.00214 0.01970 -0.04359
Be2 0.00355 0.00079 0.00364
Be3 0.00061 0.00084 0.00191
Be4 0.00047 0.00088 0.00302
Be5 0.00310 -0.00005 0.00414
Be6 -0.01178 -0.01985 -0.02134
Si1 0.00059 0.00056 -0.00409
Si2 -0.00049 0.00004 0.00274
Cl1 0.00176 0.00599 0.00642
Cl2 0.02573 0.00276 0.09541
Cl3 -0.00716 0.00516 -0.00777
Cl4 0.00052 0.00315 -0.01678
Cl5 0.00070 0.00026 -0.00056
Cl6 -0.00075 0.00081 0.00030
Cl7 -0.00122 0.00207 0.00040
Cl8 0.00013 -0.00257 0.00156
Cl9 -0.00121 -0.00026 -0.00156
Cl10 -0.00019 -0.00091 -0.00101
Cl11 0.00049 -0.00090 -0.00135
Cl12 -0.00037 -0.00030 -0.00124
Cl13 -0.00006 -0.00019 -0.00071
Cl14 0.00030 -0.00043 -0.00063
Cl15 0.00148 -0.00066 -0.00136
Cl16 -0.00015 0.00068 0.00088
Cl17 -0.00119 -0.00070 -0.00148
Cl18 -0.00060 0.00029 -0.00168
Cl19 -0.00318 -0.01204 -0.01059
Cl20 -0.00784 -0.00459 -0.00318
Cl21 0.00022 0.00036 0.00021
Cl22 0.00023 0.00075 -0.00215
Cl23 -0.00053 0.00000 0.00065
Cl24 -0.00048 -0.00011 -0.00075
Se1 -0.00054 -0.00153 0.00053

Cl3 moved by 0.01500 0.00001 0.00000
Be1 0.07476 -0.01429 0.01377
Be2 0.03175 -0.01609 -0.02807
Be3 -0.00006 0.00032 -0.00180
Be4 0.00000 0.00048 -0.00003
Be5 -0.00038 0.00031 0.00005
Be6 -0.00124 -0.00014 -0.00204
Si1 0.00144 0.00017 0.00154
Si2 -0.00068 0.00059 -0.00069
Cl1 0.01270 0.00360 0.00583
Cl2 0.00510 -0.00310 0.00776
Cl3 -0.15063 0.04053 0.01408
Cl4 0.03031 -0.01500 -0.01304
Cl5 -0.00015 0.00157 -0.00061
Cl6 0.00057 -0.00062 -0.00087
Cl7 -0.00089 0.00071 -0.00012
Cl8 -0.00055 0.00031 -0.00073
Cl9 -0.00262 -0.00049 0.00002
Cl10 -0.00105 0.00287 0.00317
Cl11 0.00067 -0.00055 0.00019
Cl12 -0.00027 0.00014 0.00050
Cl13 0.00011 -0.00005 -0.00031
Cl14 -0.00091 -0.00106 0.00023
Cl15 0.00113 -0.00028 0.00034
Cl16 -0.00059 0.00040 0.00059
Cl17 -0.00023 -0.00021 0.00029
Cl18 0.00002 0.00011 -0.00008
Cl19 0.00053 0.00005 0.00053
Cl20 0.00097 -0.00037 -0.00010
Cl21 -0.00025 0.00055 -0.00014
Cl22 0.00023 -0.00053 0.00028
Cl23 -0.00131 0.00021 -0.00026
Cl24 -0.00008 -0.00023 -0.00028
Se1 0.00159 0.00007 0.00002

Cl3 moved by -0.01500 -0.00001 0.00000
Be1 -0.06799 0.01311 -0.01240
Be2 -0.03118 0.01644 0.02697
Be3 0.00062 -0.00017 0.00007
Be4 0.00029 0.00019 0.00002
Be5 0.00052 -0.00022 0.00029
Be6 0.00151 0.00068 0.00277
Si1 -0.00095 -0.00063 -0.00148
Si2 -0.00077 0.00030 0.00052
Cl1 -0.01305 -0.00365 -0.00572
Cl2 -0.00493 0.00296 -0.00806
Cl3 0.14413 -0.03867 -0.01568
Cl4 -0.03071 0.01479 0.01339
Cl5 0.00096 -0.00131 -0.00020
Cl6 0.00036 0.00005 0.00009
Cl7 -0.00106 0.00302 0.00051
Cl8 0.00015 -0.00092 0.00162
Cl9 0.00178 -0.00040 0.00096
Cl10 0.00183 -0.00350 -0.00248
Cl11 0.00031 -0.00017 0.00023
Cl12 -0.00040 0.00020 -0.00008
Cl13 0.00010 -0.00005 -0.00048
Cl14 0.00068 0.00001 -0.00041
Cl15 0.00128 -0.00036 -0.00020
Cl16 0.00040 0.00058 0.00192
Cl17 -0.00036 -0.00021 0.00022
Cl18 -0.00009 0.00020 -0.00011
Cl19 0.00016 -0.00033 -0.00094
Cl20 -0.00171 0.00037 0.00008
Cl21 0.00068 0.00037 -0.00002
Cl22 0.00015 -0.00015 -0.00013
Cl23 -0.00033 0.00009 0.00011
Cl24 -0.00015 -0.00017 -0.00042
Se1 -0.00219 -0.00247 -0.00098

Cl3 moved by 0.00272 0.01475 0.00000
Be1 -0.00209 0.01302 0.00033
Be2 -0.00794 0.02155 0.01807
Be3 0.00037 0.00228 -0.00312
Be4 -0.00014 0.00020 -0.00080
Be5 0.00004 -0.00029 -0.00082
Be6 0.00093 0.00253 -0.00162
Si1 0.00047 -0.00155 0.00101
Si2 -0.00068 0.00050 -0.00048
Cl1 0.00759 0.00100 0.00498
Cl2 -0.00393 -0.00087 -0.00371
Cl3 0.01256 -0.04813 -0.02789
Cl4 -0.00968 -0.00289 0.00356
Cl5 0.00373 0.00497 -0.00282
Cl6 0.00046 -0.00009 -0.00045
Cl7 -0.00119 0.00210 -0.00001
Cl8 0.00008 0.00237 -0.00137
Cl9 -0.00038 -0.00267 -0.00154
Cl10 0.00059 0.00773 0.01160
Cl11 0.00070 -0.00038 0.00073
Cl12 -0.00036 0.00002 0.00102
Cl13 0.00011 -0.00004 -0.00035
Cl14 0.00098 0.00030 -0.00084
Cl15 0.00112 -0.00033 0.00020
Cl16 -0.00003 0.00044 0.00135
Cl17 -0.00016 -0.00016 0.00067
Cl18 0.00007 0.00020 0.00035
Cl19 0.00022 -0.00014 0.00026
Cl20 -0.00056 -0.00005 0.00071
Cl21 0.00058 0.00190 0.00018
Cl22 0.00018 -0.00041 0.00023
Cl23 -0.00095 0.00029 -0.00017
Cl24 -0.00009 -0.00022 -0.00030
Se1 -0.00260 -0.00321 0.00108

Cl3 moved by -0.00272 -0.01475 0.00000
Be1 0.00206 -0.01268 -0.00119
Be2 0.00871 -0.02053 -0.01871
Be3 0.00021 -0.00213 0.00141
Be4 0.00044 0.00047 0.00080
Be5 0.00009 0.00038 0.00118
Be6 -0.00068 -0.00199 0.00236
Si1 0.00001 0.00108 -0.00093
Si2 -0.00078 0.00038 0.00032
Cl1 -0.00786 -0.00115 -0.00497
Cl2 0.00412 0.00076 0.00337
Cl3 -0.01194 0.04749 0.02829
Cl4 0.00862 0.00322 -0.00284
Cl5 -0.00279 -0.00450 0.00192
Cl6 0.00048 -0.00048 -0.00033
Cl7 -0.00075 0.00159 0.00039
Cl8 -0.00051 -0.00310 0.00232
Cl9 -0.00045 0.00177 0.00245
Cl10 0.00016 -0.00861 -0.01126
Cl11 0.00027 -0.00033 -0.00032
Cl12 -0.00031 0.00032 -0.00062
Cl13 0.00010 -0.00007 -0.00043
Cl14 -0.00118 -0.00134 0.00065
Cl15 0.00130 -0.00030 -0.00007
Cl16 -0.00017 0.00054 0.00118
Cl17 -0.00043 -0.00027 -0.00016
Cl18 -0.00015 0.00011 -0.00055
Cl19 0.00047 -0.00014 -0.00068
Cl20 -0.00018 0.00004 -0.00076
Cl21 -0.00015 -0.00096 -0.00031
Cl22 0.00020 -0.00027 -0.00008
Cl23 -0.00069 0.00001 0.00002
Cl24 -0.00015 -0.00018 -0.00040
Se1 0.00192 0.00084 -0.00203

Cl3 moved by 0.00064 0.00328 0.01462
Be1 0.00732 0.00325 0.01834
Be2 -0.02183 0.02508 0.05363
Be3 -0.00184 -0.00149 -0.00490
Be4 -0.00078 -0.00015 -0.00303
Be5 -0.00028 -0.00090 -0.00316
Be6 -0.00067 -0.00123 -0.00306
Si1 -0.00037 -0.00164 -0.00020
Si2 -0.00051 0.00145 -0.00280
Cl1 0.00782 0.00307 0.00311
Cl2 0.00927 -0.00525 0.00741
Cl3 0.01565 -0.03975 -0.10721
Cl4 -0.01522 0.00485 -0.00150
Cl5 0.00141 0.00016 -0.00138
Cl6 0.00051 0.00004 -0.00004
Cl7 -0.00100 0.00183 0.00031
Cl8 -0.00015 -0.00041 0.00067
Cl9 -0.00225 0.00003 0.01627
Cl10 0.00107 0.01146 0.01105
Cl11 0.00123 0.00009 0.00173
Cl12 -0.00007 0.00091 0.00239
Cl13 0.00001 -0.00029 0.00002
Cl14 0.00076 0.00025 -0.00074
Cl15 0.00086 -0.00025 0.00091
Cl16 -0.00057 0.00030 0.00031
Cl17 0.00015 -0.00006 0.00175
Cl18 0.00040 0.00029 0.00148
Cl19 0.00029 0.00044 0.00130
Cl20 -0.00057 0.00075 0.00351
Cl21 0.00072 0.00164 0.00028
Cl22 0.00024 -0.00108 0.00109
Cl23 -0.00072 0.00031 -0.00008
Cl24 0.00008 -0.00030 -0.00003
Se1 -0.00096 -0.00340 0.00257

Cl3 moved by -0.00064 -0.00328 -0.01462
Be1 -0.00654 -0.00318 -0.01913
Be2 0.02508 -0.02676 -0.05837
Be3 0.00245 0.00167 0.00319
Be4 0.00108 0.00082 0.00303
Be5 0.00041 0.00098 0.00352
Be6 0.00092 0.00174 0.00383
Si1 0.00086 0.00119 0.00030
Si2 -0.00094 -0.00058 0.00263
Cl1 -0.00812 -0.00319 -0.00322
Cl2 -0.00895 0.00500 -0.00768
Cl3 -0.01844 0.04243 0.11185
Cl4 0.01417 -0.00460 0.00230
Cl5 -0.00059 0.00010 0.00057
Cl6 0.00043 -0.00061 -0.00075
Cl7 -0.00094 0.00188 0.00006
Cl8 -0.00025 -0.00019 0.00020
Cl9 0.00151 -0.00092 -0.01581
Cl10 -0.00032 -0.01244 -0.01064
Cl11 -0.00026 -0.00080 -0.00132
Cl12 -0.00060 -0.00057 -0.00199
Cl13 0.00020 0.00018 -0.00081
Cl14 -0.00099 -0.00130 0.00057
Cl15 0.00155 -0.00038 -0.00077
Cl16 0.00038 0.00068 0.00221
Cl17 -0.00075 -0.00036 -0.00124
Cl18 -0.00048 0.00001 -0.00167
Cl19 0.00040 -0.00072 -0.00173
Cl20 -0.00021 -0.00076 -0.00347
Cl21 -0.00029 -0.00068 -0.00042
Cl22 0.00014 0.00041 -0.00094
Cl23 -0.00092 -0.00001 -0.00007
Cl24 -0.00032 -0.00010 -0.00067
Se1 0.00032 0.00104 -0.00355

Cl4 moved by 0.01500 0.00001 0.00000
Be1 0.03093 -0.01494 -0.02619
Be2 0.07387 -0.01372 0.01307
Be3 -0.00106 -0.00041 -0.00307
Be4 -0.00029 0.00062 -0.00002
Be5 -0.00008 0.00018 0.00017
Be6 -0.00019 0.00060 -0.00069
Si1 0.00107 0.00065 -0.00081
Si2 -0.00059 0.00072 -0.00025
Cl1 -0.00143 0.00300 0.00317
Cl2 -0.00195 -0.00021 -0.00108
Cl3 0.03040 -0.01482 -0.01300
Cl4 -0.14937 0.03956 0.01288
Cl5 -0.00031 -0.00010 -0.00026
Cl6 0.00034 -0.00033 -0.00026
Cl7 -0.00222 0.00267 0.00049
Cl8 -0.00072 -0.00098 0.00122
Cl9 0.00467 -0.00317 0.00811
Cl10 0.01305 0.00377 0.00589
Cl11 0.00179 -0.00076 0.00001
Cl12 -0.00014 0.00033 0.00087
Cl13 0.00003 -0.00018 -0.00035
Cl14 -0.00023 -0.00088 -0.00036
Cl15 0.00109 -0.00041 0.00002
Cl16 -0.00058 0.00090 0.00030
Cl17 -0.00024 -0.00024 0.00024
Cl18 0.00002 0.00014 -0.00008
Cl19 0.00040 -0.00019 0.00009
Cl20 -0.00017 -0.00016 -0.00004
Cl21 -0.00009 0.00022 0.00004
Cl22 0.00020 -0.00043 0.00018
Cl23 -0.00077 0.00001 0.00018
Cl24 -0.00013 -0.00020 -0.00039
Se1 0.00270 -0.00124 -0.00008

Cl4 moved by -0.01500 -0.00001 0.00000
Be1 -0.03046 0.01556 0.02626
Be2 -0.07992 0.01602 -0.01552
Be3 0.00162 0.00056 0.00138
Be4 0.00059 0.00007 0.00005
Be5 0.00022 -0.00008 0.00022
Be6 0.00045 -0.00007 0.00146
Si1 -0.00058 -0.00106 0.00087
Si2 -0.00086 0.00016 0.00010
Cl1 0.00103 -0.00322 -0.00333
Cl2 0.00217 0.00007 0.00060
Cl3 -0.03062 0.01504 0.01310
Cl4 0.15559 -0.04147 -0.01069
Cl5 0.00114 0.00037 -0.00056
Cl6 0.00059 -0.00024 -0.00052
Cl7 0.00027 0.00101 -0.00010
Cl8 0.00031 0.00034 -0.00031
Cl9 -0.00546 0.00228 -0.00729
Cl10 -0.01233 -0.00461 -0.00548
Cl11 -0.00080 0.00004 0.00037
Cl12 -0.00053 0.00000 -0.00048
Cl13 0.00018 0.00008 -0.00045
Cl14 -0.00001 -0.00018 0.00019
Cl15 0.00133 -0.00023 0.00010
Cl16 0.00041 0.00010 0.00223
Cl17 -0.00035 -0.00019 0.00026
Cl18 -0.00009 0.00016 -0.00013
Cl19 0.00029 -0.00010 -0.00053
Cl20 -0.00057 0.00014 -0.00002
Cl21 0.00052 0.00068 -0.00019
Cl22 0.00018 -0.00024 -0.00003
Cl23 -0.00086 0.00029 -0.00032
Cl24 -0.00011 -0.00020 -0.00032
Se1 -0.00332 -0.00112 -0.00092

Cl4 moved by 0.00272 0.01475 0.00000
Be1 -0.00711 0.02117 0.01747
Be2 -0.00164 0.01316 0.00026
Be3 0.00094 0.00221 -0.00284
Be4 0.00008 0.00006 -0.00098
Be5 -0.00020 -0.00004 -0.00064
Be6 0.00036 0.00280 -0.00195
Si1 0.00040 -0.00122 0.00028
Si2 -0.00070 0.00045 -0.00061
Cl1 0.00030 0.00659 0.01143
Cl2 0.00000 -0.00261 -0.00282
Cl3 -0.00890 -0.00322 0.00299
Cl4 0.01155 -0.04584 -0.02787
Cl5 0.00104 0.00045 -0.00080
Cl6 0.00043 -0.00017 -0.00035
Cl7 -0.00114 0.00518 -0.00006
Cl8 -0.00038 0.00015 0.00013
Cl9 -0.00426 -0.00137 -0.00286
Cl10 0.00825 0.00132 0.00542
Cl11 0.00034 -0.00038 0.00084
Cl12 -0.00043 0.00017 0.00069
Cl13 0.00013 -0.00001 -0.00033
Cl14 0.00035 0.00078 0.00000
Cl15 0.00115 -0.00028 0.00028
Cl16 0.00088 0.00450 0.00151
Cl17 -0.00019 -0.00020 0.00072
Cl18 0.00010 0.00018 0.00032
Cl19 0.00031 -0.00034 0.00059
Cl20 -0.00018 -0.00009 0.00051
Cl21 0.00023 0.00081 -0.00006
Cl22 0.00018 -0.00042 0.00026
Cl23 -0.00098 0.00037 -0.00010
Cl24 -0.00009 -0.00023 -0.00026
Se1 -0.00081 -0.00391 -0.00117

Cl4 moved by -0.00272 -0.01475 0.00000
Be1 0.00739 -0.02117 -0.01780
Be2 0.00277 -0.01250 -0.00037
Be3 -0.00037 -0.00207 0.00115
Be4 0.00022 0.00062 0.00099
Be5 0.00033 0.00014 0.00101
Be6 -0.00012 -0.00226 0.00271
Si1 0.00011 0.00079 -0.00021
Si2 -0.00075 0.00043 0.00045
Cl1 -0.00066 -0.00659 -0.01125
Cl2 0.00021 0.00249 0.00242
Cl3 0.00933 0.00290 -0.00324
Cl4 -0.01289 0.04654 0.02794
Cl5 -0.00022 -0.00017 -0.00001
Cl6 0.00051 -0.00041 -0.00044
Cl7 -0.00076 -0.00140 0.00040
Cl8 -0.00002 -0.00078 0.00077
Cl9 0.00346 0.00046 0.00372
Cl10 -0.00761 -0.00204 -0.00490
Cl11 0.00064 -0.00033 -0.00044
Cl12 -0.00024 0.00017 -0.00029
Cl13 0.00007 -0.00009 -0.00046
Cl14 -0.00058 -0.00187 -0.00020
Cl15 0.00126 -0.00035 -0.00015
Cl16 -0.00111 -0.00373 0.00102
Cl17 -0.00040 -0.00022 -0.00022
Cl18 -0.00017 0.00012 -0.00052
Cl19 0.00039 0.00006 -0.00101
Cl20 -0.00055 0.00008 -0.00057
Cl21 0.00019 0.00010 -0.00010
Cl22 0.00020 -0.00025 -0.00011
Cl23 -0.00066 -0.00007 -0.00004
Cl24 -0.00015 -0.00018 -0.00044
Se1 0.00021 0.00157 0.00023

Cl4 moved by 0.00064 0.00328 0.01462
Be1 -0.02236 0.02601 0.05530
Be2 0.00845 0.00282 0.01865
Be3 -0.00062 -0.00173 -0.00413
Be4 -0.00021 -0.00057 -0.00324
Be5 -0.00086 -0.00040 -0.00281
Be6 -0.00199 -0.00095 -0.00382
Si1 0.00072 -0.00124 0.00026
Si2 -0.00084 0.00139 -0.00294
Cl1 0.00107 0.01033 0.01129
Cl2 -0.00220 -0.00006 0.01631
Cl3 -0.01464 0.00472 -0.00209
Cl4 0.01501 -0.04128 -0.10908
Cl5 0.00153 0.00077 -0.00148
Cl6 0.00040 -0.00013 -0.00029
Cl7 -0.00073 0.00161 0.00009
Cl8 -0.00007 -0.00015 0.00048
Cl9 0.00893 -0.00504 0.00793
Cl10 0.00797 0.00347 0.00314
Cl11 0.00042 0.00060 0.00352
Cl12 -0.00036 0.00075 0.00166
Cl13 0.00011 -0.00018 -0.00006
Cl14 0.00093 0.00131 -0.00001
Cl15 0.00094 -0.00019 0.00102
Cl16 -0.00048 0.00052 0.00014
Cl17 0.00012 -0.00009 0.00182
Cl18 0.00042 0.00031 0.00134
Cl19 0.00060 0.00059 0.00203
Cl20 0.00035 0.00035 0.00147
Cl21 0.00016 0.00087 -0.00011
Cl22 0.00031 -0.00117 0.00116
Cl23 -0.00108 0.00040 -0.00010
Cl24 0.00024 -0.00031 0.00001
Se1 -0.00226 -0.00335 0.00253

Cl4 moved by -0.00064 -0.00328 -0.01462
Be1 0.02029 -0.02338 -0.05167
Be2 -0.00813 -0.00187 -0.01880
Be3 0.00120 0.00191 0.00241
Be4 0.00050 0.00125 0.00325
Be5 0.00099 0.00050 0.00318
Be6 0.00221 0.00145 0.00457
Si1 -0.00022 0.00081 -0.00018
Si2 -0.00061 -0.00050 0.00278
Cl1 -0.00143 -0.01024 -0.01117
Cl2 0.00231 -0.00008 -0.01625
Cl3 0.01506 -0.00495 0.00175
Cl4 -0.01301 0.03870 0.10498
Cl5 -0.00069 -0.00049 0.00067
Cl6 0.00053 -0.00045 -0.00050
Cl7 -0.00121 0.00207 0.00029
Cl8 -0.00034 -0.00047 0.00040
Cl9 -0.00989 0.00426 -0.00715
Cl10 -0.00729 -0.00422 -0.00250
Cl11 0.00060 -0.00132 -0.00321
Cl12 -0.00030 -0.00042 -0.00126
Cl13 0.00010 0.00008 -0.00073
Cl14 -0.00116 -0.00241 -0.00019
Cl15 0.00148 -0.00044 -0.00088
Cl16 0.00029 0.00048 0.00238
Cl17 -0.00072 -0.00034 -0.00131
Cl18 -0.00049 -0.00001 -0.00154
Cl19 0.00009 -0.00087 -0.00245
Cl20 -0.00108 -0.00036 -0.00153
Cl21 0.00026 0.00004 -0.00005
Cl22 0.00007 0.00049 -0.00101
Cl23 -0.00056 -0.00010 -0.00005
Cl24 -0.00047 -0.00009 -0.00071
Se1 0.00164 0.00099 -0.00351

Cl5 moved by 0.01500 0.00001 0.00000
Be1 0.00186 -0.00193 -0.00072
Be2 0.00076 -0.00263 -0.00253
Be3 -0.00141 -0.00167 -0.00181
Be4 0.00005 -0.00035 0.00155
Be5 0.00034 -0.00032 0.00224
Be6 0.00010 -0.00005 0.00190
Si1 0.00140 0.00223 0.00321
Si2 0.00010 0.00049 0.00228
Cl1 0.00073 -0.00048 0.00095
Cl2 0.00000 0.00021 -0.00051
Cl3 -0.00040 0.00333 0.00017
Cl4 -0.00118 0.00088 0.00134
Cl5 -0.09288 -0.03026 0.03549
Cl6 0.00076 -0.00095 -0.00143
Cl7 0.01661 -0.00553 -0.00641
Cl8 -0.00007 -0.00077 -0.00041
Cl9 0.00076 0.00056 0.00126
Cl10 0.00062 0.00197 0.00108
Cl11 0.00115 0.00025 -0.00008
Cl12 -0.00039 0.00053 0.00037
Cl13 -0.00014 -0.00047 -0.00074
Cl14 0.02091 0.00591 -0.00775
Cl15 0.00077 -0.00028 -0.00177
Cl16 0.01629 0.00901 0.00822
Cl17 -0.00042 0.00012 -0.00061
Cl18 -0.00015 0.00077 -0.00117
Cl19 0.00020 -0.00020 -0.00098
Cl20 -0.00037 -0.00012 -0.00096
Cl21 0.00012 -0.00074 -0.00224
Cl22 0.00006 -0.00004 -0.00041
Cl23 -0.00145 0.00002 -0.00035
Cl24 -0.00052 -0.00015 -0.00093
Se1 0.03579 0.02066 -0.02826

Cl5 moved by -0.01500 -0.00001 0.00000
Be1 -0.00141 0.00201 -0.00008
Be2 -0.00020 0.00347 0.00232
Be3 0.00199 0.00183 0.00010
Be4 0.00025 0.00102 -0.00153
Be5 -0.00020 0.00041 -0.00186
Be6 0.00013 0.00054 -0.00111
Si1 -0.00093 -0.00266 -0.00310
Si2 -0.00153 0.00038 -0.00242
Cl1 -0.00108 0.00035 -0.00100
Cl2 0.00021 -0.00033 0.00018
Cl3 0.00071 -0.00352 -0.00039
Cl4 0.00027 -0.00067 -0.00065
Cl5 0.08999 0.02883 -0.03426
Cl6 0.00018 0.00038 0.00064
Cl7 -0.01822 0.00907 0.00643
Cl8 -0.00032 0.00014 0.00128
Cl9 -0.00157 -0.00144 -0.00042
Cl10 0.00013 -0.00267 -0.00048
Cl11 -0.00017 -0.00096 0.00048
Cl12 -0.00029 -0.00020 0.00003
Cl13 0.00035 0.00036 -0.00005
Cl14 -0.02087 -0.00679 0.00737
Cl15 0.00163 -0.00036 0.00190
Cl16 -0.01616 -0.00766 -0.00561
Cl17 -0.00018 -0.00054 0.00111
Cl18 0.00008 -0.00046 0.00096
Cl19 0.00049 -0.00008 0.00055
Cl20 -0.00036 0.00011 0.00089
Cl21 0.00032 0.00166 0.00210
Cl22 0.00032 -0.00063 0.00055
Cl23 -0.00019 0.00028 0.00019
Cl24 0.00028 -0.00025 0.00022
Se1 -0.03364 -0.02164 0.02563

Cl5 moved by 0.00272 0.01475 0.00000
Be1 0.00085 -0.00222 -0.00049
Be2 -0.00015 -0.00307 -0.00172
Be3 -0.00126 -0.00225 -0.00076
Be4 0.00007 -0.00017 0.00105
Be5 0.00031 -0.00018 0.00173
Be6 -0.00011 -0.00059 0.00225
Si1 0.00090 0.00236 0.00109
Si2 -0.00039 0.00061 0.00145
Cl1 -0.00077 0.00205 -0.00231
Cl2 0.00019 0.00046 -0.00046
Cl3 0.00142 0.00491 -0.00106
Cl4 -0.00082 0.00059 0.00109
Cl5 -0.04582 -0.03958 0.02011
Cl6 0.00055 -0.00076 -0.00079
Cl7 -0.00223 -0.00933 0.00490
Cl8 -0.00031 0.00062 0.00201
Cl9 0.00123 0.00316 0.00168
Cl10 0.00123 0.00273 -0.00004
Cl11 0.00100 0.00021 -0.00002
Cl12 -0.00035 0.00059 0.00037
Cl13 -0.00005 -0.00038 -0.00064
Cl14 0.01445 0.00605 -0.00736
Cl15 0.00089 -0.00025 -0.00092
Cl16 0.01073 0.00478 0.00646
Cl17 -0.00039 0.00000 -0.00035
Cl18 -0.00012 0.00060 -0.00087
Cl19 0.00026 -0.00019 -0.00094
Cl20 -0.00058 0.00002 -0.00091
Cl21 0.00001 -0.00055 -0.00106
Cl22 0.00013 -0.00017 -0.00021
Cl23 -0.00108 -0.00003 -0.00016
Cl24 -0.00024 -0.00021 -0.00070
Se1 0.02044 0.03017 -0.02241

Cl5 moved by -0.00272 -0.01475 0.00000
Be1 -0.00038 0.00237 -0.00031
Be2 0.00073 0.00398 0.00151
Be3 0.00186 0.00246 -0.00094
Be4 0.00023 0.00085 -0.00103
Be5 -0.00018 0.00027 -0.00136
Be6 0.00034 0.00111 -0.00152
Si1 -0.00042 -0.00283 -0.00096
Si2 -0.00105 0.00026 -0.00161
Cl1 0.00041 -0.00220 0.00229
Cl2 0.00002 -0.00060 0.00014
Cl3 -0.00121 -0.00528 0.00092
Cl4 -0.00009 -0.00040 -0.00041
Cl5 0.04536 0.03990 -0.02041
Cl6 0.00038 0.00019 -0.00001
Cl7 0.00026 0.01290 -0.00447
Cl8 -0.00011 -0.00118 -0.00109
Cl9 -0.00209 -0.00415 -0.00091
Cl10 -0.00046 -0.00339 0.00059
Cl11 -0.00003 -0.00092 0.00042
Cl12 -0.00032 -0.00027 0.00002
Cl13 0.00025 0.00028 -0.00015
Cl14 -0.01457 -0.00699 0.00710
Cl15 0.00151 -0.00038 0.00107
Cl16 -0.01068 -0.00377 -0.00391
Cl17 -0.00020 -0.00042 0.00085
Cl18 0.00004 -0.00031 0.00067
Cl19 0.00043 -0.00009 0.00053
Cl20 -0.00014 -0.00003 0.00086
Cl21 0.00043 0.00149 0.00090
Cl22 0.00025 -0.00050 0.00037
Cl23 -0.00056 0.00034 0.00000
Cl24 0.00000 -0.00019 0.00000
Se1 -0.02002 -0.03250 0.02087

Cl5 moved by 0.00064 0.00328 0.01462
Be1 0.00018 0.00144 0.00044
Be2 0.00044 0.00134 0.00206
Be3 0.00050 0.00022 -0.00031
Be4 0.00003 0.00076 -0.00110
Be5 -0.00014 0.00020 -0.00145
Be6 0.00033 0.00065 -0.00147
Si1 0.00022 -0.00056 -0.00326
Si2 -0.00011 -0.00067 -0.00265
Cl1 0.00069 -0.00241 0.00237
Cl2 -0.00004 -0.00037 0.00003
Cl3 0.00024 -0.00126 -0.00079
Cl4 -0.00039 -0.00021 -0.00049
Cl5 0.02389 0.00499 -0.03560
Cl6 0.00016 0.00001 0.00048
Cl7 -0.00757 0.00519 0.00159
Cl8 -0.00050 0.00128 0.00311
Cl9 -0.00018 0.00130 0.00087
Cl10 0.00030 -0.00102 -0.00042
Cl11 0.00030 -0.00058 0.00041
Cl12 -0.00019 0.00013 0.00032
Cl13 0.00027 0.00043 -0.00003
Cl14 -0.00943 -0.00487 0.00546
Cl15 0.00000 0.00042 0.00281
Cl16 0.00596 0.00478 -0.00895
Cl17 -0.00018 -0.00038 0.00091
Cl18 0.00007 -0.00023 0.00069
Cl19 0.00041 -0.00005 0.00052
Cl20 -0.00021 0.00004 0.00088
Cl21 -0.00107 0.00058 0.00301
Cl22 0.00005 -0.00069 0.00117
Cl23 -0.00046 0.00008 0.00009
Cl24 -0.00021 -0.00016 -0.00009
Se1 -0.01335 -0.01036 0.02940

Cl5 moved by -0.00064 -0.00328 -0.01462
Be1 0.00030 -0.00129 -0.00121
Be2 0.00014 -0.00047 -0.00220
Be3 0.00010 -0.00006 -0.00140
Be4 0.00026 -0.00008 0.00108
Be5 0.00026 -0.00010 0.00179
Be6 -0.00009 -0.00013 0.00219
Si1 0.00029 0.00013 0.00329
Si2 -0.00137 0.00157 0.00245
Cl1 -0.00103 0.00221 -0.00239
Cl2 0.00024 0.00023 -0.00035
Cl3 0.00006 0.00107 0.00054
Cl4 -0.00052 0.00040 0.00115
Cl5 -0.02343 -0.00486 0.03446
Cl6 0.00077 -0.00058 -0.00125
Cl7 0.00569 -0.00147 -0.00118
Cl8 0.00008 -0.00181 -0.00216
Cl9 -0.00066 -0.00225 -0.00009
Cl10 0.00045 0.00028 0.00100
Cl11 0.00067 -0.00013 0.00000
Cl12 -0.00048 0.00021 0.00008
Cl13 -0.00006 -0.00053 -0.00075
Cl14 0.00913 0.00381 -0.00568
Cl15 0.00245 -0.00106 -0.00281
Cl16 -0.00604 -0.00376 0.01154
Cl17 -0.00041 -0.00004 -0.00039
Cl18 -0.00014 0.00053 -0.00087
Cl19 0.00029 -0.00023 -0.00092
Cl20 -0.00052 -0.00004 -0.00092
Cl21 0.00143 0.00032 -0.00305
Cl22 0.00034 0.00001 -0.00102
Cl23 -0.00118 0.00023 -0.00024
Cl24 -0.00002 -0.00025 -0.00061
Se1 0.01300 0.00814 -0.03009

Cl6 moved by 0.01500 0.00001 0.00000
Be1 0.00059 0.00053 -0.00089
Be2 0.00038 0.00023 0.00030
Be3 0.00048 -0.00002 -0.00006
Be4 0.00060 0.00072 0.00083
Be5 -0.00066 0.00049 -0.00068
Be6 -0.00041 0.00106 -0.00055
Si1 0.06487 -0.04008 -0.07885
Si2 -0.00136 0.00084 -0.00003
Cl1 -0.00040 -0.00055 0.00025
Cl2 0.00052 -0.00110 0.00129
Cl3 0.00024 -0.00012 -0.00007
Cl4 -0.00058 0.00008 0.00028
Cl5 0.00071 0.00017 -0.00074
Cl6 -0.08558 0.04769 0.09330
Cl7 -0.00084 0.00159 0.00009
Cl8 -0.00288 -0.00067 -0.00559
Cl9 -0.00047 -0.00037 0.00013
Cl10 0.00033 -0.00013 -0.00010
Cl11 0.00039 -0.00046 -0.00020
Cl12 -0.00045 0.00010 -0.00015
Cl13 0.00112 -0.00051 0.00088
Cl14 0.00031 -0.00032 -0.00057
Cl15 0.00139 -0.00055 -0.00042
Cl16 -0.00056 0.00015 0.00049
Cl17 -0.00019 0.00035 -0.00001
Cl18 -0.00013 -0.00012 -0.00013
Cl19 0.00069 -0.00034 0.00014
Cl20 -0.00017 0.00010 0.00035
Cl21 -0.00303 0.00348 0.00147
Cl22 0.00349 -0.00029 0.00050
Cl23 0.02130 -0.01061 -0.01134
Cl24 0.00100 -0.00039 -0.00123
Se1 -0.00067 -0.00095 0.00129

Cl6 moved by -0.01500 -0.00001 0.00000
Be1 -0.00011 -0.00041 0.00012
Be2 0.00020 0.00064 -0.00051
Be3 0.00011 0.00019 -0.00165
Be4 -0.00031 -0.00005 -0.00083
Be5 0.00079 -0.00039 0.00106
Be6 0.00063 -0.00056 0.00130
Si1 -0.06416 0.03821 0.07617
Si2 -0.00001 0.00004 -0.00009
Cl1 0.00003 0.00042 -0.00031
Cl2 -0.00033 0.00101 -0.00166
Cl3 0.00003 -0.00006 -0.00016
Cl4 -0.00033 0.00011 0.00040
Cl5 0.00013 0.00011 -0.00008
Cl6 0.08605 -0.04669 -0.09133
Cl7 -0.00109 0.00211 0.00029
Cl8 0.00237 0.00006 0.00655
Cl9 -0.00036 -0.00052 0.00071
Cl10 0.00043 -0.00060 0.00069
Cl11 0.00058 -0.00026 0.00061
Cl12 -0.00022 0.00023 0.00055
Cl13 -0.00090 0.00039 -0.00165
Cl14 -0.00054 -0.00073 0.00040
Cl15 0.00102 -0.00008 0.00055
Cl16 0.00036 0.00083 0.00203
Cl17 -0.00040 -0.00077 0.00052
Cl18 0.00006 0.00043 -0.00007
Cl19 0.00001 0.00005 -0.00056
Cl20 -0.00055 -0.00012 -0.00041
Cl21 0.00342 -0.00246 -0.00152
Cl22 -0.00311 -0.00031 -0.00027
Cl23 -0.02256 0.01060 0.01086
Cl24 -0.00127 -0.00001 0.00055
Se1 0.00005 -0.00142 -0.00226

Cl6 moved by 0.00272 0.01475 0.00000
Be1 0.00019 -0.00124 0.00001
Be2 0.00037 0.00031 -0.00074
Be3 0.00028 0.00010 -0.00114
Be4 0.00035 0.00022 0.00031
Be5 0.00051 -0.00031 -0.00009
Be6 0.00063 -0.00109 0.00113
Si1 -0.02605 0.05116 0.05446
Si2 0.00091 0.00082 -0.00188
Cl1 -0.00015 0.00084 -0.00033
Cl2 -0.00034 0.00132 -0.00135
Cl3 -0.00017 0.00016 0.00018
Cl4 -0.00052 0.00022 0.00047
Cl5 -0.00018 -0.00021 -0.00006
Cl6 0.03115 -0.06713 -0.06530
Cl7 -0.00106 0.00201 0.00025
Cl8 0.00075 -0.00384 -0.00769
Cl9 -0.00040 -0.00047 0.00064
Cl10 0.00043 -0.00032 0.00046
Cl11 0.00052 -0.00041 0.00021
Cl12 -0.00042 0.00019 0.00025
Cl13 -0.00062 -0.00014 -0.00073
Cl14 -0.00061 -0.00075 0.00038
Cl15 0.00085 -0.00008 0.00076
Cl16 0.00012 0.00088 0.00157
Cl17 -0.00001 0.00181 -0.00072
Cl18 -0.00006 0.00040 -0.00025
Cl19 0.00003 -0.00006 -0.00029
Cl20 -0.00028 0.00401 -0.00087
Cl21 -0.00207 0.01515 0.01725
Cl22 0.00093 0.00026 0.00179
Cl23 -0.00475 -0.00249 0.00303
Cl24 -0.00077 -0.00024 0.00010
Se1 0.00042 -0.00107 -0.00180

Cl6 moved by -0.00272 -0.01475 0.00000
Be1 0.00028 0.00137 -0.00079
Be2 0.00020 0.00056 0.00054
Be3 0.00031 0.00008 -0.00058
Be4 -0.00005 0.00044 -0.00030
Be5 -0.00038 0.00038 0.00045
Be6 -0.00038 0.00159 -0.00038
Si1 0.02713 -0.05096 -0.05505
Si2 -0.00233 0.00013 0.00167
Cl1 -0.00022 -0.00097 0.00027
Cl2 0.00053 -0.00143 0.00100
Cl3 0.00045 -0.00034 -0.00040
Cl4 -0.00039 -0.00003 0.00022
Cl5 0.00102 0.00049 -0.00075
Cl6 -0.03069 0.06607 0.06545
Cl7 -0.00088 0.00170 0.00013
Cl8 -0.00121 0.00319 0.00868
Cl9 -0.00043 -0.00042 0.00019
Cl10 0.00033 -0.00041 0.00013
Cl11 0.00046 -0.00030 0.00019
Cl12 -0.00026 0.00015 0.00015
Cl13 0.00082 0.00002 -0.00006
Cl14 0.00037 -0.00030 -0.00055
Cl15 0.00155 -0.00055 -0.00061
Cl16 -0.00031 0.00010 0.00096
Cl17 -0.00060 -0.00231 0.00127
Cl18 -0.00001 -0.00008 0.00005
Cl19 0.00066 -0.00022 -0.00012
Cl20 -0.00043 -0.00383 0.00078
Cl21 0.00251 -0.01456 -0.01782
Cl22 -0.00052 -0.00094 -0.00159
Cl23 0.00301 0.00288 -0.00314
Cl24 0.00052 -0.00017 -0.00080
Se1 -0.00106 -0.00132 0.00082

Cl6 moved by 0.00064 0.00328 0.01462
Be1 0.00061 -0.00098 0.00056
Be2 0.00032 0.00095 -0.00187
Be3 -0.00011 0.00044 -0.00325
Be4 -0.00036 -0.00026 -0.00169
Be5 0.00095 -0.00028 0.00188
Be6 0.00107 -0.00086 0.00331
Si1 -0.07598 0.07619 0.16271
Si2 -0.00002 0.00044 -0.00552
Cl1 -0.00036 0.00087 -0.00092
Cl2 0.00040 -0.00018 -0.00103
Cl3 -0.00039 -0.00001 0.00033
Cl4 -0.00034 0.00015 0.00047
Cl5 -0.00072 -0.00014 0.00062
Cl6 0.09363 -0.09344 -0.20098
Cl7 -0.00129 0.00244 0.00038
Cl8 -0.00875 -0.00227 0.02091
Cl9 -0.00027 -0.00075 0.00141
Cl10 0.00052 -0.00098 0.00159
Cl11 0.00072 -0.00020 0.00114
Cl12 -0.00026 0.00035 0.00119
Cl13 0.00169 -0.00051 0.00173
Cl14 -0.00130 -0.00110 0.00112
Cl15 0.00060 0.00039 0.00220
Cl16 0.00008 0.00104 0.00289
Cl17 -0.00058 -0.00093 0.00043
Cl18 0.00006 0.00051 -0.00002
Cl19 -0.00009 -0.00006 -0.00120
Cl20 -0.00065 0.00096 -0.00145
Cl21 -0.00267 0.01651 0.01119
Cl22 0.00049 -0.00001 0.00353
Cl23 -0.00758 0.00330 0.00047
Cl24 -0.00093 -0.00021 0.00288
Se1 0.00152 -0.00137 -0.00503

Cl6 moved by -0.00064 -0.00328 -0.01462
Be1 -0.00014 0.00112 -0.00139
Be2 0.00025 -0.00008 0.00166
Be3 0.00070 -0.00027 0.00154
Be4 0.00065 0.00092 0.00171
Be5 -0.00082 0.00036 -0.00148
Be6 -0.00083 0.00140 -0.00255
Si1 0.08361 -0.08229 -0.17235
Si2 -0.00141 0.00044 0.00532
Cl1 -0.00002 -0.00102 0.00087
Cl2 -0.00020 0.00003 0.00073
Cl3 0.00069 -0.00017 -0.00054
Cl4 -0.00057 0.00005 0.00023
Cl5 0.00156 0.00042 -0.00144
Cl6 -0.10014 0.09885 0.21041
Cl7 -0.00065 0.00126 0.00000
Cl8 0.00861 0.00176 -0.02062
Cl9 -0.00055 -0.00015 -0.00058
Cl10 0.00023 0.00026 -0.00100
Cl11 0.00025 -0.00051 -0.00074
Cl12 -0.00041 -0.00001 -0.00079
Cl13 -0.00144 0.00037 -0.00247
Cl14 0.00107 0.00005 -0.00129
Cl15 0.00181 -0.00102 -0.00205
Cl16 -0.00027 -0.00006 -0.00037
Cl17 -0.00001 0.00052 0.00006
Cl18 -0.00013 -0.00018 -0.00018
Cl19 0.00078 -0.00022 0.00077
Cl20 -0.00008 -0.00100 0.00138
Cl21 0.00316 -0.01601 -0.01156
Cl22 -0.00011 -0.00063 -0.00334
Cl23 0.00593 -0.00300 -0.00051
Cl24 0.00064 -0.00019 -0.00345
Se1 -0.00216 -0.00101 0.00404

Cl7 moved by 0.01500 0.00001 0.00000
Be1 0.00081 -0.00021 -0.00138
Be2 0.00244 0.00091 0.00119
Be3 -0.00107 0.00044 -0.00244
Be4 -0.00039 0.00072 0.00083
Be5 0.00010 0.00008 0.00032
Be6 -0.00002 0.00048 0.00014
Si1 0.00033 -0.00018 0.00112
Si2 0.00129 -0.00052 -0.00036
Cl1 -0.00005 -0.00012 -0.00006
Cl2 0.00010 -0.00023 0.00014
Cl3 0.00024 -0.00034 -0.00009
Cl4 -0.00170 0.00014 0.00062
Cl5 0.01766 -0.00412 -0.00684
Cl6 0.00059 -0.00040 -0.00070
Cl7 -0.05985 0.06103 0.01149
Cl8 -0.00028 -0.00024 -0.00002
Cl9 0.00127 -0.00109 0.00040
Cl10 0.00033 -0.00263 0.00053
Cl11 0.00157 -0.00070 -0.00028
Cl12 0.00005 0.00013 0.00042
Cl13 -0.00007 0.00008 -0.00034
Cl14 -0.00638 0.00788 0.00048
Cl15 0.00149 -0.00061 0.00194
Cl16 -0.00594 0.00348 -0.00304
Cl17 -0.00030 -0.00022 0.00006
Cl18 -0.00006 -0.00001 -0.00026
Cl19 0.00033 -0.00014 -0.00014
Cl20 -0.00031 -0.00003 -0.00007
Cl21 0.00007 0.00042 -0.00040
Cl22 -0.00007 -0.00018 0.00008
Cl23 -0.00091 0.00017 -0.00018
Cl24 -0.00109 0.00010 -0.00129
Se1 0.04981 -0.06409 -0.00189

Cl7 moved by -0.01500 -0.00001 0.00000
Be1 -0.00036 0.00034 0.00061
Be2 -0.00189 -0.00007 -0.00134
Be3 0.00162 -0.00029 0.00073
Be4 0.00068 -0.00004 -0.00082
Be5 0.00003 0.00002 0.00004
Be6 0.00026 0.00003 0.00061
Si1 0.00016 -0.00026 -0.00105
Si2 -0.00272 0.00141 0.00020
Cl1 -0.00032 -0.00001 -0.00001
Cl2 0.00011 0.00010 -0.00046
Cl3 0.00007 0.00014 -0.00013
Cl4 0.00079 0.00007 0.00004
Cl5 -0.01716 0.00484 0.00626
Cl6 0.00034 -0.00017 -0.00008
Cl7 0.05848 -0.05936 -0.01157
Cl8 -0.00013 -0.00037 0.00090
Cl9 -0.00207 0.00019 0.00040
Cl10 0.00042 0.00193 0.00005
Cl11 -0.00058 -0.00001 0.00068
Cl12 -0.00072 0.00021 -0.00002
Cl13 0.00027 -0.00019 -0.00044
Cl14 0.00612 -0.00895 -0.00067
Cl15 0.00089 -0.00001 -0.00184
Cl16 0.00578 -0.00259 0.00552
Cl17 -0.00030 -0.00021 0.00044
Cl18 -0.00001 0.00031 0.00006
Cl19 0.00037 -0.00014 -0.00028
Cl20 -0.00042 0.00002 0.00002
Cl21 0.00035 0.00049 0.00025
Cl22 0.00045 -0.00049 0.00007
Cl23 -0.00073 0.00014 0.00003
Cl24 0.00083 -0.00050 0.00060
Se1 -0.05062 0.06341 0.00122

Cl7 moved by 0.00272 0.01475 0.00000
Be1 0.00059 -0.00066 0.00029
Be2 -0.00094 -0.00364 0.00089
Be3 -0.00062 -0.00385 0.00023
Be4 0.00038 0.00000 -0.00021
Be5 0.00009 -0.00014 0.00024
Be6 0.00020 -0.00044 0.00079
Si1 0.00058 0.00011 -0.00158
Si2 -0.00335 0.00167 -0.00121
Cl1 -0.00017 0.00055 -0.00062
Cl2 0.00011 0.00049 -0.00045
Cl3 -0.00096 0.00033 -0.00018
Cl4 0.00012 0.00319 -0.00056
Cl5 -0.00358 -0.01049 0.00426
Cl6 0.00023 -0.00011 0.00012
Cl7 0.04973 -0.15192 -0.01226
Cl8 -0.00028 -0.00069 0.00111
Cl9 -0.00099 0.00456 0.00031
Cl10 0.00080 0.00424 -0.00057
Cl11 0.00057 0.00091 0.00048
Cl12 -0.00061 0.00060 0.00028
Cl13 0.00038 -0.00015 -0.00032
Cl14 0.00642 0.01323 -0.00803
Cl15 0.00134 -0.00082 -0.00105
Cl16 0.00193 0.01086 0.01684
Cl17 -0.00029 -0.00008 0.00024
Cl18 -0.00002 0.00039 -0.00011
Cl19 0.00034 -0.00010 -0.00036
Cl20 -0.00042 0.00004 -0.00008
Cl21 0.00028 0.00039 0.00028
Cl22 0.00054 -0.00079 0.00056
Cl23 -0.00091 0.00009 0.00017
Cl24 0.00112 -0.00070 0.00006
Se1 -0.05258 0.13295 0.00046

Cl7 moved by -0.00272 -0.01475 0.00000
Be1 -0.00012 0.00078 -0.00110
Be2 0.00151 0.00453 -0.00112
Be3 0.00119 0.00407 -0.00190
Be4 -0.00009 0.00068 0.00025
Be5 0.00004 0.00023 0.00012
Be6 0.00003 0.00094 -0.00005
Si1 -0.00007 -0.00053 0.00166
Si2 0.00187 -0.00082 0.00099
Cl1 -0.00020 -0.00068 0.00056
Cl2 0.00011 -0.00061 0.00014
Cl3 0.00128 -0.00051 -0.00003
Cl4 -0.00106 -0.00310 0.00129
Cl5 0.00445 0.01071 -0.00510
Cl6 0.00070 -0.00047 -0.00090
Cl7 -0.04749 0.14725 0.01171
Cl8 -0.00012 0.00007 -0.00023
Cl9 0.00021 -0.00552 0.00049
Cl10 -0.00008 -0.00490 0.00115
Cl11 0.00042 -0.00165 -0.00012
Cl12 -0.00005 -0.00027 0.00010
Cl13 -0.00016 0.00006 -0.00046
Cl14 -0.00665 -0.01364 0.00765
Cl15 0.00108 0.00020 0.00122
Cl16 -0.00219 -0.00955 -0.01400
Cl17 -0.00030 -0.00034 0.00026
Cl18 -0.00005 -0.00009 -0.00010
Cl19 0.00035 -0.00018 -0.00005
Cl20 -0.00030 -0.00005 0.00003
Cl21 0.00014 0.00052 -0.00043
Cl22 -0.00016 0.00011 -0.00039
Cl23 -0.00074 0.00021 -0.00032
Cl24 -0.00134 0.00029 -0.00072
Se1 0.04780 -0.12776 -0.00060

Cl7 moved by 0.00064 0.00328 0.01462
Be1 0.00092 0.00001 0.00060
Be2 0.00024 -0.00036 -0.00075
Be3 -0.00020 -0.00014 -0.00098
Be4 -0.00003 0.00048 0.00035
Be5 0.00003 0.00006 0.00007
Be6 -0.00004 0.00022 0.00030
Si1 0.00055 -0.00007 -0.00092
Si2 -0.00162 0.00038 -0.00122
Cl1 -0.00058 -0.00053 0.00107
Cl2 0.00004 0.00015 -0.00046
Cl3 -0.00042 -0.00014 0.00005
Cl4 -0.00005 0.00052 0.00010
Cl5 -0.00672 0.00363 0.00093
Cl6 0.00032 -0.00017 -0.00011
Cl7 0.02108 -0.04548 -0.03113
Cl8 -0.00031 -0.00057 0.00080
Cl9 -0.00066 0.00080 0.00121
Cl10 0.00067 -0.00012 0.00035
Cl11 0.00081 -0.00033 0.00011
Cl12 -0.00024 0.00017 0.00017
Cl13 0.00026 0.00012 -0.00032
Cl14 0.00171 -0.00342 -0.00233
Cl15 0.00224 -0.00113 0.00100
Cl16 -0.00385 0.01714 0.00782
Cl17 -0.00028 -0.00021 0.00023
Cl18 -0.00003 0.00006 -0.00017
Cl19 0.00037 -0.00014 -0.00012
Cl20 -0.00034 -0.00001 0.00000
Cl21 0.00012 0.00045 -0.00004
Cl22 0.00029 -0.00054 0.00036
Cl23 -0.00089 0.00011 0.00005
Cl24 0.00003 -0.00069 0.00396
Se1 -0.01342 0.02971 0.01903

Cl7 moved by -0.00064 -0.00328 -0.01462
Be1 -0.00044 0.00010 -0.00139
Be2 0.00035 0.00126 0.00051
Be3 0.00080 0.00037 -0.00072
Be4 0.00033 0.00020 -0.00034
Be5 0.00010 0.00003 0.00030
Be6 0.00027 0.00029 0.00045
Si1 -0.00005 -0.00034 0.00101
Si2 0.00020 0.00049 0.00107
Cl1 0.00019 0.00038 -0.00107
Cl2 0.00016 -0.00028 0.00013
Cl3 0.00069 -0.00004 -0.00026
Cl4 -0.00088 -0.00032 0.00061
Cl5 0.00752 -0.00324 -0.00183
Cl6 0.00061 -0.00041 -0.00069
Cl7 -0.02280 0.04867 0.03185
Cl8 -0.00010 -0.00005 0.00008
Cl9 -0.00015 -0.00176 -0.00039
Cl10 0.00007 -0.00065 0.00025
Cl11 0.00016 -0.00040 0.00028
Cl12 -0.00043 0.00016 0.00022
Cl13 -0.00006 -0.00022 -0.00047
Cl14 -0.00200 0.00231 0.00224
Cl15 0.00014 0.00052 -0.00090
Cl16 0.00358 -0.01566 -0.00511
Cl17 -0.00031 -0.00021 0.00027
Cl18 -0.00004 0.00024 -0.00003
Cl19 0.00032 -0.00014 -0.00030
Cl20 -0.00039 0.00000 -0.00005
Cl21 0.00030 0.00046 -0.00012
Cl22 0.00009 -0.00013 -0.00022
Cl23 -0.00076 0.00019 -0.00020
Cl24 -0.00026 0.00031 -0.00488
Se1 0.01277 -0.03213 -0.02031

Cl8 moved by 0.01500 0.00001 0.00000
Be1 0.00120 -0.00007 -0.00053
Be2 0.00110 0.00065 -0.00039
Be3 0.00027 0.00027 -0.00115
Be4 0.00020 0.00041 -0.00015
Be5 -0.00021 0.00032 0.00014
Be6 0.00006 0.00026 0.00031
Si1 0.02316 -0.00641 0.00800
Si2 -0.00101 0.00024 -0.00063
Cl1 -0.00043 0.00000 -0.00007
Cl2 0.00412 -0.00092 -0.00044
Cl3 -0.00020 0.00027 -0.00013
Cl4 -0.00097 0.00001 0.00052
Cl5 0.00054 0.00002 -0.00068
Cl6 -0.00212 0.00121 -0.00954
Cl7 -0.00104 0.00178 0.00010
Cl8 -0.03390 0.00851 -0.00865
Cl9 -0.00051 -0.00050 0.00045
Cl10 0.00033 -0.00049 0.00017
Cl11 0.00052 -0.00038 0.00027
Cl12 -0.00034 0.00016 0.00033
Cl13 0.00012 0.00015 -0.00025
Cl14 -0.00030 -0.00060 -0.00023
Cl15 0.00121 -0.00023 0.00028
Cl16 0.00186 0.00029 0.00183
Cl17 -0.00031 -0.00031 0.00036
Cl18 -0.00004 0.00010 -0.00006
Cl19 0.00043 -0.00041 -0.00022
Cl20 0.00001 0.00000 -0.00008
Cl21 -0.00247 0.00888 -0.00355
Cl22 0.00017 -0.00038 0.00024
Cl23 0.00750 -0.01174 0.01432
Cl24 0.00012 -0.00022 -0.00035
Se1 0.00091 -0.00087 -0.00023

Cl8 moved by -0.01500 -0.00001 0.00000
Be1 -0.00074 0.00021 -0.00028
Be2 -0.00054 0.00021 0.00020
Be3 0.00032 -0.00011 -0.00053
Be4 0.00011 0.00026 0.00018
Be5 0.00034 -0.00023 0.00023
Be6 0.00017 0.00024 0.00041
Si1 -0.02292 0.00689 -0.00906
Si2 -0.00046 0.00065 0.00051
Cl1 0.00006 -0.00013 0.00002
Cl2 -0.00395 0.00093 0.00019
Cl3 0.00050 -0.00046 -0.00009
Cl4 0.00006 0.00019 0.00016
Cl5 0.00029 0.00027 -0.00013
Cl6 0.00313 -0.00175 0.00869
Cl7 -0.00089 0.00191 0.00028
Cl8 0.03353 -0.01002 0.01059
Cl9 -0.00032 -0.00038 0.00037
Cl10 0.00042 -0.00022 0.00040
Cl11 0.00045 -0.00034 0.00012
Cl12 -0.00034 0.00017 0.00005
Cl13 0.00008 -0.00026 -0.00055
Cl14 0.00008 -0.00045 0.00005
Cl15 0.00121 -0.00041 -0.00017
Cl16 -0.00204 0.00062 0.00057
Cl17 -0.00028 -0.00011 0.00014
Cl18 -0.00004 0.00020 -0.00015
Cl19 0.00026 0.00014 -0.00019
Cl20 -0.00074 -0.00001 0.00003
Cl21 0.00297 -0.00792 0.00336
Cl22 0.00021 -0.00029 -0.00010
Cl23 -0.00902 0.01187 -0.01425
Cl24 -0.00035 -0.00019 -0.00036
Se1 -0.00158 -0.00151 -0.00071

Cl8 moved by 0.00272 0.01475 0.00000
Be1 -0.00008 -0.00262 -0.00078
Be2 0.00069 -0.00060 0.00007
Be3 0.00067 -0.00052 0.00101
Be4 0.00042 0.00009 0.00146
Be5 0.00041 -0.00081 -0.00018
Be6 -0.00039 -0.00277 -0.00083
Si1 -0.00218 0.10481 -0.10098
Si2 -0.00085 0.00112 0.00151
Cl1 0.00024 0.00135 0.00023
Cl2 0.00011 0.00350 0.00126
Cl3 0.00070 0.00265 -0.00087
Cl4 -0.00121 0.00067 0.00043
Cl5 -0.00001 0.00108 0.00089
Cl6 -0.00035 -0.00343 -0.00335
Cl7 -0.00092 0.00145 0.00000
Cl8 0.00254 -0.13095 0.12071
Cl9 -0.00050 0.00002 -0.00013
Cl10 0.00043 0.00069 -0.00127
Cl11 0.00030 -0.00041 -0.00053
Cl12 -0.00044 0.00010 -0.00062
Cl13 -0.00001 -0.00040 -0.00072
Cl14 -0.00017 -0.00062 -0.00030
Cl15 0.00137 -0.00060 -0.00060
Cl16 0.00074 0.00155 0.00086
Cl17 -0.00027 0.00052 -0.00024
Cl18 -0.00013 0.00030 -0.00040
Cl19 -0.00008 0.00042 0.00032
Cl20 -0.00032 0.00153 0.00127
Cl21 0.00542 0.02155 -0.01184
Cl22 0.00018 -0.00034 -0.00048
Cl23 -0.00654 0.00103 -0.00664
Cl24 -0.00009 -0.00025 -0.00059
Se1 0.00030 -0.00010 0.00135

Cl8 moved by -0.00272 -0.01475 0.00000
Be1 0.00055 0.00273 0.00000
Be2 -0.00010 0.00145 -0.00023
Be3 -0.00008 0.00068 -0.00269
Be4 -0.00012 0.00059 -0.00146
Be5 -0.00027 0.00090 0.00051
Be6 0.00064 0.00325 0.00156
Si1 0.00340 -0.10816 0.10688
Si2 -0.00061 -0.00024 -0.00167
Cl1 -0.00061 -0.00148 -0.00029
Cl2 0.00012 -0.00358 -0.00156
Cl3 -0.00038 -0.00272 0.00059
Cl4 0.00027 -0.00047 0.00024
Cl5 0.00084 -0.00083 -0.00173
Cl6 0.00132 0.00293 0.00244
Cl7 -0.00102 0.00226 0.00038
Cl8 -0.00354 0.13361 -0.12582
Cl9 -0.00033 -0.00090 0.00095
Cl10 0.00032 -0.00140 0.00183
Cl11 0.00067 -0.00030 0.00094
Cl12 -0.00023 0.00023 0.00101
Cl13 0.00022 0.00030 -0.00007
Cl14 -0.00007 -0.00044 0.00014
Cl15 0.00104 -0.00003 0.00074
Cl16 -0.00098 -0.00056 0.00168
Cl17 -0.00032 -0.00094 0.00075
Cl18 0.00006 0.00000 0.00021
Cl19 0.00077 -0.00069 -0.00072
Cl20 -0.00042 -0.00149 -0.00127
Cl21 -0.00519 -0.02132 0.01204
Cl22 0.00020 -0.00034 0.00063
Cl23 0.00491 -0.00063 0.00649
Cl24 -0.00014 -0.00015 -0.00011
Se1 -0.00091 -0.00226 -0.00238

Cl8 moved by 0.00064 0.00328 0.01462
Be1 0.00128 0.00138 0.00112
Be2 -0.00004 0.00052 -0.00165
Be3 -0.00006 0.00017 -0.00267
Be4 -0.00016 0.00035 -0.00181
Be5 0.00006 0.00082 0.00074
Be6 0.00053 0.00157 0.00244
Si1 0.00837 -0.08296 0.12881
Si2 0.00022 -0.00046 -0.00342
Cl1 -0.00058 -0.00068 -0.00085
Cl2 -0.00031 0.00020 -0.00082
Cl3 -0.00088 -0.00110 0.00039
Cl4 0.00011 -0.00022 0.00048
Cl5 -0.00049 0.00200 0.00213
Cl6 -0.00576 -0.00813 0.02187
Cl7 -0.00140 0.00250 0.00036
Cl8 -0.00910 0.09697 -0.15807
Cl9 -0.00020 -0.00055 0.00126
Cl10 0.00025 -0.00117 0.00282
Cl11 0.00064 -0.00024 0.00107
Cl12 -0.00023 0.00031 0.00110
Cl13 0.00026 0.00041 0.00016
Cl14 -0.00111 -0.00107 0.00070
Cl15 0.00078 0.00032 0.00165
Cl16 -0.00032 0.00138 0.00491
Cl17 -0.00038 -0.00079 0.00071
Cl18 0.00008 0.00010 0.00019
Cl19 0.00049 -0.00071 -0.00091
Cl20 -0.00061 0.00036 -0.00017
Cl21 0.00034 -0.00074 -0.00390
Cl22 0.00005 -0.00059 0.00107
Cl23 0.00658 -0.00894 0.00483
Cl24 -0.00045 -0.00011 0.00031
Se1 0.00204 -0.00092 -0.00483

Cl8 moved by -0.00064 -0.00328 -0.01462
Be1 -0.00082 -0.00125 -0.00199
Be2 0.00062 0.00034 0.00146
Be3 0.00066 0.00000 0.00100
Be4 0.00047 0.00033 0.00184
Be5 0.00007 -0.00072 -0.00033
Be6 -0.00031 -0.00102 -0.00170
Si1 -0.00754 0.07731 -0.12477
Si2 -0.00167 0.00134 0.00329
Cl1 0.00021 0.00054 0.00082
Cl2 0.00053 -0.00036 0.00051
Cl3 0.00117 0.00094 -0.00059
Cl4 -0.00104 0.00043 0.00022
Cl5 0.00135 -0.00180 -0.00303
Cl6 0.00646 0.00734 -0.02201
Cl7 -0.00053 0.00119 0.00002
Cl8 0.00847 -0.09214 0.15465
Cl9 -0.00063 -0.00034 -0.00044
Cl10 0.00052 0.00048 -0.00233
Cl11 0.00033 -0.00048 -0.00068
Cl12 -0.00044 0.00002 -0.00072
Cl13 -0.00005 -0.00052 -0.00095
Cl14 0.00090 0.00002 -0.00089
Cl15 0.00164 -0.00096 -0.00153
Cl16 0.00012 -0.00042 -0.00245
Cl17 -0.00022 0.00037 -0.00022
Cl18 -0.00015 0.00020 -0.00040
Cl19 0.00021 0.00042 0.00049
Cl20 -0.00011 -0.00035 0.00012
Cl21 0.00012 0.00179 0.00365
Cl22 0.00033 -0.00008 -0.00093
Cl23 -0.00814 0.00912 -0.00500
Cl24 0.00021 -0.00029 -0.00102
Se1 -0.00273 -0.00146 0.00392

Cl9 moved by 0.01500 0.00001 0.00000
Be1 0.00167 -0.00118 -0.00279
Be2 0.01253 0.00289 -0.00074
Be3 0.02618 0.02628 0.00674
Be4 0.00149 -0.00050 -0.00227
Be5 -0.00009 -0.00004 -0.00066
Be6 -0.00008 0.00004 -0.00040
Si1 0.00035 -0.00012 -0.00042
Si2 -0.00069 0.00074 0.00022
Cl1 -0.00011 0.00020 0.00048
Cl2 0.00000 0.00004 0.00063
Cl3 -0.00205 0.00035 -0.00208
Cl4 0.00464 -0.00482 0.01095
Cl5 0.00159 0.00163 -0.00054
Cl6 0.00041 -0.00026 -0.00026
Cl7 0.00070 0.00098 0.00008
Cl8 -0.00030 -0.00037 0.00068
Cl9 -0.05558 -0.04198 -0.01541
Cl10 -0.00321 0.01167 -0.00449
Cl11 0.01386 0.00629 0.00775
Cl12 -0.00179 0.00055 0.00091
Cl13 0.00009 -0.00009 -0.00085
Cl14 0.00013 -0.00014 -0.00048
Cl15 0.00130 0.00009 -0.00037
Cl16 -0.00016 0.00062 0.00094
Cl17 -0.00026 -0.00027 0.00090
Cl18 0.00002 0.00063 0.00069
Cl19 0.00040 -0.00001 0.00020
Cl20 -0.00031 0.00010 0.00038
Cl21 0.00019 0.00044 -0.00003
Cl22 0.00018 -0.00031 -0.00003
Cl23 -0.00078 0.00013 0.00000
Cl24 -0.00019 -0.00032 -0.00028
Se1 -0.00010 -0.00327 0.00054

Cl9 moved by -0.01500 -0.00001 0.00000
Be1 -0.00116 0.00130 0.00201
Be2 -0.01192 -0.00170 0.00017
Be3 -0.02591 -0.02742 -0.00900
Be4 -0.00122 0.00119 0.00229
Be5 0.00023 0.00014 0.00103
Be6 0.00031 0.00047 0.00115
Si1 0.00015 -0.00031 0.00051
Si2 -0.00079 0.00012 -0.00036
Cl1 -0.00027 -0.00034 -0.00054
Cl2 0.00020 -0.00017 -0.00096
Cl3 0.00234 -0.00053 0.00177
Cl4 -0.00549 0.00491 -0.01010
Cl5 -0.00075 -0.00133 -0.00028
Cl6 0.00052 -0.00032 -0.00053
Cl7 -0.00265 0.00282 0.00034
Cl8 -0.00011 -0.00024 0.00020
Cl9 0.05501 0.04211 0.01725
Cl10 0.00410 -0.01227 0.00500
Cl11 -0.01305 -0.00725 -0.00760
Cl12 0.00116 -0.00014 -0.00043
Cl13 0.00012 0.00000 0.00006
Cl14 -0.00035 -0.00091 0.00030
Cl15 0.00112 -0.00072 0.00050
Cl16 -0.00003 0.00036 0.00158
Cl17 -0.00033 -0.00016 -0.00040
Cl18 -0.00009 -0.00034 -0.00090
Cl19 0.00029 -0.00027 -0.00062
Cl20 -0.00042 -0.00011 -0.00043
Cl21 0.00024 0.00047 -0.00012
Cl22 0.00021 -0.00036 0.00017
Cl23 -0.00087 0.00017 -0.00015
Cl24 -0.00004 -0.00009 -0.00043
Se1 -0.00057 0.00087 -0.00148

Cl9 moved by 0.00272 0.01475 0.00000
Be1 -0.00033 0.00075 -0.00021
Be2 0.00192 0.04274 -0.03589
Be3 0.03122 0.06732 0.01187
Be4 -0.00155 0.00104 -0.00140
Be5 0.00006 0.00019 -0.00027
Be6 0.00013 0.00030 0.00013
Si1 0.00037 -0.00075 0.00071
Si2 -0.00080 -0.00125 0.00135
Cl1 -0.00022 -0.00029 -0.00001
Cl2 0.00018 -0.00014 -0.00020
Cl3 -0.00029 -0.00222 0.00043
Cl4 -0.00225 -0.00117 -0.00228
Cl5 0.00163 0.00394 0.00056
Cl6 0.00053 -0.00032 -0.00067
Cl7 -0.00128 0.00687 0.00033
Cl8 -0.00028 0.00015 0.00028
Cl9 -0.05008 -0.15379 0.02762
Cl10 0.00980 0.03326 -0.01510
Cl11 0.00707 0.00118 0.00468
Cl12 0.00226 0.00632 0.00879
Cl13 0.00056 0.00078 -0.00131
Cl14 0.00106 0.00051 -0.00084
Cl15 0.00193 0.00226 -0.00137
Cl16 0.00030 0.00105 0.00198
Cl17 -0.00010 -0.00057 0.00086
Cl18 0.00041 0.00044 0.00046
Cl19 0.00037 -0.00008 -0.00004
Cl20 -0.00039 0.00003 0.00014
Cl21 0.00023 0.00054 -0.00012
Cl22 0.00010 0.00038 -0.00064
Cl23 -0.00095 0.00023 -0.00021
Cl24 -0.00038 -0.00026 -0.00023
Se1 -0.00121 -0.00942 0.00063

Cl9 moved by -0.00272 -0.01475 0.00000
Be1 0.00082 -0.00060 -0.00053
Be2 -0.00109 -0.04253 0.03759
Be3 -0.03389 -0.07215 -0.01561
Be4 0.00184 -0.00038 0.00136
Be5 0.00007 -0.00009 0.00064
Be6 0.00011 0.00022 0.00063
Si1 0.00013 0.00032 -0.00062
Si2 -0.00066 0.00212 -0.00145
Cl1 -0.00016 0.00014 -0.00005
Cl2 0.00002 0.00001 -0.00014
Cl3 0.00059 0.00204 -0.00083
Cl4 0.00126 0.00143 0.00286
Cl5 -0.00075 -0.00354 -0.00132
Cl6 0.00040 -0.00026 -0.00012
Cl7 -0.00061 -0.00312 0.00005
Cl8 -0.00013 -0.00076 0.00060
Cl9 0.05259 0.15904 -0.02677
Cl10 -0.00937 -0.03484 0.01611
Cl11 -0.00606 -0.00182 -0.00425
Cl12 -0.00297 -0.00601 -0.00847
Cl13 -0.00034 -0.00089 0.00050
Cl14 -0.00126 -0.00154 0.00064
Cl15 0.00052 -0.00277 0.00142
Cl16 -0.00048 -0.00006 0.00055
Cl17 -0.00049 0.00015 -0.00034
Cl18 -0.00048 -0.00013 -0.00065
Cl19 0.00033 -0.00020 -0.00038
Cl20 -0.00034 -0.00004 -0.00019
Cl21 0.00020 0.00037 -0.00003
Cl22 0.00028 -0.00104 0.00077
Cl23 -0.00069 0.00007 0.00006
Cl24 0.00014 -0.00014 -0.00047
Se1 0.00048 0.00699 -0.00157

Cl9 moved by 0.00064 0.00328 0.01462
Be1 -0.00288 -0.00039 -0.00413
Be2 0.00377 -0.02165 0.04741
Be3 0.01262 0.02131 0.02134
Be4 -0.00270 0.00030 -0.00390
Be5 -0.00026 -0.00054 -0.00272
Be6 -0.00022 -0.00045 -0.00238
Si1 0.00010 -0.00006 -0.00249
Si2 -0.00082 0.00174 0.00018
Cl1 0.00046 0.00040 0.00138
Cl2 0.00087 -0.00028 0.00182
Cl3 -0.00045 -0.00251 0.01673
Cl4 0.00671 -0.00490 0.00806
Cl5 0.00151 0.00215 0.00001
Cl6 0.00020 -0.00002 0.00049
Cl7 -0.00104 0.00288 0.00104
Cl8 -0.00018 -0.00074 0.00138
Cl9 -0.02758 -0.00349 -0.10142
Cl10 -0.00170 -0.00760 -0.00523
Cl11 0.00895 0.00465 0.00354
Cl12 0.00299 0.01167 0.00994
Cl13 -0.00064 -0.00115 0.00126
Cl14 0.00109 0.00008 -0.00142
Cl15 0.00098 -0.00104 -0.00019
Cl16 -0.00019 0.00032 0.00040
Cl17 0.00023 -0.00031 0.00180
Cl18 0.00084 0.00069 0.00156
Cl19 0.00037 0.00032 0.00123
Cl20 -0.00036 0.00049 0.00148
Cl21 0.00034 0.00054 0.00019
Cl22 0.00026 -0.00066 0.00038
Cl23 -0.00053 0.00009 0.00031
Cl24 0.00010 -0.00021 -0.00043
Se1 -0.00283 -0.00164 0.00240

Cl9 moved by -0.00064 -0.00328 -0.01462
Be1 0.00332 0.00053 0.00336
Be2 -0.00292 0.02022 -0.04496
Be3 -0.01284 -0.02245 -0.02320
Be4 0.00303 0.00037 0.00389
Be5 0.00038 0.00063 0.00308
Be6 0.00046 0.00097 0.00313
Si1 0.00040 -0.00037 0.00258
Si2 -0.00063 -0.00087 -0.00036
Cl1 -0.00083 -0.00054 -0.00144
Cl2 -0.00066 0.00015 -0.00215
Cl3 0.00068 0.00224 -0.01652
Cl4 -0.00754 0.00500 -0.00735
Cl5 -0.00066 -0.00179 -0.00079
Cl6 0.00074 -0.00056 -0.00128
Cl7 -0.00090 0.00083 -0.00066
Cl8 -0.00023 0.00013 -0.00050
Cl9 0.02726 0.00635 0.09964
Cl10 0.00254 0.00716 0.00567
Cl11 -0.00805 -0.00540 -0.00309
Cl12 -0.00371 -0.01163 -0.00972
Cl13 0.00088 0.00108 -0.00215
Cl14 -0.00132 -0.00113 0.00124
Cl15 0.00143 0.00039 0.00034
Cl16 -0.00001 0.00066 0.00211
Cl17 -0.00083 -0.00011 -0.00129
Cl18 -0.00092 -0.00039 -0.00176
Cl19 0.00032 -0.00060 -0.00164
Cl20 -0.00037 -0.00050 -0.00153
Cl21 0.00009 0.00037 -0.00034
Cl22 0.00012 -0.00002 -0.00023
Cl23 -0.00112 0.00022 -0.00046
Cl24 -0.00034 -0.00019 -0.00027
Se1 0.00220 -0.00076 -0.00336

Cl10 moved by 0.01500 0.00001 0.00000
Be1 0.00147 -0.00065 -0.00251
Be2 0.02643 0.02553 0.00732
Be3 0.01152 0.00407 -0.00439
Be4 0.00123 -0.00081 -0.00220
Be5 -0.00012 -0.00018 -0.00058
Be6 -0.00004 0.00019 -0.00047
Si1 0.00031 -0.00028 -0.00048
Si2 -0.00067 0.00080 -0.00016
Cl1 -0.00014 0.00032 0.00073
Cl2 0.00014 -0.00012 0.00044
Cl3 -0.00131 0.00037 0.00053
Cl4 0.01230 0.00594 0.00645
Cl5 0.00067 0.00095 -0.00068
Cl6 0.00042 -0.00023 -0.00025
Cl7 -0.00102 0.00231 0.00039
Cl8 -0.00024 -0.00025 0.00030
Cl9 -0.00413 0.00993 -0.00392
Cl10 -0.05771 -0.03658 -0.01145
Cl11 0.00490 -0.00487 0.00963
Cl12 -0.00224 0.00046 -0.00161
Cl13 0.00011 -0.00018 -0.00038
Cl14 0.00478 -0.00003 -0.00039
Cl15 0.00113 -0.00040 -0.00003
Cl16 0.00023 -0.00019 0.00152
Cl17 -0.00036 -0.00011 0.00101
Cl18 0.00005 0.00040 0.00038
Cl19 0.00039 -0.00003 0.00020
Cl20 -0.00031 0.00011 0.00038
Cl21 0.00022 0.00051 -0.00001
Cl22 0.00019 -0.00042 0.00013
Cl23 -0.00080 0.00016 0.00000
Cl24 -0.00011 -0.00031 -0.00029
Se1 0.00270 -0.00641 0.00038

Cl10 moved by -0.01500 -0.00001 0.00000
Be1 -0.00098 0.00078 0.00170
Be2 -0.02549 -0.02334 -0.00696
Be3 -0.01104 -0.00418 0.00306
Be4 -0.00097 0.00149 0.00219
Be5 0.00025 0.00027 0.00094
Be6 0.00027 0.00032 0.00120
Si1 0.00018 -0.00013 0.00053
Si2 -0.00078 0.00009 0.00000
Cl1 -0.00024 -0.00046 -0.00078
Cl2 0.00006 -0.00001 -0.00076
Cl3 0.00156 -0.00061 -0.00082
Cl4 -0.01309 -0.00551 -0.00555
Cl5 0.00018 -0.00068 -0.00014
Cl6 0.00051 -0.00035 -0.00052
Cl7 -0.00092 0.00140 -0.00002
Cl8 -0.00016 -0.00038 0.00059
Cl9 0.00318 -0.01093 0.00481
Cl10 0.05836 0.03493 0.01102
Cl11 -0.00398 0.00425 -0.00938
Cl12 0.00156 -0.00013 0.00208
Cl13 0.00010 0.00007 -0.00041
Cl14 -0.00506 -0.00116 0.00014
Cl15 0.00128 -0.00024 0.00016
Cl16 -0.00040 0.00115 0.00101
Cl17 -0.00023 -0.00031 -0.00050
Cl18 -0.00012 -0.00010 -0.00058
Cl19 0.00030 -0.00025 -0.00061
Cl20 -0.00042 -0.00012 -0.00042
Cl21 0.00020 0.00040 -0.00015
Cl22 0.00019 -0.00026 0.00002
Cl23 -0.00084 0.00014 -0.00014
Cl24 -0.00013 -0.00010 -0.00041
Se1 -0.00335 0.00395 -0.00131

Cl10 moved by 0.00272 0.01475 0.00000
Be1 -0.00181 0.00034 -0.00244
Be2 0.02802 0.05991 0.00894
Be3 0.00302 0.03704 -0.02864
Be4 -0.00039 0.00142 0.00080
Be5 0.00013 0.00017 0.00000
Be6 0.00015 0.00026 0.00010
Si1 0.00026 -0.00138 0.00153
Si2 -0.00072 -0.00093 -0.00088
Cl1 0.00037 0.00050 0.00053
Cl2 0.00034 -0.00039 0.00056
Cl3 0.00302 0.00760 0.01027
Cl4 0.00594 0.00202 0.00491
Cl5 0.00273 0.00288 -0.00179
Cl6 0.00068 -0.00028 -0.00100
Cl7 -0.00316 0.00682 -0.00053
Cl8 -0.00035 0.00076 -0.00064
Cl9 0.01085 0.03374 -0.01570
Cl10 -0.04691 -0.14328 0.02369
Cl11 -0.00191 -0.00126 -0.00359
Cl12 -0.00078 -0.00234 0.00034
Cl13 0.00035 0.00066 -0.00032
Cl14 0.00201 0.00174 0.00095
Cl15 0.00119 0.00005 0.00052
Cl16 -0.00120 0.00107 0.00001
Cl17 -0.00024 -0.00031 0.00001
Cl18 -0.00013 -0.00024 -0.00017
Cl19 0.00031 -0.00011 -0.00011
Cl20 -0.00038 0.00005 0.00011
Cl21 0.00033 0.00075 -0.00030
Cl22 0.00016 -0.00023 0.00012
Cl23 -0.00096 0.00030 -0.00030
Cl24 -0.00016 -0.00016 -0.00011
Se1 -0.00075 -0.00718 0.00315

Cl10 moved by -0.00272 -0.01475 0.00000
Be1 0.00230 -0.00017 0.00172
Be2 -0.02438 -0.05446 -0.00744
Be3 -0.00257 -0.03614 0.02514
Be4 0.00066 -0.00077 -0.00086
Be5 0.00000 -0.00008 0.00035
Be6 0.00008 0.00025 0.00064
Si1 0.00024 0.00097 -0.00149
Si2 -0.00075 0.00184 0.00078
Cl1 -0.00075 -0.00066 -0.00059
Cl2 -0.00014 0.00027 -0.00089
Cl3 -0.00270 -0.00775 -0.01040
Cl4 -0.00689 -0.00190 -0.00425
Cl5 -0.00192 -0.00269 0.00100
Cl6 0.00024 -0.00030 0.00023
Cl7 0.00135 -0.00332 0.00091
Cl8 -0.00006 -0.00140 0.00155
Cl9 -0.01134 -0.03381 0.01610
Cl10 0.04439 0.13677 -0.02294
Cl11 0.00296 0.00048 0.00411
Cl12 0.00010 0.00267 0.00024
Cl13 -0.00014 -0.00078 -0.00048
Cl14 -0.00230 -0.00278 -0.00119
Cl15 0.00123 -0.00070 -0.00042
Cl16 0.00105 -0.00009 0.00255
Cl17 -0.00034 -0.00012 0.00052
Cl18 0.00007 0.00055 -0.00002
Cl19 0.00039 -0.00017 -0.00029
Cl20 -0.00034 -0.00006 -0.00015
Cl21 0.00010 0.00016 0.00015
Cl22 0.00023 -0.00044 0.00002
Cl23 -0.00068 0.00000 0.00015
Cl24 -0.00008 -0.00024 -0.00060
Se1 0.00000 0.00490 -0.00415

Cl10 moved by 0.00064 0.00328 0.01462
Be1 -0.00272 0.00012 -0.00402
Be2 0.01133 0.01702 0.01945
Be3 0.00088 -0.01468 0.03841
Be4 -0.00303 0.00002 -0.00351
Be5 -0.00026 -0.00066 -0.00246
Be6 -0.00018 -0.00027 -0.00236
Si1 -0.00014 0.00033 -0.00234
Si2 -0.00079 0.00128 -0.00027
Cl1 0.00066 0.00042 0.00154
Cl2 0.00061 -0.00019 0.00129
Cl3 0.00355 0.01261 0.01059
Cl4 0.00655 0.00465 0.00301
Cl5 0.00170 0.00032 -0.00137
Cl6 0.00013 -0.00006 0.00074
Cl7 -0.00124 0.00208 0.00027
Cl8 -0.00036 -0.00160 0.00317
Cl9 -0.00261 -0.00766 -0.00503
Cl10 -0.02107 -0.00806 -0.09055
Cl11 0.00697 -0.00511 0.00730
Cl12 -0.00118 -0.00230 0.01661
Cl13 0.00005 -0.00042 -0.00056
Cl14 0.00224 0.00189 -0.00097
Cl15 0.00111 -0.00064 -0.00033
Cl16 0.00043 -0.00100 0.00023
Cl17 0.00046 -0.00041 0.00216
Cl18 0.00060 0.00060 0.00123
Cl19 0.00034 0.00034 0.00124
Cl20 -0.00034 0.00043 0.00133
Cl21 0.00036 0.00050 0.00015
Cl22 0.00021 -0.00058 0.00030
Cl23 -0.00046 0.00006 0.00027
Cl24 -0.00006 -0.00036 -0.00030
Se1 -0.00371 0.00131 0.00480

Cl10 moved by -0.00064 -0.00328 -0.01462
Be1 0.00317 0.00003 0.00324
Be2 -0.01006 -0.01506 -0.01951
Be3 -0.00043 0.01690 -0.04255
Be4 0.00336 0.00065 0.00351
Be5 0.00038 0.00076 0.00282
Be6 0.00041 0.00078 0.00311
Si1 0.00063 -0.00076 0.00241
Si2 -0.00066 -0.00040 0.00009
Cl1 -0.00103 -0.00056 -0.00160
Cl2 -0.00040 0.00006 -0.00162
Cl3 -0.00321 -0.01246 -0.01061
Cl4 -0.00743 -0.00443 -0.00238
Cl5 -0.00086 -0.00003 0.00054
Cl6 0.00080 -0.00052 -0.00151
Cl7 -0.00070 0.00162 0.00010
Cl8 -0.00007 0.00094 -0.00218
Cl9 0.00170 0.00650 0.00600
Cl10 0.02132 0.00400 0.09347
Cl11 -0.00608 0.00448 -0.00694
Cl12 0.00057 0.00272 -0.01664
Cl13 0.00016 0.00031 -0.00022
Cl14 -0.00251 -0.00297 0.00080
Cl15 0.00131 0.00000 0.00047
Cl16 -0.00060 0.00195 0.00229
Cl17 -0.00106 -0.00001 -0.00165
Cl18 -0.00067 -0.00031 -0.00143
Cl19 0.00035 -0.00063 -0.00165
Cl20 -0.00038 -0.00044 -0.00138
Cl21 0.00007 0.00041 -0.00031
Cl22 0.00017 -0.00009 -0.00014
Cl23 -0.00118 0.00024 -0.00041
Cl24 -0.00017 -0.00005 -0.00040
Se1 0.00309 -0.00365 -0.00572

Cl11 moved by 0.01500 0.00001 0.00000
Be1 -0.00018 0.00030 -0.00050
Be2 -0.00084 0.00042 -0.00258
Be3 0.07796 -0.01575 0.01450
Be4 0.03089 -0.01664 -0.02653
Be5 -0.00022 0.00023 -0.00076
Be6 -0.00001 0.00037 0.00035
Si1 0.00030 -0.00007 -0.00055
Si2 -0.00210 0.00283 -0.00029
Cl1 -0.00013 -0.00006 0.00000
Cl2 0.00015 -0.00010 -0.00015
Cl3 0.00032 0.00009 0.00060
Cl4 0.00083 -0.00029 0.00029
Cl5 0.00108 0.00054 -0.00072
Cl6 0.00037 -0.00024 -0.00016
Cl7 0.00010 0.00173 0.00050
Cl8 -0.00017 -0.00050 0.00065
Cl9 0.01307 0.00380 0.00770
Cl10 0.00480 -0.00366 0.00753
Cl11 -0.15252 0.04212 0.00999
Cl12 0.02928 -0.01612 -0.01245
Cl13 0.00067 -0.00127 0.00028
Cl14 0.00156 0.00112 -0.00140
Cl15 0.00157 -0.00071 -0.00034
Cl16 -0.00001 0.00021 0.00094
Cl17 -0.00243 -0.00030 -0.00066
Cl18 -0.00133 0.00317 0.00276
Cl19 0.00051 -0.00028 -0.00022
Cl20 -0.00031 -0.00004 0.00024
Cl21 0.00022 0.00045 0.00000
Cl22 0.00030 -0.00083 0.00033
Cl23 -0.00079 0.00013 -0.00001
Cl24 0.00038 -0.00053 -0.00010
Se1 -0.00331 -0.00014 0.00075

Cl11 moved by -0.01500 -0.00001 0.00000
Be1 0.00066 -0.00018 -0.00031
Be2 0.00145 0.00046 0.00238
Be3 -0.07105 0.01444 -0.01391
Be4 -0.03062 0.01679 0.02570
Be5 0.00032 -0.00016 0.00110
Be6 0.00023 0.00014 0.00037
Si1 0.00021 -0.00035 0.00061
Si2 0.00060 -0.00198 0.00014
Cl1 -0.00024 -0.00007 -0.00005
Cl2 0.00005 -0.00003 -0.00016
Cl3 -0.00004 -0.00027 -0.00082
Cl4 -0.00176 0.00049 0.00042
Cl5 -0.00024 -0.00026 -0.00010
Cl6 0.00056 -0.00034 -0.00063
Cl7 -0.00205 0.00197 -0.00012
Cl8 -0.00024 -0.00012 0.00024
Cl9 -0.01384 -0.00459 -0.00669
Cl10 -0.00408 0.00293 -0.00694
Cl11 0.14669 -0.04057 -0.01116
Cl12 -0.02945 0.01602 0.01255
Cl13 -0.00048 0.00120 -0.00110
Cl14 -0.00178 -0.00218 0.00122
Cl15 0.00085 0.00008 0.00047
Cl16 -0.00019 0.00078 0.00158
Cl17 0.00182 -0.00011 0.00132
Cl18 0.00129 -0.00279 -0.00286
Cl19 0.00019 0.00000 -0.00018
Cl20 -0.00041 0.00003 -0.00027
Cl21 0.00021 0.00046 -0.00015
Cl22 0.00009 0.00016 -0.00019
Cl23 -0.00085 0.00018 -0.00014
Cl24 -0.00059 0.00011 -0.00060
Se1 0.00270 -0.00225 -0.00171

Cl11 moved by 0.00272 0.01475 0.00000
Be1 0.00023 -0.00034 -0.00160
Be2 0.00124 0.00280 -0.00247
Be3 -0.00272 0.01372 0.00007
Be4 -0.00779 0.02194 0.01765
Be5 0.00021 0.00235 -0.00224
Be6 -0.00018 0.00012 -0.00051
Si1 0.00035 -0.00013 -0.00045
Si2 0.00083 -0.00049 0.00104
Cl1 -0.00003 0.00001 0.00044
Cl2 0.00022 -0.00004 0.00038
Cl3 -0.00001 -0.00005 0.00047
Cl4 -0.00062 0.00007 0.00131
Cl5 0.00113 0.00067 -0.00082
Cl6 0.00035 -0.00031 -0.00019
Cl7 -0.00112 0.00318 0.00000
Cl8 -0.00022 -0.00040 0.00062
Cl9 0.00874 0.00057 0.00648
Cl10 -0.00331 -0.00099 -0.00304
Cl11 0.01422 -0.04962 -0.02715
Cl12 -0.01130 -0.00193 0.00371
Cl13 -0.00021 0.00027 -0.00064
Cl14 0.00240 0.00341 -0.00272
Cl15 0.00105 -0.00031 -0.00001
Cl16 -0.00008 0.00068 0.00133
Cl17 -0.00039 -0.00271 -0.00169
Cl18 0.00026 0.00680 0.01057
Cl19 0.00055 -0.00019 0.00037
Cl20 -0.00039 -0.00016 0.00081
Cl21 0.00022 0.00047 -0.00003
Cl22 -0.00007 0.00020 -0.00062
Cl23 -0.00081 0.00013 -0.00001
Cl24 -0.00095 0.00325 -0.00202
Se1 -0.00182 -0.00299 0.00095

Cl11 moved by -0.00272 -0.01475 0.00000
Be1 0.00024 0.00047 0.00081
Be2 -0.00065 -0.00189 0.00226
Be3 0.00280 -0.01331 -0.00185
Be4 0.00834 -0.02118 -0.01821
Be5 -0.00009 -0.00228 0.00259
Be6 0.00041 0.00039 0.00125
Si1 0.00015 -0.00030 0.00052
Si2 -0.00226 0.00136 -0.00120
Cl1 -0.00034 -0.00015 -0.00050
Cl2 -0.00002 -0.00009 -0.00070
Cl3 0.00029 -0.00013 -0.00069
Cl4 -0.00030 0.00012 -0.00062
Cl5 -0.00030 -0.00039 0.00000
Cl6 0.00058 -0.00026 -0.00060
Cl7 -0.00083 0.00054 0.00039
Cl8 -0.00019 -0.00022 0.00027
Cl9 -0.00944 -0.00149 -0.00557
Cl10 0.00404 0.00029 0.00360
Cl11 -0.01291 0.04856 0.02825
Cl12 0.01051 0.00241 -0.00330
Cl13 0.00042 -0.00037 -0.00015
Cl14 -0.00268 -0.00460 0.00262
Cl15 0.00136 -0.00032 0.00015
Cl16 -0.00012 0.00031 0.00118
Cl17 -0.00021 0.00228 0.00228
Cl18 -0.00034 -0.00663 -0.01099
Cl19 0.00014 -0.00009 -0.00078
Cl20 -0.00034 0.00016 -0.00086
Cl21 0.00021 0.00045 -0.00012
Cl22 0.00044 -0.00087 0.00076
Cl23 -0.00084 0.00017 -0.00014
Cl24 0.00070 -0.00349 0.00124
Se1 0.00121 0.00057 -0.00190

Cl11 moved by 0.00064 0.00328 0.01462
Be1 -0.00015 -0.00082 -0.00375
Be2 -0.00031 -0.00057 -0.00362
Be3 0.00937 0.00345 0.01833
Be4 -0.01987 0.02447 0.05006
Be5 -0.00211 -0.00133 -0.00418
Be6 -0.00086 -0.00020 -0.00277
Si1 0.00056 0.00077 -0.00282
Si2 -0.00067 0.00010 0.00325
Cl1 0.00027 0.00006 0.00149
Cl2 0.00055 0.00005 0.00147
Cl3 0.00009 0.00044 0.00142
Cl4 -0.00069 0.00076 0.00383
Cl5 0.00031 0.00009 -0.00025
Cl6 0.00005 -0.00021 0.00059
Cl7 -0.00148 0.00254 -0.00001
Cl8 -0.00014 -0.00107 0.00152
Cl9 0.00917 0.00285 0.00405
Cl10 0.00889 -0.00609 0.00756
Cl11 0.01214 -0.03912 -0.10312
Cl12 -0.01509 0.00532 -0.00204
Cl13 0.00041 -0.00064 -0.00062
Cl14 -0.00004 -0.00103 -0.00046
Cl15 0.00142 -0.00061 -0.00126
Cl16 0.00021 0.00075 0.00153
Cl17 -0.00264 0.00016 0.01682
Cl18 0.00097 0.01013 0.01036
Cl19 0.00109 0.00026 0.00138
Cl20 -0.00008 0.00073 0.00228
Cl21 0.00012 0.00021 0.00039
Cl22 0.00013 0.00032 -0.00099
Cl23 -0.00066 0.00005 0.00026
Cl24 -0.00042 -0.00049 -0.00077
Se1 -0.00054 -0.00134 0.00006

Cl11 moved by -0.00064 -0.00328 -0.01462
Be1 0.00063 0.00094 0.00295
Be2 0.00089 0.00143 0.00345
Be3 -0.00846 -0.00336 -0.02004
Be4 0.02269 -0.02640 -0.05436
Be5 0.00226 0.00143 0.00454
Be6 0.00110 0.00070 0.00350
Si1 -0.00006 -0.00121 0.00289
Si2 -0.00079 0.00078 -0.00342
Cl1 -0.00064 -0.00019 -0.00155
Cl2 -0.00034 -0.00018 -0.00179
Cl3 0.00019 -0.00062 -0.00165
Cl4 -0.00027 -0.00056 -0.00305
Cl5 0.00053 0.00019 -0.00057
Cl6 0.00089 -0.00037 -0.00138
Cl7 -0.00047 0.00118 0.00038
Cl8 -0.00027 0.00045 -0.00063
Cl9 -0.00989 -0.00372 -0.00327
Cl10 -0.00802 0.00526 -0.00692
Cl11 -0.01414 0.04130 0.10817
Cl12 0.01427 -0.00493 0.00256
Cl13 -0.00022 0.00055 -0.00019
Cl14 -0.00016 0.00001 0.00025
Cl15 0.00099 -0.00002 0.00140
Cl16 -0.00041 0.00024 0.00098
Cl17 0.00214 -0.00058 -0.01671
Cl18 -0.00105 -0.01004 -0.01072
Cl19 -0.00040 -0.00054 -0.00179
Cl20 -0.00065 -0.00075 -0.00233
Cl21 0.00030 0.00071 -0.00054
Cl22 0.00025 -0.00099 0.00114
Cl23 -0.00098 0.00025 -0.00041
Cl24 0.00019 0.00008 0.00008
Se1 -0.00010 -0.00105 -0.00098

Cl12 moved by 0.01500 0.00001 0.00000
Be1 0.00011 0.00019 -0.00042
Be2 -0.00003 0.00067 -0.00110
Be3 0.03232 -0.01764 -0.02885
Be4 0.06769 -0.01350 0.01280
Be5 -0.00114 -0.00009 -0.00220
Be6 -0.00032 0.00051 0.00029
Si1 0.00049 0.00004 -0.00022
Si2 -0.00259 0.00139 -0.00034
Cl1 -0.00013 -0.00010 -0.00002
Cl2 0.00016 -0.00007 -0.00013
Cl3 0.00021 -0.00013 0.00016
Cl4 -0.00027 -0.00003 0.00033
Cl5 0.00037 0.00014 -0.00025
Cl6 0.00035 -0.00035 -0.00030
Cl7 -0.00058 0.00149 0.00035
Cl8 -0.00020 -0.00041 0.00057
Cl9 -0.00190 0.00245 0.00322
Cl10 -0.00152 -0.00046 -0.00057
Cl11 0.02959 -0.01664 -0.01227
Cl12 -0.14400 0.04320 0.01418
Cl13 0.00087 0.00065 -0.00001
Cl14 0.00079 -0.00158 0.00108
Cl15 0.00144 -0.00024 -0.00011
Cl16 -0.00002 0.00051 0.00149
Cl17 0.00386 -0.00303 0.00744
Cl18 0.01285 0.00390 0.00650
Cl19 0.00161 -0.00055 -0.00021
Cl20 -0.00019 0.00014 0.00067
Cl21 0.00014 0.00034 0.00000
Cl22 0.00059 -0.00036 -0.00015
Cl23 -0.00087 0.00015 -0.00010
Cl24 0.00069 -0.00042 -0.00017
Se1 -0.00036 -0.00016 -0.00167

Cl12 moved by -0.01500 -0.00001 0.00000
Be1 0.00038 -0.00006 -0.00035
Be2 0.00063 0.00021 0.00093
Be3 -0.03169 0.01836 0.02803
Be4 -0.07341 0.01560 -0.01504
Be5 0.00123 0.00017 0.00257
Be6 0.00055 0.00001 0.00048
Si1 0.00001 -0.00047 0.00031
Si2 0.00114 -0.00050 0.00013
Cl1 -0.00024 -0.00004 -0.00005
Cl2 0.00004 -0.00006 -0.00020
Cl3 0.00007 -0.00006 -0.00040
Cl4 -0.00065 0.00023 0.00035
Cl5 0.00047 0.00015 -0.00057
Cl6 0.00058 -0.00023 -0.00049
Cl7 -0.00135 0.00220 0.00003
Cl8 -0.00021 -0.00020 0.00031
Cl9 0.00105 -0.00342 -0.00249
Cl10 0.00228 -0.00026 0.00101
Cl11 -0.02913 0.01636 0.01298
Cl12 0.14977 -0.04508 -0.01233
Cl13 -0.00065 -0.00075 -0.00077
Cl14 -0.00100 0.00049 -0.00122
Cl15 0.00097 -0.00037 0.00027
Cl16 -0.00018 0.00048 0.00103
Cl17 -0.00441 0.00261 -0.00694
Cl18 -0.01296 -0.00369 -0.00688
Cl19 -0.00090 0.00026 -0.00022
Cl20 -0.00054 -0.00015 -0.00073
Cl21 0.00029 0.00058 -0.00015
Cl22 -0.00021 -0.00032 0.00031
Cl23 -0.00078 0.00016 -0.00005
Cl24 -0.00092 0.00002 -0.00053
Se1 -0.00024 -0.00221 0.00070

Cl12 moved by 0.00272 0.01475 0.00000
Be1 -0.00003 -0.00005 -0.00128
Be2 0.00041 0.00287 -0.00261
Be3 -0.00929 0.02390 0.01990
Be4 -0.00299 0.01432 0.00040
Be5 0.00091 0.00254 -0.00199
Be6 0.00006 -0.00003 -0.00069
Si1 0.00029 -0.00020 -0.00049
Si2 -0.00027 -0.00160 -0.00081
Cl1 -0.00007 -0.00005 0.00047
Cl2 0.00024 -0.00004 0.00030
Cl3 0.00012 -0.00025 0.00072
Cl4 -0.00026 0.00004 0.00093
Cl5 0.00077 0.00051 -0.00052
Cl6 0.00038 -0.00027 -0.00020
Cl7 -0.00094 0.00222 0.00013
Cl8 -0.00021 -0.00039 0.00063
Cl9 -0.00034 0.00626 0.01141
Cl10 0.00033 -0.00293 -0.00186
Cl11 -0.00993 -0.00268 0.00359
Cl12 0.01635 -0.04998 -0.03166
Cl13 0.00120 0.00310 -0.00037
Cl14 -0.00015 -0.00009 -0.00063
Cl15 0.00130 0.00319 0.00001
Cl16 -0.00002 0.00055 0.00123
Cl17 -0.00433 -0.00113 -0.00333
Cl18 0.00823 0.00107 0.00558
Cl19 0.00022 -0.00022 0.00056
Cl20 -0.00047 -0.00003 0.00049
Cl21 0.00024 0.00049 -0.00001
Cl22 0.00024 0.00115 -0.00001
Cl23 -0.00080 0.00013 0.00001
Cl24 -0.00032 -0.00015 -0.00036
Se1 -0.00086 -0.00226 0.00045

Cl12 moved by -0.00272 -0.01475 0.00000
Be1 0.00050 0.00019 0.00051
Be2 0.00017 -0.00198 0.00242
Be3 0.00960 -0.02383 -0.02099
Be4 0.00376 -0.01389 -0.00031
Be5 -0.00080 -0.00248 0.00236
Be6 0.00018 0.00055 0.00144
Si1 0.00021 -0.00023 0.00057
Si2 -0.00120 0.00251 0.00065
Cl1 -0.00030 -0.00009 -0.00053
Cl2 -0.00004 -0.00009 -0.00063
Cl3 0.00016 0.00006 -0.00094
Cl4 -0.00065 0.00015 -0.00025
Cl5 0.00007 -0.00022 -0.00030
Cl6 0.00055 -0.00031 -0.00059
Cl7 -0.00099 0.00147 0.00025
Cl8 -0.00020 -0.00022 0.00025
Cl9 -0.00048 -0.00701 -0.01036
Cl10 0.00043 0.00222 0.00236
Cl11 0.01103 0.00181 -0.00321
Cl12 -0.01726 0.05078 0.03131
Cl13 -0.00095 -0.00311 -0.00046
Cl14 -0.00008 -0.00097 0.00047
Cl15 0.00109 -0.00400 0.00014
Cl16 -0.00017 0.00043 0.00128
Cl17 0.00375 0.00068 0.00386
Cl18 -0.00842 -0.00075 -0.00585
Cl19 0.00048 -0.00006 -0.00097
Cl20 -0.00026 0.00002 -0.00054
Cl21 0.00018 0.00042 -0.00014
Cl22 0.00015 -0.00186 0.00014
Cl23 -0.00084 0.00017 -0.00016
Cl24 0.00010 -0.00025 -0.00034
Se1 0.00023 -0.00011 -0.00142

Cl12 moved by 0.00064 0.00328 0.01462
Be1 -0.00068 -0.00036 -0.00339
Be2 -0.00171 -0.00071 -0.00426
Be3 -0.02495 0.03011 0.05780
Be4 0.00764 0.00342 0.01929
Be5 -0.00080 -0.00139 -0.00348
Be6 -0.00029 -0.00059 -0.00296
Si1 0.00018 0.00073 -0.00293
Si2 -0.00052 -0.00044 0.00361
Cl1 0.00023 0.00004 0.00154
Cl2 0.00055 0.00007 0.00133
Cl3 0.00042 0.00064 0.00208
Cl4 0.00025 0.00045 0.00182
Cl5 0.00067 0.00037 -0.00036
Cl6 0.00010 -0.00017 0.00063
Cl7 -0.00074 0.00198 0.00013
Cl8 -0.00007 -0.00116 0.00158
Cl9 0.00025 0.00958 0.01083
Cl10 -0.00149 -0.00056 0.01663
Cl11 -0.01390 0.00480 -0.00218
Cl12 0.01773 -0.04608 -0.11148
Cl13 -0.00003 -0.00038 -0.00113
Cl14 0.00083 -0.00068 -0.00032
Cl15 0.00148 -0.00047 -0.00150
Cl16 0.00017 0.00062 0.00130
Cl17 0.00847 -0.00516 0.00785
Cl18 0.00862 0.00344 0.00362
Cl19 0.00041 0.00063 0.00288
Cl20 -0.00038 0.00055 0.00153
Cl21 0.00022 0.00030 0.00028
Cl22 0.00012 0.00126 -0.00048
Cl23 -0.00050 0.00004 0.00031
Cl24 -0.00056 -0.00010 -0.00082
Se1 -0.00171 -0.00077 0.00025

Cl12 moved by -0.00064 -0.00328 -0.01462
Be1 0.00115 0.00049 0.00261
Be2 0.00226 0.00157 0.00407
Be3 0.02287 -0.02718 -0.05506
Be4 -0.00770 -0.00265 -0.01929
Be5 0.00092 0.00149 0.00383
Be6 0.00052 0.00111 0.00371
Si1 0.00032 -0.00116 0.00300
Si2 -0.00093 0.00134 -0.00379
Cl1 -0.00060 -0.00018 -0.00161
Cl2 -0.00035 -0.00020 -0.00166
Cl3 -0.00013 -0.00082 -0.00230
Cl4 -0.00115 -0.00025 -0.00114
Cl5 0.00018 -0.00008 -0.00047
Cl6 0.00083 -0.00041 -0.00142
Cl7 -0.00119 0.00171 0.00025
Cl8 -0.00034 0.00054 -0.00069
Cl9 -0.00107 -0.01025 -0.00984
Cl10 0.00215 -0.00017 -0.01566
Cl11 0.01501 -0.00558 0.00246
Cl12 -0.01524 0.04337 0.10713
Cl13 0.00023 0.00025 0.00035
Cl14 -0.00103 -0.00038 0.00014
Cl15 0.00093 -0.00014 0.00164
Cl16 -0.00036 0.00036 0.00121
Cl17 -0.00919 0.00485 -0.00740
Cl18 -0.00878 -0.00316 -0.00377
Cl19 0.00033 -0.00092 -0.00337
Cl20 -0.00034 -0.00056 -0.00157
Cl21 0.00020 0.00061 -0.00044
Cl22 0.00026 -0.00199 0.00061
Cl23 -0.00115 0.00027 -0.00046
Cl24 0.00033 -0.00030 0.00012
Se1 0.00106 -0.00161 -0.00119

Cl13 moved by 0.01500 0.00001 0.00000
Be1 0.00026 0.00001 -0.00048
Be2 0.00040 0.00005 0.00017
Be3 -0.00013 -0.00015 -0.00034
Be4 -0.00018 -0.00016 -0.00035
Be5 0.00111 -0.00083 0.00058
Be6 0.00054 -0.00001 -0.00021
Si1 -0.00007 -0.00002 -0.00074
Si2 0.06309 0.08507 0.02379
Cl1 -0.00020 -0.00005 0.00010
Cl2 0.00012 0.00009 -0.00003
Cl3 0.00015 -0.00009 -0.00021
Cl4 -0.00053 0.00014 0.00034
Cl5 0.00017 0.00004 -0.00021
Cl6 0.00147 -0.00120 0.00134
Cl7 -0.00114 0.00216 0.00029
Cl8 -0.00018 -0.00043 0.00063
Cl9 -0.00043 0.00001 -0.00046
Cl10 0.00038 -0.00012 0.00018
Cl11 0.00106 -0.00079 0.00060
Cl12 0.00041 0.00111 -0.00017
Cl13 -0.08432 -0.10043 -0.02943
Cl14 -0.00060 -0.00046 0.00044
Cl15 -0.00199 -0.00276 -0.00306
Cl16 -0.00004 0.00059 0.00152
Cl17 0.00289 -0.00090 -0.00012
Cl18 -0.00009 0.00076 -0.00020
Cl19 -0.00014 0.00042 0.00027
Cl20 -0.00068 0.00009 -0.00006
Cl21 0.00027 0.00048 -0.00003
Cl22 -0.00252 0.00552 -0.00079
Cl23 -0.00067 0.00006 -0.00018
Cl24 0.02103 0.01325 0.00822
Se1 0.00057 -0.00146 -0.00140

Cl13 moved by -0.01500 -0.00001 0.00000
Be1 0.00022 0.00012 -0.00030
Be2 0.00017 0.00083 -0.00038
Be3 0.00074 0.00032 -0.00138
Be4 0.00052 0.00082 0.00037
Be5 -0.00099 0.00091 -0.00022
Be6 -0.00031 0.00052 0.00096
Si1 0.00054 -0.00040 0.00085
Si2 -0.06443 -0.08131 -0.02311
Cl1 -0.00017 -0.00009 -0.00016
Cl2 0.00009 -0.00022 -0.00029
Cl3 0.00014 -0.00010 -0.00001
Cl4 -0.00038 0.00005 0.00034
Cl5 0.00067 0.00025 -0.00062
Cl6 -0.00056 0.00065 -0.00219
Cl7 -0.00080 0.00154 0.00008
Cl8 -0.00022 -0.00019 0.00025
Cl9 -0.00040 -0.00091 0.00130
Cl10 0.00037 -0.00061 0.00040
Cl11 -0.00009 0.00007 -0.00019
Cl12 -0.00111 -0.00080 0.00058
Cl13 0.08414 0.09739 0.02771
Cl14 0.00037 -0.00059 -0.00062
Cl15 0.00438 0.00199 0.00309
Cl16 -0.00015 0.00040 0.00099
Cl17 -0.00346 0.00038 0.00057
Cl18 0.00001 -0.00046 0.00000
Cl19 0.00084 -0.00070 -0.00069
Cl20 -0.00004 -0.00010 0.00001
Cl21 0.00015 0.00043 -0.00012
Cl22 0.00281 -0.00626 0.00095
Cl23 -0.00096 0.00024 0.00005
Cl24 -0.02088 -0.01327 -0.00868
Se1 -0.00120 -0.00091 0.00046

Cl13 moved by 0.00272 0.01475 0.00000
Be1 0.00029 -0.00012 -0.00032
Be2 0.00042 -0.00049 0.00072
Be3 0.00085 -0.00102 0.00065
Be4 -0.00007 -0.00325 0.00099
Be5 -0.00046 -0.00391 -0.00012
Be6 0.00036 -0.00028 -0.00046
Si1 -0.00095 0.00087 -0.00181
Si2 0.09618 0.20353 0.05120
Cl1 -0.00017 0.00001 0.00014
Cl2 0.00017 0.00036 -0.00010
Cl3 0.00014 -0.00008 -0.00037
Cl4 -0.00060 0.00017 0.00020
Cl5 -0.00003 -0.00013 0.00019
Cl6 0.00021 -0.00045 -0.00048
Cl7 -0.00086 0.00177 0.00040
Cl8 0.00000 -0.00072 0.00103
Cl9 -0.00046 0.00048 -0.00105
Cl10 0.00026 0.00043 -0.00025
Cl11 -0.00062 0.00011 -0.00039
Cl12 0.00046 0.00326 -0.00086
Cl13 -0.11660 -0.24688 -0.06338
Cl14 -0.00051 -0.00043 0.00043
Cl15 0.00357 0.01384 0.01429
Cl16 0.00043 0.00070 0.00233
Cl17 -0.00042 0.00405 0.00088
Cl18 0.00047 0.00232 -0.00050
Cl19 0.00034 0.00155 0.00085
Cl20 -0.00067 0.00046 0.00039
Cl21 0.00035 0.00039 0.00012
Cl22 0.00794 0.02079 -0.00575
Cl23 -0.00022 -0.00022 0.00035
Cl24 0.01127 0.00409 0.00460
Se1 -0.00105 -0.00119 -0.00391

Cl13 moved by -0.00272 -0.01475 0.00000
Be1 0.00018 0.00025 -0.00046
Be2 0.00015 0.00135 -0.00091
Be3 -0.00026 0.00118 -0.00238
Be4 0.00038 0.00394 -0.00099
Be5 0.00057 0.00403 0.00049
Be6 -0.00014 0.00080 0.00124
Si1 0.00144 -0.00133 0.00182
Si2 -0.08952 -0.18884 -0.04673
Cl1 -0.00021 -0.00015 -0.00021
Cl2 0.00004 -0.00049 -0.00024
Cl3 0.00014 -0.00010 0.00015
Cl4 -0.00031 0.00003 0.00048
Cl5 0.00087 0.00042 -0.00101
Cl6 0.00073 -0.00012 -0.00027
Cl7 -0.00107 0.00192 -0.00003
Cl8 -0.00041 0.00010 -0.00013
Cl9 -0.00036 -0.00137 0.00188
Cl10 0.00050 -0.00115 0.00085
Cl11 0.00160 -0.00082 0.00080
Cl12 -0.00119 -0.00305 0.00131
Cl13 0.10838 0.23235 0.05776
Cl14 0.00029 -0.00062 -0.00061
Cl15 -0.00114 -0.01423 -0.01383
Cl16 -0.00062 0.00028 0.00020
Cl17 -0.00021 -0.00452 -0.00040
Cl18 -0.00054 -0.00203 0.00031
Cl19 0.00037 -0.00188 -0.00132
Cl20 -0.00005 -0.00047 -0.00045
Cl21 0.00008 0.00054 -0.00027
Cl22 -0.00733 -0.02084 0.00568
Cl23 -0.00141 0.00052 -0.00047
Cl24 -0.01135 -0.00453 -0.00523
Se1 0.00040 -0.00118 0.00294

Cl13 moved by 0.00064 0.00328 0.01462
Be1 0.00008 0.00011 -0.00117
Be2 0.00001 0.00029 -0.00055
Be3 0.00030 0.00009 0.00103
Be4 -0.00049 -0.00090 0.00115
Be5 -0.00019 -0.00138 0.00026
Be6 0.00008 0.00027 -0.00033
Si1 -0.00089 -0.00030 -0.00217
Si2 0.04413 0.09037 0.04641
Cl1 -0.00011 -0.00013 0.00035
Cl2 0.00019 -0.00012 0.00019
Cl3 0.00022 -0.00006 0.00023
Cl4 -0.00044 0.00017 0.00062
Cl5 -0.00002 -0.00010 0.00014
Cl6 0.00162 -0.00087 0.00174
Cl7 -0.00089 0.00189 0.00030
Cl8 -0.00001 -0.00075 0.00120
Cl9 -0.00088 -0.00106 0.00203
Cl10 0.00037 -0.00011 -0.00002
Cl11 0.00091 -0.00062 -0.00008
Cl12 0.00022 0.00086 -0.00078
Cl13 -0.05353 -0.10977 -0.06107
Cl14 -0.00047 -0.00050 0.00035
Cl15 0.00307 0.02030 0.01209
Cl16 0.00046 0.00074 0.00235
Cl17 -0.00077 0.00214 0.00046
Cl18 0.00020 0.00087 -0.00051
Cl19 0.00027 0.00052 0.00046
Cl20 -0.00031 0.00012 0.00015
Cl21 0.00045 0.00075 0.00017
Cl22 -0.00127 -0.00687 -0.00247
Cl23 -0.00031 -0.00034 0.00304
Cl24 0.00905 0.00569 -0.00171
Se1 -0.00107 -0.00133 -0.00385

Cl13 moved by -0.00064 -0.00328 -0.01462
Be1 0.00040 0.00003 0.00040
Be2 0.00056 0.00057 0.00038
Be3 0.00029 0.00005 -0.00274
Be4 0.00080 0.00160 -0.00120
Be5 0.00032 0.00152 0.00011
Be6 0.00014 0.00024 0.00109
Si1 0.00141 -0.00014 0.00226
Si2 -0.04419 -0.08705 -0.04717
Cl1 -0.00027 -0.00001 -0.00041
Cl2 0.00001 -0.00001 -0.00052
Cl3 0.00006 -0.00012 -0.00046
Cl4 -0.00047 0.00002 0.00005
Cl5 0.00086 0.00038 -0.00096
Cl6 -0.00073 0.00033 -0.00257
Cl7 -0.00104 0.00180 0.00008
Cl8 -0.00040 0.00014 -0.00032
Cl9 0.00003 0.00016 -0.00113
Cl10 0.00038 -0.00061 0.00060
Cl11 0.00006 -0.00009 0.00050
Cl12 -0.00089 -0.00051 0.00120
Cl13 0.05242 0.10686 0.06080
Cl14 0.00025 -0.00055 -0.00054
Cl15 -0.00068 -0.02043 -0.01171
Cl16 -0.00066 0.00023 0.00016
Cl17 0.00017 -0.00262 0.00006
Cl18 -0.00027 -0.00059 0.00032
Cl19 0.00042 -0.00084 -0.00090
Cl20 -0.00041 -0.00013 -0.00020
Cl21 -0.00003 0.00016 -0.00033
Cl22 0.00160 0.00606 0.00267
Cl23 -0.00134 0.00067 -0.00335
Cl24 -0.00923 -0.00609 0.00092
Se1 0.00042 -0.00103 0.00290

Cl14 moved by 0.01500 0.00001 0.00000
Be1 0.00113 -0.00131 -0.00090
Be2 0.00093 -0.00188 -0.00214
Be3 -0.00193 -0.00146 -0.00332
Be4 -0.00082 -0.00103 0.00178
Be5 0.00063 -0.00092 0.00319
Be6 0.00046 0.00007 0.00253
Si1 0.00048 0.00126 0.00314
Si2 0.00167 0.00018 0.00151
Cl1 -0.00011 0.00069 -0.00063
Cl2 -0.00007 0.00008 -0.00061
Cl3 -0.00065 0.00115 0.00054
Cl4 -0.00056 0.00059 0.00130
Cl5 0.02112 0.01095 -0.01316
Cl6 0.00089 -0.00086 -0.00149
Cl7 -0.00712 0.00961 0.00058
Cl8 -0.00039 -0.00032 -0.00058
Cl9 -0.00017 0.00069 0.00138
Cl10 0.00532 0.00099 0.00226
Cl11 0.00215 0.00193 -0.00033
Cl12 0.00057 -0.00003 0.00115
Cl13 -0.00038 -0.00038 -0.00068
Cl14 -0.06754 -0.03125 0.03657
Cl15 0.00311 -0.00047 -0.00067
Cl16 -0.00561 -0.00122 -0.00624
Cl17 -0.00030 0.00039 -0.00073
Cl18 -0.00006 0.00166 -0.00241
Cl19 0.00005 -0.00021 -0.00134
Cl20 -0.00049 -0.00013 -0.00141
Cl21 -0.00014 -0.00032 -0.00093
Cl22 -0.00006 -0.00011 -0.00040
Cl23 -0.00100 0.00006 -0.00047
Cl24 -0.00021 -0.00007 -0.00069
Se1 0.04913 0.01166 -0.01679

Cl14 moved by -0.01500 -0.00001 0.00000
Be1 -0.00067 0.00146 0.00013
Be2 -0.00038 0.00276 0.00196
Be3 0.00249 0.00165 0.00167
Be4 0.00109 0.00170 -0.00178
Be5 -0.00051 0.00101 -0.00285
Be6 -0.00022 0.00044 -0.00180
Si1 0.00002 -0.00170 -0.00309
Si2 -0.00317 0.00069 -0.00165
Cl1 -0.00026 -0.00083 0.00058
Cl2 0.00027 -0.00021 0.00029
Cl3 0.00094 -0.00133 -0.00076
Cl4 -0.00033 -0.00041 -0.00063
Cl5 -0.02067 -0.01087 0.01259
Cl6 0.00004 0.00029 0.00071
Cl7 0.00537 -0.00599 -0.00027
Cl8 -0.00001 -0.00030 0.00147
Cl9 -0.00065 -0.00159 -0.00056
Cl10 -0.00452 -0.00158 -0.00161
Cl11 -0.00118 -0.00261 0.00072
Cl12 -0.00123 0.00037 -0.00077
Cl13 0.00059 0.00026 -0.00012
Cl14 0.06917 0.03169 -0.03860
Cl15 -0.00065 -0.00025 0.00072
Cl16 0.00560 0.00228 0.00880
Cl17 -0.00029 -0.00082 0.00125
Cl18 -0.00002 -0.00136 0.00222
Cl19 0.00065 -0.00007 0.00093
Cl20 -0.00024 0.00012 0.00137
Cl21 0.00057 0.00124 0.00078
Cl22 0.00045 -0.00056 0.00054
Cl23 -0.00064 0.00025 0.00032
Cl24 0.00002 -0.00031 0.00000
Se1 -0.05163 -0.01542 0.01748

Cl14 moved by 0.00272 0.01475 0.00000
Be1 0.00108 -0.00125 -0.00147
Be2 0.00087 -0.00283 -0.00196
Be3 -0.00057 -0.00236 -0.00224
Be4 0.00042 -0.00069 0.00155
Be5 0.00051 -0.00075 0.00256
Be6 0.00036 0.00007 0.00201
Si1 0.00036 0.00088 0.00211
Si2 -0.00064 0.00044 0.00007
Cl1 -0.00008 0.00075 -0.00037
Cl2 -0.00001 0.00003 -0.00035
Cl3 -0.00053 0.00105 0.00061
Cl4 -0.00083 0.00159 0.00212
Cl5 0.01038 0.00746 -0.00858
Cl6 0.00075 -0.00066 -0.00112
Cl7 0.00602 0.01491 -0.00551
Cl8 -0.00031 -0.00039 -0.00027
Cl9 0.00001 0.00073 0.00097
Cl10 0.00185 0.00205 0.00260
Cl11 0.00245 0.00385 -0.00136
Cl12 -0.00119 0.00076 0.00012
Cl13 0.00009 -0.00002 -0.00043
Cl14 -0.04280 -0.04674 0.02894
Cl15 0.00085 0.00101 0.00124
Cl16 -0.00318 -0.00265 -0.00522
Cl17 -0.00045 0.00039 -0.00073
Cl18 -0.00006 0.00139 -0.00231
Cl19 0.00009 -0.00020 -0.00109
Cl20 -0.00045 -0.00010 -0.00111
Cl21 -0.00002 -0.00009 -0.00065
Cl22 0.00014 -0.00042 0.00015
Cl23 -0.00090 0.00008 -0.00035
Cl24 0.00033 0.00115 0.00097
Se1 0.02547 0.02055 -0.01088

Cl14 moved by -0.00272 -0.01475 0.00000
Be1 -0.00060 0.00137 0.00065
Be2 -0.00027 0.00367 0.00177
Be3 0.00116 0.00252 0.00055
Be4 -0.00013 0.00137 -0.00152
Be5 -0.00038 0.00083 -0.00220
Be6 -0.00013 0.00044 -0.00128
Si1 0.00014 -0.00131 -0.00204
Si2 -0.00083 0.00042 -0.00030
Cl1 -0.00029 -0.00088 0.00032
Cl2 0.00021 -0.00016 0.00004
Cl3 0.00081 -0.00123 -0.00083
Cl4 -0.00010 -0.00136 -0.00139
Cl5 -0.00967 -0.00723 0.00779
Cl6 0.00019 0.00008 0.00033
Cl7 -0.00827 -0.01174 0.00619
Cl8 -0.00010 -0.00023 0.00116
Cl9 -0.00084 -0.00160 -0.00014
Cl10 -0.00104 -0.00272 -0.00199
Cl11 -0.00140 -0.00439 0.00168
Cl12 0.00052 -0.00042 0.00027
Cl13 0.00013 -0.00007 -0.00034
Cl14 0.04381 0.04638 -0.03017
Cl15 0.00156 -0.00163 -0.00109
Cl16 0.00306 0.00368 0.00771
Cl17 -0.00015 -0.00081 0.00123
Cl18 -0.00002 -0.00109 0.00210
Cl19 0.00060 -0.00008 0.00068
Cl20 -0.00028 0.00009 0.00106
Cl21 0.00044 0.00100 0.00050
Cl22 0.00025 -0.00026 0.00002
Cl23 -0.00075 0.00023 0.00020
Cl24 -0.00057 -0.00159 -0.00172
Se1 -0.02708 -0.02328 0.01075

Cl14 moved by 0.00064 0.00328 0.01462
Be1 0.00011 0.00070 -0.00086
Be2 0.00068 0.00089 0.00135
Be3 0.00147 0.00128 0.00189
Be4 -0.00015 0.00097 -0.00090
Be5 -0.00045 0.00040 -0.00187
Be6 -0.00019 0.00030 -0.00142
Si1 0.00061 -0.00108 -0.00253
Si2 -0.00330 0.00019 -0.00264
Cl1 -0.00017 -0.00043 0.00063
Cl2 0.00023 -0.00017 0.00035
Cl3 0.00030 -0.00063 -0.00044
Cl4 -0.00081 0.00059 0.00081
Cl5 -0.00465 -0.00399 0.00491
Cl6 0.00006 0.00017 0.00054
Cl7 0.00119 -0.00302 -0.00167
Cl8 -0.00036 -0.00052 0.00112
Cl9 -0.00069 -0.00085 -0.00061
Cl10 0.00046 0.00127 -0.00031
Cl11 -0.00035 -0.00184 0.00012
Cl12 0.00059 -0.00045 0.00008
Cl13 0.00061 0.00037 -0.00008
Cl14 0.02699 0.01180 -0.04204
Cl15 0.00120 0.00063 0.00091
Cl16 -0.00993 -0.00383 0.01375
Cl17 -0.00011 -0.00051 0.00100
Cl18 -0.00035 -0.00108 0.00304
Cl19 0.00053 -0.00002 0.00067
Cl20 -0.00024 0.00013 0.00101
Cl21 0.00033 0.00093 0.00046
Cl22 0.00043 -0.00070 0.00065
Cl23 -0.00091 0.00023 0.00045
Cl24 0.00071 0.00158 0.00184
Se1 -0.01381 -0.00333 0.01982

Cl14 moved by -0.00064 -0.00328 -0.01462
Be1 0.00037 -0.00057 0.00010
Be2 -0.00010 0.00000 -0.00155
Be3 -0.00090 -0.00110 -0.00366
Be4 0.00045 -0.00031 0.00091
Be5 0.00059 -0.00031 0.00227
Be6 0.00043 0.00021 0.00219
Si1 -0.00010 0.00065 0.00265
Si2 0.00189 0.00069 0.00252
Cl1 -0.00020 0.00029 -0.00070
Cl2 -0.00003 0.00004 -0.00069
Cl3 -0.00002 0.00045 0.00021
Cl4 -0.00011 -0.00037 -0.00011
Cl5 0.00554 0.00432 -0.00578
Cl6 0.00088 -0.00075 -0.00134
Cl7 -0.00309 0.00677 0.00202
Cl8 -0.00005 -0.00009 -0.00025
Cl9 -0.00013 -0.00004 0.00146
Cl10 0.00031 -0.00201 0.00090
Cl11 0.00133 0.00114 0.00031
Cl12 -0.00127 0.00080 0.00033
Cl13 -0.00042 -0.00048 -0.00071
Cl14 -0.02674 -0.01246 0.04151
Cl15 0.00122 -0.00129 -0.00081
Cl16 0.00942 0.00462 -0.01067
Cl17 -0.00049 0.00009 -0.00051
Cl18 0.00031 0.00143 -0.00337
Cl19 0.00016 -0.00026 -0.00110
Cl20 -0.00049 -0.00014 -0.00107
Cl21 0.00009 -0.00002 -0.00062
Cl22 -0.00005 0.00003 -0.00050
Cl23 -0.00074 0.00008 -0.00061
Cl24 -0.00097 -0.00206 -0.00262
Se1 0.01291 0.00068 -0.02071

Cl15 moved by 0.01500 0.00001 0.00000
Be1 0.00040 -0.00005 0.00020
Be2 0.00069 0.00065 0.00064
Be3 -0.00043 0.00043 -0.00141
Be4 -0.00039 0.00114 -0.00077
Be5 0.00042 0.00045 -0.00032
Be6 0.00020 0.00007 0.00070
Si1 0.00016 0.00024 0.00145
Si2 0.07088 -0.04026 -0.08036
Cl1 -0.00023 0.00001 -0.00026
Cl2 0.00007 0.00012 -0.00048
Cl3 0.00007 -0.00017 -0.00044
Cl4 -0.00057 0.00006 0.00008
Cl5 0.00001 -0.00009 -0.00159
Cl6 0.00066 -0.00068 -0.00093
Cl7 -0.00065 0.00192 0.00125
Cl8 -0.00021 -0.00014 -0.00003
Cl9 -0.00032 0.00026 0.00002
Cl10 0.00030 -0.00037 0.00020
Cl11 0.00085 -0.00058 0.00046
Cl12 -0.00010 0.00022 0.00045
Cl13 -0.00310 0.00299 0.00105
Cl14 0.00174 -0.00121 0.00002
Cl15 -0.09526 0.04696 0.08893
Cl16 -0.00049 0.00036 0.00074
Cl17 -0.00050 -0.00065 0.00051
Cl18 0.00043 -0.00098 0.00136
Cl19 0.00043 -0.00017 -0.00014
Cl20 -0.00049 0.00000 -0.00007
Cl21 0.00013 0.00023 -0.00030
Cl22 -0.00227 -0.00079 -0.00553
Cl23 -0.00085 0.00010 -0.00028
Cl24 0.02147 -0.00990 -0.01050
Se1 0.00700 -0.00017 0.00535

Cl15 moved by -0.01500 -0.00001 0.00000
Be1 0.00007 0.00019 -0.00099
Be2 -0.00011 0.00022 -0.00085
Be3 0.00102 -0.00026 -0.00028
Be4 0.00068 -0.00048 0.00078
Be5 -0.00029 -0.00036 0.00070
Be6 0.00004 0.00045 0.00004
Si1 0.00033 -0.00067 -0.00137
Si2 -0.07181 0.03950 0.07706
Cl1 -0.00014 -0.00015 0.00020
Cl2 0.00013 -0.00025 0.00016
Cl3 0.00021 -0.00001 0.00022
Cl4 -0.00033 0.00013 0.00061
Cl5 0.00086 0.00038 0.00078
Cl6 0.00028 0.00010 0.00015
Cl7 -0.00125 0.00177 -0.00085
Cl8 -0.00020 -0.00047 0.00092
Cl9 -0.00050 -0.00115 0.00081
Cl10 0.00045 -0.00036 0.00039
Cl11 0.00013 -0.00013 -0.00005
Cl12 -0.00057 0.00010 -0.00006
Cl13 0.00327 -0.00301 -0.00175
Cl14 -0.00202 0.00021 -0.00012
Cl15 0.09695 -0.04580 -0.08574
Cl16 0.00028 0.00062 0.00173
Cl17 -0.00009 0.00023 -0.00001
Cl18 -0.00051 0.00131 -0.00159
Cl19 0.00026 -0.00011 -0.00028
Cl20 -0.00024 -0.00001 0.00002
Cl21 0.00030 0.00069 0.00015
Cl22 0.00256 0.00012 0.00573
Cl23 -0.00079 0.00021 0.00013
Cl24 -0.02134 0.00920 0.00947
Se1 -0.00763 -0.00219 -0.00611

Cl15 moved by 0.00272 0.01475 0.00000
Be1 0.00021 0.00011 -0.00079
Be2 0.00055 0.00023 0.00033
Be3 0.00076 -0.00023 -0.00067
Be4 0.00063 -0.00067 0.00091
Be5 0.00003 -0.00115 0.00025
Be6 0.00015 0.00010 -0.00061
Si1 0.00002 -0.00022 -0.00180
Si2 -0.02385 0.04553 0.04517
Cl1 -0.00014 -0.00014 0.00033
Cl2 0.00018 0.00002 0.00012
Cl3 0.00017 -0.00013 -0.00010
Cl4 -0.00057 0.00014 0.00042
Cl5 0.00037 0.00015 0.00011
Cl6 0.00027 -0.00008 0.00017
Cl7 -0.00120 0.00139 -0.00034
Cl8 -0.00011 -0.00059 0.00108
Cl9 -0.00001 0.00207 -0.00092
Cl10 0.00028 0.00003 -0.00013
Cl11 0.00016 -0.00032 -0.00005
Cl12 -0.00022 0.00385 -0.00075
Cl13 -0.00280 0.01479 0.01705
Cl14 0.00012 0.00069 0.00061
Cl15 0.02936 -0.06175 -0.05692
Cl16 0.00086 0.00061 0.00279
Cl17 -0.00030 0.00066 -0.00003
Cl18 -0.00059 0.00138 -0.00118
Cl19 0.00005 0.00018 0.00026
Cl20 -0.00041 0.00014 0.00025
Cl21 0.00034 0.00062 0.00021
Cl22 0.00116 -0.00374 -0.00762
Cl23 -0.00060 0.00002 0.00028
Cl24 -0.00342 -0.00271 0.00262
Se1 -0.00144 -0.00099 -0.00104

Cl15 moved by -0.00272 -0.01475 0.00000
Be1 0.00026 0.00003 -0.00001
Be2 0.00002 0.00062 -0.00051
Be3 -0.00017 0.00039 -0.00102
Be4 -0.00032 0.00135 -0.00089
Be5 0.00010 0.00125 0.00012
Be6 0.00008 0.00042 0.00134
Si1 0.00048 -0.00022 0.00183
Si2 0.02282 -0.04404 -0.04575
Cl1 -0.00023 0.00000 -0.00038
Cl2 0.00003 -0.00015 -0.00044
Cl3 0.00012 -0.00005 -0.00012
Cl4 -0.00035 0.00005 0.00027
Cl5 0.00045 0.00012 -0.00092
Cl6 0.00066 -0.00049 -0.00094
Cl7 -0.00072 0.00227 0.00071
Cl8 -0.00029 -0.00004 -0.00018
Cl9 -0.00084 -0.00306 0.00180
Cl10 0.00047 -0.00074 0.00071
Cl11 0.00081 -0.00039 0.00045
Cl12 -0.00043 -0.00334 0.00111
Cl13 0.00305 -0.01522 -0.01826
Cl14 -0.00035 -0.00173 -0.00076
Cl15 -0.02714 0.06068 0.05777
Cl16 -0.00103 0.00037 -0.00022
Cl17 -0.00029 -0.00108 0.00053
Cl18 0.00050 -0.00106 0.00096
Cl19 0.00064 -0.00046 -0.00067
Cl20 -0.00031 -0.00015 -0.00030
Cl21 0.00009 0.00030 -0.00036
Cl22 -0.00084 0.00304 0.00787
Cl23 -0.00104 0.00029 -0.00042
Cl24 0.00307 0.00240 -0.00329
Se1 0.00072 -0.00134 -0.00003

Cl15 moved by 0.00064 0.00328 0.01462
Be1 -0.00021 0.00060 -0.00302
Be2 0.00002 -0.00034 -0.00100
Be3 0.00116 -0.00014 0.00196
Be4 0.00097 -0.00035 0.00324
Be5 0.00040 -0.00101 0.00032
Be6 -0.00002 0.00072 -0.00247
Si1 -0.00031 -0.00099 -0.00590
Si2 -0.07061 0.06564 0.14236
Cl1 0.00000 -0.00055 0.00134
Cl2 0.00034 -0.00065 0.00147
Cl3 0.00041 -0.00002 0.00070
Cl4 -0.00052 0.00033 0.00126
Cl5 -0.00140 -0.00052 0.00279
Cl6 -0.00006 0.00053 0.00172
Cl7 0.00085 0.00024 0.00128
Cl8 0.00004 -0.00108 0.00233
Cl9 -0.00075 -0.00117 0.00014
Cl10 0.00027 0.00022 -0.00032
Cl11 0.00002 -0.00035 -0.00117
Cl12 -0.00049 0.00092 -0.00157
Cl13 -0.00352 0.01757 0.01221
Cl14 -0.00074 0.00105 0.00065
Cl15 0.08896 -0.08381 -0.18291
Cl16 0.00242 0.00083 0.00562
Cl17 -0.00048 0.00080 -0.00054
Cl18 0.00026 -0.00034 -0.00065
Cl19 -0.00019 0.00006 0.00075
Cl20 -0.00017 0.00010 0.00055
Cl21 0.00068 0.00117 0.00084
Cl22 -0.00943 -0.00278 0.02115
Cl23 -0.00034 0.00013 0.00093
Cl24 -0.00645 0.00283 0.00011
Se1 -0.00110 0.00037 -0.00414

Cl15 moved by -0.00064 -0.00328 -0.01462
Be1 0.00068 -0.00046 0.00222
Be2 0.00056 0.00119 0.00084
Be3 -0.00058 0.00030 -0.00360
Be4 -0.00067 0.00106 -0.00321
Be5 -0.00028 0.00112 -0.00002
Be6 0.00024 -0.00021 0.00318
Si1 0.00082 0.00055 0.00590
Si2 0.07605 -0.06969 -0.15119
Cl1 -0.00037 0.00041 -0.00138
Cl2 -0.00013 0.00052 -0.00178
Cl3 -0.00012 -0.00016 -0.00092
Cl4 -0.00039 -0.00013 -0.00058
Cl5 0.00220 0.00079 -0.00350
Cl6 0.00098 -0.00109 -0.00248
Cl7 -0.00273 0.00338 -0.00088
Cl8 -0.00044 0.00045 -0.00142
Cl9 -0.00008 0.00029 0.00066
Cl10 0.00049 -0.00091 0.00088
Cl11 0.00095 -0.00036 0.00156
Cl12 -0.00018 -0.00062 0.00195
Cl13 0.00381 -0.01810 -0.01320
Cl14 0.00050 -0.00204 -0.00087
Cl15 -0.09381 0.08836 0.19202
Cl16 -0.00251 0.00018 -0.00293
Cl17 -0.00011 -0.00123 0.00105
Cl18 -0.00035 0.00062 0.00048
Cl19 0.00090 -0.00034 -0.00114
Cl20 -0.00056 -0.00010 -0.00057
Cl21 -0.00025 -0.00025 -0.00098
Cl22 0.01009 0.00222 -0.02154
Cl23 -0.00130 0.00018 -0.00106
Cl24 0.00616 -0.00322 -0.00069
Se1 0.00042 -0.00268 0.00323

Cl16 moved by 0.01500 0.00001 0.00000
Be1 0.00098 -0.00043 0.00042
Be2 0.00134 0.00012 0.00119
Be3 0.00016 -0.00016 -0.00138
Be4 -0.00003 0.00031 -0.00060
Be5 -0.00011 0.00002 -0.00042
Be6 -0.00040 -0.00014 -0.00017
Si1 0.00347 -0.00167 0.00137
Si2 0.00036 -0.00028 -0.00267
Cl1 -0.00015 0.00032 -0.00036
Cl2 0.00035 0.00033 -0.00021
Cl3 -0.00035 0.00007 -0.00062
Cl4 -0.00096 0.00120 -0.00027
Cl5 0.01648 0.00787 0.00308
Cl6 0.00001 0.00002 -0.00027
Cl7 -0.00682 0.00506 -0.00403
Cl8 0.00174 0.00024 0.00003
Cl9 -0.00048 -0.00004 0.00023
Cl10 0.00068 -0.00156 0.00105
Cl11 0.00058 -0.00035 0.00051
Cl12 -0.00025 0.00023 0.00045
Cl13 0.00016 0.00047 0.00006
Cl14 -0.00574 -0.00266 -0.00929
Cl15 0.00081 0.00071 0.00237
Cl16 -0.05749 -0.02331 -0.05393
Cl17 -0.00022 -0.00022 0.00057
Cl18 0.00005 0.00017 0.00009
Cl19 0.00045 -0.00006 0.00014
Cl20 -0.00024 0.00007 0.00019
Cl21 0.00071 0.00024 0.00073
Cl22 0.00009 -0.00066 0.00087
Cl23 -0.00258 0.00038 -0.00026
Cl24 -0.00025 -0.00013 0.00002
Se1 0.04766 0.01382 0.06108

Cl16 moved by -0.01500 -0.00001 0.00000
Be1 -0.00050 0.00055 -0.00122
Be2 -0.00075 0.00075 -0.00139
Be3 0.00043 0.00034 -0.00031
Be4 0.00032 0.00037 0.00061
Be5 0.00024 0.00007 0.00078
Be6 0.00062 0.00064 0.00091
Si1 -0.00302 0.00117 -0.00121
Si2 -0.00182 0.00117 0.00251
Cl1 -0.00022 -0.00045 0.00030
Cl2 -0.00013 -0.00045 -0.00011
Cl3 0.00063 -0.00026 0.00039
Cl4 0.00003 -0.00101 0.00096
Cl5 -0.01597 -0.00792 -0.00427
Cl6 0.00093 -0.00059 -0.00053
Cl7 0.00491 -0.00131 0.00449
Cl8 -0.00216 -0.00079 0.00088
Cl9 -0.00035 -0.00086 0.00059
Cl10 0.00005 0.00085 -0.00051
Cl11 0.00040 -0.00036 -0.00011
Cl12 -0.00042 0.00011 -0.00005
Cl13 0.00005 -0.00057 -0.00085
Cl14 0.00547 0.00162 0.00911
Cl15 0.00160 -0.00135 -0.00226
Cl16 0.05771 0.02508 0.05810
Cl17 -0.00038 -0.00021 -0.00006
Cl18 -0.00012 0.00013 -0.00029
Cl19 0.00025 -0.00022 -0.00056
Cl20 -0.00048 -0.00007 -0.00024
Cl21 -0.00025 0.00068 -0.00085
Cl22 0.00029 -0.00001 -0.00072
Cl23 0.00094 -0.00007 0.00007
Cl24 0.00002 -0.00027 -0.00072
Se1 -0.04831 -0.01676 -0.06344

Cl16 moved by 0.00272 0.01475 0.00000
Be1 0.00063 0.00013 -0.00043
Be2 0.00082 -0.00055 0.00093
Be3 0.00015 -0.00083 -0.00041
Be4 0.00013 0.00034 -0.00077
Be5 -0.00003 0.00014 -0.00033
Be6 0.00028 0.00045 0.00041
Si1 0.00107 -0.00265 -0.00020
Si2 -0.00075 0.00023 -0.00189
Cl1 0.00004 0.00101 -0.00072
Cl2 -0.00001 -0.00022 -0.00031
Cl3 -0.00004 -0.00009 -0.00039
Cl4 -0.00015 0.00445 -0.00069
Cl5 0.01144 0.00433 0.00349
Cl6 0.00005 0.00022 0.00011
Cl7 0.00092 0.01196 0.01345
Cl8 0.00000 0.00087 0.00105
Cl9 -0.00030 0.00016 0.00008
Cl10 -0.00024 0.00013 -0.00120
Cl11 0.00022 -0.00012 0.00047
Cl12 -0.00030 0.00024 0.00036
Cl13 0.00021 0.00024 -0.00010
Cl14 -0.00288 -0.00380 -0.00528
Cl15 0.00101 0.00002 0.00080
Cl16 -0.03401 -0.04494 -0.05049
Cl17 -0.00025 -0.00031 0.00059
Cl18 0.00003 0.00013 0.00017
Cl19 0.00043 -0.00022 -0.00010
Cl20 -0.00042 -0.00001 0.00009
Cl21 0.00063 0.00117 0.00013
Cl22 0.00021 -0.00059 0.00066
Cl23 -0.00173 0.00048 -0.00003
Cl24 0.00002 -0.00029 0.00004
Se1 0.02282 0.02794 0.04051

Cl16 moved by -0.00272 -0.01475 0.00000
Be1 -0.00016 -0.00002 -0.00037
Be2 -0.00022 0.00141 -0.00111
Be3 0.00044 0.00100 -0.00128
Be4 0.00017 0.00034 0.00077
Be5 0.00016 -0.00004 0.00068
Be6 -0.00005 0.00004 0.00034
Si1 -0.00057 0.00227 0.00024
Si2 -0.00070 0.00064 0.00169
Cl1 -0.00042 -0.00120 0.00069
Cl2 0.00021 0.00011 -0.00002
Cl3 0.00032 -0.00009 0.00016
Cl4 -0.00075 -0.00404 0.00134
Cl5 -0.01083 -0.00406 -0.00451
Cl6 0.00088 -0.00079 -0.00088
Cl7 -0.00290 -0.00851 -0.01350
Cl8 -0.00038 -0.00149 -0.00013
Cl9 -0.00053 -0.00105 0.00075
Cl10 0.00097 -0.00084 0.00176
Cl11 0.00075 -0.00060 -0.00007
Cl12 -0.00037 0.00010 0.00004
Cl13 0.00000 -0.00033 -0.00069
Cl14 0.00260 0.00267 0.00514
Cl15 0.00140 -0.00064 -0.00065
Cl16 0.03441 0.04588 0.05437
Cl17 -0.00035 -0.00011 -0.00008
Cl18 -0.00010 0.00017 -0.00037
Cl19 0.00027 -0.00006 -0.00031
Cl20 -0.00030 0.00000 -0.00014
Cl21 -0.00022 -0.00028 -0.00030
Cl22 0.00017 -0.00008 -0.00050
Cl23 0.00007 -0.00018 -0.00013
Cl24 -0.00026 -0.00011 -0.00074
Se1 -0.02371 -0.03010 -0.04221

Cl16 moved by 0.00064 0.00328 0.01462
Be1 0.00133 -0.00082 0.00076
Be2 0.00230 -0.00050 0.00331
Be3 0.00053 -0.00069 0.00011
Be4 0.00003 0.00089 -0.00163
Be5 -0.00038 0.00033 -0.00236
Be6 -0.00058 -0.00058 -0.00136
Si1 0.00170 0.00075 -0.00531
Si2 0.00022 -0.00083 -0.00581
Cl1 -0.00035 -0.00017 -0.00012
Cl2 0.00031 0.00046 0.00004
Cl3 -0.00055 0.00011 -0.00114
Cl4 -0.00132 0.00143 -0.00106
Cl5 0.00963 0.00500 -0.01090
Cl6 -0.00038 0.00027 0.00128
Cl7 -0.00473 0.01996 0.00610
Cl8 0.00049 -0.00055 0.00436
Cl9 -0.00069 0.00045 -0.00066
Cl10 0.00049 -0.00158 -0.00078
Cl11 0.00012 -0.00017 0.00053
Cl12 -0.00010 0.00012 0.00029
Cl13 0.00039 0.00101 0.00053
Cl14 -0.00805 -0.00627 0.01210
Cl15 0.00067 0.00132 0.00411
Cl16 -0.05983 -0.04970 -0.16043
Cl17 -0.00012 -0.00048 0.00127
Cl18 0.00010 -0.00046 0.00120
Cl19 0.00057 0.00007 0.00085
Cl20 -0.00028 0.00022 0.00102
Cl21 0.00149 0.00002 0.00170
Cl22 0.00012 -0.00110 0.00176
Cl23 -0.00146 -0.00004 0.00324
Cl24 -0.00001 -0.00011 0.00066
Se1 0.05836 0.03164 0.14633

Cl16 moved by -0.00064 -0.00328 -0.01462
Be1 -0.00086 0.00094 -0.00150
Be2 -0.00173 0.00141 -0.00351
Be3 0.00005 0.00088 -0.00185
Be4 0.00026 -0.00022 0.00163
Be5 0.00051 -0.00023 0.00273
Be6 0.00081 0.00107 0.00212
Si1 -0.00120 -0.00117 0.00538
Si2 -0.00173 0.00174 0.00568
Cl1 -0.00002 0.00004 0.00004
Cl2 -0.00010 -0.00056 -0.00037
Cl3 0.00083 -0.00030 0.00091
Cl4 0.00042 -0.00129 0.00173
Cl5 -0.00887 -0.00470 0.01013
Cl6 0.00131 -0.00084 -0.00207
Cl7 0.00280 -0.01671 -0.00596
Cl8 -0.00084 -0.00003 -0.00344
Cl9 -0.00013 -0.00135 0.00151
Cl10 0.00026 0.00082 0.00138
Cl11 0.00086 -0.00054 -0.00012
Cl12 -0.00057 0.00022 0.00012
Cl13 -0.00018 -0.00113 -0.00133
Cl14 0.00786 0.00530 -0.01286
Cl15 0.00173 -0.00199 -0.00410
Cl16 0.06481 0.05444 0.17386
Cl17 -0.00047 0.00006 -0.00076
Cl18 -0.00018 0.00077 -0.00140
Cl19 0.00013 -0.00035 -0.00127
Cl20 -0.00045 -0.00023 -0.00107
Cl21 -0.00101 0.00087 -0.00181
Cl22 0.00026 0.00042 -0.00162
Cl23 -0.00022 0.00034 -0.00327
Cl24 -0.00021 -0.00028 -0.00135
Se1 -0.06416 -0.03738 -0.15754

Cl17 moved by 0.01500 0.00001 0.00000
Be1 0.00007 0.00000 -0.00127
Be2 0.00010 0.00025 -0.00090
Be3 0.00173 -0.00114 -0.00316
Be4 0.01307 0.00446 -0.00150
Be5 0.02556 0.02559 0.00702
Be6 0.00116 -0.00045 -0.00189
Si1 0.00030 0.00008 0.00032
Si2 0.00074 -0.00064 0.00069
Cl1 -0.00013 -0.00014 0.00064
Cl2 0.00019 0.00038 0.00065
Cl3 0.00020 0.00003 0.00032
Cl4 -0.00040 0.00019 0.00075
Cl5 0.00031 0.00007 -0.00027
Cl6 0.00058 0.00000 -0.00076
Cl7 -0.00097 0.00185 0.00020
Cl8 -0.00022 -0.00028 0.00035
Cl9 -0.00038 -0.00026 0.00091
Cl10 0.00030 -0.00030 0.00106
Cl11 -0.00163 -0.00005 -0.00226
Cl12 0.00382 -0.00475 0.01024
Cl13 0.00326 -0.00067 -0.00082
Cl14 -0.00011 -0.00068 0.00014
Cl15 0.00100 -0.00028 -0.00012
Cl16 -0.00002 0.00052 0.00142
Cl17 -0.05626 -0.04277 -0.01187
Cl18 -0.00296 0.01261 -0.00490
Cl19 0.01362 0.00569 0.00630
Cl20 -0.00161 0.00066 0.00106
Cl21 0.00019 0.00044 -0.00055
Cl22 -0.00005 0.00012 -0.00040
Cl23 -0.00091 0.00006 -0.00002
Cl24 -0.00040 0.00037 -0.00035
Se1 -0.00015 -0.00097 -0.00104

Cl17 moved by -0.01500 -0.00001 0.00000
Be1 0.00041 0.00013 0.00049
Be2 0.00048 0.00062 0.00071
Be3 -0.00110 0.00130 0.00146
Be4 -0.01269 -0.00345 0.00113
Be5 -0.02580 -0.02686 -0.00725
Be6 -0.00096 0.00098 0.00265
Si1 0.00018 -0.00053 -0.00022
Si2 -0.00219 0.00150 -0.00085
Cl1 -0.00024 0.00000 -0.00070
Cl2 0.00002 -0.00052 -0.00098
Cl3 0.00008 -0.00022 -0.00055
Cl4 -0.00051 0.00000 -0.00007
Cl5 0.00054 0.00022 -0.00055
Cl6 0.00036 -0.00057 -0.00004
Cl7 -0.00097 0.00184 0.00018
Cl8 -0.00019 -0.00033 0.00052
Cl9 -0.00045 -0.00064 -0.00009
Cl10 0.00044 -0.00042 -0.00048
Cl11 0.00262 -0.00065 0.00258
Cl12 -0.00445 0.00499 -0.00969
Cl13 -0.00309 0.00071 0.00010
Cl14 -0.00010 -0.00037 -0.00033
Cl15 0.00141 -0.00035 0.00026
Cl16 -0.00018 0.00045 0.00108
Cl17 0.05589 0.04342 0.01341
Cl18 0.00303 -0.01222 0.00465
Cl19 -0.01306 -0.00621 -0.00695
Cl20 0.00092 -0.00060 -0.00103
Cl21 0.00024 0.00049 0.00039
Cl22 0.00043 -0.00079 0.00054
Cl23 -0.00073 0.00025 -0.00014
Cl24 0.00017 -0.00078 -0.00036
Se1 -0.00050 -0.00141 0.00010

Cl17 moved by 0.00272 0.01475 0.00000
Be1 0.00023 0.00021 -0.00090
Be2 0.00029 0.00052 -0.00046
Be3 -0.00038 0.00103 -0.00059
Be4 0.00421 0.04376 -0.03364
Be5 0.03045 0.06548 0.01126
Be6 -0.00171 0.00098 -0.00109
Si1 0.00019 -0.00200 0.00158
Si2 -0.00044 -0.00628 -0.00028
Cl1 0.00002 -0.00043 0.00060
Cl2 0.00055 0.00021 0.00042
Cl3 0.00016 -0.00002 0.00010
Cl4 -0.00047 0.00013 0.00054
Cl5 0.00073 0.00028 -0.00061
Cl6 0.00106 0.00177 -0.00169
Cl7 -0.00097 0.00198 0.00016
Cl8 -0.00030 0.00045 -0.00034
Cl9 -0.00046 -0.00077 0.00048
Cl10 0.00046 -0.00046 0.00024
Cl11 0.00002 -0.00278 0.00061
Cl12 -0.00239 -0.00108 -0.00288
Cl13 0.00006 0.00426 0.00098
Cl14 0.00048 -0.00006 -0.00048
Cl15 0.00073 0.00064 0.00087
Cl16 -0.00009 0.00040 0.00103
Cl17 -0.05109 -0.15122 0.02668
Cl18 0.01141 0.03204 -0.01428
Cl19 0.00656 0.00113 0.00401
Cl20 0.00236 0.00628 0.00899
Cl21 0.00067 0.00139 -0.00116
Cl22 0.00022 0.00121 -0.00093
Cl23 -0.00110 0.00014 0.00000
Cl24 -0.00029 0.00260 0.00062
Se1 -0.00116 -0.00181 0.00014

Cl17 moved by -0.00272 -0.01475 0.00000
Be1 0.00024 -0.00007 0.00012
Be2 0.00029 0.00036 0.00028
Be3 0.00099 -0.00083 -0.00106
Be4 -0.00375 -0.04388 0.03565
Be5 -0.03357 -0.07018 -0.01286
Be6 0.00194 -0.00049 0.00178
Si1 0.00030 0.00155 -0.00144
Si2 -0.00095 0.00708 0.00012
Cl1 -0.00039 0.00029 -0.00065
Cl2 -0.00034 -0.00033 -0.00074
Cl3 0.00013 -0.00017 -0.00033
Cl4 -0.00044 0.00006 0.00014
Cl5 0.00012 0.00001 -0.00022
Cl6 -0.00009 -0.00225 0.00083
Cl7 -0.00096 0.00172 0.00021
Cl8 -0.00011 -0.00105 0.00120
Cl9 -0.00037 -0.00014 0.00034
Cl10 0.00029 -0.00026 0.00032
Cl11 0.00097 0.00207 -0.00038
Cl12 0.00165 0.00147 0.00318
Cl13 0.00017 -0.00430 -0.00174
Cl14 -0.00070 -0.00098 0.00030
Cl15 0.00167 -0.00126 -0.00072
Cl16 -0.00011 0.00058 0.00148
Cl17 0.05393 0.15691 -0.02630
Cl18 -0.01184 -0.03260 0.01449
Cl19 -0.00584 -0.00135 -0.00441
Cl20 -0.00312 -0.00632 -0.00912
Cl21 -0.00024 -0.00048 0.00098
Cl22 0.00015 -0.00186 0.00107
Cl23 -0.00055 0.00016 -0.00015
Cl24 0.00003 -0.00291 -0.00127
Se1 0.00051 -0.00057 -0.00109

Cl17 moved by 0.00064 0.00328 0.01462
Be1 -0.00011 -0.00043 -0.00338
Be2 0.00000 -0.00018 -0.00284
Be3 -0.00278 -0.00026 -0.00476
Be4 0.00234 -0.01990 0.04447
Be5 0.01212 0.02008 0.02172
Be6 -0.00289 0.00035 -0.00358
Si1 0.00033 0.00098 -0.00003
Si2 -0.00037 -0.00068 0.00242
Cl1 0.00035 -0.00020 0.00155
Cl2 0.00099 0.00042 0.00157
Cl3 0.00018 0.00033 0.00134
Cl4 -0.00047 0.00057 0.00185
Cl5 -0.00035 -0.00027 0.00033
Cl6 0.00033 -0.00078 -0.00026
Cl7 -0.00115 0.00190 0.00016
Cl8 -0.00012 -0.00065 0.00085
Cl9 0.00021 -0.00004 0.00184
Cl10 0.00113 -0.00078 0.00224
Cl11 -0.00063 -0.00273 0.01774
Cl12 0.00627 -0.00503 0.00797
Cl13 -0.00023 0.00160 -0.00004
Cl14 -0.00094 -0.00121 0.00080
Cl15 0.00135 -0.00043 -0.00049
Cl16 0.00021 0.00074 0.00215
Cl17 -0.02406 -0.00417 -0.09818
Cl18 -0.00219 -0.00622 -0.00632
Cl19 0.00793 0.00461 0.00289
Cl20 0.00311 0.01173 0.01030
Cl21 -0.00052 -0.00066 0.00188
Cl22 0.00016 0.00024 -0.00102
Cl23 -0.00067 0.00014 -0.00012
Cl24 -0.00066 0.00130 0.00004
Se1 0.00115 -0.00039 -0.00308

Cl17 moved by -0.00064 -0.00328 -0.01462
Be1 0.00059 0.00057 0.00259
Be2 0.00058 0.00105 0.00265
Be3 0.00334 0.00044 0.00307
Be4 -0.00190 0.01839 -0.04202
Be5 -0.01281 -0.02126 -0.02154
Be6 0.00315 0.00015 0.00431
Si1 0.00017 -0.00142 0.00008
Si2 -0.00108 0.00155 -0.00258
Cl1 -0.00072 0.00006 -0.00161
Cl2 -0.00078 -0.00055 -0.00189
Cl3 0.00010 -0.00052 -0.00157
Cl4 -0.00044 -0.00038 -0.00116
Cl5 0.00119 0.00056 -0.00116
Cl6 0.00060 0.00019 -0.00051
Cl7 -0.00078 0.00179 0.00021
Cl8 -0.00029 0.00003 0.00004
Cl9 -0.00103 -0.00085 -0.00101
Cl10 -0.00038 0.00005 -0.00166
Cl11 0.00153 0.00193 -0.01688
Cl12 -0.00687 0.00527 -0.00754
Cl13 0.00045 -0.00169 -0.00075
Cl14 0.00073 0.00017 -0.00098
Cl15 0.00106 -0.00020 0.00062
Cl16 -0.00041 0.00024 0.00036
Cl17 0.02412 0.00736 0.09633
Cl18 0.00223 0.00681 0.00599
Cl19 -0.00729 -0.00492 -0.00326
Cl20 -0.00389 -0.01205 -0.01055
Cl21 0.00098 0.00161 -0.00214
Cl22 0.00023 -0.00090 0.00116
Cl23 -0.00098 0.00016 -0.00003
Cl24 0.00042 -0.00164 -0.00071
Se1 -0.00180 -0.00199 0.00214

Cl18 moved by 0.01500 0.00001 0.00000
Be1 0.00003 -0.00013 -0.00125
Be2 0.00014 0.00036 -0.00098
Be3 0.00150 -0.00071 -0.00319
Be4 0.02687 0.02865 0.00804
Be5 0.01265 0.00379 -0.00072
Be6 0.00149 -0.00090 -0.00195
Si1 0.00032 -0.00004 -0.00036
Si2 -0.00031 -0.00051 0.00017
Cl1 -0.00029 0.00003 0.00077
Cl2 0.00017 0.00014 0.00037
Cl3 0.00020 0.00001 0.00032
Cl4 -0.00040 0.00022 0.00078
Cl5 0.00030 0.00008 -0.00028
Cl6 0.00037 -0.00029 -0.00029
Cl7 -0.00099 0.00186 0.00019
Cl8 -0.00020 -0.00041 0.00058
Cl9 -0.00036 -0.00001 0.00122
Cl10 0.00046 -0.00048 0.00097
Cl11 -0.00084 0.00016 0.00115
Cl12 0.01264 0.00637 0.00732
Cl13 0.00005 0.00046 -0.00027
Cl14 -0.00014 -0.00055 -0.00042
Cl15 0.00169 -0.00097 0.00051
Cl16 -0.00001 0.00054 0.00139
Cl17 -0.00337 0.01213 -0.00464
Cl18 -0.05817 -0.04429 -0.01547
Cl19 0.00507 -0.00515 0.01002
Cl20 -0.00247 0.00025 -0.00229
Cl21 0.00027 0.00046 -0.00001
Cl22 0.00414 -0.00072 -0.00029
Cl23 -0.00081 0.00006 0.00003
Cl24 0.00015 0.00054 -0.00049
Se1 -0.00011 -0.00099 -0.00093

Cl18 moved by -0.01500 -0.00001 0.00000
Be1 0.00044 0.00026 0.00046
Be2 0.00044 0.00051 0.00078
Be3 -0.00088 0.00087 0.00147
Be4 -0.02623 -0.02660 -0.00743
Be5 -0.01259 -0.00405 0.00149
Be6 -0.00129 0.00142 0.00269
Si1 0.00018 -0.00038 0.00044
Si2 -0.00111 0.00139 -0.00033
Cl1 -0.00007 -0.00017 -0.00082
Cl2 0.00004 -0.00027 -0.00069
Cl3 0.00008 -0.00019 -0.00054
Cl4 -0.00051 -0.00003 -0.00009
Cl5 0.00053 0.00020 -0.00054
Cl6 0.00056 -0.00028 -0.00050
Cl7 -0.00094 0.00183 0.00019
Cl8 -0.00020 -0.00021 0.00030
Cl9 -0.00047 -0.00088 -0.00038
Cl10 0.00029 -0.00024 -0.00038
Cl11 0.00178 -0.00094 -0.00081
Cl12 -0.01317 -0.00580 -0.00668
Cl13 0.00015 -0.00058 -0.00052
Cl14 -0.00010 -0.00051 0.00025
Cl15 0.00074 0.00031 -0.00036
Cl16 -0.00018 0.00044 0.00113
Cl17 0.00263 -0.01264 0.00520
Cl18 0.05791 0.04356 0.01418
Cl19 -0.00443 0.00497 -0.01060
Cl20 0.00173 -0.00027 0.00232
Cl21 0.00016 0.00045 -0.00015
Cl22 -0.00376 -0.00009 0.00038
Cl23 -0.00083 0.00024 -0.00018
Cl24 -0.00040 -0.00095 -0.00022
Se1 -0.00051 -0.00137 -0.00005

Cl18 moved by 0.00272 0.01475 0.00000
Be1 0.00028 0.00012 -0.00073
Be2 0.00031 0.00055 -0.00067
Be3 -0.00153 0.00075 -0.00244
Be4 0.03497 0.07240 0.01399
Be5 0.00374 0.04607 -0.03728
Be6 -0.00061 0.00116 0.00065
Si1 0.00046 -0.00141 -0.00040
Si2 -0.00091 -0.00568 0.00153
Cl1 -0.00008 -0.00016 -0.00007
Cl2 0.00006 -0.00037 -0.00012
Cl3 0.00011 -0.00002 0.00010
Cl4 -0.00046 0.00015 0.00057
Cl5 0.00100 0.00047 -0.00087
Cl6 0.00019 -0.00001 -0.00010
Cl7 -0.00113 0.00212 0.00004
Cl8 -0.00026 -0.00017 0.00038
Cl9 0.00007 -0.00018 0.00104
Cl10 0.00063 -0.00082 0.00096
Cl11 0.00319 0.00593 0.00908
Cl12 0.00572 0.00146 0.00457
Cl13 0.00068 0.00209 -0.00013
Cl14 0.00135 0.00043 -0.00168
Cl15 0.00018 0.00098 -0.00060
Cl16 -0.00006 0.00048 0.00067
Cl17 0.01153 0.03253 -0.01470
Cl18 -0.05545 -0.15986 0.02943
Cl19 -0.00162 -0.00150 -0.00333
Cl20 -0.00089 -0.00259 0.00068
Cl21 0.00039 0.00111 -0.00005
Cl22 0.00043 0.00335 -0.00064
Cl23 -0.00097 0.00021 0.00006
Cl24 0.00047 0.00264 -0.00121
Se1 -0.00179 -0.00227 0.00125

Cl18 moved by -0.00272 -0.01475 0.00000
Be1 0.00019 0.00001 -0.00006
Be2 0.00026 0.00032 0.00047
Be3 0.00213 -0.00056 0.00080
Be4 -0.03136 -0.06684 -0.01195
Be5 -0.00380 -0.04517 0.03557
Be6 0.00082 -0.00068 0.00004
Si1 0.00002 0.00100 0.00053
Si2 -0.00051 0.00663 -0.00168
Cl1 -0.00029 0.00002 0.00004
Cl2 0.00015 0.00025 -0.00019
Cl3 0.00018 -0.00016 -0.00032
Cl4 -0.00045 0.00004 0.00011
Cl5 -0.00017 -0.00019 0.00006
Cl6 0.00077 -0.00058 -0.00072
Cl7 -0.00080 0.00157 0.00033
Cl8 -0.00015 -0.00045 0.00050
Cl9 -0.00090 -0.00073 -0.00022
Cl10 0.00012 0.00010 -0.00038
Cl11 -0.00218 -0.00662 -0.00860
Cl12 -0.00643 -0.00119 -0.00420
Cl13 -0.00049 -0.00222 -0.00067
Cl14 -0.00161 -0.00149 0.00152
Cl15 0.00226 -0.00164 0.00075
Cl16 -0.00013 0.00051 0.00186
Cl17 -0.01177 -0.03210 0.01479
Cl18 0.05191 0.15390 -0.02957
Cl19 0.00239 0.00115 0.00302
Cl20 0.00015 0.00258 -0.00055
Cl21 0.00003 -0.00021 -0.00012
Cl22 -0.00010 -0.00408 0.00077
Cl23 -0.00066 0.00009 -0.00022
Cl24 -0.00076 -0.00317 0.00054
Se1 0.00118 -0.00009 -0.00224

Cl18 moved by 0.00064 0.00328 0.01462
Be1 -0.00013 -0.00057 -0.00321
Be2 0.00001 -0.00001 -0.00293
Be3 -0.00249 0.00014 -0.00477
Be4 0.01351 0.02280 0.02166
Be5 0.00216 -0.01944 0.04487
Be6 -0.00303 -0.00007 -0.00350
Si1 0.00036 0.00051 -0.00056
Si2 -0.00107 -0.00038 0.00378
Cl1 0.00056 -0.00029 0.00196
Cl2 0.00074 0.00037 0.00129
Cl3 0.00015 0.00037 0.00141
Cl4 -0.00044 0.00052 0.00174
Cl5 -0.00050 -0.00036 0.00044
Cl6 0.00038 -0.00037 -0.00021
Cl7 -0.00116 0.00193 0.00009
Cl8 -0.00017 -0.00059 0.00079
Cl9 0.00047 0.00002 0.00209
Cl10 0.00090 -0.00062 0.00178
Cl11 0.00384 0.01137 0.01040
Cl12 0.00759 0.00495 0.00357
Cl13 0.00013 0.00004 -0.00066
Cl14 -0.00206 -0.00211 0.00331
Cl15 0.00243 -0.00137 -0.00041
Cl16 0.00009 0.00072 0.00237
Cl17 -0.00242 -0.00654 -0.00591
Cl18 -0.02685 -0.00475 -0.09857
Cl19 0.00738 -0.00541 0.00756
Cl20 -0.00140 -0.00271 0.01672
Cl21 0.00018 0.00019 -0.00015
Cl22 0.00020 0.00183 -0.00092
Cl23 -0.00080 0.00000 0.00003
Cl24 -0.00041 -0.00002 -0.00101
Se1 0.00181 -0.00015 -0.00309

Cl18 moved by -0.00064 -0.00328 -0.01462
Be1 0.00060 0.00071 0.00242
Be2 0.00056 0.00088 0.00274
Be3 0.00305 0.00005 0.00308
Be4 -0.01236 -0.02080 -0.02146
Be5 -0.00219 0.02181 -0.04702
Be6 0.00330 0.00057 0.00423
Si1 0.00014 -0.00093 0.00061
Si2 -0.00039 0.00129 -0.00393
Cl1 -0.00094 0.00015 -0.00202
Cl2 -0.00054 -0.00050 -0.00161
Cl3 0.00013 -0.00055 -0.00164
Cl4 -0.00048 -0.00033 -0.00106
Cl5 0.00133 0.00064 -0.00126
Cl6 0.00056 -0.00021 -0.00058
Cl7 -0.00078 0.00176 0.00028
Cl8 -0.00024 -0.00003 0.00010
Cl9 -0.00129 -0.00091 -0.00127
Cl10 -0.00015 -0.00010 -0.00120
Cl11 -0.00281 -0.01178 -0.00981
Cl12 -0.00820 -0.00459 -0.00323
Cl13 0.00007 -0.00016 -0.00013
Cl14 0.00179 0.00101 -0.00337
Cl15 0.00001 0.00071 0.00054
Cl16 -0.00029 0.00026 0.00015
Cl17 0.00171 0.00583 0.00656
Cl18 0.02611 0.00128 0.10077
Cl19 -0.00677 0.00523 -0.00801
Cl20 0.00075 0.00280 -0.01721
Cl21 0.00024 0.00072 0.00000
Cl22 0.00016 -0.00253 0.00108
Cl23 -0.00085 0.00031 -0.00018
Cl24 0.00018 -0.00037 0.00030
Se1 -0.00243 -0.00222 0.00214

Cl19 moved by 0.01500 0.00001 0.00000
Be1 -0.00008 0.00037 -0.00143
Be2 0.00015 0.00057 -0.00010
Be3 -0.00011 0.00033 -0.00097
Be4 -0.00107 0.00001 -0.00242
Be5 0.07457 -0.01515 0.01502
Be6 0.03065 -0.01574 -0.02649
Si1 -0.00110 0.00195 -0.00019
Si2 0.00047 0.00086 0.00143
Cl1 -0.00236 -0.00027 -0.00095
Cl2 -0.00116 0.00294 0.00293
Cl3 0.00033 -0.00025 -0.00013
Cl4 -0.00039 0.00005 0.00062
Cl5 0.00027 0.00008 -0.00033
Cl6 0.00081 -0.00067 -0.00077
Cl7 -0.00099 0.00185 0.00021
Cl8 -0.00012 -0.00075 0.00068
Cl9 -0.00035 -0.00044 0.00044
Cl10 0.00042 -0.00041 0.00030
Cl11 0.00064 -0.00018 0.00093
Cl12 0.00091 -0.00020 0.00028
Cl13 -0.00038 0.00003 -0.00047
Cl14 -0.00042 -0.00073 0.00016
Cl15 0.00129 -0.00063 -0.00042
Cl16 0.00001 0.00055 0.00147
Cl17 0.01306 0.00368 0.00671
Cl18 0.00469 -0.00277 0.00761
Cl19 -0.14927 0.04243 0.01071
Cl20 0.02987 -0.01584 -0.01290
Cl21 0.00074 -0.00059 0.00051
Cl22 -0.00019 0.00021 -0.00107
Cl23 -0.00033 -0.00015 0.00015
Cl24 -0.00062 -0.00014 -0.00054
Se1 0.00003 -0.00100 -0.00100

Cl19 moved by -0.01500 -0.00001 0.00000
Be1 0.00052 -0.00026 0.00061
Be2 0.00042 0.00030 -0.00012
Be3 0.00070 -0.00017 -0.00075
Be4 0.00140 0.00069 0.00242
Be5 -0.06825 0.01383 -0.01244
Be6 -0.03043 0.01575 0.02637
Si1 0.00156 -0.00241 0.00028
Si2 -0.00193 0.00001 -0.00160
Cl1 0.00196 0.00013 0.00104
Cl2 0.00140 -0.00299 -0.00316
Cl3 -0.00004 0.00007 -0.00008
Cl4 -0.00051 0.00015 0.00008
Cl5 0.00056 0.00020 -0.00049
Cl6 0.00013 0.00009 -0.00002
Cl7 -0.00095 0.00185 0.00016
Cl8 -0.00029 0.00014 0.00020
Cl9 -0.00047 -0.00045 0.00040
Cl10 0.00033 -0.00032 0.00030
Cl11 0.00033 -0.00053 -0.00052
Cl12 -0.00160 0.00054 0.00014
Cl13 0.00059 -0.00013 -0.00032
Cl14 0.00019 -0.00032 -0.00033
Cl15 0.00112 0.00000 0.00056
Cl16 -0.00020 0.00043 0.00105
Cl17 -0.01362 -0.00401 -0.00603
Cl18 -0.00481 0.00306 -0.00780
Cl19 0.14329 -0.04056 -0.01260
Cl20 -0.03009 0.01542 0.01253
Cl21 -0.00033 0.00154 -0.00068
Cl22 0.00057 -0.00088 0.00122
Cl23 -0.00130 0.00044 -0.00030
Cl24 0.00040 -0.00026 -0.00016
Se1 -0.00066 -0.00136 0.00003

Cl19 moved by 0.00272 0.01475 0.00000
Be1 0.00041 0.00259 -0.00283
Be2 0.00001 0.00033 -0.00097
Be3 0.00024 -0.00023 -0.00193
Be4 0.00104 0.00287 -0.00223
Be5 -0.00297 0.01397 0.00067
Be6 -0.00738 0.02178 0.01777
Si1 0.00172 -0.00127 0.00097
Si2 -0.00060 -0.00124 0.00081
Cl1 -0.00031 -0.00266 -0.00235
Cl2 0.00047 0.00656 0.01103
Cl3 0.00036 -0.00015 0.00047
Cl4 -0.00049 -0.00010 0.00118
Cl5 0.00033 0.00009 -0.00029
Cl6 0.00033 -0.00024 -0.00040
Cl7 -0.00097 0.00189 0.00019
Cl8 -0.00046 0.00022 -0.00021
Cl9 -0.00028 -0.00041 0.00087
Cl10 0.00049 -0.00036 0.00078
Cl11 0.00038 -0.00035 0.00075
Cl12 -0.00051 0.00010 0.00101
Cl13 0.00057 0.00159 -0.00009
Cl14 -0.00024 -0.00061 0.00009
Cl15 0.00120 -0.00005 0.00011
Cl16 0.00000 0.00041 0.00152
Cl17 0.00803 0.00063 0.00596
Cl18 -0.00415 -0.00077 -0.00377
Cl19 0.01484 -0.04722 -0.02732
Cl20 -0.01040 -0.00260 0.00327
Cl21 -0.00006 0.00081 -0.00024
Cl22 0.00042 0.00231 -0.00174
Cl23 -0.00160 0.00322 -0.00155
Cl24 -0.00023 -0.00003 -0.00045
Se1 -0.00020 -0.00109 -0.00107

Cl19 moved by -0.00272 -0.01475 0.00000
Be1 0.00006 -0.00248 0.00204
Be2 0.00057 0.00054 0.00077
Be3 0.00035 0.00040 0.00022
Be4 -0.00072 -0.00215 0.00223
Be5 0.00261 -0.01364 -0.00038
Be6 0.00783 -0.02115 -0.01751
Si1 -0.00119 0.00083 -0.00090
Si2 -0.00088 0.00208 -0.00096
Cl1 -0.00007 0.00251 0.00238
Cl2 -0.00028 -0.00683 -0.01158
Cl3 -0.00008 -0.00002 -0.00069
Cl4 -0.00042 0.00030 -0.00049
Cl5 0.00051 0.00019 -0.00053
Cl6 0.00060 -0.00033 -0.00039
Cl7 -0.00096 0.00181 0.00019
Cl8 0.00005 -0.00083 0.00109
Cl9 -0.00055 -0.00048 -0.00004
Cl10 0.00026 -0.00037 -0.00019
Cl11 0.00059 -0.00036 -0.00034
Cl12 -0.00017 0.00024 -0.00061
Cl13 -0.00036 -0.00166 -0.00067
Cl14 0.00002 -0.00044 -0.00027
Cl15 0.00122 -0.00058 0.00003
Cl16 -0.00019 0.00057 0.00099
Cl17 -0.00852 -0.00108 -0.00539
Cl18 0.00406 0.00109 0.00355
Cl19 -0.01379 0.04652 0.02753
Cl20 0.00953 0.00273 -0.00330
Cl21 0.00048 0.00011 0.00009
Cl22 -0.00007 -0.00309 0.00195
Cl23 -0.00006 -0.00278 0.00133
Cl24 0.00000 -0.00037 -0.00026
Se1 -0.00044 -0.00128 0.00011

Cl19 moved by 0.00064 0.00328 0.01462
Be1 -0.00201 -0.00114 -0.00474
Be2 -0.00067 0.00007 -0.00309
Be3 -0.00003 -0.00079 -0.00419
Be4 -0.00065 -0.00110 -0.00369
Be5 0.00794 0.00317 0.01922
Be6 -0.02010 0.02406 0.05117
Si1 0.00036 -0.00075 0.00297
Si2 -0.00123 -0.00129 -0.00079
Cl1 -0.00259 0.00010 0.01661
Cl2 0.00122 0.01011 0.01074
Cl3 0.00090 0.00023 0.00143
Cl4 -0.00016 0.00079 0.00259
Cl5 -0.00035 -0.00046 0.00050
Cl6 0.00078 -0.00042 -0.00136
Cl7 -0.00090 0.00169 0.00031
Cl8 -0.00027 0.00033 -0.00051
Cl9 0.00002 -0.00035 0.00191
Cl10 0.00080 -0.00035 0.00183
Cl11 0.00044 0.00022 0.00177
Cl12 -0.00039 0.00091 0.00337
Cl13 0.00068 0.00132 0.00012
Cl14 -0.00125 -0.00122 0.00104
Cl15 0.00127 0.00019 0.00092
Cl16 0.00027 0.00051 0.00236
Cl17 0.00806 0.00298 0.00363
Cl18 0.00917 -0.00513 0.00760
Cl19 0.01321 -0.03837 -0.10513
Cl20 -0.01521 0.00498 -0.00208
Cl21 0.00048 0.00008 -0.00027
Cl22 0.00028 -0.00040 0.00043
Cl23 -0.00109 -0.00007 -0.00043
Cl24 -0.00002 -0.00001 -0.00030
Se1 0.00104 0.00008 -0.00391

Cl19 moved by -0.00064 -0.00328 -0.01462
Be1 0.00250 0.00128 0.00395
Be2 0.00124 0.00080 0.00289
Be3 0.00062 0.00095 0.00248
Be4 0.00095 0.00177 0.00371
Be5 -0.00750 -0.00315 -0.01886
Be6 0.02289 -0.02607 -0.05481
Si1 0.00013 0.00031 -0.00290
Si2 -0.00024 0.00215 0.00065
Cl1 0.00231 -0.00023 -0.01706
Cl2 -0.00102 -0.01046 -0.01123
Cl3 -0.00062 -0.00041 -0.00165
Cl4 -0.00075 -0.00060 -0.00190
Cl5 0.00119 0.00074 -0.00132
Cl6 0.00015 -0.00015 0.00057
Cl7 -0.00104 0.00201 0.00006
Cl8 -0.00013 -0.00094 0.00140
Cl9 -0.00084 -0.00054 -0.00108
Cl10 -0.00004 -0.00038 -0.00124
Cl11 0.00053 -0.00093 -0.00138
Cl12 -0.00032 -0.00057 -0.00289
Cl13 -0.00046 -0.00138 -0.00089
Cl14 0.00102 0.00017 -0.00122
Cl15 0.00114 -0.00082 -0.00078
Cl16 -0.00046 0.00047 0.00016
Cl17 -0.00857 -0.00338 -0.00317
Cl18 -0.00912 0.00531 -0.00774
Cl19 -0.01552 0.04090 0.10945
Cl20 0.01435 -0.00494 0.00215
Cl21 -0.00006 0.00085 0.00011
Cl22 0.00010 -0.00026 -0.00030
Cl23 -0.00055 0.00036 0.00029
Cl24 -0.00021 -0.00039 -0.00040
Se1 -0.00168 -0.00246 0.00295

Cl20 moved by 0.01500 0.00001 0.00000
Be1 -0.00114 -0.00026 -0.00274
Be2 -0.00018 0.00072 -0.00013
Be3 0.00017 0.00021 -0.00090
Be4 -0.00011 0.00062 -0.00103
Be5 0.03095 -0.01589 -0.02610
Be6 0.06841 -0.01366 0.01322
Si1 -0.00172 0.00082 -0.00005
Si2 0.00017 0.00142 -0.00110
Cl1 0.00442 -0.00287 0.00742
Cl2 0.01328 0.00373 0.00601
Cl3 0.00149 -0.00053 -0.00027
Cl4 -0.00025 0.00025 0.00103
Cl5 0.00042 -0.00008 -0.00020
Cl6 0.00065 -0.00023 -0.00070
Cl7 -0.00091 0.00178 0.00023
Cl8 0.00017 -0.00033 0.00018
Cl9 -0.00036 -0.00048 0.00042
Cl10 0.00043 -0.00039 0.00031
Cl11 0.00054 -0.00040 0.00049
Cl12 -0.00017 0.00003 0.00020
Cl13 -0.00022 -0.00031 -0.00027
Cl14 -0.00023 -0.00058 0.00005
Cl15 0.00108 -0.00035 0.00028
Cl16 0.00002 0.00041 0.00136
Cl17 -0.00158 0.00277 0.00318
Cl18 -0.00213 0.00000 -0.00115
Cl19 0.03008 -0.01559 -0.01300
Cl20 -0.14366 0.04046 0.01293
Cl21 0.00100 0.00122 0.00025
Cl22 -0.00033 -0.00114 0.00099
Cl23 -0.00001 -0.00008 0.00007
Cl24 -0.00006 -0.00038 -0.00007
Se1 -0.00023 -0.00088 -0.00091

Cl20 moved by -0.01500 -0.00001 0.00000
Be1 0.00158 0.00037 0.00196
Be2 0.00075 0.00016 -0.00004
Be3 0.00043 -0.00004 -0.00079
Be4 0.00043 0.00007 0.00106
Be5 -0.03080 0.01650 0.02733
Be6 -0.07436 0.01560 -0.01470
Si1 0.00222 -0.00124 0.00009
Si2 -0.00162 -0.00052 0.00091
Cl1 -0.00475 0.00274 -0.00749
Cl2 -0.01312 -0.00395 -0.00652
Cl3 -0.00119 0.00034 0.00002
Cl4 -0.00065 -0.00005 -0.00035
Cl5 0.00043 0.00036 -0.00062
Cl6 0.00028 -0.00032 -0.00007
Cl7 -0.00102 0.00192 0.00015
Cl8 -0.00058 -0.00029 0.00072
Cl9 -0.00047 -0.00042 0.00040
Cl10 0.00032 -0.00033 0.00026
Cl11 0.00043 -0.00032 -0.00011
Cl12 -0.00052 0.00031 0.00019
Cl13 0.00042 0.00020 -0.00052
Cl14 0.00002 -0.00046 -0.00024
Cl15 0.00133 -0.00029 -0.00014
Cl16 -0.00022 0.00057 0.00115
Cl17 0.00095 -0.00328 -0.00277
Cl18 0.00208 0.00029 0.00080
Cl19 -0.02989 0.01573 0.01290
Cl20 0.14959 -0.04265 -0.01150
Cl21 -0.00057 -0.00030 -0.00040
Cl22 0.00071 0.00044 -0.00081
Cl23 -0.00164 0.00038 -0.00022
Cl24 -0.00016 -0.00003 -0.00063
Se1 -0.00042 -0.00150 -0.00002

Cl20 moved by 0.00272 0.01475 0.00000
Be1 0.00107 0.00257 -0.00250
Be2 0.00024 0.00015 -0.00115
Be3 0.00003 -0.00001 -0.00172
Be4 0.00041 0.00284 -0.00243
Be5 -0.00805 0.02187 0.01868
Be6 -0.00242 0.01371 0.00080
Si1 0.00067 -0.00230 -0.00098
Si2 -0.00061 -0.00069 0.00016
Cl1 -0.00437 -0.00105 -0.00362
Cl2 0.00812 0.00081 0.00530
Cl3 0.00003 -0.00015 0.00063
Cl4 -0.00057 0.00006 0.00084
Cl5 0.00030 0.00015 -0.00034
Cl6 0.00060 0.00353 -0.00033
Cl7 -0.00098 0.00188 0.00018
Cl8 -0.00013 0.00118 0.00041
Cl9 -0.00030 -0.00044 0.00091
Cl10 0.00050 -0.00034 0.00072
Cl11 0.00046 -0.00052 0.00104
Cl12 -0.00016 0.00009 0.00077
Cl13 0.00013 0.00035 -0.00035
Cl14 -0.00026 -0.00060 0.00009
Cl15 0.00119 -0.00017 0.00017
Cl16 -0.00001 0.00046 0.00151
Cl17 0.00009 0.00659 0.01149
Cl18 -0.00015 -0.00250 -0.00251
Cl19 -0.00952 -0.00288 0.00306
Cl20 0.01377 -0.04781 -0.02902
Cl21 0.00143 0.00397 -0.00004
Cl22 -0.00002 0.00018 -0.00029
Cl23 -0.00102 0.00022 -0.00005
Cl24 -0.00028 0.00002 -0.00039
Se1 -0.00019 -0.00117 -0.00104

Cl20 moved by -0.00272 -0.01475 0.00000
Be1 -0.00061 -0.00248 0.00171
Be2 0.00034 0.00072 0.00096
Be3 0.00057 0.00019 0.00003
Be4 -0.00011 -0.00214 0.00245
Be5 0.00796 -0.02190 -0.01783
Be6 0.00315 -0.01343 0.00003
Si1 -0.00020 0.00190 0.00106
Si2 -0.00084 0.00158 -0.00033
Cl1 0.00401 0.00089 0.00358
Cl2 -0.00803 -0.00091 -0.00569
Cl3 0.00026 -0.00004 -0.00086
Cl4 -0.00034 0.00013 -0.00016
Cl5 0.00054 0.00014 -0.00048
Cl6 0.00032 -0.00429 -0.00043
Cl7 -0.00095 0.00182 0.00020
Cl8 -0.00027 -0.00183 0.00046
Cl9 -0.00052 -0.00045 -0.00008
Cl10 0.00025 -0.00039 -0.00014
Cl11 0.00051 -0.00020 -0.00064
Cl12 -0.00051 0.00024 -0.00037
Cl13 0.00007 -0.00046 -0.00044
Cl14 0.00004 -0.00044 -0.00027
Cl15 0.00123 -0.00046 -0.00004
Cl16 -0.00019 0.00052 0.00100
Cl17 -0.00067 -0.00688 -0.01075
Cl18 0.00009 0.00281 0.00223
Cl19 0.01035 0.00246 -0.00350
Cl20 -0.01485 0.04825 0.02834
Cl21 -0.00096 -0.00295 -0.00016
Cl22 0.00040 -0.00086 0.00045
Cl23 -0.00062 0.00008 -0.00009
Cl24 0.00005 -0.00042 -0.00031
Se1 -0.00045 -0.00121 0.00010

Cl20 moved by 0.00064 0.00328 0.01462
Be1 -0.00064 -0.00132 -0.00399
Be2 -0.00007 -0.00038 -0.00335
Be3 -0.00057 -0.00034 -0.00390
Be4 -0.00197 -0.00098 -0.00441
Be5 -0.02316 0.02696 0.05657
Be6 0.00757 0.00318 0.01928
Si1 0.00055 -0.00123 0.00335
Si2 -0.00016 -0.00076 -0.00032
Cl1 0.00867 -0.00488 0.00728
Cl2 0.00846 0.00313 0.00327
Cl3 0.00005 0.00064 0.00333
Cl4 -0.00049 0.00063 0.00184
Cl5 -0.00051 -0.00057 0.00070
Cl6 0.00087 -0.00030 -0.00161
Cl7 -0.00101 0.00181 0.00022
Cl8 -0.00025 0.00127 0.00000
Cl9 0.00000 -0.00036 0.00199
Cl10 0.00079 -0.00030 0.00171
Cl11 0.00073 0.00039 0.00251
Cl12 0.00039 0.00054 0.00176
Cl13 0.00007 0.00046 -0.00030
Cl14 -0.00150 -0.00137 0.00124
Cl15 0.00116 0.00000 0.00059
Cl16 0.00014 0.00056 0.00233
Cl17 0.00080 0.01019 0.01123
Cl18 -0.00237 0.00058 0.01639
Cl19 -0.01413 0.00475 -0.00238
Cl20 0.01605 -0.04267 -0.11016
Cl21 0.00007 0.00023 -0.00071
Cl22 0.00037 -0.00024 0.00030
Cl23 -0.00125 0.00027 -0.00050
Cl24 -0.00037 0.00005 -0.00032
Se1 0.00171 0.00006 -0.00394

Cl20 moved by -0.00064 -0.00328 -0.01462
Be1 0.00110 0.00146 0.00319
Be2 0.00064 0.00126 0.00316
Be3 0.00116 0.00052 0.00220
Be4 0.00225 0.00165 0.00442
Be5 0.02071 -0.02431 -0.05179
Be6 -0.00765 -0.00258 -0.01853
Si1 -0.00005 0.00082 -0.00330
Si2 -0.00128 0.00164 0.00017
Cl1 -0.00917 0.00486 -0.00738
Cl2 -0.00834 -0.00329 -0.00354
Cl3 0.00028 -0.00083 -0.00365
Cl4 -0.00042 -0.00044 -0.00115
Cl5 0.00135 0.00085 -0.00153
Cl6 0.00007 -0.00026 0.00083
Cl7 -0.00092 0.00188 0.00015
Cl8 -0.00016 -0.00194 0.00087
Cl9 -0.00083 -0.00054 -0.00117
Cl10 -0.00004 -0.00043 -0.00113
Cl11 0.00024 -0.00110 -0.00210
Cl12 -0.00105 -0.00020 -0.00137
Cl13 0.00013 -0.00056 -0.00049
Cl14 0.00127 0.00032 -0.00141
Cl15 0.00126 -0.00063 -0.00046
Cl16 -0.00033 0.00042 0.00018
Cl17 -0.00139 -0.01039 -0.01055
Cl18 0.00220 -0.00028 -0.01621
Cl19 0.01496 -0.00508 0.00185
Cl20 -0.01376 0.03981 0.10538
Cl21 0.00035 0.00067 0.00056
Cl22 0.00001 -0.00045 -0.00015
Cl23 -0.00039 0.00003 0.00035
Cl24 0.00013 -0.00045 -0.00038
Se1 -0.00235 -0.00244 0.00299

Cl21 moved by 0.01500 0.00001 0.00000
Be1 0.00126 -0.00081 0.00004
Be2 0.00069 0.00020 -0.00063
Be3 0.00034 0.00004 -0.00093
Be4 0.00023 -0.00004 0.00023
Be5 -0.00039 -0.00017 0.00065
Be6 -0.00031 -0.00022 0.00004
Si1 0.06516 0.08462 0.02353
Si2 -0.00080 0.00038 -0.00130
Cl1 0.00279 -0.00041 -0.00032
Cl2 0.00007 0.00059 -0.00031
Cl3 -0.00032 0.00037 0.00032
Cl4 -0.00076 0.00017 0.00028
Cl5 0.00031 -0.00005 -0.00164
Cl6 -0.00277 -0.00208 -0.00289
Cl7 -0.00111 0.00195 0.00008
Cl8 -0.00297 0.00556 -0.00064
Cl9 -0.00044 -0.00043 0.00054
Cl10 0.00039 -0.00025 0.00042
Cl11 0.00049 -0.00035 0.00011
Cl12 -0.00041 0.00021 0.00020
Cl13 0.00016 0.00008 -0.00018
Cl14 -0.00047 -0.00070 0.00008
Cl15 0.00112 -0.00017 0.00052
Cl16 0.00037 0.00083 0.00242
Cl17 -0.00032 0.00025 -0.00062
Cl18 0.00002 0.00032 -0.00017
Cl19 0.00088 -0.00051 0.00013
Cl20 0.00041 0.00105 -0.00044
Cl21 -0.08600 -0.10156 -0.02708
Cl22 0.00015 -0.00048 0.00055
Cl23 0.02183 0.01338 0.00794
Cl24 0.00001 -0.00022 -0.00019
Se1 0.00040 -0.00156 -0.00076

Cl21 moved by -0.01500 -0.00001 0.00000
Be1 -0.00080 0.00094 -0.00083
Be2 -0.00012 0.00067 0.00044
Be3 0.00025 0.00014 -0.00077
Be4 0.00007 0.00073 -0.00023
Be5 0.00054 0.00027 -0.00030
Be6 0.00058 0.00072 0.00071
Si1 -0.06441 -0.08200 -0.02260
Si2 -0.00066 0.00050 0.00114
Cl1 -0.00316 0.00018 0.00021
Cl2 0.00014 -0.00072 -0.00001
Cl3 0.00061 -0.00055 -0.00055
Cl4 -0.00015 0.00002 0.00040
Cl5 0.00051 0.00033 0.00083
Cl6 0.00367 0.00136 0.00202
Cl7 -0.00082 0.00175 0.00030
Cl8 0.00247 -0.00625 0.00154
Cl9 -0.00039 -0.00046 0.00029
Cl10 0.00037 -0.00048 0.00017
Cl11 0.00048 -0.00036 0.00030
Cl12 -0.00026 0.00012 0.00020
Cl13 0.00005 -0.00018 -0.00061
Cl14 0.00024 -0.00036 -0.00026
Cl15 0.00129 -0.00046 -0.00039
Cl16 -0.00059 0.00014 0.00006
Cl17 -0.00027 -0.00068 0.00112
Cl18 -0.00009 -0.00002 -0.00002
Cl19 -0.00019 0.00023 -0.00054
Cl20 -0.00116 -0.00108 0.00040
Cl21 0.08592 0.09937 0.02597
Cl22 0.00023 -0.00020 -0.00041
Cl23 -0.02309 -0.01268 -0.00785
Cl24 -0.00024 -0.00018 -0.00051
Se1 -0.00102 -0.00079 -0.00020

Cl21 moved by 0.00272 0.01475 0.00000
Be1 -0.00026 -0.00374 -0.00061
Be2 0.00053 -0.00003 -0.00068
Be3 0.00041 -0.00010 -0.00068
Be4 0.00020 -0.00064 0.00075
Be5 0.00053 -0.00116 0.00145
Be6 -0.00011 -0.00330 0.00115
Si1 0.09741 0.20105 0.04978
Si2 -0.00024 0.00076 -0.00221
Cl1 -0.00006 0.00401 0.00066
Cl2 0.00059 0.00212 -0.00059
Cl3 0.00015 0.00138 0.00079
Cl4 -0.00073 0.00050 0.00066
Cl5 -0.00079 -0.00070 -0.00025
Cl6 0.00281 0.01385 0.01239
Cl7 -0.00103 0.00181 0.00018
Cl8 0.00767 0.02098 -0.00598
Cl9 -0.00043 -0.00035 0.00050
Cl10 0.00043 -0.00006 0.00029
Cl11 0.00048 -0.00035 -0.00007
Cl12 -0.00047 0.00023 0.00004
Cl13 0.00014 -0.00011 -0.00004
Cl14 -0.00095 -0.00096 0.00055
Cl15 0.00096 -0.00009 0.00084
Cl16 -0.00023 0.00134 0.00089
Cl17 -0.00033 0.00082 -0.00126
Cl18 -0.00002 0.00084 -0.00052
Cl19 -0.00060 0.00033 -0.00061
Cl20 0.00050 0.00344 -0.00107
Cl21 -0.11839 -0.24485 -0.06014
Cl22 0.00016 -0.00074 0.00090
Cl23 0.01062 0.00423 0.00454
Cl24 -0.00027 -0.00027 -0.00003
Se1 0.00131 -0.00026 -0.00161

Cl21 moved by -0.00272 -0.01475 0.00000
Be1 0.00072 0.00391 -0.00016
Be2 0.00004 0.00090 0.00052
Be3 0.00019 0.00027 -0.00102
Be4 0.00010 0.00131 -0.00074
Be5 -0.00041 0.00124 -0.00112
Be6 0.00035 0.00383 -0.00041
Si1 -0.08868 -0.18785 -0.04529
Si2 -0.00121 0.00013 0.00204
Cl1 -0.00035 -0.00420 -0.00075
Cl2 -0.00039 -0.00226 0.00027
Cl3 0.00014 -0.00161 -0.00106
Cl4 -0.00017 -0.00031 0.00001
Cl5 0.00160 0.00097 -0.00053
Cl6 -0.00184 -0.01417 -0.01285
Cl7 -0.00091 0.00190 0.00020
Cl8 -0.00785 -0.02098 0.00663
Cl9 -0.00040 -0.00054 0.00032
Cl10 0.00032 -0.00068 0.00029
Cl11 0.00049 -0.00037 0.00047
Cl12 -0.00021 0.00010 0.00036
Cl13 0.00007 0.00000 -0.00075
Cl14 0.00071 -0.00010 -0.00071
Cl15 0.00145 -0.00055 -0.00069
Cl16 0.00004 -0.00032 0.00164
Cl17 -0.00026 -0.00123 0.00177
Cl18 -0.00005 -0.00054 0.00033
Cl19 0.00130 -0.00061 0.00021
Cl20 -0.00128 -0.00359 0.00108
Cl21 0.11028 0.23151 0.05539
Cl22 0.00022 0.00006 -0.00075
Cl23 -0.01212 -0.00398 -0.00462
Cl24 0.00003 -0.00014 -0.00068
Se1 -0.00191 -0.00213 0.00061

Cl21 moved by 0.00064 0.00328 0.01462
Be1 0.00004 -0.00117 -0.00012
Be2 0.00029 0.00052 -0.00050
Be3 0.00018 0.00011 -0.00159
Be4 -0.00018 0.00023 -0.00065
Be5 0.00005 -0.00003 0.00184
Be6 -0.00051 -0.00096 0.00127
Si1 0.04427 0.08706 0.04511
Si2 -0.00024 0.00027 -0.00240
Cl1 -0.00041 0.00195 0.00027
Cl2 0.00032 0.00064 -0.00060
Cl3 0.00008 0.00048 0.00038
Cl4 -0.00041 0.00018 0.00038
Cl5 -0.00192 -0.00062 0.00281
Cl6 0.00242 0.02019 0.01000
Cl7 -0.00129 0.00225 0.00015
Cl8 -0.00187 -0.00691 -0.00205
Cl9 -0.00037 -0.00048 0.00071
Cl10 0.00046 -0.00053 0.00057
Cl11 0.00056 -0.00032 0.00059
Cl12 -0.00029 0.00023 0.00050
Cl13 0.00015 0.00012 -0.00011
Cl14 -0.00112 -0.00103 0.00071
Cl15 0.00093 0.00006 0.00108
Cl16 0.00063 0.00075 0.00287
Cl17 -0.00077 -0.00096 0.00220
Cl18 0.00004 0.00033 -0.00028
Cl19 0.00072 -0.00031 -0.00044
Cl20 0.00015 0.00079 -0.00090
Cl21 -0.05184 -0.10642 -0.05867
Cl22 0.00016 -0.00068 0.00089
Cl23 0.00802 0.00565 -0.00172
Cl24 -0.00022 -0.00021 -0.00006
Se1 0.00198 -0.00116 -0.00221

Cl21 moved by -0.00064 -0.00328 -0.01462
Be1 0.00044 0.00135 -0.00066
Be2 0.00028 0.00036 0.00031
Be3 0.00041 0.00007 -0.00010
Be4 0.00048 0.00043 0.00068
Be5 0.00007 0.00008 -0.00148
Be6 0.00076 0.00149 -0.00057
Si1 -0.04244 -0.08523 -0.04567
Si2 -0.00121 0.00063 0.00226
Cl1 0.00003 -0.00213 -0.00032
Cl2 -0.00012 -0.00079 0.00029
Cl3 0.00020 -0.00069 -0.00062
Cl4 -0.00050 0.00001 0.00030
Cl5 0.00285 0.00093 -0.00376
Cl6 -0.00149 -0.02026 -0.01055
Cl7 -0.00063 0.00144 0.00023
Cl8 0.00141 0.00616 0.00298
Cl9 -0.00045 -0.00041 0.00012
Cl10 0.00029 -0.00020 0.00001
Cl11 0.00042 -0.00039 -0.00020
Cl12 -0.00038 0.00010 -0.00011
Cl13 0.00005 -0.00023 -0.00068
Cl14 0.00092 0.00000 -0.00091
Cl15 0.00148 -0.00070 -0.00096
Cl16 -0.00086 0.00024 -0.00039
Cl17 0.00016 0.00053 -0.00162
Cl18 -0.00011 -0.00002 0.00007
Cl19 -0.00002 0.00003 0.00004
Cl20 -0.00088 -0.00078 0.00088
Cl21 0.05095 0.10475 0.05906
Cl22 0.00022 0.00000 -0.00074
Cl23 -0.00962 -0.00535 0.00148
Cl24 -0.00001 -0.00019 -0.00065
Se1 -0.00267 -0.00121 0.00127

Cl22 moved by 0.01500 0.00001 0.00000
Be1 0.00021 0.00025 -0.00065
Be2 0.00033 0.00050 -0.00022
Be3 0.00000 0.00036 -0.00086
Be4 0.00003 0.00032 -0.00009
Be5 0.00109 -0.00009 0.00004
Be6 0.00097 0.00044 0.00004
Si1 0.00048 0.00008 0.00035
Si2 0.02163 -0.00578 0.00772
Cl1 -0.00029 -0.00012 0.00000
Cl2 0.00010 -0.00023 -0.00018
Cl3 0.00018 -0.00011 -0.00006
Cl4 -0.00045 0.00009 0.00046
Cl5 0.00029 0.00011 -0.00055
Cl6 0.00376 -0.00020 -0.00031
Cl7 -0.00123 0.00225 0.00021
Cl8 -0.00022 -0.00031 0.00030
Cl9 -0.00043 -0.00053 0.00051
Cl10 0.00037 -0.00040 0.00032
Cl11 0.00059 -0.00063 0.00020
Cl12 0.00006 0.00014 0.00012
Cl13 -0.00253 0.00823 -0.00362
Cl14 -0.00036 -0.00053 0.00017
Cl15 -0.00118 0.00116 -0.01018
Cl16 -0.00020 0.00053 0.00117
Cl17 -0.00053 -0.00013 0.00021
Cl18 0.00390 -0.00023 -0.00010
Cl19 -0.00003 0.00018 -0.00017
Cl20 -0.00089 -0.00012 0.00021
Cl21 0.00017 0.00044 -0.00011
Cl22 -0.03391 0.00753 -0.00890
Cl23 -0.00043 0.00015 0.00003
Cl24 0.00761 -0.01199 0.01410
Se1 0.00090 -0.00133 -0.00017

Cl22 moved by -0.01500 -0.00001 0.00000
Be1 0.00027 -0.00013 -0.00011
Be2 0.00025 0.00037 0.00005
Be3 0.00059 -0.00019 -0.00085
Be4 0.00026 0.00034 0.00008
Be5 -0.00098 0.00020 0.00031
Be6 -0.00075 0.00007 0.00071
Si1 0.00003 -0.00051 -0.00026
Si2 -0.02332 0.00765 -0.00908
Cl1 -0.00008 -0.00001 -0.00006
Cl2 0.00011 0.00012 -0.00016
Cl3 0.00010 -0.00007 -0.00017
Cl4 -0.00046 0.00010 0.00021
Cl5 0.00056 0.00018 -0.00028
Cl6 -0.00285 -0.00047 -0.00059
Cl7 -0.00070 0.00144 0.00016
Cl8 -0.00019 -0.00030 0.00058
Cl9 -0.00040 -0.00035 0.00032
Cl10 0.00038 -0.00033 0.00026
Cl11 0.00038 -0.00008 0.00020
Cl12 -0.00073 0.00020 0.00028
Cl13 0.00281 -0.00829 0.00279
Cl14 0.00014 -0.00052 -0.00035
Cl15 0.00366 -0.00176 0.01027
Cl16 0.00000 0.00045 0.00133
Cl17 -0.00006 -0.00029 0.00030
Cl18 -0.00399 0.00067 -0.00002
Cl19 0.00074 -0.00046 -0.00024
Cl20 0.00016 0.00011 -0.00026
Cl21 0.00025 0.00047 -0.00005
Cl22 0.03429 -0.00914 0.01014
Cl23 -0.00121 0.00016 -0.00017
Cl24 -0.00773 0.01141 -0.01458
Se1 -0.00153 -0.00105 -0.00075

Cl22 moved by 0.00272 0.01475 0.00000
Be1 0.00061 -0.00057 0.00144
Be2 0.00056 0.00022 0.00129
Be3 0.00068 -0.00080 -0.00126
Be4 -0.00034 -0.00279 -0.00122
Be5 -0.00017 -0.00275 -0.00012
Be6 0.00060 -0.00082 0.00058
Si1 0.00034 0.00084 0.00154
Si2 -0.00302 0.10962 -0.10288
Cl1 -0.00028 0.00040 -0.00059
Cl2 0.00013 0.00106 -0.00155
Cl3 -0.00004 -0.00013 -0.00084
Cl4 -0.00055 0.00003 -0.00046
Cl5 0.00069 0.00025 -0.00083
Cl6 0.00107 0.00035 -0.00018
Cl7 -0.00086 0.00144 0.00009
Cl8 -0.00025 -0.00031 0.00017
Cl9 -0.00039 0.00024 -0.00005
Cl10 0.00030 -0.00025 0.00003
Cl11 0.00001 0.00022 0.00075
Cl12 -0.00029 0.00169 0.00151
Cl13 0.00531 0.02085 -0.01201
Cl14 0.00007 -0.00065 -0.00039
Cl15 0.00034 -0.00332 -0.00360
Cl16 -0.00043 0.00030 0.00053
Cl17 0.00011 0.00126 0.00047
Cl18 0.00038 0.00386 0.00127
Cl19 0.00083 0.00258 -0.00090
Cl20 -0.00125 0.00064 0.00000
Cl21 0.00007 0.00009 -0.00033
Cl22 0.00195 -0.13479 0.12228
Cl23 -0.00042 0.00103 0.00095
Cl24 -0.00556 0.00073 -0.00710
Se1 -0.00019 -0.00056 0.00139

Cl22 moved by -0.00272 -0.01475 0.00000
Be1 -0.00013 0.00068 -0.00221
Be2 0.00002 0.00065 -0.00149
Be3 -0.00008 0.00096 -0.00048
Be4 0.00065 0.00344 0.00122
Be5 0.00030 0.00282 0.00048
Be6 -0.00036 0.00132 0.00018
Si1 0.00012 -0.00130 -0.00155
Si2 0.00225 -0.11189 0.10878
Cl1 -0.00010 -0.00053 0.00052
Cl2 0.00008 -0.00118 0.00120
Cl3 0.00032 -0.00005 0.00061
Cl4 -0.00036 0.00016 0.00113
Cl5 0.00015 0.00003 0.00001
Cl6 -0.00015 -0.00090 -0.00058
Cl7 -0.00108 0.00226 0.00029
Cl8 -0.00016 -0.00032 0.00073
Cl9 -0.00043 -0.00113 0.00088
Cl10 0.00045 -0.00048 0.00056
Cl11 0.00095 -0.00093 -0.00034
Cl12 -0.00039 -0.00131 -0.00106
Cl13 -0.00529 -0.02164 0.01156
Cl14 -0.00029 -0.00041 0.00021
Cl15 0.00211 0.00276 0.00361
Cl16 0.00024 0.00068 0.00198
Cl17 -0.00070 -0.00167 0.00003
Cl18 -0.00042 -0.00351 -0.00145
Cl19 -0.00010 -0.00275 0.00044
Cl20 0.00050 -0.00064 -0.00006
Cl21 0.00036 0.00084 0.00019
Cl22 -0.00216 0.13761 -0.12836
Cl23 -0.00121 -0.00075 -0.00113
Cl24 0.00535 -0.00104 0.00641
Se1 -0.00043 -0.00181 -0.00233

Cl22 moved by 0.00064 0.00328 0.01462
Be1 -0.00015 0.00017 -0.00224
Be2 0.00001 0.00040 -0.00168
Be3 0.00027 0.00090 -0.00004
Be4 0.00052 0.00174 0.00218
Be5 0.00107 0.00138 0.00145
Be6 -0.00030 0.00032 -0.00146
Si1 -0.00076 -0.00066 -0.00407
Si2 0.00698 -0.08382 0.12808
Cl1 0.00005 -0.00020 0.00092
Cl2 0.00010 -0.00060 0.00193
Cl3 0.00030 0.00001 0.00070
Cl4 -0.00038 0.00025 0.00120
Cl5 0.00002 -0.00003 0.00065
Cl6 0.00097 0.00144 0.00270
Cl7 -0.00093 0.00223 0.00035
Cl8 -0.00005 -0.00088 0.00150
Cl9 -0.00051 -0.00097 0.00076
Cl10 0.00041 -0.00030 0.00043
Cl11 0.00064 -0.00097 -0.00059
Cl12 -0.00054 0.00048 -0.00004
Cl13 0.00045 -0.00075 -0.00437
Cl14 -0.00053 -0.00040 0.00040
Cl15 -0.00460 -0.00776 0.02263
Cl16 0.00060 0.00088 0.00266
Cl17 -0.00066 -0.00080 -0.00055
Cl18 -0.00026 0.00031 -0.00063
Cl19 -0.00066 -0.00116 0.00043
Cl20 0.00031 -0.00038 0.00029
Cl21 0.00064 0.00110 0.00049
Cl22 -0.00877 0.09808 -0.15668
Cl23 -0.00016 0.00188 0.00235
Cl24 0.00722 -0.00967 0.00486
Se1 -0.00133 -0.00220 -0.00462

Cl22 moved by -0.00064 -0.00328 -0.01462
Be1 0.00063 -0.00004 0.00147
Be2 0.00057 0.00047 0.00151
Be3 0.00031 -0.00072 -0.00162
Be4 -0.00024 -0.00102 -0.00218
Be5 -0.00095 -0.00129 -0.00117
Be6 0.00054 0.00018 0.00221
Si1 0.00129 0.00023 0.00418
Si2 -0.00818 0.07951 -0.12443
Cl1 -0.00043 0.00007 -0.00098
Cl2 0.00012 0.00050 -0.00234
Cl3 -0.00002 -0.00020 -0.00094
Cl4 -0.00054 -0.00006 -0.00053
Cl5 0.00083 0.00032 -0.00148
Cl6 -0.00006 -0.00205 -0.00352
Cl7 -0.00100 0.00147 0.00003
Cl8 -0.00036 0.00027 -0.00062
Cl9 -0.00032 0.00008 0.00005
Cl10 0.00034 -0.00042 0.00013
Cl11 0.00034 0.00025 0.00099
Cl12 -0.00012 -0.00013 0.00044
Cl13 -0.00021 0.00079 0.00348
Cl14 0.00031 -0.00064 -0.00059
Cl15 0.00679 0.00693 -0.02188
Cl16 -0.00080 0.00010 -0.00015
Cl17 0.00007 0.00037 0.00108
Cl18 0.00020 -0.00004 0.00045
Cl19 0.00137 0.00090 -0.00082
Cl20 -0.00106 0.00039 -0.00033
Cl21 -0.00023 -0.00019 -0.00065
Cl22 0.00903 -0.09331 0.15269
Cl23 -0.00151 -0.00166 -0.00260
Cl24 -0.00736 0.00914 -0.00558
Se1 0.00065 -0.00019 0.00369

Cl23 moved by 0.01500 0.00001 0.00000
Be1 0.00143 0.00040 0.00073
Be2 0.00040 0.00056 -0.00074
Be3 0.00022 0.00021 -0.00155
Be4 0.00044 0.00051 -0.00036
Be5 -0.00118 0.00115 0.00032
Be6 -0.00127 0.00129 0.00066
Si1 0.21058 -0.03637 0.04404
Si2 -0.00184 -0.00059 -0.00169
Cl1 -0.00049 -0.00021 -0.00050
Cl2 0.00041 0.00057 -0.00061
Cl3 -0.00035 -0.00014 0.00002
Cl4 -0.00041 -0.00007 0.00011
Cl5 -0.00021 -0.00001 0.00002
Cl6 0.02223 -0.00813 -0.00637
Cl7 -0.00105 0.00178 0.00014
Cl8 0.00804 -0.00760 0.00921
Cl9 -0.00037 -0.00058 0.00075
Cl10 0.00040 -0.00051 0.00069
Cl11 0.00052 -0.00035 0.00036
Cl12 -0.00038 0.00019 0.00053
Cl13 0.00024 0.00051 -0.00002
Cl14 -0.00029 -0.00057 -0.00016
Cl15 0.00118 -0.00009 0.00050
Cl16 -0.00186 -0.00010 0.00085
Cl17 -0.00039 -0.00048 0.00048
Cl18 -0.00003 -0.00001 -0.00004
Cl19 0.00082 -0.00099 -0.00032
Cl20 0.00045 -0.00036 -0.00042
Cl21 0.02252 0.00775 0.00622
Cl22 0.00058 -0.00001 0.00067
Cl23 -0.26245 0.04296 -0.05235
Cl24 0.00049 -0.00021 -0.00031
Se1 0.00160 -0.00051 -0.00087

Cl23 moved by -0.01500 -0.00001 0.00000
Be1 -0.00097 -0.00026 -0.00152
Be2 0.00018 0.00031 0.00055
Be3 0.00037 -0.00004 -0.00015
Be4 -0.00014 0.00017 0.00036
Be5 0.00134 -0.00105 0.00004
Be6 0.00152 -0.00078 0.00007
Si1 -0.22715 0.03964 -0.04848
Si2 0.00042 0.00150 0.00154
Cl1 0.00012 0.00009 0.00045
Cl2 -0.00021 -0.00069 0.00028
Cl3 0.00063 -0.00005 -0.00025
Cl4 -0.00050 0.00027 0.00057
Cl5 0.00105 0.00029 -0.00084
Cl6 -0.02162 0.00784 0.00580
Cl7 -0.00088 0.00191 0.00023
Cl8 -0.00848 0.00709 -0.00846
Cl9 -0.00046 -0.00031 0.00008
Cl10 0.00035 -0.00021 -0.00011
Cl11 0.00046 -0.00036 0.00004
Cl12 -0.00029 0.00014 -0.00013
Cl13 -0.00005 -0.00064 -0.00081
Cl14 0.00007 -0.00048 -0.00002
Cl15 0.00124 -0.00055 -0.00038
Cl16 0.00165 0.00107 0.00170
Cl17 -0.00021 0.00004 0.00004
Cl18 -0.00005 0.00031 -0.00016
Cl19 -0.00015 0.00075 -0.00010
Cl20 -0.00118 0.00035 0.00038
Cl21 -0.02241 -0.00710 -0.00660
Cl22 -0.00021 -0.00067 -0.00053
Cl23 0.27854 -0.04652 0.05689
Cl24 -0.00074 -0.00019 -0.00040
Se1 -0.00224 -0.00186 -0.00009

Cl23 moved by 0.00272 0.01475 0.00000
Be1 -0.00004 -0.00108 -0.00028
Be2 0.00038 0.00024 -0.00023
Be3 0.00033 0.00001 -0.00069
Be4 0.00023 0.00032 0.00012
Be5 0.00058 0.00011 0.00043
Be6 -0.00001 -0.00092 0.00008
Si1 0.00466 0.02129 -0.00155
Si2 -0.00054 0.00120 -0.00045
Cl1 0.00037 0.00302 0.00095
Cl2 0.00096 0.00301 -0.00078
Cl3 0.00011 0.00003 0.00004
Cl4 -0.00059 0.00031 0.00051
Cl5 0.00018 -0.00005 -0.00036
Cl6 -0.00594 -0.00253 0.00230
Cl7 -0.00097 0.00177 0.00016
Cl8 -0.01033 0.00130 -0.00725
Cl9 -0.00043 -0.00039 0.00039
Cl10 0.00039 -0.00024 0.00024
Cl11 0.00047 -0.00037 0.00013
Cl12 -0.00035 0.00015 0.00015
Cl13 0.00004 -0.00030 -0.00075
Cl14 -0.00024 -0.00059 -0.00001
Cl15 0.00115 -0.00040 0.00015
Cl16 -0.00020 0.00067 0.00092
Cl17 -0.00041 -0.00026 0.00028
Cl18 -0.00013 0.00020 -0.00026
Cl19 0.00014 0.00270 -0.00109
Cl20 -0.00044 0.00004 0.00000
Cl21 0.01700 0.00354 0.00564
Cl22 0.00026 0.00064 0.00180
Cl23 -0.00658 -0.03216 0.00028
Cl24 -0.00013 -0.00026 -0.00029
Se1 0.00006 -0.00099 -0.00059

Cl23 moved by -0.00272 -0.01475 0.00000
Be1 0.00053 0.00122 -0.00051
Be2 0.00019 0.00063 0.00003
Be3 0.00026 0.00017 -0.00101
Be4 0.00007 0.00036 -0.00011
Be5 -0.00045 -0.00001 -0.00006
Be6 0.00023 0.00143 0.00065
Si1 -0.00268 -0.02203 0.00199
Si2 -0.00091 -0.00033 0.00028
Cl1 -0.00074 -0.00324 -0.00106
Cl2 -0.00072 -0.00302 0.00042
Cl3 0.00017 -0.00021 -0.00027
Cl4 -0.00032 -0.00012 0.00018
Cl5 0.00066 0.00033 -0.00045
Cl6 0.00697 0.00189 -0.00310
Cl7 -0.00097 0.00192 0.00022
Cl8 0.00989 -0.00197 0.00808
Cl9 -0.00040 -0.00051 0.00044
Cl10 0.00036 -0.00048 0.00034
Cl11 0.00051 -0.00034 0.00027
Cl12 -0.00032 0.00018 0.00025
Cl13 0.00017 0.00020 -0.00004
Cl14 0.00001 -0.00046 -0.00017
Cl15 0.00127 -0.00023 -0.00002
Cl16 0.00000 0.00030 0.00161
Cl17 -0.00019 -0.00017 0.00022
Cl18 0.00005 0.00010 0.00006
Cl19 0.00055 -0.00310 0.00072
Cl20 -0.00029 -0.00005 -0.00006
Cl21 -0.01677 -0.00264 -0.00589
Cl22 0.00013 -0.00127 -0.00159
Cl23 0.00353 0.03296 -0.00065
Cl24 -0.00010 -0.00014 -0.00041
Se1 -0.00069 -0.00138 -0.00036

Cl23 moved by 0.00064 0.00328 0.01462
Be1 0.00026 -0.00004 0.00025
Be2 0.00014 0.00065 -0.00072
Be3 0.00020 0.00020 -0.00174
Be4 0.00008 0.00014 -0.00045
Be5 -0.00029 0.00014 0.00055
Be6 0.00004 0.00039 0.00160
Si1 0.04549 -0.00552 0.03327
Si2 -0.00113 0.00016 -0.00221
Cl1 -0.00005 0.00179 0.00045
Cl2 0.00017 -0.00019 -0.00084
Cl3 -0.00005 -0.00013 -0.00006
Cl4 -0.00024 0.00007 0.00036
Cl5 0.00010 0.00007 -0.00021
Cl6 -0.01175 0.00427 0.00000
Cl7 -0.00107 0.00210 0.00025
Cl8 0.01143 -0.00896 0.00509
Cl9 -0.00035 -0.00058 0.00082
Cl10 0.00045 -0.00057 0.00067
Cl11 0.00054 -0.00031 0.00051
Cl12 -0.00037 0.00026 0.00055
Cl13 -0.00003 0.00032 0.00270
Cl14 -0.00053 -0.00075 0.00052
Cl15 0.00100 0.00005 0.00101
Cl16 -0.00027 0.00062 0.00437
Cl17 -0.00026 -0.00016 0.00020
Cl18 0.00005 0.00028 -0.00006
Cl19 0.00052 -0.00097 -0.00046
Cl20 -0.00024 0.00000 -0.00045
Cl21 0.01169 0.00427 -0.00138
Cl22 0.00031 0.00092 0.00274
Cl23 -0.05581 0.00316 -0.04503
Cl24 0.00016 -0.00025 -0.00016
Se1 -0.00021 -0.00145 -0.00216

Cl23 moved by -0.00064 -0.00328 -0.01462
Be1 0.00022 0.00017 -0.00103
Be2 0.00044 0.00022 0.00052
Be3 0.00039 -0.00003 0.00003
Be4 0.00022 0.00054 0.00044
Be5 0.00041 -0.00004 -0.00018
Be6 0.00019 0.00012 -0.00083
Si1 -0.04456 0.00513 -0.03242
Si2 -0.00034 0.00071 0.00204
Cl1 -0.00031 -0.00198 -0.00054
Cl2 0.00003 0.00005 0.00051
Cl3 0.00033 -0.00006 -0.00016
Cl4 -0.00067 0.00012 0.00032
Cl5 0.00074 0.00022 -0.00060
Cl6 0.01268 -0.00482 -0.00082
Cl7 -0.00086 0.00160 0.00012
Cl8 -0.01195 0.00849 -0.00422
Cl9 -0.00048 -0.00031 0.00001
Cl10 0.00031 -0.00015 -0.00008
Cl11 0.00043 -0.00040 -0.00010
Cl12 -0.00031 0.00008 -0.00015
Cl13 0.00022 -0.00043 -0.00335
Cl14 0.00030 -0.00031 -0.00070
Cl15 0.00142 -0.00068 -0.00087
Cl16 0.00011 0.00038 -0.00196
Cl17 -0.00033 -0.00027 0.00031
Cl18 -0.00012 0.00002 -0.00014
Cl19 0.00017 0.00068 0.00003
Cl20 -0.00049 -0.00001 0.00039
Cl21 -0.01130 -0.00338 0.00130
Cl22 0.00008 -0.00152 -0.00250
Cl23 0.05385 -0.00308 0.04399
Cl24 -0.00039 -0.00016 -0.00055
Se1 -0.00041 -0.00092 0.00117

Cl24 moved by 0.01500 0.00001 0.00000
Be1 0.00013 0.00017 -0.00112
Be2 0.00051 0.00056 -0.00056
Be3 -0.00097 0.00117 -0.00074
Be4 -0.00116 0.00138 0.00043
Be5 0.00124 0.00037 0.00133
Be6 0.00024 0.00035 -0.00026
Si1 -0.00144 0.00070 -0.00004
Si2 0.21592 -0.03468 0.05140
Cl1 -0.00014 -0.00018 0.00028
Cl2 0.00014 -0.00025 0.00026
Cl3 0.00018 -0.00007 0.00009
Cl4 -0.00046 0.00013 0.00070
Cl5 0.00003 0.00010 -0.00048
Cl6 0.00161 -0.00115 -0.00105
Cl7 -0.00191 0.00327 0.00004
Cl8 0.00003 -0.00033 0.00010
Cl9 -0.00049 -0.00070 0.00070
Cl10 0.00038 -0.00041 0.00036
Cl11 0.00096 -0.00126 0.00008
Cl12 0.00046 -0.00019 -0.00021
Cl13 0.02090 0.00746 0.00624
Cl14 -0.00023 -0.00005 0.00066
Cl15 0.02246 -0.00742 -0.00559
Cl16 -0.00023 0.00066 0.00133
Cl17 -0.00058 -0.00031 -0.00026
Cl18 0.00024 0.00073 -0.00054
Cl19 -0.00016 -0.00017 -0.00009
Cl20 -0.00031 -0.00018 -0.00025
Cl21 0.00034 0.00028 -0.00015
Cl22 0.00785 -0.00725 0.00872
Cl23 -0.00021 0.00002 0.00021
Cl24 -0.26808 0.03977 -0.06154
Se1 0.00275 -0.00252 -0.00004

Cl24 moved by -0.01500 -0.00001 0.00000
Be1 0.00035 -0.00003 0.00033
Be2 0.00007 0.00031 0.00035
Be3 0.00160 -0.00099 -0.00096
Be4 0.00147 -0.00071 -0.00044
Be5 -0.00112 -0.00027 -0.00097
Be6 -0.00001 0.00016 0.00101
Si1 0.00193 -0.00113 0.00013
Si2 -0.23467 0.03912 -0.05671
Cl1 -0.00024 0.00004 -0.00034
Cl2 0.00006 0.00012 -0.00058
Cl3 0.00011 -0.00011 -0.00031
Cl4 -0.00044 0.00006 -0.00002
Cl5 0.00082 0.00019 -0.00034
Cl6 -0.00067 0.00057 0.00026
Cl7 0.00001 0.00040 0.00029
Cl8 -0.00044 -0.00029 0.00078
Cl9 -0.00034 -0.00021 0.00014
Cl10 0.00036 -0.00032 0.00023
Cl11 -0.00001 0.00059 0.00032
Cl12 -0.00115 0.00053 0.00062
Cl13 -0.02101 -0.00782 -0.00727
Cl14 0.00000 -0.00101 -0.00086
Cl15 -0.02035 0.00707 0.00596
Cl16 0.00004 0.00032 0.00119
Cl17 -0.00001 -0.00010 0.00077
Cl18 -0.00031 -0.00042 0.00034
Cl19 0.00086 -0.00012 -0.00033
Cl20 -0.00042 0.00017 0.00020
Cl21 0.00009 0.00063 -0.00001
Cl22 -0.00749 0.00668 -0.00870
Cl23 -0.00144 0.00028 -0.00036
Cl24 0.28581 -0.04391 0.06619
Se1 -0.00344 0.00018 -0.00091

Cl24 moved by 0.00272 0.01475 0.00000
Be1 0.00027 -0.00002 -0.00024
Be2 0.00037 0.00045 -0.00004
Be3 0.00084 0.00023 -0.00057
Be4 0.00006 -0.00074 -0.00027
Be5 -0.00016 -0.00105 0.00022
Be6 0.00023 0.00004 0.00023
Si1 0.00008 0.00007 -0.00012
Si2 0.00662 0.02104 -0.00114
Cl1 -0.00020 0.00000 -0.00005
Cl2 0.00011 0.00009 -0.00022
Cl3 0.00012 -0.00010 -0.00017
Cl4 -0.00046 0.00008 0.00030
Cl5 0.00040 0.00012 -0.00038
Cl6 0.00049 -0.00045 -0.00051
Cl7 -0.00085 0.00157 -0.00023
Cl8 -0.00017 -0.00036 0.00048
Cl9 -0.00054 -0.00053 0.00047
Cl10 0.00027 -0.00031 0.00014
Cl11 0.00026 0.00283 -0.00084
Cl12 -0.00040 0.00019 0.00021
Cl13 0.01684 0.00323 0.00573
Cl14 -0.00001 0.00094 0.00161
Cl15 -0.00425 -0.00249 0.00266
Cl16 -0.00005 0.00042 0.00138
Cl17 0.00022 0.00238 0.00100
Cl18 0.00077 0.00308 -0.00067
Cl19 0.00031 0.00001 -0.00003
Cl20 -0.00053 0.00021 0.00014
Cl21 0.00021 0.00036 -0.00009
Cl22 -0.00994 0.00138 -0.00804
Cl23 -0.00072 0.00007 -0.00006
Cl24 -0.00993 -0.03197 -0.00005
Se1 -0.00026 -0.00077 -0.00086

Cl24 moved by -0.00272 -0.01475 0.00000
Be1 0.00021 0.00016 -0.00055
Be2 0.00021 0.00042 -0.00016
Be3 -0.00025 -0.00006 -0.00112
Be4 0.00023 0.00141 0.00027
Be5 0.00031 0.00116 0.00014
Be6 0.00000 0.00048 0.00051
Si1 0.00041 -0.00050 0.00020
Si2 -0.00652 -0.02041 0.00141
Cl1 -0.00018 -0.00014 -0.00001
Cl2 0.00009 -0.00022 -0.00010
Cl3 0.00016 -0.00008 -0.00005
Cl4 -0.00045 0.00012 0.00038
Cl5 0.00044 0.00017 -0.00045
Cl6 0.00045 -0.00013 -0.00027
Cl7 -0.00109 0.00215 0.00060
Cl8 -0.00023 -0.00026 0.00040
Cl9 -0.00029 -0.00036 0.00036
Cl10 0.00048 -0.00042 0.00045
Cl11 0.00071 -0.00369 0.00129
Cl12 -0.00026 0.00014 0.00018
Cl13 -0.01683 -0.00336 -0.00662
Cl14 -0.00020 -0.00193 -0.00173
Cl15 0.00677 0.00179 -0.00254
Cl16 -0.00014 0.00057 0.00114
Cl17 -0.00081 -0.00287 -0.00054
Cl18 -0.00080 -0.00267 0.00044
Cl19 0.00038 -0.00030 -0.00038
Cl20 -0.00020 -0.00023 -0.00019
Cl21 0.00021 0.00055 -0.00007
Cl22 0.01028 -0.00210 0.00812
Cl23 -0.00092 0.00023 -0.00009
Cl24 0.00821 0.03200 -0.00094
Se1 -0.00037 -0.00163 -0.00008

Cl24 moved by 0.00064 0.00328 0.01462
Be1 0.00011 0.00020 -0.00130
Be2 0.00023 0.00021 -0.00044
Be3 -0.00011 0.00020 -0.00039
Be4 0.00004 0.00056 0.00129
Be5 0.00010 -0.00004 0.00074
Be6 -0.00006 0.00045 -0.00039
Si1 0.00008 -0.00086 -0.00153
Si2 0.05248 -0.00606 0.03624
Cl1 -0.00010 -0.00021 0.00040
Cl2 0.00018 -0.00025 0.00028
Cl3 0.00020 -0.00005 0.00018
Cl4 -0.00049 0.00019 0.00068
Cl5 -0.00015 -0.00011 -0.00007
Cl6 -0.00038 0.00029 0.00259
Cl7 -0.00188 0.00235 0.00453
Cl8 -0.00019 -0.00056 0.00117
Cl9 -0.00037 -0.00036 0.00032
Cl10 0.00041 -0.00012 0.00025
Cl11 0.00068 -0.00130 -0.00010
Cl12 -0.00017 0.00013 -0.00027
Cl13 0.01209 0.00404 -0.00140
Cl14 -0.00042 0.00123 0.00225
Cl15 -0.00970 0.00393 0.00037
Cl16 0.00027 0.00080 0.00221
Cl17 -0.00018 0.00129 0.00057
Cl18 0.00000 -0.00006 -0.00068
Cl19 0.00015 -0.00017 -0.00010
Cl20 -0.00013 -0.00004 0.00005
Cl21 0.00037 0.00073 0.00014
Cl22 0.01188 -0.00916 0.00498
Cl23 -0.00075 0.00018 0.00011
Cl24 -0.06489 0.00454 -0.04987
Se1 0.00068 -0.00196 -0.00284

Cl24 moved by -0.00064 -0.00328 -0.01462
Be1 0.00036 -0.00007 0.00050
Be2 0.00035 0.00066 0.00023
Be3 0.00069 -0.00001 -0.00131
Be4 0.00026 0.00012 -0.00126
Be5 0.00003 0.00013 -0.00038
Be6 0.00029 0.00006 0.00113
Si1 0.00043 0.00043 0.00157
Si2 -0.05375 0.00706 -0.03556
Cl1 -0.00027 0.00007 -0.00046
Cl2 0.00002 0.00012 -0.00059
Cl3 0.00008 -0.00013 -0.00040
Cl4 -0.00042 0.00000 0.00001
Cl5 0.00098 0.00039 -0.00075
Cl6 0.00135 -0.00085 -0.00348
Cl7 -0.00009 0.00135 -0.00395
Cl8 -0.00022 -0.00006 -0.00028
Cl9 -0.00046 -0.00054 0.00051
Cl10 0.00034 -0.00061 0.00033
Cl11 0.00029 0.00058 0.00049
Cl12 -0.00050 0.00020 0.00066
Cl13 -0.01195 -0.00417 0.00068
Cl14 0.00021 -0.00220 -0.00236
Cl15 0.01213 -0.00455 -0.00027
Cl16 -0.00046 0.00019 0.00032
Cl17 -0.00042 -0.00176 -0.00010
Cl18 -0.00008 0.00035 0.00048
Cl19 0.00054 -0.00011 -0.00032
Cl20 -0.00060 0.00003 -0.00010
Cl21 0.00006 0.00019 -0.00029
Cl22 -0.01162 0.00865 -0.00485
Cl23 -0.00089 0.00012 -0.00026
Cl24 0.06460 -0.00524 0.04818
Se1 -0.00129 -0.00044 0.00189

Se1 moved by 0.01500 0.00001 0.00000
Be1 -0.00301 0.00448 0.00078
Be2 -0.00546 0.00308 0.00085
Be3 0.00484 0.00177 0.00666
Be4 0.00122 0.00176 -0.00332
Be5 -0.00069 0.00116 -0.00404
Be6 0.00063 0.00122 -0.00266
Si1 -0.00249 -0.00285 -0.00620
Si2 -0.01106 0.00404 0.00201
Cl1 -0.00049 -0.00187 0.00135
Cl2 0.00005 -0.00087 0.00025
Cl3 0.00204 -0.00273 -0.00026
Cl4 0.00255 -0.00097 -0.00155
Cl5 0.03366 0.01373 -0.01792
Cl6 0.00010 0.00053 0.00133
Cl7 0.04944 -0.05937 -0.00195
Cl8 0.00105 0.00007 0.00274
Cl9 -0.00017 -0.00135 -0.00197
Cl10 0.00338 -0.00128 -0.00311
Cl11 -0.00251 -0.00135 0.00033
Cl12 -0.00039 -0.00038 -0.00109
Cl13 0.00099 -0.00095 -0.00100
Cl14 0.05129 0.01757 -0.02067
Cl15 0.00848 -0.00275 -0.00049
Cl16 0.04802 0.01557 0.05961
Cl17 -0.00012 -0.00109 0.00196
Cl18 0.00016 -0.00141 0.00242
Cl19 0.00069 -0.00008 0.00116
Cl20 -0.00026 0.00010 0.00203
Cl21 0.00093 0.00196 0.00193
Cl22 0.00140 -0.00044 -0.00097
Cl23 0.00110 0.00018 -0.00006
Cl24 0.00298 -0.00071 0.00064
Se1 -0.18833 0.01320 -0.01877

Se1 moved by -0.01500 -0.00001 0.00000
Be1 0.00349 -0.00436 -0.00156
Be2 0.00606 -0.00221 -0.00102
Be3 -0.00428 -0.00161 -0.00838
Be4 -0.00093 -0.00108 0.00334
Be5 0.00082 -0.00106 0.00440
Be6 -0.00041 -0.00072 0.00341
Si1 0.00299 0.00241 0.00628
Si2 0.00966 -0.00320 -0.00220
Cl1 0.00011 0.00174 -0.00143
Cl2 0.00016 0.00074 -0.00058
Cl3 -0.00175 0.00257 0.00003
Cl4 -0.00347 0.00117 0.00223
Cl5 -0.03577 -0.01467 0.01853
Cl6 0.00083 -0.00110 -0.00211
Cl7 -0.05098 0.06097 0.00222
Cl8 -0.00144 -0.00070 -0.00187
Cl9 -0.00063 0.00046 0.00281
Cl10 -0.00268 0.00061 0.00370
Cl11 0.00349 0.00063 0.00007
Cl12 -0.00027 0.00071 0.00150
Cl13 -0.00078 0.00085 0.00021
Cl14 -0.04946 -0.01733 0.01896
Cl15 -0.00616 0.00214 0.00061
Cl16 -0.04796 -0.01409 -0.05526
Cl17 -0.00048 0.00067 -0.00145
Cl18 -0.00024 0.00170 -0.00261
Cl19 0.00000 -0.00020 -0.00157
Cl20 -0.00046 -0.00011 -0.00208
Cl21 -0.00049 -0.00105 -0.00210
Cl22 -0.00103 -0.00024 0.00113
Cl23 -0.00275 0.00012 -0.00009
Cl24 -0.00321 0.00032 -0.00134
Se1 0.18801 -0.01407 0.01622

Se1 moved by 0.00272 0.01475 0.00000
Be1 -0.00118 0.00463 0.00038
Be2 0.00294 0.01486 0.00195
Be3 0.00276 0.01180 -0.00496
Be4 -0.00088 0.00225 -0.00164
Be5 -0.00052 0.00098 -0.00292
Be6 -0.00003 0.00215 -0.00323
Si1 -0.00118 -0.00250 -0.00111
Si2 -0.00100 0.00061 0.00287
Cl1 -0.00046 -0.00285 0.00174
Cl2 0.00003 -0.00138 0.00052
Cl3 0.00174 -0.00284 -0.00194
Cl4 0.00004 -0.00283 -0.00160
Cl5 0.02686 0.03011 -0.01980
Cl6 0.00063 -0.00006 -0.00029
Cl7 -0.05247 0.12893 0.00155
Cl8 0.00034 0.00079 0.00090
Cl9 -0.00240 -0.00842 0.00139
Cl10 -0.00425 -0.00549 0.00357
Cl11 0.00098 -0.00250 0.00050
Cl12 0.00067 -0.00119 0.00064
Cl13 -0.00001 -0.00018 -0.00065
Cl14 0.02289 0.02233 -0.01108
Cl15 0.00353 -0.00078 0.00144
Cl16 0.02387 0.02931 0.04041
Cl17 -0.00005 -0.00103 0.00152
Cl18 0.00019 -0.00125 0.00165
Cl19 0.00059 -0.00007 0.00130
Cl20 -0.00005 -0.00002 0.00160
Cl21 -0.00003 0.00173 0.00011
Cl22 0.00028 0.00030 -0.00127
Cl23 0.00019 0.00023 -0.00038
Cl24 -0.00087 0.00038 -0.00102
Se1 -0.02315 -0.21801 -0.01215

Se1 moved by -0.00272 -0.01475 0.00000
Be1 0.00165 -0.00449 -0.00110
Be2 -0.00237 -0.01393 -0.00210
Be3 -0.00219 -0.01162 0.00316
Be4 0.00116 -0.00159 0.00161
Be5 0.00064 -0.00089 0.00327
Be6 0.00026 -0.00166 0.00399
Si1 0.00169 0.00206 0.00114
Si2 -0.00053 0.00031 -0.00301
Cl1 0.00009 0.00272 -0.00183
Cl2 0.00018 0.00126 -0.00086
Cl3 -0.00145 0.00264 0.00169
Cl4 -0.00094 0.00301 0.00223
Cl5 -0.02726 -0.03005 0.01962
Cl6 0.00030 -0.00051 -0.00049
Cl7 0.05496 -0.13309 -0.00189
Cl8 -0.00074 -0.00140 0.00000
Cl9 0.00159 0.00756 -0.00055
Cl10 0.00485 0.00504 -0.00293
Cl11 0.00000 0.00180 -0.00005
Cl12 -0.00133 0.00153 -0.00021
Cl13 0.00022 0.00006 -0.00014
Cl14 -0.02196 -0.02291 0.01003
Cl15 -0.00111 0.00013 -0.00136
Cl16 -0.02359 -0.02857 -0.03692
Cl17 -0.00054 0.00061 -0.00100
Cl18 -0.00026 0.00156 -0.00183
Cl19 0.00011 -0.00021 -0.00171
Cl20 -0.00068 0.00001 -0.00165
Cl21 0.00046 -0.00082 -0.00026
Cl22 0.00011 -0.00097 0.00141
Cl23 -0.00184 0.00007 0.00024
Cl24 0.00067 -0.00078 0.00035
Se1 0.01788 0.22313 0.01116

Se1 moved by 0.00064 0.00328 0.01462
Be1 -0.00088 -0.00094 -0.00296
Be2 -0.00197 0.00075 -0.00691
Be3 -0.00096 -0.00004 -0.00638
Be4 0.00086 -0.00136 0.00337
Be5 0.00105 -0.00040 0.00665
Be6 0.00138 0.00104 0.00610
Si1 -0.00155 -0.00007 0.01280
Si2 -0.00403 0.00577 0.01858
Cl1 0.00017 0.00115 -0.00103
Cl2 -0.00025 -0.00062 -0.00094
Cl3 0.00100 0.00074 0.00221
Cl4 0.00008 -0.00135 0.00310
Cl5 -0.01998 -0.00985 0.02975
Cl6 0.00224 -0.00185 -0.00462
Cl7 -0.01420 0.03154 0.02033
Cl8 0.00016 0.00174 -0.00426
Cl9 0.00014 -0.00132 0.00325
Cl10 0.00019 0.00194 0.00545
Cl11 0.00179 0.00035 0.00045
Cl12 -0.00126 0.00099 0.00079
Cl13 -0.00083 -0.00330 -0.00306
Cl14 -0.01152 -0.00293 0.02016
Cl15 0.00720 -0.00199 -0.00337
Cl16 0.06872 0.03844 0.15786
Cl17 -0.00080 0.00032 -0.00222
Cl18 -0.00042 0.00164 -0.00272
Cl19 -0.00011 -0.00062 -0.00317
Cl20 -0.00072 -0.00050 -0.00299
Cl21 -0.00012 -0.00030 -0.00153
Cl22 0.00050 0.00160 -0.00479
Cl23 -0.00097 0.00013 -0.00179
Cl24 0.00013 -0.00053 -0.00278
Se1 -0.02505 -0.06017 -0.23532

Se1 moved by -0.00064 -0.00328 -0.01462
Be1 0.00132 0.00109 0.00211
Be2 0.00250 0.00011 0.00665
Be3 0.00154 0.00024 0.00476
Be4 -0.00057 0.00205 -0.00330
Be5 -0.00092 0.00049 -0.00627
Be6 -0.00114 -0.00052 -0.00535
Si1 0.00201 -0.00039 -0.01269
Si2 0.00263 -0.00496 -0.01887
Cl1 -0.00053 -0.00128 0.00099
Cl2 0.00045 0.00047 0.00064
Cl3 -0.00069 -0.00093 -0.00241
Cl4 -0.00097 0.00150 -0.00239
Cl5 0.02035 0.00995 -0.03064
Cl6 -0.00130 0.00127 0.00383
Cl7 0.01251 -0.02804 -0.01953
Cl8 -0.00055 -0.00235 0.00511
Cl9 -0.00094 0.00042 -0.00243
Cl10 0.00056 -0.00264 -0.00489
Cl11 -0.00081 -0.00107 -0.00008
Cl12 0.00060 -0.00067 -0.00042
Cl13 0.00104 0.00321 0.00228
Cl14 0.01169 0.00223 -0.02048
Cl15 -0.00504 0.00127 0.00317
Cl16 -0.06342 -0.03414 -0.14479
Cl17 0.00020 -0.00074 0.00271
Cl18 0.00034 -0.00135 0.00251
Cl19 0.00080 0.00033 0.00275
Cl20 0.00000 0.00048 0.00294
Cl21 0.00054 0.00122 0.00137
Cl22 -0.00012 -0.00227 0.00495
Cl23 -0.00066 0.00017 0.00163
Cl24 -0.00039 0.00014 0.00209
Se1 0.01901 0.05466 0.22408
```

### The stretched cell

Its vectors, as rows in Å, are:

```
 6.1533  -0.0035  -0.0122
 1.7322   9.4698  -0.0132
 0.5687   3.1098  13.8504
```

It returned this stress in GPa, positive in tension:

```
 0.1216  -0.0004   0.0010
-0.0004   0.1207   0.0003
 0.0010   0.0003   0.1211
```

So its pressure is -0.1216 GPa from the relaxed cell's 0.0005, at a volume +1.20% from it. The largest force left on an atom is 1.9 meV/Å. Its displaced cells returned these forces in eV/Å, with the shifts in Å:

```
at rest
Be1 0.00026 0.00012 -0.00040
Be2 0.00027 0.00039 -0.00010
Be3 0.00030 0.00013 -0.00085
Be4 0.00014 0.00029 0.00001
Be5 0.00008 0.00010 0.00017
Be6 0.00011 0.00021 0.00038
Si1 0.00022 -0.00032 0.00009
Si2 -0.00075 0.00035 -0.00004
Cl1 -0.00015 -0.00007 -0.00006
Cl2 0.00007 -0.00006 -0.00013
Cl3 0.00010 -0.00007 -0.00015
Cl4 -0.00040 0.00010 0.00038
Cl5 0.00037 0.00010 -0.00037
Cl6 0.00045 -0.00027 -0.00043
Cl7 -0.00086 0.00166 0.00014
Cl8 -0.00019 -0.00026 0.00039
Cl9 -0.00038 -0.00043 0.00040
Cl10 0.00032 -0.00033 0.00030
Cl11 0.00045 -0.00033 0.00015
Cl12 -0.00030 0.00016 0.00024
Cl13 0.00003 -0.00002 -0.00042
Cl14 -0.00007 -0.00048 -0.00013
Cl15 0.00118 -0.00030 0.00004
Cl16 -0.00006 0.00047 0.00125
Cl17 -0.00026 -0.00021 0.00023
Cl18 -0.00007 0.00015 -0.00007
Cl19 0.00030 -0.00012 -0.00025
Cl20 -0.00032 -0.00002 0.00002
Cl21 0.00015 0.00050 -0.00010
Cl22 0.00021 -0.00028 0.00002
Cl23 -0.00072 0.00013 0.00000
Cl24 -0.00003 -0.00022 -0.00028
Se1 -0.00043 -0.00106 -0.00040

Be1 moved by 0.01500 -0.00001 -0.00003
Be1 -0.12267 -0.00939 -0.02214
Be2 -0.01825 0.01241 0.02132
Be3 0.00120 0.00062 0.00099
Be4 0.00046 0.00024 0.00080
Be5 0.00107 -0.00039 0.00079
Be6 0.00084 -0.00460 0.01529
Si1 -0.00262 0.00116 -0.00154
Si2 -0.00081 0.00000 0.00114
Cl1 0.02643 0.02994 0.00613
Cl2 0.01262 0.00126 0.00107
Cl3 0.06748 -0.01456 0.00591
Cl4 0.03039 -0.01290 -0.01995
Cl5 0.00191 0.00040 -0.00055
Cl6 0.00078 -0.00037 -0.00006
Cl7 -0.00031 0.00191 0.00075
Cl8 0.00071 -0.00075 0.00148
Cl9 0.00105 -0.00130 -0.00265
Cl10 0.00154 -0.00261 -0.00224
Cl11 0.00004 -0.00027 -0.00027
Cl12 -0.00044 -0.00009 -0.00065
Cl13 0.00005 0.00003 -0.00059
Cl14 0.00078 0.00017 -0.00045
Cl15 0.00134 -0.00036 -0.00041
Cl16 0.00065 0.00073 0.00223
Cl17 -0.00044 -0.00019 -0.00015
Cl18 -0.00028 0.00023 -0.00048
Cl19 0.00000 0.00013 -0.00260
Cl20 -0.00165 0.00107 -0.00107
Cl21 0.00112 -0.00016 -0.00017
Cl22 0.00018 0.00008 -0.00044
Cl23 0.00045 -0.00037 0.00010
Cl24 -0.00014 -0.00017 -0.00042
Se1 -0.00348 -0.00189 -0.00117

Be1 moved by -0.01500 0.00001 0.00003
Be1 0.12922 0.00699 0.02419
Be2 0.01899 -0.01168 -0.02158
Be3 -0.00061 -0.00036 -0.00271
Be4 -0.00018 0.00033 -0.00078
Be5 -0.00093 0.00060 -0.00044
Be6 -0.00077 0.00500 -0.01450
Si1 0.00307 -0.00180 0.00177
Si2 -0.00068 0.00071 -0.00125
Cl1 -0.02633 -0.02876 -0.00575
Cl2 -0.01256 -0.00094 -0.00188
Cl3 -0.07368 0.01565 -0.00842
Cl4 -0.03124 0.01279 0.02005
Cl5 -0.00118 -0.00021 -0.00019
Cl6 0.00012 -0.00017 -0.00082
Cl7 -0.00141 0.00140 -0.00046
Cl8 -0.00110 0.00025 -0.00073
Cl9 -0.00180 0.00044 0.00351
Cl10 -0.00089 0.00198 0.00288
Cl11 0.00087 -0.00039 0.00057
Cl12 -0.00015 0.00041 0.00113
Cl13 0.00001 -0.00007 -0.00025
Cl14 -0.00094 -0.00114 0.00019
Cl15 0.00101 -0.00024 0.00049
Cl16 -0.00078 0.00020 0.00025
Cl17 -0.00009 -0.00024 0.00060
Cl18 0.00015 0.00008 0.00033
Cl19 0.00061 -0.00036 0.00211
Cl20 0.00103 -0.00111 0.00110
Cl21 -0.00083 0.00116 -0.00002
Cl22 0.00024 -0.00066 0.00050
Cl23 -0.00191 0.00063 -0.00011
Cl24 0.00008 -0.00027 -0.00015
Se1 0.00266 -0.00023 0.00037

Be1 moved by 0.00270 0.01476 -0.00002
Be1 -0.03273 -0.12237 -0.01769
Be2 0.00884 -0.00502 0.00472
Be3 0.00007 0.00024 0.00029
Be4 0.00016 0.00060 0.00138
Be5 0.00077 -0.00021 0.00123
Be6 -0.00456 -0.02846 0.01809
Si1 0.00009 0.00866 -0.00101
Si2 -0.00074 0.00106 -0.00075
Cl1 0.03329 0.07286 0.00900
Cl2 0.00573 0.04350 -0.02709
Cl3 -0.00012 0.01261 0.00165
Cl4 -0.00960 0.02159 0.01634
Cl5 -0.00128 -0.00180 0.00149
Cl6 0.00096 -0.00166 -0.00113
Cl7 -0.00101 0.00103 0.00036
Cl8 -0.00017 -0.00297 0.00248
Cl9 -0.00135 0.00031 -0.00079
Cl10 -0.00019 -0.00034 -0.00019
Cl11 0.00060 -0.00075 -0.00071
Cl12 -0.00021 -0.00004 -0.00033
Cl13 -0.00002 -0.00018 -0.00038
Cl14 -0.00127 -0.00143 0.00074
Cl15 0.00109 -0.00025 0.00046
Cl16 -0.00042 0.00065 0.00051
Cl17 -0.00037 -0.00006 -0.00038
Cl18 -0.00030 0.00026 -0.00082
Cl19 0.00056 0.00242 -0.00249
Cl20 -0.00086 0.00279 -0.00217
Cl21 -0.00053 -0.00322 -0.00054
Cl22 0.00038 -0.00085 0.00018
Cl23 -0.00019 -0.00115 0.00017
Cl24 0.00005 -0.00032 -0.00015
Se1 0.00332 0.00247 -0.00251

Be1 moved by -0.00270 -0.01476 0.00002
Be1 0.02891 0.11866 0.01303
Be2 -0.00826 0.00589 -0.00484
Be3 0.00054 0.00003 -0.00199
Be4 0.00012 -0.00003 -0.00134
Be5 -0.00060 0.00041 -0.00087
Be6 0.00470 0.02873 -0.01742
Si1 0.00036 -0.00929 0.00123
Si2 -0.00075 -0.00036 0.00065
Cl1 -0.03025 -0.06806 -0.00697
Cl2 -0.00538 -0.04452 0.02871
Cl3 0.00095 -0.01287 -0.00175
Cl4 0.00898 -0.02129 -0.01587
Cl5 0.00200 0.00197 -0.00221
Cl6 -0.00006 0.00111 0.00025
Cl7 -0.00071 0.00228 -0.00006
Cl8 -0.00022 0.00246 -0.00172
Cl9 0.00060 -0.00116 0.00156
Cl10 0.00083 -0.00035 0.00078
Cl11 0.00030 0.00010 0.00101
Cl12 -0.00039 0.00035 0.00080
Cl13 0.00008 0.00015 -0.00047
Cl14 0.00111 0.00044 -0.00100
Cl15 0.00127 -0.00035 -0.00038
Cl16 0.00030 0.00028 0.00200
Cl17 -0.00017 -0.00037 0.00083
Cl18 0.00017 0.00005 0.00066
Cl19 0.00004 -0.00267 0.00194
Cl20 0.00019 -0.00281 0.00217
Cl21 0.00082 0.00421 0.00034
Cl22 0.00004 0.00028 -0.00013
Cl23 -0.00126 0.00142 -0.00018
Cl24 -0.00010 -0.00012 -0.00041
Se1 -0.00414 -0.00457 0.00166

Be1 moved by 0.00060 0.00328 0.01462
Be1 -0.03115 -0.03631 -0.16378
Be2 0.02328 0.00014 0.01797
Be3 0.00077 0.00144 0.00503
Be4 0.00089 0.00166 0.00617
Be5 0.00213 0.00094 0.00634
Be6 0.01363 0.00895 0.02055
Si1 -0.00102 0.00212 -0.00372
Si2 -0.00064 -0.00117 0.00628
Cl1 0.01488 0.02820 0.02101
Cl2 0.00088 -0.02465 0.04380
Cl3 0.01261 0.00121 0.01889
Cl4 -0.02672 0.02545 0.05091
Cl5 -0.00031 -0.00035 0.00087
Cl6 0.00008 -0.00010 0.00032
Cl7 -0.00183 0.00236 0.00098
Cl8 -0.00029 -0.00123 0.00245
Cl9 -0.00295 0.00029 -0.00364
Cl10 -0.00191 -0.00200 -0.00299
Cl11 0.00037 -0.00159 -0.00314
Cl12 -0.00033 -0.00077 -0.00271
Cl13 -0.00007 0.00003 -0.00120
Cl14 -0.00085 -0.00164 -0.00014
Cl15 0.00174 -0.00078 -0.00236
Cl16 0.00064 0.00040 0.00215
Cl17 -0.00116 -0.00053 -0.00279
Cl18 -0.00097 -0.00001 -0.00299
Cl19 -0.00068 -0.00178 -0.00457
Cl20 -0.00275 -0.00105 -0.00363
Cl21 0.00042 -0.00063 0.00013
Cl22 -0.00001 0.00142 -0.00218
Cl23 0.00046 -0.00027 0.00064
Cl24 -0.00071 0.00004 -0.00117
Se1 0.00156 0.00023 -0.00347

Be1 moved by -0.00060 -0.00328 -0.01462
Be1 0.02827 0.03984 0.16496
Be2 -0.02306 0.00058 -0.01843
Be3 -0.00017 -0.00119 -0.00675
Be4 -0.00061 -0.00108 -0.00614
Be5 -0.00196 -0.00074 -0.00599
Be6 -0.01315 -0.00846 -0.01951
Si1 0.00146 -0.00276 0.00391
Si2 -0.00085 0.00187 -0.00638
Cl1 -0.01442 -0.02731 -0.02100
Cl2 -0.00051 0.02263 -0.04187
Cl3 -0.01232 -0.00136 -0.01906
Cl4 0.02824 -0.02768 -0.05461
Cl5 0.00106 0.00054 -0.00162
Cl6 0.00081 -0.00043 -0.00119
Cl7 0.00012 0.00094 -0.00069
Cl8 -0.00010 0.00073 -0.00168
Cl9 0.00222 -0.00115 0.00446
Cl10 0.00257 0.00134 0.00361
Cl11 0.00053 0.00094 0.00344
Cl12 -0.00027 0.00109 0.00318
Cl13 0.00013 -0.00007 0.00036
Cl14 0.00070 0.00067 -0.00012
Cl15 0.00061 0.00019 0.00244
Cl16 -0.00076 0.00055 0.00035
Cl17 0.00063 0.00011 0.00324
Cl18 0.00084 0.00032 0.00285
Cl19 0.00127 0.00154 0.00405
Cl20 0.00210 0.00102 0.00366
Cl21 -0.00013 0.00163 -0.00032
Cl22 0.00042 -0.00199 0.00223
Cl23 -0.00191 0.00054 -0.00064
Cl24 0.00066 -0.00048 0.00061
Se1 -0.00243 -0.00236 0.00266

Be2 moved by 0.01500 -0.00001 -0.00003
Be1 -0.01846 0.01226 0.02141
Be2 -0.13211 0.00188 -0.02293
Be3 0.00155 -0.00344 0.01238
Be4 0.00110 -0.00024 0.00038
Be5 0.00042 0.00006 0.00090
Be6 0.00110 0.00071 0.00234
Si1 -0.00079 -0.00093 0.00059
Si2 -0.00142 -0.00005 0.00105
Cl1 0.00079 -0.00219 -0.00295
Cl2 0.00147 -0.00093 -0.00336
Cl3 0.03162 -0.01399 -0.02157
Cl4 0.07886 -0.01658 0.00998
Cl5 0.00083 -0.00044 -0.00011
Cl6 0.00053 -0.00020 -0.00042
Cl7 0.00116 0.00015 0.00037
Cl8 0.00059 -0.00002 -0.00002
Cl9 0.01205 -0.00134 0.00370
Cl10 0.02572 0.02061 0.00480
Cl11 -0.00071 0.00082 -0.00069
Cl12 -0.00065 0.00033 -0.00185
Cl13 0.00015 0.00010 -0.00071
Cl14 0.00054 -0.00007 0.00015
Cl15 0.00157 -0.00012 -0.00030
Cl16 0.00095 0.00078 0.00315
Cl17 -0.00046 -0.00018 -0.00009
Cl18 -0.00023 0.00020 -0.00038
Cl19 0.00016 -0.00039 -0.00119
Cl20 -0.00078 0.00001 -0.00036
Cl21 0.00054 0.00067 -0.00015
Cl22 0.00024 -0.00002 -0.00032
Cl23 -0.00061 0.00021 -0.00017
Cl24 0.00018 -0.00018 -0.00036
Se1 -0.00587 0.00248 -0.00323

Be2 moved by -0.01500 0.00001 0.00003
Be1 0.01877 -0.01198 -0.02214
Be2 0.12627 0.00143 0.01963
Be3 -0.00081 0.00372 -0.01411
Be4 -0.00080 0.00080 -0.00036
Be5 -0.00025 0.00013 -0.00056
Be6 -0.00087 -0.00030 -0.00157
Si1 0.00122 0.00030 -0.00041
Si2 -0.00007 0.00074 -0.00113
Cl1 -0.00111 0.00202 0.00277
Cl2 -0.00132 0.00081 0.00305
Cl3 -0.03137 0.01418 0.02198
Cl4 -0.07295 0.01545 -0.00692
Cl5 -0.00007 0.00064 -0.00064
Cl6 0.00036 -0.00034 -0.00044
Cl7 -0.00285 0.00314 -0.00009
Cl8 -0.00097 -0.00050 0.00080
Cl9 -0.01269 0.00007 -0.00233
Cl10 -0.02547 -0.02246 -0.00461
Cl11 0.00159 -0.00147 0.00100
Cl12 0.00004 -0.00003 0.00232
Cl13 -0.00008 -0.00013 -0.00013
Cl14 -0.00069 -0.00090 -0.00041
Cl15 0.00079 -0.00047 0.00037
Cl16 -0.00107 0.00017 -0.00065
Cl17 -0.00007 -0.00025 0.00055
Cl18 0.00009 0.00011 0.00024
Cl19 0.00044 0.00015 0.00067
Cl20 0.00013 -0.00004 0.00040
Cl21 -0.00024 0.00033 -0.00005
Cl22 0.00017 -0.00055 0.00036
Cl23 -0.00083 0.00006 0.00016
Cl24 -0.00024 -0.00026 -0.00020
Se1 0.00496 -0.00459 0.00243

Be2 moved by 0.00270 0.01476 -0.00002
Be1 0.00871 -0.00537 0.00447
Be2 -0.02078 -0.10774 -0.00789
Be3 -0.00317 -0.02632 0.01684
Be4 0.00087 -0.00006 0.00093
Be5 0.00008 0.00038 0.00145
Be6 -0.00020 0.00019 0.00145
Si1 0.00020 0.00140 -0.00133
Si2 -0.00101 0.00184 0.00093
Cl1 -0.00071 0.00022 -0.00050
Cl2 -0.00079 0.00083 -0.00127
Cl3 -0.01016 0.02127 0.01704
Cl4 -0.00125 0.01282 0.00142
Cl5 -0.00251 -0.00297 0.00137
Cl6 0.00026 -0.00034 0.00011
Cl7 0.00002 -0.00262 0.00028
Cl8 0.00015 -0.00127 0.00066
Cl9 0.00391 0.04188 -0.03002
Cl10 0.02689 0.05407 0.00333
Cl11 0.00023 0.00225 -0.00155
Cl12 -0.00013 0.00260 -0.00184
Cl13 -0.00031 -0.00082 -0.00044
Cl14 -0.00220 -0.00319 0.00112
Cl15 0.00146 -0.00051 -0.00073
Cl16 -0.00020 -0.00040 0.00083
Cl17 -0.00049 -0.00009 -0.00047
Cl18 -0.00017 0.00029 -0.00061
Cl19 0.00040 -0.00030 -0.00077
Cl20 -0.00015 -0.00034 -0.00080
Cl21 -0.00001 0.00010 0.00007
Cl22 0.00028 -0.00046 -0.00002
Cl23 -0.00059 -0.00007 0.00022
Cl24 0.00013 -0.00022 -0.00052
Se1 0.00125 0.01294 -0.00377

Be2 moved by -0.00270 -0.01476 0.00002
Be1 -0.00824 0.00551 -0.00534
Be2 0.02544 0.11249 0.01103
Be3 0.00383 0.02672 -0.01851
Be4 -0.00060 0.00064 -0.00092
Be5 0.00008 -0.00019 -0.00113
Be6 0.00041 0.00021 -0.00071
Si1 0.00024 -0.00206 0.00153
Si2 -0.00048 -0.00115 -0.00102
Cl1 0.00041 -0.00035 0.00038
Cl2 0.00094 -0.00095 0.00104
Cl3 0.01015 -0.02155 -0.01705
Cl4 -0.00024 -0.01251 -0.00088
Cl5 0.00322 0.00313 -0.00210
Cl6 0.00063 -0.00019 -0.00098
Cl7 -0.00172 0.00590 0.00000
Cl8 -0.00054 0.00077 0.00011
Cl9 -0.00494 -0.04207 0.02909
Cl10 -0.02923 -0.05938 -0.00448
Cl11 0.00070 -0.00292 0.00189
Cl12 -0.00046 -0.00228 0.00236
Cl13 0.00038 0.00079 -0.00041
Cl14 0.00204 0.00221 -0.00137
Cl15 0.00089 -0.00008 0.00081
Cl16 0.00007 0.00135 0.00167
Cl17 -0.00004 -0.00033 0.00094
Cl18 0.00004 0.00002 0.00047
Cl19 0.00020 0.00006 0.00027
Cl20 -0.00050 0.00031 0.00084
Cl21 0.00031 0.00090 -0.00027
Cl22 0.00014 -0.00010 0.00007
Cl23 -0.00086 0.00034 -0.00023
Cl24 -0.00018 -0.00021 -0.00004
Se1 -0.00210 -0.01503 0.00292

Be2 moved by 0.00060 0.00328 0.01462
Be1 0.02326 -0.00014 0.01796
Be2 -0.02417 -0.03176 -0.16783
Be3 0.01344 0.01053 0.01713
Be4 0.00213 0.00120 0.00587
Be5 0.00078 0.00150 0.00612
Be6 0.00053 0.00134 0.00620
Si1 0.00115 0.00089 0.00381
Si2 -0.00107 -0.00183 0.00465
Cl1 -0.00255 -0.00111 -0.00350
Cl2 -0.00237 0.00080 -0.00422
Cl3 -0.02992 0.02877 0.05725
Cl4 0.01307 0.00079 0.01924
Cl5 -0.00255 -0.00173 0.00245
Cl6 0.00080 -0.00098 -0.00190
Cl7 0.00047 0.00142 -0.00066
Cl8 -0.00037 -0.00026 -0.00111
Cl9 0.00008 -0.02586 0.04626
Cl10 0.01311 0.01868 0.01883
Cl11 -0.00203 -0.00164 -0.00327
Cl12 -0.00128 -0.00161 -0.00384
Cl13 0.00022 0.00056 -0.00105
Cl14 -0.00251 -0.00256 0.00199
Cl15 0.00194 -0.00009 -0.00113
Cl16 0.00114 0.00104 0.00427
Cl17 -0.00111 -0.00042 -0.00260
Cl18 -0.00096 -0.00023 -0.00291
Cl19 0.00031 -0.00103 -0.00318
Cl20 -0.00035 -0.00112 -0.00320
Cl21 -0.00041 -0.00010 -0.00034
Cl22 0.00009 0.00107 -0.00186
Cl23 -0.00132 0.00008 -0.00053
Cl24 -0.00043 -0.00007 -0.00069
Se1 0.00090 0.00387 -0.00822

Be2 moved by -0.00060 -0.00328 -0.01462
Be1 -0.02243 0.00042 -0.01850
Be2 0.02815 0.02875 0.16587
Be3 -0.01309 -0.01036 -0.01908
Be4 -0.00186 -0.00063 -0.00584
Be5 -0.00062 -0.00130 -0.00577
Be6 -0.00031 -0.00093 -0.00544
Si1 -0.00071 -0.00152 -0.00362
Si2 -0.00042 0.00252 -0.00474
Cl1 0.00223 0.00097 0.00336
Cl2 0.00249 -0.00091 0.00394
Cl3 0.02767 -0.02641 -0.05299
Cl4 -0.01401 -0.00058 -0.01864
Cl5 0.00327 0.00191 -0.00318
Cl6 0.00010 0.00044 0.00104
Cl7 -0.00217 0.00185 0.00095
Cl8 -0.00001 -0.00024 0.00188
Cl9 -0.00116 0.02710 -0.04799
Cl10 -0.01304 -0.02013 -0.01835
Cl11 0.00293 0.00099 0.00358
Cl12 0.00069 0.00194 0.00433
Cl13 -0.00016 -0.00059 0.00020
Cl14 0.00236 0.00159 -0.00226
Cl15 0.00042 -0.00050 0.00121
Cl16 -0.00126 -0.00010 -0.00178
Cl17 0.00059 0.00000 0.00306
Cl18 0.00083 0.00054 0.00276
Cl19 0.00029 0.00079 0.00267
Cl20 -0.00029 0.00109 0.00323
Cl21 0.00071 0.00109 0.00014
Cl22 0.00032 -0.00163 0.00190
Cl23 -0.00013 0.00019 0.00053
Cl24 0.00038 -0.00037 0.00012
Se1 -0.00176 -0.00596 0.00741

Be3 moved by 0.01500 -0.00001 -0.00003
Be1 0.00115 -0.00028 0.00013
Be2 0.00139 -0.00339 0.01428
Be3 -0.12350 -0.00448 -0.01917
Be4 -0.01831 0.01312 0.02067
Be5 0.00100 0.00072 0.00189
Be6 0.00041 0.00019 0.00105
Si1 0.00010 -0.00073 0.00115
Si2 0.00186 -0.00184 -0.00036
Cl1 -0.00031 -0.00009 -0.00038
Cl2 -0.00012 -0.00001 -0.00049
Cl3 -0.00025 0.00008 -0.00238
Cl4 -0.00173 0.00099 -0.00071
Cl5 -0.00128 -0.00114 0.00020
Cl6 0.00063 -0.00032 -0.00084
Cl7 -0.00214 0.00102 -0.00012
Cl8 -0.00022 0.00012 -0.00005
Cl9 0.02554 0.02778 0.00593
Cl10 0.01178 0.00056 0.00022
Cl11 0.07092 -0.01587 0.00820
Cl12 0.03168 -0.01525 -0.02213
Cl13 -0.00037 0.00060 -0.00051
Cl14 -0.00223 -0.00096 0.00124
Cl15 0.00048 0.00029 0.00081
Cl16 -0.00020 0.00035 0.00151
Cl17 0.00116 -0.00118 -0.00276
Cl18 0.00113 -0.00190 -0.00250
Cl19 -0.00010 -0.00011 -0.00060
Cl20 -0.00046 -0.00027 -0.00082
Cl21 0.00018 0.00060 -0.00024
Cl22 -0.00008 0.00014 -0.00009
Cl23 -0.00080 0.00019 -0.00011
Cl24 -0.00127 0.00052 -0.00078
Se1 0.00396 0.00059 -0.00224

Be3 moved by -0.01500 0.00001 0.00003
Be1 -0.00066 0.00053 -0.00092
Be2 -0.00098 0.00415 -0.01444
Be3 0.13026 0.00216 0.02051
Be4 0.01879 -0.01260 -0.02070
Be5 -0.00085 -0.00053 -0.00156
Be6 -0.00021 0.00023 -0.00029
Si1 0.00034 0.00010 -0.00099
Si2 -0.00338 0.00255 0.00027
Cl1 0.00001 -0.00005 0.00025
Cl2 0.00027 -0.00011 0.00022
Cl3 0.00045 -0.00021 0.00209
Cl4 0.00095 -0.00080 0.00146
Cl5 0.00204 0.00135 -0.00096
Cl6 0.00027 -0.00022 -0.00002
Cl7 0.00044 0.00228 0.00041
Cl8 -0.00016 -0.00064 0.00084
Cl9 -0.02598 -0.02746 -0.00469
Cl10 -0.01117 -0.00087 -0.00012
Cl11 -0.07645 0.01662 -0.01022
Cl12 -0.03235 0.01521 0.02189
Cl13 0.00043 -0.00063 -0.00033
Cl14 0.00212 0.00003 -0.00153
Cl15 0.00189 -0.00089 -0.00074
Cl16 0.00008 0.00059 0.00098
Cl17 -0.00170 0.00076 0.00326
Cl18 -0.00125 0.00224 0.00239
Cl19 0.00071 -0.00013 0.00009
Cl20 -0.00018 0.00024 0.00087
Cl21 0.00011 0.00040 0.00005
Cl22 0.00049 -0.00071 0.00014
Cl23 -0.00065 0.00008 0.00011
Cl24 0.00123 -0.00097 0.00022
Se1 -0.00490 -0.00271 0.00149

Be3 moved by 0.00270 0.01476 -0.00002
Be1 0.00091 0.00006 0.00100
Be2 -0.00306 -0.02624 0.01894
Be3 -0.02807 -0.12025 -0.02396
Be4 0.00943 -0.00594 0.00441
Be5 -0.00021 0.00000 0.00139
Be6 0.00015 0.00055 0.00176
Si1 0.00007 0.00037 -0.00046
Si2 -0.00156 0.00276 -0.00156
Cl1 -0.00029 -0.00004 -0.00070
Cl2 -0.00018 0.00005 -0.00098
Cl3 0.00026 0.00215 -0.00268
Cl4 -0.00110 0.00252 -0.00215
Cl5 -0.00163 -0.00214 0.00042
Cl6 0.00038 -0.00025 -0.00016
Cl7 -0.00065 -0.00232 0.00070
Cl8 -0.00002 -0.00080 0.00052
Cl9 0.03161 0.07132 0.00840
Cl10 0.00640 0.03563 -0.02278
Cl11 -0.00048 0.01297 0.00240
Cl12 -0.01180 0.02429 0.01898
Cl13 -0.00027 -0.00096 -0.00017
Cl14 -0.00199 -0.00271 0.00184
Cl15 0.00137 -0.00057 0.00003
Cl16 -0.00035 -0.00042 0.00070
Cl17 -0.00122 0.00076 -0.00090
Cl18 -0.00066 0.00058 -0.00062
Cl19 0.00045 -0.00047 -0.00112
Cl20 -0.00023 -0.00019 -0.00055
Cl21 0.00010 0.00034 -0.00006
Cl22 0.00041 -0.00113 0.00101
Cl23 -0.00061 0.00004 0.00011
Cl24 0.00077 -0.00016 -0.00029
Se1 0.00206 0.01021 -0.00343

Be3 moved by -0.00270 -0.01476 0.00002
Be1 -0.00038 0.00018 -0.00178
Be2 0.00355 0.02686 -0.01917
Be3 0.02437 0.11622 0.01890
Be4 -0.00911 0.00661 -0.00431
Be5 0.00037 0.00021 -0.00103
Be6 0.00007 -0.00013 -0.00098
Si1 0.00037 -0.00100 0.00064
Si2 0.00007 -0.00205 0.00144
Cl1 -0.00001 -0.00010 0.00057
Cl2 0.00032 -0.00017 0.00071
Cl3 -0.00008 -0.00229 0.00233
Cl4 0.00027 -0.00232 0.00288
Cl5 0.00239 0.00234 -0.00117
Cl6 0.00052 -0.00029 -0.00071
Cl7 -0.00104 0.00560 -0.00042
Cl8 -0.00037 0.00028 0.00026
Cl9 -0.02916 -0.06709 -0.00552
Cl10 -0.00556 -0.03698 0.02494
Cl11 0.00205 -0.01376 -0.00187
Cl12 0.01148 -0.02391 -0.01895
Cl13 0.00033 0.00092 -0.00066
Cl14 0.00187 0.00176 -0.00212
Cl15 0.00097 -0.00003 0.00006
Cl16 0.00022 0.00135 0.00178
Cl17 0.00069 -0.00118 0.00133
Cl18 0.00052 -0.00028 0.00046
Cl19 0.00015 0.00023 0.00060
Cl20 -0.00041 0.00015 0.00059
Cl21 0.00019 0.00066 -0.00013
Cl22 0.00000 0.00055 -0.00094
Cl23 -0.00083 0.00023 -0.00011
Cl24 -0.00082 -0.00027 -0.00027
Se1 -0.00296 -0.01230 0.00268

Be3 moved by 0.00060 0.00328 0.01462
Be1 0.00222 0.00091 0.00554
Be2 0.01261 0.00970 0.01844
Be3 -0.02683 -0.04230 -0.16432
Be4 0.02260 -0.00021 0.01845
Be5 0.00061 0.00126 0.00625
Be6 0.00089 0.00150 0.00646
Si1 0.00038 -0.00193 0.00631
Si2 -0.00053 -0.00080 -0.00511
Cl1 -0.00102 -0.00036 -0.00300
Cl2 -0.00079 -0.00022 -0.00302
Cl3 -0.00083 -0.00168 -0.00427
Cl4 -0.00275 -0.00096 -0.00304
Cl5 -0.00100 -0.00018 0.00033
Cl6 0.00120 -0.00068 -0.00267
Cl7 -0.00225 0.00196 -0.00007
Cl8 -0.00045 0.00148 -0.00180
Cl9 0.01423 0.02733 0.02121
Cl10 -0.00157 -0.01926 0.04235
Cl11 0.01382 0.00110 0.01968
Cl12 -0.02907 0.02905 0.05358
Cl13 0.00045 0.00115 0.00111
Cl14 -0.00288 -0.00188 0.00331
Cl15 0.00069 -0.00003 0.00269
Cl16 -0.00062 0.00080 0.00204
Cl17 -0.00274 0.00062 -0.00398
Cl18 -0.00252 -0.00093 -0.00375
Cl19 0.00020 -0.00124 -0.00355
Cl20 -0.00037 -0.00092 -0.00297
Cl21 0.00006 0.00065 -0.00085
Cl22 0.00025 -0.00085 0.00114
Cl23 -0.00138 0.00040 -0.00088
Cl24 0.00027 0.00004 0.00012
Se1 0.00711 -0.00355 -0.00571

Be3 moved by -0.00060 -0.00328 -0.01462
Be1 -0.00170 -0.00068 -0.00634
Be2 -0.01183 -0.00883 -0.01839
Be3 0.02405 0.04605 0.16447
Be4 -0.02264 0.00074 -0.01869
Be5 -0.00046 -0.00107 -0.00592
Be6 -0.00068 -0.00109 -0.00571
Si1 0.00006 0.00130 -0.00614
Si2 -0.00095 0.00149 0.00502
Cl1 0.00071 0.00022 0.00287
Cl2 0.00094 0.00010 0.00276
Cl3 0.00101 0.00153 0.00395
Cl4 0.00194 0.00115 0.00381
Cl5 0.00174 0.00038 -0.00107
Cl6 -0.00030 0.00014 0.00181
Cl7 0.00054 0.00134 0.00035
Cl8 0.00007 -0.00200 0.00258
Cl9 -0.01429 -0.02719 -0.02028
Cl10 0.00243 0.01674 -0.03939
Cl11 -0.01284 -0.00177 -0.01924
Cl12 0.03093 -0.03142 -0.05758
Cl13 -0.00040 -0.00119 -0.00195
Cl14 0.00273 0.00092 -0.00358
Cl15 0.00167 -0.00056 -0.00260
Cl16 0.00050 0.00013 0.00045
Cl17 0.00223 -0.00105 0.00445
Cl18 0.00240 0.00124 0.00362
Cl19 0.00040 0.00100 0.00305
Cl20 -0.00027 0.00089 0.00301
Cl21 0.00023 0.00035 0.00066
Cl22 0.00017 0.00029 -0.00109
Cl23 -0.00007 -0.00013 0.00088
Cl24 -0.00033 -0.00047 -0.00069
Se1 -0.00799 0.00144 0.00493

Be4 moved by 0.01500 -0.00001 -0.00003
Be1 0.00058 0.00007 0.00035
Be2 0.00123 0.00096 0.00178
Be3 -0.01835 0.01299 0.02021
Be4 -0.12658 -0.00482 -0.02397
Be5 0.00050 -0.00480 0.01474
Be6 0.00106 -0.00028 0.00091
Si1 -0.00062 -0.00058 0.00134
Si2 0.00186 0.00050 -0.00098
Cl1 -0.00035 -0.00001 -0.00045
Cl2 -0.00009 -0.00003 -0.00048
Cl3 -0.00006 -0.00034 -0.00105
Cl4 -0.00084 0.00010 0.00001
Cl5 0.00027 0.00004 -0.00047
Cl6 0.00089 -0.00017 -0.00098
Cl7 -0.00137 0.00197 -0.00008
Cl8 -0.00015 0.00000 0.00001
Cl9 0.00097 -0.00241 -0.00218
Cl10 0.00144 -0.00111 -0.00290
Cl11 0.03133 -0.01385 -0.01932
Cl12 0.07269 -0.01675 0.00954
Cl13 -0.00034 -0.00020 -0.00099
Cl14 -0.00098 -0.00005 -0.00047
Cl15 0.00064 0.00026 0.00077
Cl16 -0.00023 0.00048 0.00113
Cl17 0.01277 0.00127 0.00168
Cl18 0.02613 0.02783 0.00515
Cl19 -0.00094 0.00099 -0.00127
Cl20 -0.00061 0.00030 -0.00222
Cl21 0.00023 0.00054 -0.00042
Cl22 0.00007 -0.00076 0.00053
Cl23 -0.00045 0.00016 -0.00009
Cl24 -0.00130 -0.00007 -0.00037
Se1 0.00060 -0.00225 0.00053

Be4 moved by -0.01500 0.00001 0.00003
Be1 -0.00006 0.00016 -0.00115
Be2 -0.00068 -0.00019 -0.00195
Be3 0.01875 -0.01268 -0.02187
Be4 0.12106 0.00807 0.02106
Be5 -0.00021 0.00501 -0.01443
Be6 -0.00083 0.00068 -0.00017
Si1 0.00104 -0.00006 -0.00116
Si2 -0.00330 0.00021 0.00090
Cl1 0.00005 -0.00013 0.00032
Cl2 0.00023 -0.00009 0.00022
Cl3 0.00025 0.00020 0.00074
Cl4 0.00003 0.00010 0.00075
Cl5 0.00047 0.00015 -0.00028
Cl6 0.00001 -0.00037 0.00011
Cl7 -0.00036 0.00134 0.00036
Cl8 -0.00023 -0.00052 0.00077
Cl9 -0.00174 0.00153 0.00294
Cl10 -0.00080 0.00044 0.00345
Cl11 -0.03037 0.01353 0.02029
Cl12 -0.06714 0.01572 -0.00680
Cl13 0.00039 0.00015 0.00014
Cl14 0.00083 -0.00092 0.00021
Cl15 0.00171 -0.00085 -0.00069
Cl16 0.00011 0.00046 0.00136
Cl17 -0.01324 -0.00211 -0.00067
Cl18 -0.02663 -0.02879 -0.00578
Cl19 0.00152 -0.00122 0.00078
Cl20 -0.00005 -0.00034 0.00225
Cl21 0.00007 0.00046 0.00023
Cl22 0.00033 0.00019 -0.00048
Cl23 -0.00099 0.00011 0.00009
Cl24 0.00122 -0.00037 -0.00020
Se1 -0.00144 0.00011 -0.00133

Be4 moved by 0.00270 0.01476 -0.00002
Be1 0.00027 0.00043 0.00103
Be2 -0.00007 0.00023 0.00123
Be3 0.00957 -0.00620 0.00380
Be4 -0.02646 -0.11855 -0.01284
Be5 -0.00451 -0.02816 0.01847
Be6 0.00081 -0.00009 0.00151
Si1 -0.00009 0.00125 0.00101
Si2 -0.00118 0.00967 -0.00176
Cl1 -0.00039 0.00004 -0.00085
Cl2 -0.00004 0.00008 -0.00076
Cl3 0.00020 -0.00027 -0.00077
Cl4 -0.00023 -0.00022 -0.00052
Cl5 -0.00030 -0.00029 0.00013
Cl6 0.00089 -0.00043 -0.00107
Cl7 -0.00059 0.00130 0.00030
Cl8 -0.00012 -0.00047 0.00038
Cl9 -0.00098 0.00009 -0.00025
Cl10 -0.00062 0.00082 -0.00083
Cl11 -0.01036 0.02162 0.01717
Cl12 -0.00209 0.01410 0.00158
Cl13 -0.00055 -0.00350 -0.00097
Cl14 -0.00154 -0.00118 0.00069
Cl15 0.00185 -0.00136 -0.00032
Cl16 -0.00012 0.00048 0.00178
Cl17 0.00588 0.04346 -0.02908
Cl18 0.02972 0.06678 0.00591
Cl19 -0.00021 0.00266 -0.00244
Cl20 -0.00009 0.00251 -0.00224
Cl21 -0.00020 -0.00037 -0.00007
Cl22 0.00019 -0.00342 0.00219
Cl23 -0.00052 0.00008 -0.00020
Cl24 0.00075 -0.00144 0.00015
Se1 0.00111 0.00034 -0.00233

Be4 moved by -0.00270 -0.01476 0.00002
Be1 0.00024 -0.00020 -0.00185
Be2 0.00061 0.00054 -0.00143
Be3 -0.00901 0.00636 -0.00558
Be4 0.03100 0.12311 0.01653
Be5 0.00473 0.02851 -0.01805
Be6 -0.00061 0.00050 -0.00077
Si1 0.00052 -0.00190 -0.00083
Si2 -0.00032 -0.00897 0.00166
Cl1 0.00009 -0.00018 0.00073
Cl2 0.00019 -0.00020 0.00051
Cl3 -0.00001 0.00014 0.00047
Cl4 -0.00058 0.00041 0.00129
Cl5 0.00105 0.00049 -0.00089
Cl6 0.00001 -0.00010 0.00021
Cl7 -0.00113 0.00201 -0.00002
Cl8 -0.00027 -0.00005 0.00040
Cl9 0.00024 -0.00093 0.00106
Cl10 0.00127 -0.00149 0.00146
Cl11 0.01101 -0.02232 -0.01646
Cl12 0.00087 -0.01364 -0.00132
Cl13 0.00061 0.00346 0.00012
Cl14 0.00142 0.00022 -0.00097
Cl15 0.00050 0.00077 0.00039
Cl16 0.00000 0.00046 0.00071
Cl17 -0.00659 -0.04306 0.02770
Cl18 -0.03312 -0.07143 -0.00816
Cl19 0.00084 -0.00292 0.00197
Cl20 -0.00055 -0.00253 0.00233
Cl21 0.00049 0.00137 -0.00012
Cl22 0.00022 0.00285 -0.00213
Cl23 -0.00093 0.00019 0.00020
Cl24 -0.00080 0.00100 -0.00071
Se1 -0.00198 -0.00248 0.00155

Be4 moved by 0.00060 0.00328 0.01462
Be1 0.00104 0.00140 0.00577
Be2 0.00057 0.00121 0.00586
Be3 0.02274 -0.00060 0.01793
Be4 -0.02685 -0.03904 -0.16596
Be5 0.01331 0.00930 0.02034
Be6 0.00222 0.00106 0.00668
Si1 -0.00045 -0.00232 0.00550
Si2 -0.00027 0.00178 -0.00795
Cl1 -0.00102 -0.00021 -0.00305
Cl2 -0.00085 -0.00038 -0.00318
Cl3 0.00007 -0.00091 -0.00316
Cl4 -0.00042 -0.00094 -0.00287
Cl5 0.00168 0.00075 -0.00155
Cl6 0.00134 -0.00019 -0.00231
Cl7 -0.00001 0.00123 0.00054
Cl8 -0.00034 0.00116 -0.00172
Cl9 -0.00281 -0.00129 -0.00334
Cl10 -0.00207 0.00110 -0.00367
Cl11 -0.02839 0.02793 0.05403
Cl12 0.01270 0.00117 0.01972
Cl13 -0.00041 0.00022 0.00040
Cl14 0.00131 0.00057 -0.00121
Cl15 0.00057 0.00048 0.00293
Cl16 -0.00065 -0.00017 -0.00005
Cl17 -0.00027 -0.02328 0.04311
Cl18 0.01404 0.02633 0.02014
Cl19 -0.00219 -0.00126 -0.00398
Cl20 -0.00133 -0.00168 -0.00437
Cl21 0.00029 0.00100 -0.00089
Cl22 0.00014 -0.00218 0.00292
Cl23 -0.00102 0.00031 -0.00052
Cl24 0.00059 -0.00079 0.00111
Se1 -0.00326 -0.00178 0.00280

Be4 moved by -0.00060 -0.00328 -0.01462
Be1 -0.00053 -0.00116 -0.00657
Be2 -0.00002 -0.00043 -0.00604
Be3 -0.02182 0.00090 -0.01937
Be4 0.03037 0.03614 0.16427
Be5 -0.01342 -0.00919 -0.02028
Be6 -0.00201 -0.00064 -0.00592
Si1 0.00089 0.00167 -0.00532
Si2 -0.00124 -0.00107 0.00785
Cl1 0.00072 0.00007 0.00293
Cl2 0.00100 0.00026 0.00292
Cl3 0.00012 0.00077 0.00285
Cl4 -0.00038 0.00114 0.00363
Cl5 -0.00094 -0.00056 0.00080
Cl6 -0.00044 -0.00035 0.00144
Cl7 -0.00170 0.00207 -0.00026
Cl8 -0.00005 -0.00167 0.00249
Cl9 0.00204 0.00043 0.00413
Cl10 0.00270 -0.00176 0.00426
Cl11 0.02699 -0.02606 -0.04938
Cl12 -0.01334 -0.00085 -0.01936
Cl13 0.00047 -0.00027 -0.00124
Cl14 -0.00145 -0.00153 0.00093
Cl15 0.00179 -0.00108 -0.00285
Cl16 0.00053 0.00111 0.00255
Cl17 -0.00046 0.02482 -0.04499
Cl18 -0.01490 -0.02702 -0.02044
Cl19 0.00279 0.00103 0.00347
Cl20 0.00069 0.00166 0.00442
Cl21 0.00000 0.00000 0.00070
Cl22 0.00028 0.00161 -0.00287
Cl23 -0.00043 -0.00004 0.00051
Cl24 -0.00063 0.00035 -0.00167
Se1 0.00240 -0.00035 -0.00360

Be5 moved by 0.01500 -0.00001 -0.00003
Be1 0.00125 0.00064 0.00152
Be2 0.00060 0.00033 0.00061
Be3 0.00121 -0.00033 -0.00025
Be4 0.00042 -0.00448 0.01474
Be5 -0.12151 -0.00638 -0.01980
Be6 -0.01841 0.01243 0.02142
Si1 0.00287 -0.00235 -0.00024
Si2 -0.00349 0.00181 -0.00155
Cl1 0.00130 -0.00095 -0.00316
Cl2 0.00116 -0.00209 -0.00283
Cl3 -0.00035 -0.00002 -0.00053
Cl4 -0.00056 -0.00015 -0.00051
Cl5 0.00064 0.00030 -0.00064
Cl6 -0.00025 0.00031 0.00035
Cl7 -0.00082 0.00168 0.00010
Cl8 -0.00047 0.00013 0.00030
Cl9 -0.00054 -0.00040 0.00005
Cl10 0.00013 -0.00024 -0.00007
Cl11 0.00018 -0.00011 -0.00213
Cl12 -0.00146 0.00123 -0.00085
Cl13 0.00101 -0.00070 -0.00055
Cl14 0.00049 -0.00014 -0.00074
Cl15 0.00151 -0.00040 0.00037
Cl16 -0.00023 0.00040 0.00082
Cl17 0.02548 0.02771 0.00569
Cl18 0.01266 0.00189 0.00094
Cl19 0.06774 -0.01528 0.00665
Cl20 0.03055 -0.01380 -0.02070
Cl21 -0.00028 0.00103 -0.00018
Cl22 0.00117 -0.00071 0.00107
Cl23 -0.00195 0.00084 -0.00044
Cl24 0.00111 -0.00066 -0.00017
Se1 -0.00118 -0.00151 0.00074

Be5 moved by -0.01500 0.00001 0.00003
Be1 -0.00076 -0.00040 -0.00234
Be2 -0.00007 0.00045 -0.00080
Be3 -0.00063 0.00060 -0.00145
Be4 -0.00029 0.00504 -0.01469
Be5 0.12761 0.00390 0.02312
Be6 0.01882 -0.01207 -0.02072
Si1 -0.00245 0.00173 0.00042
Si2 0.00202 -0.00112 0.00150
Cl1 -0.00161 0.00081 0.00308
Cl2 -0.00100 0.00200 0.00261
Cl3 0.00055 -0.00012 0.00022
Cl4 -0.00024 0.00034 0.00128
Cl5 0.00009 -0.00011 -0.00010
Cl6 0.00115 -0.00084 -0.00122
Cl7 -0.00089 0.00163 0.00018
Cl8 0.00008 -0.00064 0.00048
Cl9 -0.00021 -0.00045 0.00075
Cl10 0.00051 -0.00043 0.00067
Cl11 0.00073 -0.00053 0.00245
Cl12 0.00089 -0.00092 0.00131
Cl13 -0.00096 0.00067 -0.00029
Cl14 -0.00065 -0.00083 0.00048
Cl15 0.00085 -0.00020 -0.00030
Cl16 0.00011 0.00054 0.00168
Cl17 -0.02561 -0.02688 -0.00476
Cl18 -0.01285 -0.00113 -0.00167
Cl19 -0.07344 0.01637 -0.00940
Cl20 -0.03125 0.01345 0.02006
Cl21 0.00058 -0.00004 0.00000
Cl22 -0.00076 0.00016 -0.00105
Cl23 0.00051 -0.00058 0.00044
Cl24 -0.00118 0.00023 -0.00040
Se1 0.00033 -0.00061 -0.00155

Be5 moved by 0.00270 0.01476 -0.00002
Be1 -0.00005 0.00000 0.00086
Be2 0.00030 0.00067 0.00138
Be3 0.00108 -0.00017 0.00045
Be4 -0.00466 -0.02810 0.01830
Be5 -0.02960 -0.12207 -0.01356
Be6 0.00890 -0.00584 0.00460
Si1 -0.00065 0.00220 -0.00118
Si2 -0.00082 0.00959 -0.00111
Cl1 -0.00105 0.00085 -0.00116
Cl2 -0.00047 0.00042 -0.00067
Cl3 0.00026 -0.00043 -0.00107
Cl4 -0.00031 -0.00006 -0.00022
Cl5 0.00007 -0.00002 -0.00022
Cl6 0.00073 -0.00058 -0.00051
Cl7 -0.00082 0.00146 0.00019
Cl8 0.00002 -0.00109 0.00133
Cl9 -0.00050 -0.00027 -0.00028
Cl10 0.00006 -0.00015 -0.00052
Cl11 0.00060 0.00202 -0.00220
Cl12 -0.00063 0.00291 -0.00200
Cl13 -0.00064 -0.00387 -0.00102
Cl14 -0.00089 -0.00102 0.00028
Cl15 0.00163 -0.00157 -0.00070
Cl16 -0.00012 0.00055 0.00143
Cl17 0.03127 0.06956 0.00751
Cl18 0.00618 0.04471 -0.02933
Cl19 -0.00071 0.01347 0.00147
Cl20 -0.01037 0.02223 0.01665
Cl21 -0.00015 -0.00055 0.00011
Cl22 0.00024 -0.00307 0.00215
Cl23 0.00010 0.00010 0.00000
Cl24 0.00049 -0.00144 -0.00010
Se1 0.00050 -0.00041 -0.00085

Be5 moved by -0.00270 -0.01476 0.00002
Be1 0.00056 0.00025 -0.00165
Be2 0.00024 0.00011 -0.00156
Be3 -0.00047 0.00043 -0.00214
Be4 0.00487 0.02852 -0.01834
Be5 0.02554 0.11833 0.01020
Be6 -0.00864 0.00635 -0.00377
Si1 0.00109 -0.00282 0.00132
Si2 -0.00066 -0.00889 0.00106
Cl1 0.00075 -0.00098 0.00101
Cl2 0.00061 -0.00055 0.00040
Cl3 -0.00007 0.00029 0.00076
Cl4 -0.00049 0.00026 0.00098
Cl5 0.00067 0.00022 -0.00052
Cl6 0.00016 0.00005 -0.00034
Cl7 -0.00090 0.00185 0.00009
Cl8 -0.00040 0.00056 -0.00054
Cl9 -0.00026 -0.00058 0.00108
Cl10 0.00058 -0.00051 0.00111
Cl11 0.00030 -0.00268 0.00245
Cl12 0.00001 -0.00258 0.00244
Cl13 0.00070 0.00383 0.00017
Cl14 0.00074 0.00005 -0.00054
Cl15 0.00072 0.00097 0.00076
Cl16 -0.00001 0.00039 0.00106
Cl17 -0.02858 -0.06512 -0.00502
Cl18 -0.00611 -0.04523 0.03107
Cl19 0.00195 -0.01385 -0.00176
Cl20 0.00994 -0.02218 -0.01695
Cl21 0.00043 0.00154 -0.00029
Cl22 0.00017 0.00252 -0.00212
Cl23 -0.00154 0.00017 -0.00001
Cl24 -0.00054 0.00101 -0.00047
Se1 -0.00135 -0.00171 0.00005

Be5 moved by 0.00060 0.00328 0.01462
Be1 0.00080 0.00103 0.00581
Be2 0.00100 0.00160 0.00589
Be3 0.00217 0.00096 0.00525
Be4 0.01348 0.00954 0.02048
Be5 -0.02892 -0.03299 -0.16704
Be6 0.02252 -0.00073 0.01855
Si1 0.00015 -0.00104 -0.00406
Si2 -0.00213 0.00299 -0.00316
Cl1 -0.00258 0.00079 -0.00419
Cl2 -0.00231 -0.00096 -0.00388
Cl3 -0.00001 -0.00112 -0.00348
Cl4 -0.00042 -0.00076 -0.00258
Cl5 0.00227 0.00123 -0.00228
Cl6 -0.00030 -0.00039 0.00123
Cl7 -0.00071 0.00165 0.00003
Cl8 -0.00019 -0.00077 0.00123
Cl9 -0.00125 -0.00071 -0.00256
Cl10 -0.00050 -0.00035 -0.00250
Cl11 -0.00047 -0.00204 -0.00420
Cl12 -0.00271 -0.00096 -0.00345
Cl13 0.00027 -0.00124 -0.00041
Cl14 0.00265 0.00120 -0.00262
Cl15 0.00080 -0.00043 0.00007
Cl16 -0.00064 0.00009 -0.00110
Cl17 0.01364 0.02575 0.02066
Cl18 0.00032 -0.02627 0.04775
Cl19 0.01316 0.00103 0.01910
Cl20 -0.02721 0.02620 0.05125
Cl21 0.00054 0.00142 0.00124
Cl22 0.00010 -0.00118 0.00183
Cl23 -0.00041 0.00034 0.00031
Cl24 0.00117 -0.00068 0.00030
Se1 -0.00428 -0.00321 0.00653

Be5 moved by -0.00060 -0.00328 -0.01462
Be1 -0.00029 -0.00080 -0.00662
Be2 -0.00046 -0.00083 -0.00608
Be3 -0.00156 -0.00071 -0.00695
Be4 -0.01294 -0.00889 -0.02017
Be5 0.02574 0.03674 0.16914
Be6 -0.02262 0.00111 -0.01805
Si1 0.00030 0.00040 0.00424
Si2 0.00063 -0.00231 0.00308
Cl1 0.00230 -0.00094 0.00407
Cl2 0.00247 0.00085 0.00363
Cl3 0.00021 0.00098 0.00318
Cl4 -0.00038 0.00096 0.00334
Cl5 -0.00153 -0.00104 0.00154
Cl6 0.00119 -0.00014 -0.00209
Cl7 -0.00100 0.00165 0.00026
Cl8 -0.00019 0.00026 -0.00045
Cl9 0.00049 -0.00015 0.00336
Cl10 0.00114 -0.00031 0.00310
Cl11 0.00136 0.00138 0.00449
Cl12 0.00211 0.00127 0.00393
Cl13 -0.00021 0.00121 -0.00044
Cl14 -0.00281 -0.00217 0.00235
Cl15 0.00156 -0.00017 0.00000
Cl16 0.00052 0.00085 0.00360
Cl17 -0.01346 -0.02522 -0.02007
Cl18 -0.00023 0.02455 -0.04550
Cl19 -0.01248 -0.00128 -0.01948
Cl20 0.02893 -0.02873 -0.05568
Cl21 -0.00025 -0.00043 -0.00143
Cl22 0.00031 0.00063 -0.00178
Cl23 -0.00105 -0.00007 -0.00032
Cl24 -0.00123 0.00025 -0.00086
Se1 0.00343 0.00109 -0.00734

Be6 moved by 0.01500 -0.00001 -0.00003
Be1 0.00113 -0.00473 0.01433
Be2 0.00126 -0.00011 0.00038
Be3 0.00061 0.00011 -0.00007
Be4 0.00109 0.00084 0.00202
Be5 -0.01863 0.01247 0.02130
Be6 -0.12764 -0.00355 -0.02370
Si1 0.00304 -0.00020 -0.00098
Si2 -0.00183 -0.00029 0.00068
Cl1 0.01278 0.00100 0.00199
Cl2 0.02534 0.02627 0.00482
Cl3 -0.00127 0.00099 -0.00115
Cl4 -0.00073 0.00039 -0.00184
Cl5 0.00035 -0.00010 -0.00015
Cl6 -0.00007 0.00031 0.00042
Cl7 -0.00099 0.00176 -0.00003
Cl8 -0.00027 -0.00076 0.00093
Cl9 -0.00058 -0.00038 0.00003
Cl10 0.00016 -0.00028 -0.00003
Cl11 0.00032 -0.00061 -0.00080
Cl12 -0.00073 0.00017 -0.00019
Cl13 0.00043 0.00015 -0.00051
Cl14 0.00026 -0.00029 -0.00051
Cl15 0.00126 -0.00028 -0.00011
Cl16 -0.00056 0.00071 0.00052
Cl17 0.00079 -0.00227 -0.00249
Cl18 0.00134 -0.00084 -0.00320
Cl19 0.03093 -0.01316 -0.01999
Cl20 0.07342 -0.01653 0.00907
Cl21 -0.00032 0.00033 -0.00066
Cl22 0.00102 0.00003 -0.00049
Cl23 -0.00207 0.00027 -0.00005
Cl24 0.00010 -0.00013 -0.00048
Se1 0.00004 -0.00131 0.00092

Be6 moved by -0.01500 0.00001 0.00003
Be1 -0.00048 0.00498 -0.01516
Be2 -0.00070 0.00088 -0.00059
Be3 -0.00001 0.00014 -0.00164
Be4 -0.00080 -0.00026 -0.00197
Be5 0.01859 -0.01222 -0.02090
Be6 0.12190 0.00666 0.02149
Si1 -0.00255 -0.00042 0.00116
Si2 0.00033 0.00099 -0.00077
Cl1 -0.01300 -0.00158 -0.00155
Cl2 -0.02559 -0.02764 -0.00556
Cl3 0.00144 -0.00112 0.00086
Cl4 -0.00008 -0.00021 0.00260
Cl5 0.00039 0.00031 -0.00061
Cl6 0.00097 -0.00084 -0.00128
Cl7 -0.00073 0.00155 0.00031
Cl8 -0.00013 0.00024 -0.00015
Cl9 -0.00017 -0.00047 0.00078
Cl10 0.00048 -0.00038 0.00063
Cl11 0.00058 -0.00005 0.00110
Cl12 0.00013 0.00015 0.00066
Cl13 -0.00037 -0.00019 -0.00033
Cl14 -0.00041 -0.00067 0.00024
Cl15 0.00110 -0.00031 0.00018
Cl16 0.00043 0.00023 0.00197
Cl17 -0.00134 0.00182 0.00290
Cl18 -0.00146 0.00115 0.00300
Cl19 -0.03028 0.01323 0.02016
Cl20 -0.06778 0.01514 -0.00678
Cl21 0.00060 0.00065 0.00046
Cl22 -0.00061 -0.00060 0.00054
Cl23 0.00060 0.00000 0.00004
Cl24 -0.00015 -0.00031 -0.00008
Se1 -0.00090 -0.00083 -0.00170

Be6 moved by 0.00270 0.01476 -0.00002
Be1 -0.00429 -0.02841 0.01747
Be2 0.00093 0.00020 0.00112
Be3 0.00034 0.00047 0.00050
Be4 -0.00016 0.00017 0.00128
Be5 0.00874 -0.00603 0.00435
Be6 -0.02535 -0.11764 -0.00836
Si1 -0.00029 0.00894 -0.00132
Si2 -0.00069 0.00223 -0.00135
Cl1 0.00523 0.04620 -0.03164
Cl2 0.02834 0.06424 0.00536
Cl3 -0.00051 0.00249 -0.00233
Cl4 -0.00012 0.00264 -0.00177
Cl5 0.00006 -0.00073 0.00025
Cl6 0.00113 -0.00163 -0.00110
Cl7 -0.00066 0.00096 0.00021
Cl8 -0.00018 -0.00330 0.00245
Cl9 -0.00063 -0.00035 -0.00039
Cl10 0.00022 -0.00030 -0.00029
Cl11 0.00054 -0.00053 -0.00044
Cl12 -0.00015 -0.00017 -0.00062
Cl13 -0.00016 -0.00048 -0.00031
Cl14 -0.00020 -0.00061 -0.00011
Cl15 0.00101 -0.00042 0.00050
Cl16 -0.00054 0.00076 0.00025
Cl17 -0.00080 0.00030 -0.00031
Cl18 -0.00096 0.00109 -0.00115
Cl19 -0.00959 0.02164 0.01633
Cl20 -0.00211 0.01353 0.00128
Cl21 -0.00043 -0.00296 -0.00063
Cl22 0.00052 -0.00131 0.00027
Cl23 0.00004 -0.00118 0.00037
Cl24 0.00009 -0.00044 -0.00008
Se1 0.00062 0.00058 0.00020

Be6 moved by -0.00270 -0.01476 0.00002
Be1 0.00487 0.02879 -0.01820
Be2 -0.00041 0.00057 -0.00133
Be3 0.00026 -0.00022 -0.00223
Be4 0.00044 0.00039 -0.00127
Be5 -0.00862 0.00613 -0.00408
Be6 0.02977 0.12188 0.01291
Si1 0.00072 -0.00957 0.00149
Si2 -0.00081 -0.00156 0.00128
Cl1 -0.00575 -0.04545 0.02957
Cl2 -0.03139 -0.06918 -0.00767
Cl3 0.00073 -0.00264 0.00206
Cl4 -0.00068 -0.00244 0.00258
Cl5 0.00068 0.00093 -0.00100
Cl6 -0.00023 0.00110 0.00024
Cl7 -0.00106 0.00235 0.00007
Cl8 -0.00021 0.00278 -0.00167
Cl9 -0.00012 -0.00051 0.00120
Cl10 0.00042 -0.00036 0.00090
Cl11 0.00036 -0.00012 0.00075
Cl12 -0.00045 0.00048 0.00110
Cl13 0.00022 0.00046 -0.00054
Cl14 0.00005 -0.00036 -0.00015
Cl15 0.00135 -0.00018 -0.00043
Cl16 0.00042 0.00019 0.00225
Cl17 0.00028 -0.00071 0.00078
Cl18 0.00083 -0.00079 0.00103
Cl19 0.00999 -0.02197 -0.01652
Cl20 0.00083 -0.01342 -0.00146
Cl21 0.00073 0.00395 0.00043
Cl22 -0.00011 0.00075 -0.00023
Cl23 -0.00148 0.00145 -0.00038
Cl24 -0.00015 0.00000 -0.00049
Se1 -0.00148 -0.00273 -0.00100

Be6 moved by 0.00060 0.00328 0.01462
Be1 0.01367 0.00868 0.01951
Be2 0.00233 0.00107 0.00576
Be3 0.00097 0.00145 0.00523
Be4 0.00061 0.00131 0.00635
Be5 0.02275 -0.00083 0.01861
Be6 -0.02665 -0.03486 -0.16718
Si1 0.00076 0.00128 -0.00729
Si2 -0.00016 0.00196 0.00473
Cl1 0.00096 -0.02485 0.04488
Cl2 0.01334 0.02496 0.02036
Cl3 -0.00239 -0.00104 -0.00368
Cl4 -0.00142 -0.00145 -0.00379
Cl5 0.00177 0.00151 -0.00247
Cl6 -0.00030 0.00033 0.00213
Cl7 -0.00103 0.00195 0.00000
Cl8 -0.00023 -0.00210 0.00314
Cl9 -0.00121 -0.00054 -0.00249
Cl10 -0.00053 -0.00047 -0.00252
Cl11 0.00044 -0.00125 -0.00293
Cl12 -0.00038 -0.00095 -0.00307
Cl13 -0.00057 -0.00085 -0.00091
Cl14 0.00199 0.00073 -0.00227
Cl15 0.00147 -0.00133 -0.00239
Cl16 -0.00067 0.00064 -0.00064
Cl17 -0.00267 -0.00111 -0.00353
Cl18 -0.00256 0.00106 -0.00426
Cl19 -0.02863 0.02788 0.05440
Cl20 0.01265 0.00093 0.01910
Cl21 -0.00027 0.00055 0.00054
Cl22 -0.00002 -0.00023 -0.00177
Cl23 -0.00024 -0.00045 0.00131
Cl24 -0.00061 -0.00029 -0.00095
Se1 -0.00317 -0.00369 0.00611

Be6 moved by -0.00060 -0.00328 -0.01462
Be1 -0.01343 -0.00852 -0.02059
Be2 -0.00180 -0.00030 -0.00595
Be3 -0.00037 -0.00119 -0.00694
Be4 -0.00033 -0.00073 -0.00631
Be5 -0.02228 0.00106 -0.01800
Be6 0.03021 0.03180 0.16612
Si1 -0.00034 -0.00190 0.00746
Si2 -0.00133 -0.00126 -0.00481
Cl1 -0.00150 0.02673 -0.04731
Cl2 -0.01391 -0.02606 -0.02079
Cl3 0.00259 0.00091 0.00338
Cl4 0.00063 0.00165 0.00457
Cl5 -0.00103 -0.00131 0.00172
Cl6 0.00120 -0.00087 -0.00300
Cl7 -0.00068 0.00136 0.00028
Cl8 -0.00016 0.00158 -0.00236
Cl9 0.00046 -0.00032 0.00329
Cl10 0.00118 -0.00019 0.00313
Cl11 0.00046 0.00060 0.00323
Cl12 -0.00021 0.00126 0.00354
Cl13 0.00064 0.00082 0.00007
Cl14 -0.00213 -0.00169 0.00200
Cl15 0.00088 0.00074 0.00247
Cl16 0.00055 0.00030 0.00313
Cl17 0.00212 0.00068 0.00397
Cl18 0.00241 -0.00075 0.00410
Cl19 0.02689 -0.02565 -0.05048
Cl20 -0.01337 -0.00095 -0.01919
Cl21 0.00057 0.00043 -0.00073
Cl22 0.00043 -0.00033 0.00181
Cl23 -0.00120 0.00070 -0.00131
Cl24 0.00055 -0.00015 0.00039
Se1 0.00230 0.00155 -0.00689

Si1 moved by 0.01500 -0.00001 -0.00003
Be1 -0.00261 0.00050 -0.00166
Be2 -0.00074 0.00055 0.00086
Be3 0.00018 0.00000 -0.00066
Be4 -0.00070 0.00012 -0.00061
Be5 0.00275 -0.00128 0.00030
Be6 0.00292 -0.00082 0.00107
Si1 -0.38403 0.00284 -0.00354
Si2 0.00181 0.00137 0.00256
Cl1 0.00119 0.00004 0.00016
Cl2 0.00036 -0.00040 -0.00040
Cl3 0.00126 -0.00009 -0.00080
Cl4 0.00039 0.00009 0.00080
Cl5 0.00148 0.00054 -0.00050
Cl6 0.06537 -0.03845 -0.07509
Cl7 -0.00078 0.00197 0.00037
Cl8 0.02325 -0.00762 0.00942
Cl9 -0.00028 -0.00033 0.00022
Cl10 0.00038 -0.00033 -0.00008
Cl11 0.00049 -0.00024 0.00043
Cl12 -0.00007 0.00015 0.00016
Cl13 -0.00028 -0.00118 -0.00134
Cl14 0.00015 -0.00041 0.00020
Cl15 0.00110 -0.00052 -0.00051
Cl16 0.00300 0.00069 0.00256
Cl17 -0.00022 -0.00027 0.00032
Cl18 0.00000 0.00036 -0.00002
Cl19 -0.00105 0.00153 -0.00045
Cl20 -0.00224 0.00076 0.00023
Cl21 0.06493 0.08115 0.02263
Cl22 0.00040 -0.00021 -0.00105
Cl23 0.22624 -0.03846 0.04674
Cl24 -0.00168 -0.00007 -0.00046
Se1 -0.00301 -0.00200 -0.00188

Si1 moved by -0.01500 0.00001 0.00003
Be1 0.00309 -0.00026 0.00081
Be2 0.00127 0.00022 -0.00104
Be3 0.00042 0.00026 -0.00103
Be4 0.00097 0.00045 0.00064
Be5 -0.00257 0.00147 0.00004
Be6 -0.00267 0.00123 -0.00031
Si1 0.36722 0.00289 -0.00402
Si2 -0.00327 -0.00068 -0.00261
Cl1 -0.00150 -0.00016 -0.00027
Cl2 -0.00023 0.00026 0.00015
Cl3 -0.00105 -0.00004 0.00049
Cl4 -0.00119 0.00010 -0.00003
Cl5 -0.00073 -0.00034 -0.00026
Cl6 -0.06466 0.03921 0.07686
Cl7 -0.00093 0.00134 -0.00008
Cl8 -0.02332 0.00597 -0.00727
Cl9 -0.00047 -0.00052 0.00057
Cl10 0.00026 -0.00033 0.00068
Cl11 0.00041 -0.00041 -0.00013
Cl12 -0.00053 0.00016 0.00031
Cl13 0.00033 0.00114 0.00046
Cl14 -0.00029 -0.00055 -0.00046
Cl15 0.00126 -0.00007 0.00058
Cl16 -0.00310 0.00027 -0.00002
Cl17 -0.00031 -0.00015 0.00013
Cl18 -0.00013 -0.00005 -0.00013
Cl19 0.00163 -0.00175 -0.00007
Cl20 0.00157 -0.00080 -0.00019
Cl21 -0.06482 -0.08298 -0.02356
Cl22 0.00000 -0.00036 0.00106
Cl23 -0.21036 0.03500 -0.04225
Cl24 0.00161 -0.00036 -0.00011
Se1 0.00210 -0.00015 0.00105

Si1 moved by 0.00270 0.01476 -0.00002
Be1 0.00120 0.00889 -0.00019
Be2 -0.00051 0.00225 0.00089
Be3 -0.00014 0.00086 -0.00260
Be4 -0.00027 0.00187 -0.00246
Be5 -0.00144 0.00273 -0.00106
Be6 0.00072 0.00926 0.00003
Si1 -0.06212 -0.37064 0.00999
Si2 -0.00242 -0.00133 0.00252
Cl1 -0.00104 -0.00609 0.00024
Cl2 -0.00082 -0.00604 0.00044
Cl3 0.00067 -0.00147 -0.00137
Cl4 0.00057 -0.00105 -0.00034
Cl5 0.00292 0.00231 -0.00133
Cl6 -0.02634 0.05034 0.05388
Cl7 -0.00081 0.00203 0.00025
Cl8 -0.00281 0.10837 -0.10554
Cl9 -0.00027 -0.00096 0.00064
Cl10 0.00027 -0.00148 0.00103
Cl11 0.00060 -0.00026 0.00116
Cl12 -0.00001 0.00012 0.00116
Cl13 0.00017 0.00083 -0.00089
Cl14 0.00142 0.00036 -0.00119
Cl15 0.00160 -0.00040 -0.00082
Cl16 -0.00089 -0.00164 0.00297
Cl17 0.00001 -0.00202 0.00182
Cl18 0.00010 -0.00102 0.00090
Cl19 0.00211 -0.00128 -0.00056
Cl20 0.00032 -0.00213 -0.00049
Cl21 0.08934 0.18726 0.04499
Cl22 0.00051 0.00076 -0.00087
Cl23 0.00028 0.02267 -0.00228
Cl24 0.00054 -0.00007 -0.00097
Se1 -0.00344 -0.00305 0.00002

Si1 moved by -0.00270 -0.01476 0.00002
Be1 -0.00070 -0.00866 -0.00065
Be2 0.00105 -0.00149 -0.00110
Be3 0.00074 -0.00061 0.00090
Be4 0.00055 -0.00131 0.00251
Be5 0.00161 -0.00253 0.00146
Be6 -0.00052 -0.00884 0.00072
Si1 0.07374 0.38103 0.00043
Si2 0.00094 0.00200 -0.00264
Cl1 0.00073 0.00596 -0.00036
Cl2 0.00097 0.00591 -0.00070
Cl3 -0.00048 0.00134 0.00109
Cl4 -0.00137 0.00125 0.00111
Cl5 -0.00222 -0.00212 0.00063
Cl6 0.02676 -0.05155 -0.05433
Cl7 -0.00090 0.00127 0.00004
Cl8 0.00169 -0.10586 0.10052
Cl9 -0.00048 0.00011 0.00016
Cl10 0.00038 0.00082 -0.00043
Cl11 0.00030 -0.00040 -0.00086
Cl12 -0.00059 0.00019 -0.00069
Cl13 -0.00010 -0.00086 0.00006
Cl14 -0.00158 -0.00133 0.00093
Cl15 0.00075 -0.00018 0.00090
Cl16 0.00080 0.00258 -0.00042
Cl17 -0.00054 0.00160 -0.00140
Cl18 -0.00023 0.00133 -0.00107
Cl19 -0.00152 0.00104 0.00004
Cl20 -0.00094 0.00209 0.00050
Cl21 -0.09732 -0.20000 -0.04967
Cl22 -0.00010 -0.00131 0.00092
Cl23 -0.00341 -0.02206 0.00184
Cl24 -0.00060 -0.00036 0.00041
Se1 0.00260 0.00093 -0.00086

Si1 moved by 0.00060 0.00328 0.01462
Be1 -0.00115 0.00126 -0.00391
Be2 0.00059 -0.00070 0.00417
Be3 0.00126 -0.00044 0.00510
Be4 0.00128 0.00133 0.00467
Be5 -0.00060 -0.00050 -0.00399
Be6 -0.00082 0.00102 -0.00677
Si1 -0.01051 -0.08403 -0.37584
Si2 -0.00281 0.00197 0.01306
Cl1 0.00042 -0.00156 0.00248
Cl2 0.00003 -0.00016 0.00375
Cl3 0.00164 0.00024 -0.00087
Cl4 -0.00098 0.00023 0.00038
Cl5 0.00395 0.00103 -0.00404
Cl6 -0.08456 0.08166 0.17189
Cl7 0.00023 -0.00005 -0.00043
Cl8 0.00728 -0.07809 0.12453
Cl9 -0.00081 0.00019 -0.00218
Cl10 -0.00018 0.00098 -0.00224
Cl11 -0.00009 -0.00068 -0.00232
Cl12 -0.00049 -0.00032 -0.00235
Cl13 -0.00073 -0.00150 -0.00233
Cl14 0.00322 0.00118 -0.00337
Cl15 0.00266 -0.00236 -0.00556
Cl16 0.00099 -0.00047 -0.00354
Cl17 0.00007 0.00082 0.00015
Cl18 -0.00041 -0.00050 -0.00032
Cl19 0.00048 0.00058 0.00236
Cl20 -0.00018 -0.00139 0.00335
Cl21 0.04282 0.08543 0.04588
Cl22 0.00051 0.00142 -0.00455
Cl23 0.04396 -0.00482 0.03240
Cl24 0.00000 -0.00033 -0.00194
Se1 -0.00706 -0.00145 0.01238

Si1 moved by -0.00060 -0.00328 -0.01462
Be1 0.00167 -0.00101 0.00312
Be2 -0.00005 0.00147 -0.00433
Be3 -0.00066 0.00069 -0.00681
Be4 -0.00100 -0.00076 -0.00464
Be5 0.00074 0.00069 0.00431
Be6 0.00102 -0.00059 0.00751
Si1 0.02041 0.07460 0.37020
Si2 0.00134 -0.00125 -0.01314
Cl1 -0.00072 0.00141 -0.00262
Cl2 0.00012 0.00001 -0.00399
Cl3 -0.00145 -0.00038 0.00056
Cl4 0.00018 -0.00004 0.00037
Cl5 -0.00324 -0.00083 0.00334
Cl6 0.07832 -0.07644 -0.16288
Cl7 -0.00195 0.00336 0.00072
Cl8 -0.00803 0.08266 -0.12767
Cl9 0.00006 -0.00104 0.00297
Cl10 0.00082 -0.00165 0.00284
Cl11 0.00098 0.00002 0.00262
Cl12 -0.00010 0.00063 0.00283
Cl13 0.00077 0.00145 0.00148
Cl14 -0.00338 -0.00215 0.00311
Cl15 -0.00031 0.00176 0.00564
Cl16 -0.00111 0.00142 0.00606
Cl17 -0.00059 -0.00123 0.00030
Cl18 0.00028 0.00081 0.00018
Cl19 0.00013 -0.00082 -0.00286
Cl20 -0.00045 0.00133 -0.00330
Cl21 -0.04383 -0.08650 -0.04549
Cl22 -0.00011 -0.00199 0.00459
Cl23 -0.04608 0.00511 -0.03317
Cl24 -0.00006 -0.00011 0.00138
Se1 0.00626 -0.00066 -0.01323

Si2 moved by 0.01500 -0.00001 -0.00003
Be1 0.00019 0.00014 -0.00030
Be2 -0.00041 0.00024 -0.00038
Be3 0.00294 -0.00118 -0.00044
Be4 0.00274 -0.00063 0.00063
Be5 -0.00269 0.00052 -0.00124
Be6 -0.00098 0.00046 0.00096
Si1 0.00278 -0.00251 -0.00170
Si2 -0.38988 0.00046 -0.01252
Cl1 -0.00007 -0.00011 -0.00008
Cl2 0.00012 -0.00008 -0.00036
Cl3 0.00014 -0.00003 0.00005
Cl4 -0.00027 0.00010 0.00026
Cl5 0.00121 0.00030 0.00019
Cl6 -0.00025 0.00144 -0.00006
Cl7 0.00115 -0.00137 -0.00017
Cl8 -0.00046 -0.00032 0.00134
Cl9 -0.00034 -0.00049 0.00032
Cl10 0.00037 -0.00030 0.00023
Cl11 -0.00090 0.00142 -0.00011
Cl12 -0.00211 0.00094 0.00034
Cl13 0.06374 0.08069 0.02306
Cl14 0.00232 -0.00079 -0.00279
Cl15 0.07264 -0.03644 -0.06862
Cl16 0.00102 0.00025 0.00221
Cl17 0.00110 -0.00020 0.00053
Cl18 0.00027 -0.00012 -0.00035
Cl19 0.00146 -0.00022 -0.00076
Cl20 0.00054 -0.00006 0.00054
Cl21 0.00007 0.00099 0.00028
Cl22 0.02307 -0.00738 0.00864
Cl23 -0.00184 0.00053 -0.00044
Cl24 0.23308 -0.03679 0.05442
Se1 -0.01075 0.00053 -0.00368

Si2 moved by -0.01500 0.00001 0.00003
Be1 0.00033 0.00009 -0.00049
Be2 0.00095 0.00053 0.00019
Be3 -0.00231 0.00143 -0.00127
Be4 -0.00242 0.00120 -0.00059
Be5 0.00282 -0.00032 0.00154
Be6 0.00118 -0.00005 -0.00019
Si1 -0.00228 0.00184 0.00184
Si2 0.37127 0.00613 0.00362
Cl1 -0.00024 -0.00003 -0.00005
Cl2 0.00003 -0.00003 0.00009
Cl3 0.00005 -0.00011 -0.00036
Cl4 -0.00054 0.00009 0.00049
Cl5 -0.00045 -0.00010 -0.00093
Cl6 0.00111 -0.00195 -0.00077
Cl7 -0.00285 0.00465 0.00042
Cl8 0.00007 -0.00019 -0.00055
Cl9 -0.00041 -0.00037 0.00049
Cl10 0.00027 -0.00036 0.00038
Cl11 0.00179 -0.00205 0.00041
Cl12 0.00149 -0.00063 0.00014
Cl13 -0.06373 -0.08336 -0.02460
Cl14 -0.00245 -0.00019 0.00249
Cl15 -0.07085 0.03733 0.07173
Cl16 -0.00113 0.00070 0.00030
Cl17 -0.00162 -0.00021 -0.00007
Cl18 -0.00041 0.00041 0.00022
Cl19 -0.00084 -0.00002 0.00025
Cl20 -0.00118 0.00003 -0.00049
Cl21 0.00021 0.00001 -0.00047
Cl22 -0.02237 0.00565 -0.00719
Cl23 0.00037 -0.00026 0.00043
Cl24 -0.21563 0.03279 -0.04984
Se1 0.00979 -0.00266 0.00284

Si2 moved by 0.00270 0.01476 -0.00002
Be1 -0.00011 0.00089 -0.00208
Be2 -0.00024 0.00192 -0.00267
Be3 -0.00138 0.00269 -0.00244
Be4 0.00075 0.00942 -0.00052
Be5 0.00103 0.00915 0.00051
Be6 -0.00071 0.00226 0.00167
Si1 0.00167 -0.00255 0.00174
Si2 -0.06683 -0.37055 0.01770
Cl1 -0.00011 -0.00060 0.00008
Cl2 0.00000 -0.00151 0.00056
Cl3 0.00025 -0.00003 0.00088
Cl4 -0.00011 0.00005 0.00130
Cl5 0.00057 0.00030 -0.00143
Cl6 0.00072 0.00032 -0.00048
Cl7 -0.00145 0.00252 -0.00024
Cl8 -0.00044 0.00046 -0.00050
Cl9 -0.00009 -0.00216 0.00206
Cl10 0.00066 -0.00175 0.00141
Cl11 0.00247 -0.00139 -0.00002
Cl12 0.00028 -0.00190 -0.00018
Cl13 0.08892 0.18867 0.04676
Cl14 0.00011 -0.00046 -0.00089
Cl15 -0.02508 0.04476 0.04535
Cl16 -0.00055 0.00035 0.00020
Cl17 -0.00108 -0.00658 0.00066
Cl18 -0.00096 -0.00580 0.00042
Cl19 0.00089 -0.00185 -0.00166
Cl20 0.00076 -0.00133 -0.00082
Cl21 0.00007 0.00091 -0.00028
Cl22 -0.00254 0.11247 -0.10857
Cl23 -0.00192 0.00116 -0.00052
Cl24 0.00327 0.02148 -0.00224
Se1 0.00120 -0.00131 0.00425

Si2 moved by -0.00270 -0.01476 0.00002
Be1 0.00062 -0.00066 0.00128
Be2 0.00079 -0.00116 0.00250
Be3 0.00199 -0.00243 0.00079
Be4 -0.00048 -0.00884 0.00055
Be5 -0.00088 -0.00896 -0.00020
Be6 0.00092 -0.00186 -0.00093
Si1 -0.00126 0.00193 -0.00159
Si2 0.07627 0.38233 -0.00681
Cl1 -0.00020 0.00046 -0.00020
Cl2 0.00014 0.00140 -0.00082
Cl3 -0.00006 -0.00011 -0.00119
Cl4 -0.00070 0.00014 -0.00054
Cl5 0.00017 -0.00010 0.00070
Cl6 0.00019 -0.00086 -0.00035
Cl7 -0.00026 0.00080 0.00053
Cl8 0.00006 -0.00098 0.00129
Cl9 -0.00066 0.00132 -0.00129
Cl10 -0.00002 0.00110 -0.00083
Cl11 -0.00159 0.00074 0.00031
Cl12 -0.00085 0.00221 0.00062
Cl13 -0.09700 -0.20265 -0.05228
Cl14 -0.00026 -0.00049 0.00062
Cl15 0.02712 -0.04600 -0.04505
Cl16 0.00045 0.00059 0.00232
Cl17 0.00054 0.00617 -0.00020
Cl18 0.00083 0.00610 -0.00057
Cl19 -0.00030 0.00162 0.00117
Cl20 -0.00140 0.00130 0.00087
Cl21 0.00023 0.00008 0.00009
Cl22 0.00227 -0.10981 0.10260
Cl23 0.00049 -0.00089 0.00055
Cl24 -0.00508 -0.02162 0.00118
Se1 -0.00211 -0.00086 -0.00513

Si2 moved by 0.00060 0.00328 0.01462
Be1 0.00135 -0.00061 0.00572
Be2 0.00123 0.00151 0.00381
Be3 -0.00040 -0.00074 -0.00595
Be4 -0.00066 0.00079 -0.00762
Be5 -0.00120 0.00131 -0.00262
Be6 0.00064 -0.00076 0.00574
Si1 0.00307 0.00129 0.01297
Si2 -0.02064 -0.07406 -0.36527
Cl1 -0.00068 0.00068 -0.00296
Cl2 -0.00049 0.00105 -0.00307
Cl3 -0.00046 -0.00035 -0.00250
Cl4 -0.00051 -0.00040 -0.00211
Cl5 0.00263 0.00121 -0.00347
Cl6 0.00060 -0.00186 -0.00540
Cl7 -0.00124 0.00077 -0.00084
Cl8 -0.00081 0.00156 -0.00346
Cl9 -0.00002 0.00051 0.00070
Cl10 0.00031 -0.00145 0.00056
Cl11 0.00070 0.00057 0.00314
Cl12 -0.00033 -0.00090 0.00389
Cl13 0.04285 0.08653 0.04696
Cl14 0.00137 -0.00061 -0.00284
Cl15 -0.08462 0.07123 0.15123
Cl16 -0.00263 -0.00086 -0.00423
Cl17 0.00029 -0.00198 0.00281
Cl18 0.00002 0.00032 0.00346
Cl19 0.00185 0.00004 -0.00146
Cl20 -0.00103 0.00011 -0.00046
Cl21 -0.00106 -0.00129 -0.00198
Cl22 0.00755 -0.07908 0.12394
Cl23 -0.00259 0.00028 -0.00212
Cl24 0.05290 -0.00630 0.03518
Se1 0.00198 0.00150 0.01829

Si2 moved by -0.00060 -0.00328 -0.01462
Be1 -0.00084 0.00084 -0.00651
Be2 -0.00068 -0.00073 -0.00400
Be3 0.00098 0.00099 0.00422
Be4 0.00093 -0.00020 0.00764
Be5 0.00136 -0.00110 0.00297
Be6 -0.00043 0.00118 -0.00496
Si1 -0.00268 -0.00193 -0.01283
Si2 0.02806 0.06702 0.36055
Cl1 0.00037 -0.00082 0.00282
Cl2 0.00063 -0.00117 0.00281
Cl3 0.00065 0.00021 0.00219
Cl4 -0.00029 0.00060 0.00287
Cl5 -0.00189 -0.00101 0.00273
Cl6 0.00030 0.00133 0.00455
Cl7 -0.00047 0.00251 0.00112
Cl8 0.00043 -0.00209 0.00424
Cl9 -0.00072 -0.00135 0.00010
Cl10 0.00034 0.00079 0.00006
Cl11 0.00020 -0.00123 -0.00283
Cl12 -0.00026 0.00119 -0.00341
Cl13 -0.04414 -0.08879 -0.04726
Cl14 -0.00153 -0.00036 0.00257
Cl15 0.08014 -0.06684 -0.14242
Cl16 0.00253 0.00182 0.00678
Cl17 -0.00083 0.00155 -0.00236
Cl18 -0.00014 -0.00004 -0.00359
Cl19 -0.00125 -0.00028 0.00094
Cl20 0.00038 -0.00015 0.00049
Cl21 0.00136 0.00229 0.00179
Cl22 -0.00742 0.08359 -0.12768
Cl23 0.00117 -0.00002 0.00213
Cl24 -0.05336 0.00579 -0.03658
Se1 -0.00290 -0.00361 -0.01915

Cl1 moved by 0.01500 -0.00001 -0.00003
Be1 0.02645 0.02681 0.00702
Be2 0.00120 -0.00036 -0.00240
Be3 0.00014 0.00002 -0.00170
Be4 -0.00006 0.00008 -0.00081
Be5 0.00155 -0.00109 -0.00211
Be6 0.01301 0.00364 0.00010
Si1 0.00156 -0.00147 0.00087
Si2 -0.00066 0.00038 -0.00058
Cl1 -0.05553 -0.04217 -0.01570
Cl2 -0.00285 0.01251 -0.00491
Cl3 0.01222 0.00548 0.00632
Cl4 -0.00169 0.00083 0.00158
Cl5 0.00117 -0.00055 0.00048
Cl6 0.00024 -0.00018 -0.00060
Cl7 -0.00074 0.00164 -0.00020
Cl8 -0.00042 0.00022 -0.00011
Cl9 -0.00029 -0.00047 0.00108
Cl10 0.00038 0.00023 0.00105
Cl11 0.00051 -0.00018 0.00059
Cl12 -0.00024 0.00026 0.00065
Cl13 0.00002 0.00001 -0.00035
Cl14 0.00000 -0.00039 -0.00014
Cl15 0.00113 -0.00025 0.00021
Cl16 -0.00003 0.00060 0.00108
Cl17 -0.00021 -0.00001 0.00073
Cl18 -0.00018 0.00028 0.00068
Cl19 -0.00187 0.00016 -0.00273
Cl20 0.00420 -0.00509 0.01012
Cl21 0.00262 0.00026 -0.00028
Cl22 0.00011 -0.00035 0.00028
Cl23 -0.00103 0.00069 -0.00002
Cl24 0.00002 -0.00023 -0.00020
Se1 -0.00074 -0.00130 0.00000

Cl1 moved by -0.01500 0.00001 0.00003
Be1 -0.02632 -0.02798 -0.00844
Be2 -0.00070 0.00114 0.00223
Be3 0.00047 0.00024 0.00000
Be4 0.00034 0.00049 0.00085
Be5 -0.00136 0.00128 0.00247
Be6 -0.01277 -0.00288 0.00026
Si1 -0.00113 0.00081 -0.00069
Si2 -0.00083 0.00032 0.00051
Cl1 0.05551 0.04313 0.01666
Cl2 0.00314 -0.01254 0.00460
Cl3 -0.01217 -0.00584 -0.00684
Cl4 0.00093 -0.00057 -0.00074
Cl5 -0.00045 0.00078 -0.00126
Cl6 0.00065 -0.00035 -0.00026
Cl7 -0.00098 0.00168 0.00048
Cl8 0.00004 -0.00073 0.00089
Cl9 -0.00046 -0.00038 -0.00028
Cl10 0.00027 -0.00089 -0.00045
Cl11 0.00039 -0.00047 -0.00029
Cl12 -0.00035 0.00005 -0.00018
Cl13 0.00004 -0.00004 -0.00050
Cl14 -0.00014 -0.00057 -0.00012
Cl15 0.00123 -0.00035 -0.00015
Cl16 -0.00010 0.00034 0.00140
Cl17 -0.00032 -0.00041 -0.00028
Cl18 0.00004 0.00003 -0.00084
Cl19 0.00248 -0.00040 0.00214
Cl20 -0.00480 0.00496 -0.00993
Cl21 -0.00234 0.00085 0.00014
Cl22 0.00030 -0.00021 -0.00024
Cl23 -0.00042 -0.00043 0.00001
Cl24 -0.00008 -0.00020 -0.00037
Se1 -0.00012 -0.00085 -0.00077

Cl1 moved by 0.00270 0.01476 -0.00002
Be1 0.03230 0.06783 0.01215
Be2 -0.00164 0.00091 -0.00165
Be3 0.00025 0.00014 -0.00130
Be4 0.00016 0.00036 -0.00030
Be5 -0.00051 0.00097 0.00046
Be6 0.00375 0.04595 -0.03493
Si1 0.00059 -0.00661 0.00009
Si2 -0.00077 -0.00017 0.00074
Cl1 -0.05038 -0.15570 0.02754
Cl2 0.01145 0.03238 -0.01446
Cl3 0.00597 0.00129 0.00387
Cl4 0.00237 0.00606 0.00932
Cl5 0.00023 0.00211 -0.00290
Cl6 -0.00007 0.00074 0.00029
Cl7 -0.00090 0.00225 -0.00044
Cl8 -0.00018 0.00125 -0.00064
Cl9 -0.00010 -0.00070 0.00105
Cl10 0.00072 0.00026 0.00081
Cl11 0.00047 -0.00023 0.00034
Cl12 -0.00032 0.00020 0.00042
Cl13 0.00005 0.00007 -0.00049
Cl14 0.00069 0.00021 -0.00069
Cl15 0.00125 -0.00037 -0.00039
Cl16 0.00025 0.00124 0.00103
Cl17 -0.00032 -0.00053 0.00027
Cl18 0.00001 0.00006 -0.00014
Cl19 -0.00027 -0.00263 -0.00002
Cl20 -0.00227 -0.00139 -0.00286
Cl21 0.00042 0.00440 0.00089
Cl22 0.00014 0.00017 -0.00018
Cl23 -0.00096 0.00314 0.00105
Cl24 -0.00012 -0.00014 -0.00042
Se1 -0.00229 -0.00353 0.00148

Cl1 moved by -0.00270 -0.01476 0.00002
Be1 -0.03512 -0.07240 -0.01502
Be2 0.00216 -0.00015 0.00141
Be3 0.00035 0.00012 -0.00040
Be4 0.00012 0.00022 0.00034
Be5 0.00069 -0.00075 -0.00006
Be6 -0.00333 -0.04640 0.03779
Si1 -0.00009 0.00589 0.00010
Si2 -0.00072 0.00087 -0.00082
Cl1 0.05360 0.16179 -0.02780
Cl2 -0.01166 -0.03338 0.01462
Cl3 -0.00575 -0.00136 -0.00415
Cl4 -0.00321 -0.00589 -0.00864
Cl5 0.00050 -0.00188 0.00209
Cl6 0.00095 -0.00126 -0.00114
Cl7 -0.00082 0.00106 0.00071
Cl8 -0.00021 -0.00174 0.00140
Cl9 -0.00065 -0.00016 -0.00024
Cl10 -0.00008 -0.00091 -0.00020
Cl11 0.00043 -0.00043 -0.00004
Cl12 -0.00028 0.00011 0.00005
Cl13 0.00001 -0.00010 -0.00036
Cl14 -0.00082 -0.00117 0.00041
Cl15 0.00111 -0.00023 0.00045
Cl16 -0.00037 -0.00025 0.00142
Cl17 -0.00021 0.00009 0.00018
Cl18 -0.00015 0.00025 -0.00003
Cl19 0.00088 0.00240 -0.00066
Cl20 0.00155 0.00142 0.00279
Cl21 -0.00010 -0.00334 -0.00106
Cl22 0.00027 -0.00074 0.00022
Cl23 -0.00052 -0.00276 -0.00100
Cl24 0.00007 -0.00030 -0.00014
Se1 0.00139 0.00136 -0.00220

Cl1 moved by 0.00060 0.00328 0.01462
Be1 0.01315 0.02190 0.02175
Be2 -0.00293 0.00056 -0.00378
Be3 -0.00003 -0.00044 -0.00375
Be4 -0.00023 -0.00042 -0.00287
Be5 -0.00312 -0.00023 -0.00365
Be6 0.00281 -0.02124 0.04639
Si1 0.00051 -0.00145 0.00257
Si2 -0.00077 0.00037 -0.00279
Cl1 -0.02733 -0.00331 -0.10051
Cl2 -0.00182 -0.00603 -0.00671
Cl3 0.00720 0.00405 0.00280
Cl4 0.00339 0.01184 0.01093
Cl5 0.00111 -0.00175 0.00176
Cl6 0.00061 -0.00039 -0.00110
Cl7 -0.00085 0.00126 0.00097
Cl8 -0.00024 0.00034 -0.00071
Cl9 0.00020 -0.00055 0.00196
Cl10 0.00116 0.00024 0.00188
Cl11 0.00049 0.00016 0.00162
Cl12 -0.00027 0.00066 0.00175
Cl13 0.00016 0.00015 -0.00010
Cl14 -0.00049 -0.00057 0.00047
Cl15 0.00096 0.00007 0.00119
Cl16 -0.00028 0.00014 0.00123
Cl17 0.00039 0.00022 0.00168
Cl18 0.00074 -0.00005 0.00193
Cl19 -0.00074 -0.00290 0.01722
Cl20 0.00649 -0.00523 0.00745
Cl21 -0.00001 0.00198 0.00020
Cl22 0.00022 -0.00073 0.00103
Cl23 -0.00123 0.00176 0.00043
Cl24 0.00025 -0.00027 0.00011
Se1 0.00050 -0.00012 -0.00137

Cl1 moved by -0.00060 -0.00328 -0.01462
Be1 -0.01351 -0.02300 -0.02275
Be2 0.00350 0.00019 0.00357
Be3 0.00063 0.00070 0.00204
Be4 0.00051 0.00099 0.00290
Be5 0.00325 0.00043 0.00401
Be6 -0.00240 0.01943 -0.04323
Si1 -0.00007 0.00081 -0.00239
Si2 -0.00072 0.00032 0.00271
Cl1 0.02774 0.00686 0.09807
Cl2 0.00207 0.00620 0.00632
Cl3 -0.00706 -0.00421 -0.00306
Cl4 -0.00425 -0.01197 -0.01039
Cl5 -0.00040 0.00200 -0.00255
Cl6 0.00028 -0.00015 0.00023
Cl7 -0.00085 0.00207 -0.00074
Cl8 -0.00015 -0.00085 0.00149
Cl9 -0.00095 -0.00030 -0.00115
Cl10 -0.00052 -0.00090 -0.00127
Cl11 0.00041 -0.00081 -0.00131
Cl12 -0.00033 -0.00034 -0.00127
Cl13 -0.00010 -0.00018 -0.00074
Cl14 0.00034 -0.00040 -0.00074
Cl15 0.00139 -0.00066 -0.00112
Cl16 0.00016 0.00080 0.00127
Cl17 -0.00092 -0.00065 -0.00123
Cl18 -0.00087 0.00036 -0.00208
Cl19 0.00127 0.00256 -0.01728
Cl20 -0.00706 0.00510 -0.00739
Cl21 0.00031 -0.00096 -0.00040
Cl22 0.00019 0.00016 -0.00098
Cl23 -0.00023 -0.00143 -0.00041
Cl24 -0.00031 -0.00016 -0.00068
Se1 -0.00137 -0.00202 0.00056

Cl2 moved by 0.01500 -0.00001 -0.00003
Be1 0.01282 0.00333 -0.00086
Be2 0.00165 -0.00075 -0.00239
Be3 0.00010 -0.00009 -0.00168
Be4 -0.00003 0.00020 -0.00091
Be5 0.00117 -0.00066 -0.00216
Be6 0.02575 0.02650 0.00779
Si1 0.00053 -0.00128 0.00024
Si2 -0.00070 0.00028 -0.00061
Cl1 -0.00322 0.01218 -0.00466
Cl2 -0.05577 -0.04153 -0.01541
Cl3 0.00498 -0.00497 0.00996
Cl4 -0.00248 0.00036 -0.00183
Cl5 0.00027 0.00020 -0.00054
Cl6 0.00081 -0.00070 -0.00012
Cl7 -0.00087 0.00166 0.00008
Cl8 0.00322 -0.00094 -0.00006
Cl9 -0.00047 -0.00032 0.00118
Cl10 0.00037 -0.00009 0.00078
Cl11 0.00050 -0.00021 0.00059
Cl12 -0.00024 0.00029 0.00068
Cl13 0.00004 0.00005 -0.00034
Cl14 -0.00024 -0.00056 0.00003
Cl15 0.00114 -0.00021 0.00026
Cl16 0.00017 0.00032 0.00149
Cl17 -0.00018 0.00023 0.00105
Cl18 0.00000 0.00010 0.00061
Cl19 -0.00106 0.00046 0.00077
Cl20 0.01232 0.00601 0.00704
Cl21 0.00012 0.00099 0.00001
Cl22 0.00021 -0.00028 0.00006
Cl23 -0.00047 0.00079 -0.00010
Cl24 0.00001 -0.00021 -0.00021
Se1 -0.00050 -0.00114 -0.00075

Cl2 moved by -0.01500 0.00001 0.00003
Be1 -0.01235 -0.00342 0.00042
Be2 -0.00115 0.00153 0.00219
Be3 0.00050 0.00034 -0.00003
Be4 0.00030 0.00037 0.00093
Be5 -0.00099 0.00084 0.00248
Be6 -0.02518 -0.02475 -0.00645
Si1 -0.00007 0.00065 -0.00006
Si2 -0.00079 0.00044 0.00049
Cl1 0.00277 -0.01241 0.00458
Cl2 0.05567 0.04040 0.01413
Cl3 -0.00485 0.00493 -0.01042
Cl4 0.00167 -0.00018 0.00267
Cl5 0.00047 -0.00001 -0.00021
Cl6 0.00010 0.00015 -0.00074
Cl7 -0.00085 0.00165 0.00020
Cl8 -0.00360 0.00031 0.00079
Cl9 -0.00027 -0.00054 -0.00038
Cl10 0.00028 -0.00057 -0.00017
Cl11 0.00039 -0.00044 -0.00028
Cl12 -0.00036 0.00003 -0.00020
Cl13 0.00002 -0.00008 -0.00050
Cl14 0.00009 -0.00040 -0.00029
Cl15 0.00121 -0.00038 -0.00018
Cl16 -0.00030 0.00062 0.00100
Cl17 -0.00035 -0.00065 -0.00059
Cl18 -0.00013 0.00021 -0.00075
Cl19 0.00162 -0.00076 -0.00135
Cl20 -0.01282 -0.00582 -0.00678
Cl21 0.00017 -0.00001 -0.00020
Cl22 0.00021 -0.00030 0.00000
Cl23 -0.00099 -0.00053 0.00009
Cl24 -0.00006 -0.00022 -0.00035
Se1 -0.00036 -0.00099 -0.00005

Cl2 moved by 0.00270 0.01476 -0.00002
Be1 0.00346 0.04496 -0.03531
Be2 -0.00034 0.00122 0.00013
Be3 0.00031 0.00019 -0.00119
Be4 0.00014 0.00040 -0.00050
Be5 -0.00173 0.00082 -0.00124
Be6 0.03288 0.06902 0.01341
Si1 -0.00004 -0.00637 0.00137
Si2 -0.00076 -0.00110 0.00129
Cl1 0.01181 0.03320 -0.01465
Cl2 -0.05197 -0.15509 0.02689
Cl3 -0.00191 -0.00132 -0.00317
Cl4 -0.00091 -0.00239 0.00064
Cl5 0.00063 0.00061 -0.00083
Cl6 -0.00039 0.00110 -0.00067
Cl7 -0.00103 0.00222 0.00022
Cl8 -0.00041 0.00309 -0.00032
Cl9 -0.00029 -0.00050 0.00036
Cl10 0.00028 -0.00060 0.00035
Cl11 0.00043 -0.00027 0.00035
Cl12 -0.00029 0.00021 0.00045
Cl13 0.00018 0.00038 -0.00055
Cl14 0.00005 -0.00042 -0.00023
Cl15 0.00135 -0.00024 -0.00051
Cl16 0.00036 0.00019 0.00183
Cl17 0.00019 0.00005 0.00080
Cl18 0.00015 -0.00020 0.00055
Cl19 0.00297 0.00597 0.00873
Cl20 0.00577 0.00108 0.00420
Cl21 0.00077 0.00263 0.00015
Cl22 0.00003 0.00081 -0.00070
Cl23 -0.00026 0.00265 -0.00067
Cl24 -0.00020 -0.00004 -0.00048
Se1 -0.00124 -0.00226 -0.00072

Cl2 moved by -0.00270 -0.01476 0.00002
Be1 -0.00315 -0.04386 0.03246
Be2 0.00086 -0.00047 -0.00038
Be3 0.00028 0.00006 -0.00053
Be4 0.00014 0.00017 0.00053
Be5 0.00190 -0.00061 0.00163
Be6 -0.02948 -0.06393 -0.01070
Si1 0.00051 0.00580 -0.00118
Si2 -0.00073 0.00182 -0.00141
Cl1 -0.01176 -0.03247 0.01411
Cl2 0.04877 0.14883 -0.02702
Cl3 0.00218 0.00112 0.00297
Cl4 0.00009 0.00257 0.00029
Cl5 0.00011 -0.00041 0.00009
Cl6 0.00131 -0.00166 -0.00019
Cl7 -0.00069 0.00107 0.00005
Cl8 -0.00001 -0.00365 0.00109
Cl9 -0.00046 -0.00035 0.00046
Cl10 0.00037 -0.00004 0.00026
Cl11 0.00047 -0.00038 -0.00004
Cl12 -0.00031 0.00011 0.00003
Cl13 -0.00012 -0.00042 -0.00029
Cl14 -0.00019 -0.00054 -0.00004
Cl15 0.00100 -0.00036 0.00059
Cl16 -0.00050 0.00075 0.00064
Cl17 -0.00073 -0.00048 -0.00036
Cl18 -0.00028 0.00051 -0.00071
Cl19 -0.00234 -0.00619 -0.00916
Cl20 -0.00646 -0.00118 -0.00419
Cl21 -0.00049 -0.00166 -0.00035
Cl22 0.00038 -0.00140 0.00076
Cl23 -0.00124 -0.00249 0.00069
Cl24 0.00015 -0.00040 -0.00008
Se1 0.00039 0.00014 -0.00004

Cl2 moved by 0.00060 0.00328 0.01462
Be1 0.00242 -0.01682 0.03995
Be2 -0.00298 -0.00001 -0.00387
Be3 -0.00005 -0.00064 -0.00363
Be4 -0.00021 -0.00026 -0.00301
Be5 -0.00300 0.00021 -0.00377
Be6 0.01257 0.02117 0.02229
Si1 -0.00011 -0.00104 0.00413
Si2 -0.00098 0.00074 -0.00284
Cl1 -0.00224 -0.00648 -0.00647
Cl2 -0.02603 -0.00639 -0.09209
Cl3 0.00724 -0.00518 0.00743
Cl4 -0.00123 -0.00282 0.01689
Cl5 0.00010 -0.00003 -0.00022
Cl6 0.00156 -0.00127 -0.00121
Cl7 -0.00062 0.00144 -0.00006
Cl8 -0.00050 0.00178 -0.00075
Cl9 0.00043 -0.00060 0.00239
Cl10 0.00091 0.00022 0.00162
Cl11 0.00047 0.00021 0.00171
Cl12 -0.00025 0.00062 0.00169
Cl13 0.00019 0.00011 -0.00011
Cl14 -0.00048 -0.00058 0.00040
Cl15 0.00090 0.00005 0.00143
Cl16 -0.00002 0.00026 0.00159
Cl17 0.00065 0.00028 0.00197
Cl18 0.00051 0.00003 0.00152
Cl19 0.00393 0.01195 0.01026
Cl20 0.00734 0.00449 0.00308
Cl21 0.00014 0.00057 -0.00040
Cl22 0.00019 -0.00132 0.00206
Cl23 -0.00100 0.00031 -0.00068
Cl24 0.00034 -0.00031 0.00012
Se1 -0.00020 -0.00072 -0.00141

Cl2 moved by -0.00060 -0.00328 -0.01462
Be1 -0.00210 0.01918 -0.04306
Be2 0.00355 0.00077 0.00366
Be3 0.00065 0.00089 0.00192
Be4 0.00048 0.00083 0.00304
Be5 0.00313 0.00000 0.00413
Be6 -0.01151 -0.01946 -0.02132
Si1 0.00054 0.00043 -0.00393
Si2 -0.00052 -0.00004 0.00275
Cl1 0.00182 0.00603 0.00648
Cl2 0.02554 0.00267 0.09401
Cl3 -0.00712 0.00514 -0.00776
Cl4 0.00049 0.00312 -0.01655
Cl5 0.00064 0.00022 -0.00052
Cl6 -0.00065 0.00071 0.00034
Cl7 -0.00110 0.00186 0.00034
Cl8 0.00010 -0.00232 0.00153
Cl9 -0.00119 -0.00025 -0.00159
Cl10 -0.00026 -0.00089 -0.00101
Cl11 0.00043 -0.00087 -0.00140
Cl12 -0.00034 -0.00031 -0.00121
Cl13 -0.00013 -0.00014 -0.00073
Cl14 0.00032 -0.00039 -0.00065
Cl15 0.00145 -0.00064 -0.00135
Cl16 -0.00011 0.00068 0.00090
Cl17 -0.00118 -0.00071 -0.00152
Cl18 -0.00064 0.00028 -0.00167
Cl19 -0.00327 -0.01188 -0.01057
Cl20 -0.00793 -0.00449 -0.00309
Cl21 0.00015 0.00041 0.00020
Cl22 0.00021 0.00072 -0.00194
Cl23 -0.00044 -0.00003 0.00067
Cl24 -0.00039 -0.00013 -0.00068
Se1 -0.00064 -0.00140 0.00059

Cl3 moved by 0.01500 -0.00001 -0.00003
Be1 0.07396 -0.01398 0.01358
Be2 0.03175 -0.01604 -0.02784
Be3 -0.00006 0.00036 -0.00184
Be4 -0.00002 0.00042 -0.00004
Be5 -0.00036 0.00034 0.00002
Be6 -0.00124 -0.00016 -0.00203
Si1 0.00138 0.00005 0.00154
Si2 -0.00070 0.00050 -0.00065
Cl1 0.01206 0.00370 0.00598
Cl2 0.00497 -0.00303 0.00769
Cl3 -0.14893 0.04053 0.01394
Cl4 0.03039 -0.01517 -0.01320
Cl5 -0.00019 0.00128 -0.00051
Cl6 0.00055 -0.00059 -0.00090
Cl7 -0.00085 0.00064 -0.00023
Cl8 -0.00054 0.00022 -0.00067
Cl9 -0.00260 -0.00046 0.00005
Cl10 -0.00115 0.00285 0.00317
Cl11 0.00064 -0.00051 0.00015
Cl12 -0.00022 0.00013 0.00055
Cl13 0.00004 -0.00002 -0.00034
Cl14 -0.00084 -0.00100 0.00018
Cl15 0.00110 -0.00026 0.00030
Cl16 -0.00054 0.00037 0.00060
Cl17 -0.00020 -0.00021 0.00028
Cl18 0.00000 0.00011 -0.00004
Cl19 0.00049 0.00007 0.00049
Cl20 0.00096 -0.00036 0.00004
Cl21 -0.00031 0.00058 -0.00015
Cl22 0.00024 -0.00047 0.00023
Cl23 -0.00120 0.00019 -0.00018
Cl24 0.00001 -0.00024 -0.00021
Se1 0.00142 0.00016 0.00006

Cl3 moved by -0.01500 0.00001 0.00003
Be1 -0.06722 0.01293 -0.01222
Be2 -0.03121 0.01629 0.02674
Be3 0.00064 -0.00012 0.00010
Be4 0.00029 0.00015 0.00005
Be5 0.00053 -0.00016 0.00030
Be6 0.00148 0.00060 0.00278
Si1 -0.00095 -0.00070 -0.00137
Si2 -0.00078 0.00021 0.00055
Cl1 -0.01233 -0.00376 -0.00595
Cl2 -0.00486 0.00290 -0.00794
Cl3 0.14237 -0.03863 -0.01560
Cl4 -0.03066 0.01496 0.01363
Cl5 0.00090 -0.00110 -0.00022
Cl6 0.00035 0.00005 0.00004
Cl7 -0.00089 0.00269 0.00053
Cl8 0.00015 -0.00073 0.00145
Cl9 0.00183 -0.00039 0.00090
Cl10 0.00183 -0.00341 -0.00246
Cl11 0.00027 -0.00014 0.00017
Cl12 -0.00037 0.00019 -0.00005
Cl13 0.00002 -0.00002 -0.00050
Cl14 0.00069 0.00004 -0.00044
Cl15 0.00125 -0.00034 -0.00022
Cl16 0.00041 0.00056 0.00189
Cl17 -0.00033 -0.00022 0.00019
Cl18 -0.00013 0.00020 -0.00010
Cl19 0.00011 -0.00031 -0.00099
Cl20 -0.00163 0.00034 0.00002
Cl21 0.00061 0.00042 -0.00004
Cl22 0.00017 -0.00010 -0.00018
Cl23 -0.00024 0.00008 0.00018
Cl24 -0.00006 -0.00019 -0.00035
Se1 -0.00224 -0.00231 -0.00087

Cl3 moved by 0.00270 0.01476 -0.00002
Be1 -0.00215 0.01326 0.00030
Be2 -0.00774 0.02150 0.01771
Be3 0.00037 0.00235 -0.00315
Be4 -0.00016 0.00015 -0.00080
Be5 0.00004 -0.00023 -0.00083
Be6 0.00091 0.00253 -0.00161
Si1 0.00040 -0.00166 0.00098
Si2 -0.00070 0.00041 -0.00044
Cl1 0.00766 0.00090 0.00491
Cl2 -0.00394 -0.00091 -0.00367
Cl3 0.01288 -0.04652 -0.02779
Cl4 -0.00980 -0.00297 0.00357
Cl5 0.00334 0.00423 -0.00249
Cl6 0.00044 -0.00007 -0.00048
Cl7 -0.00103 0.00190 -0.00001
Cl8 0.00000 0.00199 -0.00118
Cl9 -0.00036 -0.00269 -0.00155
Cl10 0.00055 0.00750 0.01146
Cl11 0.00066 -0.00036 0.00069
Cl12 -0.00032 0.00000 0.00107
Cl13 0.00004 0.00000 -0.00038
Cl14 0.00096 0.00031 -0.00085
Cl15 0.00109 -0.00031 0.00017
Cl16 0.00002 0.00043 0.00134
Cl17 -0.00013 -0.00016 0.00065
Cl18 0.00005 0.00020 0.00038
Cl19 0.00018 -0.00013 0.00022
Cl20 -0.00050 -0.00007 0.00076
Cl21 0.00050 0.00179 0.00010
Cl22 0.00020 -0.00035 0.00017
Cl23 -0.00085 0.00028 -0.00009
Cl24 0.00000 -0.00023 -0.00023
Se1 -0.00262 -0.00306 0.00110

Cl3 moved by -0.00270 -0.01476 0.00002
Be1 0.00216 -0.01281 -0.00117
Be2 0.00848 -0.02057 -0.01835
Be3 0.00022 -0.00212 0.00143
Be4 0.00043 0.00042 0.00082
Be5 0.00012 0.00042 0.00117
Be6 -0.00067 -0.00208 0.00237
Si1 0.00002 0.00100 -0.00080
Si2 -0.00079 0.00029 0.00035
Cl1 -0.00786 -0.00105 -0.00498
Cl2 0.00407 0.00081 0.00339
Cl3 -0.01234 0.04595 0.02810
Cl4 0.00885 0.00330 -0.00278
Cl5 -0.00251 -0.00388 0.00168
Cl6 0.00046 -0.00046 -0.00038
Cl7 -0.00069 0.00141 0.00029
Cl8 -0.00041 -0.00260 0.00200
Cl9 -0.00040 0.00183 0.00243
Cl10 0.00009 -0.00831 -0.01110
Cl11 0.00024 -0.00029 -0.00038
Cl12 -0.00028 0.00032 -0.00059
Cl13 0.00002 -0.00003 -0.00046
Cl14 -0.00109 -0.00127 0.00058
Cl15 0.00126 -0.00028 -0.00009
Cl16 -0.00014 0.00051 0.00116
Cl17 -0.00040 -0.00026 -0.00020
Cl18 -0.00018 0.00011 -0.00052
Cl19 0.00042 -0.00011 -0.00073
Cl20 -0.00015 0.00004 -0.00072
Cl21 -0.00020 -0.00077 -0.00027
Cl22 0.00022 -0.00021 -0.00012
Cl23 -0.00060 -0.00001 0.00009
Cl24 -0.00006 -0.00020 -0.00033
Se1 0.00172 0.00093 -0.00190

Cl3 moved by 0.00060 0.00328 0.01462
Be1 0.00692 0.00342 0.01836
Be2 -0.02136 0.02466 0.05298
Be3 -0.00186 -0.00146 -0.00492
Be4 -0.00081 -0.00020 -0.00304
Be5 -0.00030 -0.00082 -0.00318
Be6 -0.00070 -0.00129 -0.00310
Si1 -0.00038 -0.00173 -0.00014
Si2 -0.00055 0.00134 -0.00271
Cl1 0.00804 0.00296 0.00305
Cl2 0.00919 -0.00516 0.00738
Cl3 0.01562 -0.03941 -0.10581
Cl4 -0.01548 0.00487 -0.00152
Cl5 0.00135 0.00021 -0.00132
Cl6 0.00048 0.00005 -0.00009
Cl7 -0.00091 0.00166 0.00022
Cl8 -0.00013 -0.00027 0.00059
Cl9 -0.00215 0.00008 0.01621
Cl10 0.00105 0.01122 0.01091
Cl11 0.00120 0.00011 0.00169
Cl12 -0.00001 0.00090 0.00244
Cl13 -0.00006 -0.00025 -0.00003
Cl14 0.00078 0.00029 -0.00078
Cl15 0.00084 -0.00023 0.00087
Cl16 -0.00052 0.00028 0.00034
Cl17 0.00020 -0.00006 0.00174
Cl18 0.00039 0.00030 0.00151
Cl19 0.00026 0.00046 0.00127
Cl20 -0.00041 0.00073 0.00330
Cl21 0.00064 0.00155 0.00019
Cl22 0.00026 -0.00102 0.00103
Cl23 -0.00063 0.00030 -0.00001
Cl24 0.00017 -0.00032 0.00003
Se1 -0.00113 -0.00319 0.00256

Cl3 moved by -0.00060 -0.00328 -0.01462
Be1 -0.00611 -0.00325 -0.01916
Be2 0.02455 -0.02643 -0.05770
Be3 0.00248 0.00173 0.00320
Be4 0.00109 0.00077 0.00306
Be5 0.00046 0.00101 0.00352
Be6 0.00092 0.00169 0.00387
Si1 0.00080 0.00107 0.00034
Si2 -0.00095 -0.00065 0.00262
Cl1 -0.00826 -0.00308 -0.00323
Cl2 -0.00893 0.00493 -0.00760
Cl3 -0.01849 0.04212 0.11035
Cl4 0.01453 -0.00462 0.00241
Cl5 -0.00063 -0.00003 0.00059
Cl6 0.00042 -0.00058 -0.00077
Cl7 -0.00081 0.00166 0.00006
Cl8 -0.00025 -0.00023 0.00017
Cl9 0.00148 -0.00094 -0.01578
Cl10 -0.00041 -0.01213 -0.01047
Cl11 -0.00030 -0.00077 -0.00138
Cl12 -0.00058 -0.00059 -0.00196
Cl13 0.00012 0.00022 -0.00082
Cl14 -0.00093 -0.00126 0.00053
Cl15 0.00152 -0.00037 -0.00079
Cl16 0.00040 0.00066 0.00216
Cl17 -0.00072 -0.00037 -0.00128
Cl18 -0.00052 0.00001 -0.00165
Cl19 0.00033 -0.00070 -0.00179
Cl20 -0.00028 -0.00076 -0.00318
Cl21 -0.00033 -0.00051 -0.00037
Cl22 0.00016 0.00046 -0.00098
Cl23 -0.00082 -0.00003 0.00000
Cl24 -0.00023 -0.00012 -0.00059
Se1 0.00027 0.00107 -0.00338

Cl4 moved by 0.01500 -0.00001 -0.00003
Be1 0.03106 -0.01479 -0.02611
Be2 0.07291 -0.01332 0.01278
Be3 -0.00106 -0.00033 -0.00310
Be4 -0.00030 0.00055 -0.00002
Be5 -0.00007 0.00022 0.00014
Be6 -0.00020 0.00056 -0.00071
Si1 0.00101 0.00053 -0.00074
Si2 -0.00061 0.00062 -0.00021
Cl1 -0.00147 0.00295 0.00314
Cl2 -0.00199 -0.00019 -0.00101
Cl3 0.03035 -0.01495 -0.01325
Cl4 -0.14752 0.03907 0.01313
Cl5 -0.00033 -0.00014 -0.00023
Cl6 0.00032 -0.00031 -0.00030
Cl7 -0.00203 0.00231 0.00042
Cl8 -0.00072 -0.00085 0.00107
Cl9 0.00461 -0.00308 0.00801
Cl10 0.01231 0.00395 0.00610
Cl11 0.00172 -0.00071 0.00006
Cl12 -0.00010 0.00032 0.00092
Cl13 -0.00004 -0.00014 -0.00038
Cl14 -0.00021 -0.00082 -0.00038
Cl15 0.00106 -0.00038 0.00000
Cl16 -0.00053 0.00081 0.00031
Cl17 -0.00021 -0.00024 0.00023
Cl18 -0.00001 0.00014 -0.00005
Cl19 0.00036 -0.00017 0.00006
Cl20 -0.00012 -0.00016 0.00001
Cl21 -0.00016 0.00027 0.00001
Cl22 0.00021 -0.00038 0.00013
Cl23 -0.00068 -0.00001 0.00023
Cl24 -0.00004 -0.00022 -0.00031
Se1 0.00245 -0.00110 0.00005

Cl4 moved by -0.01500 0.00001 0.00003
Be1 -0.03055 0.01552 0.02618
Be2 -0.07892 0.01548 -0.01522
Be3 0.00162 0.00057 0.00139
Be4 0.00057 0.00003 0.00008
Be5 0.00024 -0.00002 0.00022
Be6 0.00044 -0.00013 0.00150
Si1 -0.00057 -0.00115 0.00089
Si2 -0.00088 0.00007 0.00014
Cl1 0.00113 -0.00317 -0.00337
Cl2 0.00215 0.00007 0.00059
Cl3 -0.03069 0.01522 0.01327
Cl4 0.15382 -0.04096 -0.01090
Cl5 0.00107 0.00032 -0.00051
Cl6 0.00057 -0.00022 -0.00056
Cl7 0.00029 0.00100 -0.00012
Cl8 0.00033 0.00032 -0.00027
Cl9 -0.00533 0.00223 -0.00722
Cl10 -0.01171 -0.00472 -0.00565
Cl11 -0.00080 0.00005 0.00022
Cl12 -0.00049 -0.00001 -0.00045
Cl13 0.00010 0.00011 -0.00047
Cl14 0.00005 -0.00016 0.00012
Cl15 0.00129 -0.00021 0.00007
Cl16 0.00042 0.00015 0.00220
Cl17 -0.00032 -0.00019 0.00021
Cl18 -0.00013 0.00016 -0.00011
Cl19 0.00023 -0.00008 -0.00058
Cl20 -0.00053 0.00013 0.00002
Cl21 0.00045 0.00072 -0.00020
Cl22 0.00020 -0.00018 -0.00008
Cl23 -0.00076 0.00027 -0.00023
Cl24 -0.00002 -0.00022 -0.00025
Se1 -0.00328 -0.00101 -0.00090

Cl4 moved by 0.00270 0.01476 -0.00002
Be1 -0.00685 0.02108 0.01702
Be2 -0.00155 0.01323 0.00029
Be3 0.00093 0.00229 -0.00286
Be4 0.00006 0.00002 -0.00097
Be5 -0.00019 0.00001 -0.00066
Be6 0.00035 0.00277 -0.00195
Si1 0.00036 -0.00131 0.00034
Si2 -0.00072 0.00035 -0.00056
Cl1 0.00033 0.00640 0.01129
Cl2 -0.00003 -0.00261 -0.00276
Cl3 -0.00914 -0.00327 0.00294
Cl4 0.01153 -0.04444 -0.02755
Cl5 0.00100 0.00043 -0.00077
Cl6 0.00041 -0.00015 -0.00039
Cl7 -0.00108 0.00448 0.00000
Cl8 -0.00034 0.00018 0.00011
Cl9 -0.00418 -0.00141 -0.00283
Cl10 0.00827 0.00126 0.00539
Cl11 0.00031 -0.00037 0.00081
Cl12 -0.00038 0.00015 0.00073
Cl13 0.00006 0.00002 -0.00035
Cl14 0.00039 0.00068 -0.00012
Cl15 0.00112 -0.00026 0.00025
Cl16 0.00082 0.00403 0.00158
Cl17 -0.00016 -0.00020 0.00069
Cl18 0.00007 0.00018 0.00035
Cl19 0.00026 -0.00033 0.00055
Cl20 -0.00014 -0.00011 0.00056
Cl21 0.00017 0.00085 -0.00008
Cl22 0.00020 -0.00037 0.00021
Cl23 -0.00088 0.00034 -0.00004
Cl24 0.00000 -0.00024 -0.00019
Se1 -0.00102 -0.00371 -0.00102

Cl4 moved by -0.00270 -0.01476 0.00002
Be1 0.00718 -0.02098 -0.01738
Be2 0.00263 -0.01267 -0.00040
Be3 -0.00035 -0.00207 0.00116
Be4 0.00022 0.00056 0.00100
Be5 0.00035 0.00019 0.00101
Be6 -0.00013 -0.00233 0.00272
Si1 0.00009 0.00069 -0.00017
Si2 -0.00077 0.00034 0.00048
Cl1 -0.00062 -0.00641 -0.01119
Cl2 0.00019 0.00250 0.00243
Cl3 0.00947 0.00300 -0.00327
Cl4 -0.01276 0.04512 0.02771
Cl5 -0.00027 -0.00025 0.00003
Cl6 0.00049 -0.00039 -0.00047
Cl7 -0.00061 -0.00111 0.00025
Cl8 -0.00005 -0.00070 0.00068
Cl9 0.00345 0.00053 0.00366
Cl10 -0.00774 -0.00191 -0.00485
Cl11 0.00059 -0.00029 -0.00051
Cl12 -0.00021 0.00017 -0.00026
Cl13 0.00000 -0.00006 -0.00049
Cl14 -0.00055 -0.00168 -0.00016
Cl15 0.00123 -0.00033 -0.00017
Cl16 -0.00098 -0.00327 0.00093
Cl17 -0.00037 -0.00022 -0.00025
Cl18 -0.00020 0.00013 -0.00050
Cl19 0.00033 0.00008 -0.00106
Cl20 -0.00051 0.00007 -0.00053
Cl21 0.00012 0.00014 -0.00011
Cl22 0.00021 -0.00020 -0.00016
Cl23 -0.00057 -0.00007 0.00003
Cl24 -0.00006 -0.00019 -0.00037
Se1 0.00019 0.00161 0.00023

Cl4 moved by 0.00060 0.00328 0.01462
Be1 -0.02200 0.02565 0.05481
Be2 0.00792 0.00296 0.01868
Be3 -0.00062 -0.00169 -0.00417
Be4 -0.00025 -0.00061 -0.00325
Be5 -0.00087 -0.00036 -0.00284
Be6 -0.00202 -0.00100 -0.00383
Si1 0.00066 -0.00133 0.00031
Si2 -0.00086 0.00128 -0.00286
Cl1 0.00111 0.01017 0.01119
Cl2 -0.00216 -0.00004 0.01616
Cl3 -0.01499 0.00474 -0.00219
Cl4 0.01532 -0.04092 -0.10778
Cl5 0.00145 0.00073 -0.00143
Cl6 0.00039 -0.00011 -0.00034
Cl7 -0.00062 0.00148 0.00007
Cl8 -0.00010 -0.00006 0.00039
Cl9 0.00892 -0.00493 0.00784
Cl10 0.00811 0.00338 0.00312
Cl11 0.00047 0.00061 0.00327
Cl12 -0.00031 0.00075 0.00172
Cl13 0.00004 -0.00015 -0.00009
Cl14 0.00097 0.00120 -0.00017
Cl15 0.00091 -0.00017 0.00097
Cl16 -0.00043 0.00051 0.00020
Cl17 0.00017 -0.00008 0.00179
Cl18 0.00040 0.00031 0.00138
Cl19 0.00058 0.00061 0.00200
Cl20 0.00041 0.00034 0.00154
Cl21 0.00010 0.00091 -0.00012
Cl22 0.00032 -0.00110 0.00109
Cl23 -0.00098 0.00038 -0.00003
Cl24 0.00032 -0.00033 0.00007
Se1 -0.00235 -0.00316 0.00251

Cl4 moved by -0.00060 -0.00328 -0.01462
Be1 0.01998 -0.02294 -0.05120
Be2 -0.00764 -0.00212 -0.01884
Be3 0.00122 0.00195 0.00245
Be4 0.00052 0.00119 0.00328
Be5 0.00102 0.00056 0.00319
Be6 0.00222 0.00140 0.00459
Si1 -0.00022 0.00070 -0.00012
Si2 -0.00063 -0.00058 0.00276
Cl1 -0.00140 -0.01009 -0.01114
Cl2 0.00222 -0.00009 -0.01604
Cl3 0.01532 -0.00493 0.00177
Cl4 -0.01322 0.03835 0.10377
Cl5 -0.00072 -0.00054 0.00069
Cl6 0.00051 -0.00043 -0.00053
Cl7 -0.00109 0.00182 0.00022
Cl8 -0.00028 -0.00046 0.00039
Cl9 -0.00980 0.00418 -0.00708
Cl10 -0.00754 -0.00406 -0.00247
Cl11 0.00047 -0.00128 -0.00305
Cl12 -0.00028 -0.00043 -0.00124
Cl13 0.00002 0.00011 -0.00075
Cl14 -0.00112 -0.00222 -0.00011
Cl15 0.00145 -0.00043 -0.00090
Cl16 0.00031 0.00045 0.00229
Cl17 -0.00070 -0.00035 -0.00134
Cl18 -0.00053 -0.00001 -0.00153
Cl19 0.00002 -0.00085 -0.00250
Cl20 -0.00104 -0.00037 -0.00150
Cl21 0.00019 0.00009 -0.00007
Cl22 0.00009 0.00053 -0.00104
Cl23 -0.00047 -0.00011 0.00002
Cl24 -0.00038 -0.00011 -0.00064
Se1 0.00151 0.00104 -0.00333

Cl5 moved by 0.01500 -0.00001 -0.00003
Be1 0.00179 -0.00186 -0.00073
Be2 0.00071 -0.00263 -0.00244
Be3 -0.00137 -0.00162 -0.00180
Be4 0.00005 -0.00038 0.00152
Be5 0.00036 -0.00026 0.00221
Be6 0.00009 -0.00012 0.00191
Si1 0.00132 0.00210 0.00321
Si2 0.00010 0.00040 0.00224
Cl1 0.00066 -0.00034 0.00074
Cl2 -0.00002 0.00023 -0.00047
Cl3 -0.00044 0.00300 0.00020
Cl4 -0.00110 0.00088 0.00136
Cl5 -0.09107 -0.03018 0.03529
Cl6 0.00073 -0.00092 -0.00145
Cl7 0.01659 -0.00580 -0.00663
Cl8 -0.00004 -0.00073 -0.00043
Cl9 0.00075 0.00058 0.00122
Cl10 0.00058 0.00191 0.00106
Cl11 0.00110 0.00025 -0.00011
Cl12 -0.00035 0.00052 0.00041
Cl13 -0.00022 -0.00043 -0.00076
Cl14 0.02054 0.00591 -0.00773
Cl15 0.00074 -0.00026 -0.00174
Cl16 0.01572 0.00925 0.00817
Cl17 -0.00038 0.00011 -0.00062
Cl18 -0.00018 0.00076 -0.00112
Cl19 0.00015 -0.00018 -0.00102
Cl20 -0.00034 -0.00013 -0.00091
Cl21 0.00007 -0.00068 -0.00211
Cl22 0.00007 0.00001 -0.00044
Cl23 -0.00133 -0.00001 -0.00028
Cl24 -0.00045 -0.00017 -0.00084
Se1 0.03517 0.02077 -0.02786

Cl5 moved by -0.01500 0.00001 0.00003
Be1 -0.00130 0.00205 -0.00007
Be2 -0.00018 0.00337 0.00223
Be3 0.00196 0.00186 0.00009
Be4 0.00023 0.00095 -0.00148
Be5 -0.00020 0.00045 -0.00184
Be6 0.00012 0.00051 -0.00111
Si1 -0.00091 -0.00273 -0.00300
Si2 -0.00157 0.00029 -0.00231
Cl1 -0.00095 0.00021 -0.00086
Cl2 0.00017 -0.00033 0.00021
Cl3 0.00066 -0.00315 -0.00050
Cl4 0.00030 -0.00067 -0.00059
Cl5 0.08811 0.02866 -0.03400
Cl6 0.00017 0.00038 0.00058
Cl7 -0.01796 0.00896 0.00657
Cl8 -0.00033 0.00020 0.00120
Cl9 -0.00149 -0.00143 -0.00041
Cl10 0.00006 -0.00255 -0.00044
Cl11 -0.00019 -0.00090 0.00041
Cl12 -0.00025 -0.00021 0.00007
Cl13 0.00028 0.00039 -0.00008
Cl14 -0.02043 -0.00672 0.00728
Cl15 0.00160 -0.00033 0.00182
Cl16 -0.01550 -0.00795 -0.00558
Cl17 -0.00015 -0.00053 0.00106
Cl18 0.00005 -0.00044 0.00097
Cl19 0.00044 -0.00006 0.00050
Cl20 -0.00031 0.00010 0.00093
Cl21 0.00023 0.00168 0.00193
Cl22 0.00034 -0.00057 0.00048
Cl23 -0.00011 0.00027 0.00027
Cl24 0.00039 -0.00026 0.00027
Se1 -0.03328 -0.02150 0.02540

Cl5 moved by 0.00270 0.01476 -0.00002
Be1 0.00083 -0.00217 -0.00049
Be2 -0.00018 -0.00309 -0.00168
Be3 -0.00122 -0.00219 -0.00080
Be4 0.00007 -0.00021 0.00104
Be5 0.00034 -0.00012 0.00171
Be6 -0.00010 -0.00064 0.00226
Si1 0.00085 0.00224 0.00112
Si2 -0.00039 0.00052 0.00144
Cl1 -0.00066 0.00198 -0.00225
Cl2 0.00016 0.00048 -0.00043
Cl3 0.00114 0.00425 -0.00085
Cl4 -0.00075 0.00062 0.00112
Cl5 -0.04536 -0.03846 0.01996
Cl6 0.00054 -0.00074 -0.00082
Cl7 -0.00217 -0.00968 0.00480
Cl8 -0.00029 0.00049 0.00180
Cl9 0.00120 0.00294 0.00155
Cl10 0.00110 0.00257 0.00006
Cl11 0.00095 0.00022 -0.00006
Cl12 -0.00032 0.00058 0.00040
Cl13 -0.00012 -0.00034 -0.00066
Cl14 0.01447 0.00608 -0.00729
Cl15 0.00086 -0.00024 -0.00092
Cl16 0.01082 0.00487 0.00633
Cl17 -0.00036 -0.00001 -0.00037
Cl18 -0.00015 0.00060 -0.00084
Cl19 0.00021 -0.00017 -0.00098
Cl20 -0.00054 0.00001 -0.00086
Cl21 -0.00005 -0.00050 -0.00102
Cl22 0.00014 -0.00012 -0.00025
Cl23 -0.00098 -0.00006 -0.00009
Cl24 -0.00016 -0.00023 -0.00062
Se1 0.02013 0.03053 -0.02229

Cl5 moved by -0.00270 -0.01476 0.00002
Be1 -0.00033 0.00242 -0.00032
Be2 0.00072 0.00390 0.00147
Be3 0.00183 0.00248 -0.00090
Be4 0.00021 0.00079 -0.00100
Be5 -0.00018 0.00032 -0.00137
Be6 0.00031 0.00106 -0.00151
Si1 -0.00043 -0.00291 -0.00089
Si2 -0.00109 0.00016 -0.00154
Cl1 0.00037 -0.00214 0.00215
Cl2 -0.00002 -0.00060 0.00017
Cl3 -0.00101 -0.00454 0.00061
Cl4 -0.00005 -0.00043 -0.00036
Cl5 0.04479 0.03867 -0.02018
Cl6 0.00037 0.00021 -0.00005
Cl7 0.00043 0.01287 -0.00445
Cl8 -0.00010 -0.00096 -0.00100
Cl9 -0.00198 -0.00388 -0.00079
Cl10 -0.00044 -0.00317 0.00052
Cl11 -0.00006 -0.00087 0.00036
Cl12 -0.00028 -0.00027 0.00007
Cl13 0.00018 0.00031 -0.00018
Cl14 -0.01451 -0.00693 0.00694
Cl15 0.00148 -0.00035 0.00101
Cl16 -0.01070 -0.00390 -0.00381
Cl17 -0.00017 -0.00042 0.00082
Cl18 0.00002 -0.00030 0.00069
Cl19 0.00039 -0.00007 0.00048
Cl20 -0.00010 -0.00004 0.00090
Cl21 0.00036 0.00151 0.00082
Cl22 0.00027 -0.00045 0.00031
Cl23 -0.00047 0.00033 0.00008
Cl24 0.00011 -0.00020 0.00006
Se1 -0.01992 -0.03260 0.02089

Cl5 moved by 0.00060 0.00328 0.01462
Be1 0.00021 0.00148 0.00042
Be2 0.00043 0.00129 0.00201
Be3 0.00053 0.00029 -0.00032
Be4 0.00003 0.00070 -0.00106
Be5 -0.00013 0.00025 -0.00144
Be6 0.00028 0.00060 -0.00145
Si1 0.00024 -0.00070 -0.00318
Si2 -0.00014 -0.00076 -0.00260
Cl1 0.00060 -0.00226 0.00217
Cl2 -0.00007 -0.00037 0.00006
Cl3 0.00020 -0.00114 -0.00082
Cl4 -0.00034 -0.00022 -0.00044
Cl5 0.02384 0.00511 -0.03456
Cl6 0.00014 0.00003 0.00043
Cl7 -0.00764 0.00498 0.00150
Cl8 -0.00051 0.00114 0.00287
Cl9 -0.00019 0.00107 0.00073
Cl10 0.00023 -0.00097 -0.00040
Cl11 0.00026 -0.00054 0.00035
Cl12 -0.00015 0.00010 0.00035
Cl13 0.00020 0.00047 -0.00006
Cl14 -0.00950 -0.00475 0.00533
Cl15 0.00001 0.00044 0.00270
Cl16 0.00613 0.00471 -0.00902
Cl17 -0.00015 -0.00038 0.00087
Cl18 0.00004 -0.00022 0.00070
Cl19 0.00037 -0.00003 0.00047
Cl20 -0.00017 0.00003 0.00091
Cl21 -0.00102 0.00065 0.00264
Cl22 0.00006 -0.00064 0.00110
Cl23 -0.00038 0.00007 0.00018
Cl24 -0.00011 -0.00017 -0.00002
Se1 -0.01329 -0.01026 0.02959

Cl5 moved by -0.00060 -0.00328 -0.01462
Be1 0.00030 -0.00123 -0.00120
Be2 0.00011 -0.00051 -0.00215
Be3 0.00007 -0.00004 -0.00139
Be4 0.00025 -0.00012 0.00106
Be5 0.00029 -0.00005 0.00177
Be6 -0.00007 -0.00018 0.00218
Si1 0.00021 0.00007 0.00332
Si2 -0.00137 0.00147 0.00247
Cl1 -0.00087 0.00207 -0.00226
Cl2 0.00021 0.00025 -0.00032
Cl3 0.00001 0.00099 0.00049
Cl4 -0.00046 0.00040 0.00118
Cl5 -0.02350 -0.00508 0.03351
Cl6 0.00075 -0.00056 -0.00129
Cl7 0.00599 -0.00165 -0.00118
Cl8 0.00010 -0.00159 -0.00202
Cl9 -0.00058 -0.00198 0.00004
Cl10 0.00041 0.00030 0.00099
Cl11 0.00064 -0.00011 -0.00004
Cl12 -0.00044 0.00021 0.00013
Cl13 -0.00014 -0.00050 -0.00078
Cl14 0.00928 0.00378 -0.00563
Cl15 0.00238 -0.00104 -0.00274
Cl16 -0.00613 -0.00374 0.01158
Cl17 -0.00038 -0.00005 -0.00041
Cl18 -0.00017 0.00053 -0.00083
Cl19 0.00023 -0.00020 -0.00097
Cl20 -0.00048 -0.00006 -0.00086
Cl21 0.00126 0.00034 -0.00273
Cl22 0.00036 0.00007 -0.00106
Cl23 -0.00107 0.00020 -0.00018
Cl24 0.00006 -0.00027 -0.00054
Se1 0.01274 0.00829 -0.03014

Cl6 moved by 0.01500 -0.00001 -0.00003
Be1 0.00058 0.00058 -0.00089
Be2 0.00036 0.00018 0.00031
Be3 0.00048 0.00003 -0.00007
Be4 0.00058 0.00065 0.00082
Be5 -0.00063 0.00051 -0.00065
Be6 -0.00042 0.00099 -0.00055
Si1 0.06535 -0.04018 -0.07904
Si2 -0.00139 0.00074 0.00008
Cl1 -0.00036 -0.00055 0.00022
Cl2 0.00042 -0.00097 0.00118
Cl3 0.00019 -0.00010 -0.00012
Cl4 -0.00053 0.00008 0.00032
Cl5 0.00065 0.00013 -0.00071
Cl6 -0.08483 0.04776 0.09363
Cl7 -0.00073 0.00140 0.00005
Cl8 -0.00288 -0.00059 -0.00572
Cl9 -0.00043 -0.00035 0.00011
Cl10 0.00027 -0.00010 -0.00008
Cl11 0.00036 -0.00042 -0.00024
Cl12 -0.00041 0.00009 -0.00011
Cl13 0.00097 -0.00043 0.00075
Cl14 0.00034 -0.00028 -0.00061
Cl15 0.00136 -0.00053 -0.00045
Cl16 -0.00051 0.00013 0.00047
Cl17 -0.00016 0.00024 0.00001
Cl18 -0.00016 -0.00011 -0.00010
Cl19 0.00064 -0.00031 0.00009
Cl20 -0.00010 -0.00001 0.00040
Cl21 -0.00323 0.00346 0.00143
Cl22 0.00305 -0.00016 0.00051
Cl23 0.02091 -0.01065 -0.01139
Cl24 0.00103 -0.00040 -0.00103
Se1 -0.00079 -0.00083 0.00136

Cl6 moved by -0.01500 0.00001 0.00003
Be1 -0.00007 -0.00035 0.00010
Be2 0.00018 0.00059 -0.00051
Be3 0.00011 0.00023 -0.00165
Be4 -0.00031 -0.00009 -0.00080
Be5 0.00078 -0.00032 0.00101
Be6 0.00062 -0.00059 0.00131
Si1 -0.06468 0.03809 0.07642
Si2 -0.00003 -0.00004 -0.00013
Cl1 0.00006 0.00042 -0.00035
Cl2 -0.00029 0.00088 -0.00148
Cl3 -0.00001 -0.00004 -0.00019
Cl4 -0.00028 0.00011 0.00044
Cl5 0.00008 0.00006 -0.00004
Cl6 0.08522 -0.04670 -0.09169
Cl7 -0.00099 0.00192 0.00024
Cl8 0.00240 0.00008 0.00658
Cl9 -0.00032 -0.00051 0.00070
Cl10 0.00037 -0.00056 0.00069
Cl11 0.00054 -0.00023 0.00055
Cl12 -0.00018 0.00022 0.00059
Cl13 -0.00090 0.00037 -0.00157
Cl14 -0.00049 -0.00069 0.00035
Cl15 0.00099 -0.00006 0.00052
Cl16 0.00038 0.00081 0.00203
Cl17 -0.00037 -0.00066 0.00044
Cl18 0.00003 0.00042 -0.00005
Cl19 -0.00004 0.00007 -0.00060
Cl20 -0.00053 -0.00003 -0.00037
Cl21 0.00349 -0.00235 -0.00151
Cl22 -0.00263 -0.00034 -0.00039
Cl23 -0.02198 0.01061 0.01106
Cl24 -0.00112 -0.00003 0.00049
Se1 -0.00005 -0.00130 -0.00217

Cl6 moved by 0.00270 0.01476 -0.00002
Be1 0.00021 -0.00117 -0.00001
Be2 0.00035 0.00026 -0.00073
Be3 0.00028 0.00014 -0.00113
Be4 0.00031 0.00016 0.00029
Be5 0.00052 -0.00025 -0.00004
Be6 0.00058 -0.00113 0.00113
Si1 -0.02574 0.05088 0.05386
Si2 0.00081 0.00073 -0.00179
Cl1 -0.00011 0.00083 -0.00036
Cl2 -0.00029 0.00124 -0.00121
Cl3 -0.00020 0.00018 0.00012
Cl4 -0.00047 0.00022 0.00051
Cl5 -0.00022 -0.00025 -0.00003
Cl6 0.03108 -0.06558 -0.06487
Cl7 -0.00095 0.00180 0.00020
Cl8 0.00082 -0.00383 -0.00788
Cl9 -0.00036 -0.00045 0.00063
Cl10 0.00037 -0.00029 0.00046
Cl11 0.00048 -0.00037 0.00017
Cl12 -0.00037 0.00018 0.00029
Cl13 -0.00065 -0.00012 -0.00072
Cl14 -0.00056 -0.00071 0.00033
Cl15 0.00083 -0.00007 0.00071
Cl16 0.00016 0.00085 0.00156
Cl17 -0.00006 0.00142 -0.00057
Cl18 -0.00009 0.00035 -0.00023
Cl19 -0.00001 -0.00003 -0.00034
Cl20 -0.00032 0.00340 -0.00068
Cl21 -0.00219 0.01508 0.01728
Cl22 0.00095 0.00022 0.00161
Cl23 -0.00484 -0.00254 0.00302
Cl24 -0.00064 -0.00024 0.00015
Se1 0.00030 -0.00094 -0.00170

Cl6 moved by -0.00270 -0.01476 0.00002
Be1 0.00030 0.00140 -0.00078
Be2 0.00019 0.00052 0.00053
Be3 0.00032 0.00012 -0.00059
Be4 -0.00004 0.00040 -0.00025
Be5 -0.00036 0.00043 0.00038
Be6 -0.00036 0.00153 -0.00036
Si1 0.02675 -0.05089 -0.05433
Si2 -0.00227 0.00002 0.00165
Cl1 -0.00020 -0.00096 0.00023
Cl2 0.00042 -0.00134 0.00093
Cl3 0.00039 -0.00032 -0.00043
Cl4 -0.00033 -0.00003 0.00026
Cl5 0.00096 0.00045 -0.00071
Cl6 -0.03064 0.06457 0.06492
Cl7 -0.00077 0.00151 0.00008
Cl8 -0.00126 0.00327 0.00876
Cl9 -0.00040 -0.00041 0.00018
Cl10 0.00027 -0.00038 0.00015
Cl11 0.00042 -0.00028 0.00014
Cl12 -0.00022 0.00014 0.00019
Cl13 0.00070 0.00007 -0.00012
Cl14 0.00041 -0.00026 -0.00058
Cl15 0.00152 -0.00052 -0.00062
Cl16 -0.00028 0.00009 0.00095
Cl17 -0.00049 -0.00190 0.00106
Cl18 -0.00004 -0.00003 0.00009
Cl19 0.00060 -0.00021 -0.00017
Cl20 -0.00031 -0.00327 0.00069
Cl21 0.00250 -0.01441 -0.01789
Cl22 -0.00051 -0.00080 -0.00151
Cl23 0.00330 0.00290 -0.00298
Cl24 0.00057 -0.00020 -0.00071
Se1 -0.00115 -0.00120 0.00087

Cl6 moved by 0.00060 0.00328 0.01462
Be1 0.00061 -0.00091 0.00057
Be2 0.00029 0.00089 -0.00183
Be3 -0.00011 0.00047 -0.00322
Be4 -0.00036 -0.00028 -0.00165
Be5 0.00094 -0.00021 0.00182
Be6 0.00105 -0.00089 0.00327
Si1 -0.07588 0.07560 0.16260
Si2 -0.00005 0.00030 -0.00540
Cl1 -0.00031 0.00087 -0.00095
Cl2 0.00029 -0.00008 -0.00108
Cl3 -0.00043 0.00002 0.00027
Cl4 -0.00029 0.00014 0.00050
Cl5 -0.00075 -0.00018 0.00065
Cl6 0.09361 -0.09289 -0.20004
Cl7 -0.00119 0.00225 0.00033
Cl8 -0.00877 -0.00228 0.02087
Cl9 -0.00023 -0.00072 0.00139
Cl10 0.00047 -0.00094 0.00157
Cl11 0.00068 -0.00018 0.00108
Cl12 -0.00022 0.00033 0.00122
Cl13 0.00153 -0.00041 0.00160
Cl14 -0.00124 -0.00105 0.00106
Cl15 0.00057 0.00040 0.00213
Cl16 0.00012 0.00102 0.00287
Cl17 -0.00052 -0.00083 0.00038
Cl18 0.00003 0.00047 -0.00002
Cl19 -0.00013 -0.00004 -0.00123
Cl20 -0.00063 0.00089 -0.00133
Cl21 -0.00276 0.01655 0.01119
Cl22 0.00063 -0.00009 0.00327
Cl23 -0.00766 0.00323 0.00047
Cl24 -0.00069 -0.00020 0.00252
Se1 0.00138 -0.00125 -0.00489

Cl6 moved by -0.00060 -0.00328 -0.01462
Be1 -0.00011 0.00116 -0.00141
Be2 0.00024 -0.00012 0.00162
Be3 0.00071 -0.00022 0.00150
Be4 0.00063 0.00084 0.00169
Be5 -0.00078 0.00039 -0.00144
Be6 -0.00083 0.00133 -0.00249
Si1 0.08345 -0.08188 -0.17216
Si2 -0.00142 0.00040 0.00528
Cl1 0.00000 -0.00101 0.00083
Cl2 -0.00015 -0.00006 0.00084
Cl3 0.00063 -0.00016 -0.00056
Cl4 -0.00051 0.00005 0.00027
Cl5 0.00149 0.00037 -0.00139
Cl6 -0.10017 0.09831 0.20943
Cl7 -0.00053 0.00107 -0.00005
Cl8 0.00865 0.00187 -0.02069
Cl9 -0.00052 -0.00013 -0.00058
Cl10 0.00017 0.00028 -0.00096
Cl11 0.00022 -0.00047 -0.00078
Cl12 -0.00038 -0.00002 -0.00074
Cl13 -0.00143 0.00034 -0.00241
Cl14 0.00108 0.00008 -0.00132
Cl15 0.00178 -0.00099 -0.00205
Cl16 -0.00024 -0.00008 -0.00037
Cl17 -0.00001 0.00041 0.00005
Cl18 -0.00016 -0.00014 -0.00013
Cl19 0.00073 -0.00020 0.00071
Cl20 -0.00001 -0.00095 0.00135
Cl21 0.00312 -0.01597 -0.01159
Cl22 -0.00021 -0.00044 -0.00318
Cl23 0.00621 -0.00296 -0.00037
Cl24 0.00059 -0.00023 -0.00297
Se1 -0.00223 -0.00088 0.00406

Cl7 moved by 0.01500 -0.00001 -0.00003
Be1 0.00080 -0.00014 -0.00136
Be2 0.00226 0.00089 0.00108
Be3 -0.00101 0.00055 -0.00233
Be4 -0.00037 0.00066 0.00082
Be5 0.00012 0.00013 0.00031
Be6 -0.00003 0.00043 0.00016
Si1 0.00029 -0.00029 0.00120
Si2 0.00126 -0.00062 -0.00030
Cl1 -0.00003 -0.00013 -0.00006
Cl2 0.00006 -0.00023 0.00016
Cl3 0.00014 -0.00025 -0.00017
Cl4 -0.00156 0.00007 0.00067
Cl5 0.01747 -0.00418 -0.00695
Cl6 0.00057 -0.00038 -0.00075
Cl7 -0.05967 0.06110 0.01163
Cl8 -0.00027 -0.00018 -0.00007
Cl9 0.00084 -0.00095 0.00044
Cl10 0.00025 -0.00242 0.00053
Cl11 0.00147 -0.00066 -0.00030
Cl12 0.00008 0.00011 0.00044
Cl13 -0.00014 0.00012 -0.00038
Cl14 -0.00650 0.00796 0.00044
Cl15 0.00142 -0.00053 0.00183
Cl16 -0.00603 0.00333 -0.00322
Cl17 -0.00027 -0.00022 0.00004
Cl18 -0.00009 0.00000 -0.00023
Cl19 0.00028 -0.00012 -0.00019
Cl20 -0.00027 -0.00004 -0.00003
Cl21 0.00001 0.00047 -0.00043
Cl22 -0.00006 -0.00012 0.00002
Cl23 -0.00081 0.00015 -0.00011
Cl24 -0.00099 0.00008 -0.00117
Se1 0.05075 -0.06459 -0.00171

Cl7 moved by -0.01500 0.00001 0.00003
Be1 -0.00030 0.00037 0.00057
Be2 -0.00175 -0.00014 -0.00123
Be3 0.00157 -0.00032 0.00062
Be4 0.00063 -0.00008 -0.00079
Be5 0.00004 0.00006 0.00003
Be6 0.00024 -0.00002 0.00061
Si1 0.00014 -0.00035 -0.00102
Si2 -0.00274 0.00132 0.00021
Cl1 -0.00028 0.00000 -0.00008
Cl2 0.00008 0.00011 -0.00042
Cl3 0.00009 0.00010 -0.00014
Cl4 0.00076 0.00014 0.00007
Cl5 -0.01708 0.00481 0.00645
Cl6 0.00032 -0.00015 -0.00012
Cl7 0.05857 -0.05988 -0.01180
Cl8 -0.00012 -0.00033 0.00085
Cl9 -0.00157 0.00009 0.00034
Cl10 0.00039 0.00179 0.00006
Cl11 -0.00055 0.00000 0.00060
Cl12 -0.00067 0.00021 0.00004
Cl13 0.00020 -0.00016 -0.00047
Cl14 0.00631 -0.00894 -0.00072
Cl15 0.00090 -0.00004 -0.00179
Cl16 0.00594 -0.00248 0.00569
Cl17 -0.00026 -0.00021 0.00041
Cl18 -0.00004 0.00031 0.00008
Cl19 0.00032 -0.00012 -0.00032
Cl20 -0.00038 0.00001 0.00006
Cl21 0.00028 0.00053 0.00024
Cl22 0.00047 -0.00045 0.00002
Cl23 -0.00064 0.00012 0.00011
Cl24 0.00091 -0.00051 0.00063
Se1 -0.05180 0.06422 0.00119

Cl7 moved by 0.00270 0.01476 -0.00002
Be1 0.00060 -0.00060 0.00027
Be2 -0.00084 -0.00350 0.00084
Be3 -0.00056 -0.00362 0.00010
Be4 0.00036 -0.00005 -0.00017
Be5 0.00011 -0.00009 0.00024
Be6 0.00018 -0.00047 0.00079
Si1 0.00055 0.00002 -0.00152
Si2 -0.00336 0.00156 -0.00119
Cl1 -0.00014 0.00052 -0.00061
Cl2 0.00008 0.00048 -0.00042
Cl3 -0.00089 0.00033 -0.00020
Cl4 0.00002 0.00272 -0.00035
Cl5 -0.00376 -0.01069 0.00429
Cl6 0.00022 -0.00009 0.00007
Cl7 0.05003 -0.15072 -0.01172
Cl8 -0.00026 -0.00065 0.00105
Cl9 -0.00079 0.00414 0.00020
Cl10 0.00077 0.00387 -0.00050
Cl11 0.00055 0.00075 0.00034
Cl12 -0.00056 0.00057 0.00033
Cl13 0.00031 -0.00010 -0.00035
Cl14 0.00647 0.01339 -0.00815
Cl15 0.00134 -0.00081 -0.00100
Cl16 0.00190 0.01086 0.01676
Cl17 -0.00026 -0.00008 0.00021
Cl18 -0.00005 0.00039 -0.00010
Cl19 0.00030 -0.00008 -0.00040
Cl20 -0.00038 0.00003 -0.00003
Cl21 0.00021 0.00042 0.00026
Cl22 0.00056 -0.00075 0.00052
Cl23 -0.00081 0.00007 0.00024
Cl24 0.00121 -0.00071 0.00017
Se1 -0.05309 0.13287 0.00004

Cl7 moved by -0.00270 -0.01476 0.00002
Be1 -0.00010 0.00083 -0.00109
Be2 0.00137 0.00429 -0.00106
Be3 0.00115 0.00392 -0.00178
Be4 -0.00009 0.00064 0.00023
Be5 0.00005 0.00029 0.00010
Be6 0.00002 0.00087 -0.00004
Si1 -0.00010 -0.00064 0.00170
Si2 0.00185 -0.00089 0.00105
Cl1 -0.00015 -0.00065 0.00048
Cl2 0.00007 -0.00060 0.00016
Cl3 0.00111 -0.00047 -0.00009
Cl4 -0.00085 -0.00262 0.00115
Cl5 0.00452 0.01082 -0.00506
Cl6 0.00068 -0.00044 -0.00094
Cl7 -0.04754 0.14569 0.01111
Cl8 -0.00012 0.00012 -0.00027
Cl9 0.00008 -0.00507 0.00058
Cl10 -0.00016 -0.00448 0.00110
Cl11 0.00037 -0.00143 -0.00007
Cl12 -0.00002 -0.00027 0.00013
Cl13 -0.00024 0.00009 -0.00049
Cl14 -0.00662 -0.01371 0.00767
Cl15 0.00103 0.00022 0.00111
Cl16 -0.00210 -0.00960 -0.01395
Cl17 -0.00027 -0.00035 0.00023
Cl18 -0.00008 -0.00009 -0.00006
Cl19 0.00030 -0.00016 -0.00010
Cl20 -0.00026 -0.00006 0.00007
Cl21 0.00008 0.00057 -0.00045
Cl22 -0.00014 0.00017 -0.00045
Cl23 -0.00065 0.00019 -0.00024
Cl24 -0.00125 0.00028 -0.00069
Se1 0.04806 -0.12748 -0.00006

Cl7 moved by 0.00060 0.00328 0.01462
Be1 0.00093 0.00005 0.00053
Be2 0.00025 -0.00036 -0.00074
Be3 -0.00014 -0.00008 -0.00098
Be4 -0.00003 0.00042 0.00033
Be5 0.00005 0.00011 0.00007
Be6 -0.00004 0.00015 0.00032
Si1 0.00051 -0.00017 -0.00086
Si2 -0.00160 0.00029 -0.00118
Cl1 -0.00049 -0.00045 0.00082
Cl2 0.00001 0.00016 -0.00041
Cl3 -0.00051 -0.00006 -0.00004
Cl4 -0.00005 0.00052 0.00018
Cl5 -0.00701 0.00352 0.00094
Cl6 0.00031 -0.00016 -0.00015
Cl7 0.02145 -0.04498 -0.03038
Cl8 -0.00029 -0.00051 0.00074
Cl9 -0.00053 0.00058 0.00112
Cl10 0.00059 -0.00012 0.00036
Cl11 0.00075 -0.00039 0.00002
Cl12 -0.00021 0.00016 0.00021
Cl13 0.00019 0.00015 -0.00035
Cl14 0.00172 -0.00347 -0.00236
Cl15 0.00214 -0.00105 0.00093
Cl16 -0.00390 0.01706 0.00766
Cl17 -0.00025 -0.00021 0.00021
Cl18 -0.00006 0.00007 -0.00014
Cl19 0.00032 -0.00011 -0.00018
Cl20 -0.00030 -0.00002 0.00004
Cl21 0.00005 0.00048 -0.00006
Cl22 0.00030 -0.00048 0.00030
Cl23 -0.00078 0.00010 0.00012
Cl24 0.00014 -0.00066 0.00378
Se1 -0.01352 0.02945 0.01912

Cl7 moved by -0.00060 -0.00328 -0.01462
Be1 -0.00041 0.00016 -0.00134
Be2 0.00030 0.00117 0.00050
Be3 0.00076 0.00039 -0.00073
Be4 0.00030 0.00016 -0.00030
Be5 0.00011 0.00009 0.00028
Be6 0.00025 0.00026 0.00045
Si1 -0.00007 -0.00045 0.00105
Si2 0.00014 0.00040 0.00110
Cl1 0.00017 0.00030 -0.00090
Cl2 0.00013 -0.00027 0.00015
Cl3 0.00068 -0.00007 -0.00025
Cl4 -0.00077 -0.00032 0.00060
Cl5 0.00770 -0.00322 -0.00176
Cl6 0.00059 -0.00039 -0.00072
Cl7 -0.02296 0.04779 0.03100
Cl8 -0.00009 0.00000 0.00003
Cl9 -0.00020 -0.00150 -0.00032
Cl10 0.00005 -0.00058 0.00025
Cl11 0.00015 -0.00028 0.00027
Cl12 -0.00038 0.00015 0.00026
Cl13 -0.00013 -0.00019 -0.00050
Cl14 -0.00193 0.00245 0.00218
Cl15 0.00017 0.00048 -0.00089
Cl16 0.00370 -0.01562 -0.00497
Cl17 -0.00028 -0.00021 0.00024
Cl18 -0.00007 0.00024 -0.00001
Cl19 0.00028 -0.00013 -0.00034
Cl20 -0.00035 -0.00001 -0.00001
Cl21 0.00024 0.00050 -0.00014
Cl22 0.00011 -0.00008 -0.00026
Cl23 -0.00067 0.00017 -0.00013
Cl24 -0.00019 0.00024 -0.00455
Se1 0.01266 -0.03164 -0.02026

Cl8 moved by 0.01500 -0.00001 -0.00003
Be1 0.00115 -0.00002 -0.00052
Be2 0.00105 0.00059 -0.00036
Be3 0.00028 0.00031 -0.00114
Be4 0.00018 0.00035 -0.00014
Be5 -0.00020 0.00036 0.00012
Be6 0.00003 0.00023 0.00033
Si1 0.02338 -0.00625 0.00764
Si2 -0.00102 0.00015 -0.00060
Cl1 -0.00038 -0.00001 -0.00011
Cl2 0.00347 -0.00082 -0.00036
Cl3 -0.00023 0.00020 -0.00014
Cl4 -0.00093 0.00005 0.00051
Cl5 0.00052 -0.00003 -0.00066
Cl6 -0.00216 0.00129 -0.00967
Cl7 -0.00093 0.00159 0.00005
Cl8 -0.03300 0.00824 -0.00843
Cl9 -0.00047 -0.00049 0.00044
Cl10 0.00029 -0.00047 0.00022
Cl11 0.00048 -0.00035 0.00022
Cl12 -0.00030 0.00015 0.00037
Cl13 0.00005 0.00018 -0.00027
Cl14 -0.00026 -0.00056 -0.00026
Cl15 0.00118 -0.00021 0.00025
Cl16 0.00160 0.00039 0.00191
Cl17 -0.00028 -0.00030 0.00033
Cl18 -0.00007 0.00010 -0.00003
Cl19 0.00039 -0.00038 -0.00026
Cl20 0.00003 -0.00002 -0.00004
Cl21 -0.00255 0.00889 -0.00354
Cl22 0.00019 -0.00033 0.00018
Cl23 0.00755 -0.01184 0.01440
Cl24 0.00020 -0.00023 -0.00027
Se1 0.00073 -0.00077 -0.00017

Cl8 moved by -0.01500 0.00001 0.00003
Be1 -0.00066 0.00026 -0.00030
Be2 -0.00052 0.00018 0.00017
Be3 0.00033 -0.00006 -0.00054
Be4 0.00010 0.00022 0.00019
Be5 0.00036 -0.00017 0.00022
Be6 0.00018 0.00017 0.00041
Si1 -0.02319 0.00652 -0.00859
Si2 -0.00048 0.00056 0.00054
Cl1 0.00008 -0.00012 -0.00001
Cl2 -0.00335 0.00083 0.00017
Cl3 0.00044 -0.00034 -0.00016
Cl4 0.00012 0.00015 0.00026
Cl5 0.00022 0.00023 -0.00008
Cl6 0.00313 -0.00180 0.00875
Cl7 -0.00078 0.00171 0.00023
Cl8 0.03264 -0.00963 0.01026
Cl9 -0.00029 -0.00036 0.00036
Cl10 0.00035 -0.00018 0.00037
Cl11 0.00042 -0.00031 0.00008
Cl12 -0.00030 0.00016 0.00009
Cl13 0.00001 -0.00022 -0.00057
Cl14 0.00012 -0.00041 0.00000
Cl15 0.00118 -0.00039 -0.00020
Cl16 -0.00171 0.00049 0.00048
Cl17 -0.00025 -0.00012 0.00012
Cl18 -0.00007 0.00021 -0.00012
Cl19 0.00021 0.00014 -0.00024
Cl20 -0.00067 -0.00001 0.00008
Cl21 0.00291 -0.00784 0.00331
Cl22 0.00023 -0.00024 -0.00015
Cl23 -0.00888 0.01193 -0.01418
Cl24 -0.00026 -0.00020 -0.00030
Se1 -0.00162 -0.00136 -0.00063

Cl8 moved by 0.00270 0.01476 -0.00002
Be1 -0.00008 -0.00255 -0.00080
Be2 0.00065 -0.00064 0.00009
Be3 0.00068 -0.00045 0.00098
Be4 0.00041 0.00005 0.00146
Be5 0.00041 -0.00076 -0.00019
Be6 -0.00039 -0.00276 -0.00081
Si1 -0.00208 0.10538 -0.10079
Si2 -0.00086 0.00104 0.00153
Cl1 0.00028 0.00136 0.00019
Cl2 0.00008 0.00329 0.00115
Cl3 0.00052 0.00224 -0.00071
Cl4 -0.00108 0.00064 0.00050
Cl5 -0.00006 0.00087 0.00078
Cl6 -0.00033 -0.00343 -0.00347
Cl7 -0.00080 0.00125 -0.00004
Cl8 0.00259 -0.13052 0.12075
Cl9 -0.00046 0.00003 -0.00014
Cl10 0.00036 0.00069 -0.00115
Cl11 0.00027 -0.00038 -0.00058
Cl12 -0.00040 0.00009 -0.00057
Cl13 -0.00009 -0.00038 -0.00075
Cl14 -0.00014 -0.00059 -0.00034
Cl15 0.00134 -0.00059 -0.00063
Cl16 0.00079 0.00150 0.00079
Cl17 -0.00024 0.00051 -0.00026
Cl18 -0.00016 0.00030 -0.00037
Cl19 -0.00012 0.00044 0.00027
Cl20 -0.00028 0.00134 0.00119
Cl21 0.00535 0.02155 -0.01181
Cl22 0.00019 -0.00029 -0.00052
Cl23 -0.00652 0.00105 -0.00665
Cl24 -0.00001 -0.00027 -0.00051
Se1 0.00020 0.00000 0.00141

Cl8 moved by -0.00270 -0.01476 0.00002
Be1 0.00059 0.00276 0.00000
Be2 -0.00010 0.00140 -0.00026
Be3 -0.00007 0.00070 -0.00267
Be4 -0.00013 0.00053 -0.00143
Be5 -0.00024 0.00095 0.00050
Be6 0.00062 0.00314 0.00156
Si1 0.00324 -0.10900 0.10685
Si2 -0.00064 -0.00034 -0.00163
Cl1 -0.00058 -0.00149 -0.00032
Cl2 0.00008 -0.00337 -0.00139
Cl3 -0.00030 -0.00228 0.00036
Cl4 0.00026 -0.00044 0.00025
Cl5 0.00079 -0.00070 -0.00154
Cl6 0.00127 0.00298 0.00248
Cl7 -0.00092 0.00207 0.00033
Cl8 -0.00355 0.13336 -0.12602
Cl9 -0.00029 -0.00087 0.00093
Cl10 0.00029 -0.00134 0.00172
Cl11 0.00063 -0.00027 0.00088
Cl12 -0.00019 0.00022 0.00104
Cl13 0.00015 0.00034 -0.00009
Cl14 -0.00002 -0.00040 0.00009
Cl15 0.00101 0.00000 0.00071
Cl16 -0.00095 -0.00055 0.00172
Cl17 -0.00029 -0.00092 0.00072
Cl18 0.00003 0.00000 0.00023
Cl19 0.00071 -0.00067 -0.00076
Cl20 -0.00038 -0.00134 -0.00110
Cl21 -0.00524 -0.02122 0.01197
Cl22 0.00022 -0.00029 0.00057
Cl23 0.00509 -0.00069 0.00665
Cl24 -0.00004 -0.00016 -0.00005
Se1 -0.00102 -0.00212 -0.00228

Cl8 moved by 0.00060 0.00328 0.01462
Be1 0.00126 0.00142 0.00106
Be2 -0.00005 0.00050 -0.00161
Be3 -0.00005 0.00021 -0.00265
Be4 -0.00017 0.00029 -0.00176
Be5 0.00007 0.00085 0.00075
Be6 0.00052 0.00152 0.00240
Si1 0.00817 -0.08252 0.12796
Si2 0.00015 -0.00056 -0.00333
Cl1 -0.00054 -0.00068 -0.00087
Cl2 -0.00034 0.00004 -0.00082
Cl3 -0.00084 -0.00094 0.00030
Cl4 0.00010 -0.00018 0.00048
Cl5 -0.00050 0.00177 0.00198
Cl6 -0.00580 -0.00822 0.02186
Cl7 -0.00129 0.00230 0.00031
Cl8 -0.00902 0.09687 -0.15623
Cl9 -0.00017 -0.00054 0.00123
Cl10 0.00026 -0.00105 0.00252
Cl11 0.00061 -0.00021 0.00100
Cl12 -0.00019 0.00030 0.00112
Cl13 0.00019 0.00045 0.00012
Cl14 -0.00105 -0.00101 0.00064
Cl15 0.00075 0.00034 0.00159
Cl16 -0.00018 0.00127 0.00476
Cl17 -0.00034 -0.00078 0.00066
Cl18 0.00004 0.00011 0.00020
Cl19 0.00045 -0.00067 -0.00095
Cl20 -0.00054 0.00023 -0.00024
Cl21 0.00028 -0.00064 -0.00398
Cl22 0.00008 -0.00053 0.00100
Cl23 0.00663 -0.00897 0.00478
Cl24 -0.00033 -0.00012 0.00035
Se1 0.00188 -0.00085 -0.00464

Cl8 moved by -0.00060 -0.00328 -0.01462
Be1 -0.00076 -0.00118 -0.00195
Be2 0.00060 0.00026 0.00142
Be3 0.00066 0.00005 0.00097
Be4 0.00046 0.00028 0.00181
Be5 0.00009 -0.00065 -0.00036
Be6 -0.00032 -0.00106 -0.00165
Si1 -0.00741 0.07671 -0.12388
Si2 -0.00164 0.00125 0.00327
Cl1 0.00024 0.00053 0.00076
Cl2 0.00049 -0.00019 0.00058
Cl3 0.00105 0.00082 -0.00058
Cl4 -0.00092 0.00039 0.00030
Cl5 0.00126 -0.00165 -0.00280
Cl6 0.00647 0.00747 -0.02208
Cl7 -0.00042 0.00101 -0.00002
Cl8 0.00843 -0.09198 0.15276
Cl9 -0.00058 -0.00032 -0.00043
Cl10 0.00040 0.00042 -0.00200
Cl11 0.00029 -0.00045 -0.00071
Cl12 -0.00040 0.00001 -0.00066
Cl13 -0.00013 -0.00049 -0.00097
Cl14 0.00091 0.00005 -0.00091
Cl15 0.00161 -0.00094 -0.00153
Cl16 0.00005 -0.00035 -0.00232
Cl17 -0.00019 0.00036 -0.00023
Cl18 -0.00018 0.00020 -0.00036
Cl19 0.00015 0.00043 0.00043
Cl20 -0.00009 -0.00025 0.00027
Cl21 0.00005 0.00178 0.00369
Cl22 0.00033 -0.00002 -0.00096
Cl23 -0.00799 0.00911 -0.00481
Cl24 0.00027 -0.00031 -0.00091
Se1 -0.00278 -0.00129 0.00387

Cl9 moved by 0.01500 -0.00001 -0.00003
Be1 0.00170 -0.00114 -0.00282
Be2 0.01265 0.00282 -0.00074
Be3 0.02591 0.02559 0.00652
Be4 0.00148 -0.00058 -0.00231
Be5 -0.00009 0.00001 -0.00068
Be6 -0.00010 -0.00001 -0.00041
Si1 0.00031 -0.00023 -0.00037
Si2 -0.00072 0.00063 0.00026
Cl1 -0.00007 0.00020 0.00046
Cl2 -0.00003 0.00005 0.00067
Cl3 -0.00212 0.00036 -0.00210
Cl4 0.00460 -0.00472 0.01092
Cl5 0.00149 0.00151 -0.00053
Cl6 0.00039 -0.00024 -0.00030
Cl7 0.00034 0.00103 0.00008
Cl8 -0.00028 -0.00032 0.00062
Cl9 -0.05389 -0.04139 -0.01536
Cl10 -0.00338 0.01163 -0.00445
Cl11 0.01320 0.00643 0.00781
Cl12 -0.00182 0.00053 0.00093
Cl13 0.00002 -0.00007 -0.00082
Cl14 0.00019 -0.00010 -0.00053
Cl15 0.00127 0.00001 -0.00035
Cl16 -0.00012 0.00060 0.00094
Cl17 -0.00023 -0.00026 0.00088
Cl18 -0.00001 0.00064 0.00073
Cl19 0.00036 0.00001 0.00016
Cl20 -0.00027 0.00009 0.00043
Cl21 0.00012 0.00049 -0.00005
Cl22 0.00019 -0.00026 -0.00008
Cl23 -0.00068 0.00011 0.00007
Cl24 -0.00010 -0.00031 -0.00023
Se1 -0.00034 -0.00310 0.00063

Cl9 moved by -0.01500 0.00001 0.00003
Be1 -0.00116 0.00137 0.00202
Be2 -0.01208 -0.00173 0.00019
Be3 -0.02562 -0.02661 -0.00878
Be4 -0.00123 0.00117 0.00236
Be5 0.00025 0.00019 0.00104
Be6 0.00031 0.00043 0.00117
Si1 0.00013 -0.00041 0.00056
Si2 -0.00079 0.00006 -0.00033
Cl1 -0.00024 -0.00034 -0.00059
Cl2 0.00017 -0.00016 -0.00094
Cl3 0.00232 -0.00049 0.00170
Cl4 -0.00535 0.00482 -0.00999
Cl5 -0.00075 -0.00130 -0.00021
Cl6 0.00051 -0.00030 -0.00057
Cl7 -0.00208 0.00237 0.00023
Cl8 -0.00010 -0.00019 0.00016
Cl9 0.05340 0.04154 0.01716
Cl10 0.00416 -0.01217 0.00499
Cl11 -0.01248 -0.00733 -0.00774
Cl12 0.00126 -0.00015 -0.00038
Cl13 0.00004 0.00004 -0.00003
Cl14 -0.00033 -0.00086 0.00026
Cl15 0.00109 -0.00060 0.00041
Cl16 0.00000 0.00034 0.00156
Cl17 -0.00030 -0.00016 -0.00043
Cl18 -0.00012 -0.00033 -0.00088
Cl19 0.00024 -0.00025 -0.00068
Cl20 -0.00038 -0.00012 -0.00040
Cl21 0.00017 0.00051 -0.00014
Cl22 0.00022 -0.00030 0.00011
Cl23 -0.00077 0.00016 -0.00008
Cl24 0.00005 -0.00012 -0.00033
Se1 -0.00054 0.00095 -0.00142

Cl9 moved by 0.00270 0.01476 -0.00002
Be1 -0.00033 0.00080 -0.00024
Be2 0.00187 0.04256 -0.03542
Be3 0.03059 0.06659 0.01149
Be4 -0.00156 0.00099 -0.00141
Be5 0.00007 0.00023 -0.00029
Be6 0.00011 0.00025 0.00012
Si1 0.00033 -0.00085 0.00076
Si2 -0.00080 -0.00134 0.00137
Cl1 -0.00019 -0.00029 -0.00004
Cl2 0.00016 -0.00014 -0.00015
Cl3 -0.00033 -0.00224 0.00043
Cl4 -0.00217 -0.00122 -0.00218
Cl5 0.00158 0.00363 0.00040
Cl6 0.00052 -0.00030 -0.00071
Cl7 -0.00113 0.00626 0.00014
Cl8 -0.00027 0.00019 0.00022
Cl9 -0.04922 -0.15178 0.02764
Cl10 0.00975 0.03337 -0.01514
Cl11 0.00701 0.00115 0.00458
Cl12 0.00227 0.00617 0.00874
Cl13 0.00045 0.00079 -0.00123
Cl14 0.00110 0.00057 -0.00089
Cl15 0.00177 0.00181 -0.00115
Cl16 0.00034 0.00104 0.00197
Cl17 -0.00007 -0.00057 0.00084
Cl18 0.00038 0.00044 0.00049
Cl19 0.00032 -0.00007 -0.00008
Cl20 -0.00034 0.00002 0.00019
Cl21 0.00016 0.00059 -0.00014
Cl22 0.00012 0.00042 -0.00068
Cl23 -0.00085 0.00021 -0.00013
Cl24 -0.00026 -0.00027 -0.00017
Se1 -0.00138 -0.00900 0.00069

Cl9 moved by -0.00270 -0.01476 0.00002
Be1 0.00086 -0.00054 -0.00051
Be2 -0.00108 -0.04245 0.03711
Be3 -0.03320 -0.07128 -0.01522
Be4 0.00183 -0.00043 0.00139
Be5 0.00009 -0.00003 0.00064
Be6 0.00010 0.00017 0.00065
Si1 0.00011 0.00022 -0.00057
Si2 -0.00070 0.00201 -0.00140
Cl1 -0.00013 0.00014 -0.00010
Cl2 -0.00002 0.00002 -0.00013
Cl3 0.00054 0.00211 -0.00090
Cl4 0.00129 0.00148 0.00283
Cl5 -0.00081 -0.00333 -0.00109
Cl6 0.00038 -0.00024 -0.00016
Cl7 -0.00055 -0.00290 0.00014
Cl8 -0.00012 -0.00071 0.00056
Cl9 0.05175 0.15705 -0.02683
Cl10 -0.00943 -0.03489 0.01617
Cl11 -0.00607 -0.00173 -0.00426
Cl12 -0.00290 -0.00589 -0.00834
Cl13 -0.00038 -0.00082 0.00037
Cl14 -0.00122 -0.00151 0.00061
Cl15 0.00062 -0.00231 0.00115
Cl16 -0.00044 -0.00009 0.00055
Cl17 -0.00046 0.00014 -0.00038
Cl18 -0.00051 -0.00012 -0.00063
Cl19 0.00028 -0.00018 -0.00043
Cl20 -0.00030 -0.00005 -0.00015
Cl21 0.00013 0.00041 -0.00005
Cl22 0.00030 -0.00097 0.00071
Cl23 -0.00060 0.00005 0.00013
Cl24 0.00020 -0.00016 -0.00040
Se1 0.00043 0.00681 -0.00147

Cl9 moved by 0.00060 0.00328 0.01462
Be1 -0.00290 -0.00035 -0.00415
Be2 0.00377 -0.02108 0.04685
Be3 0.01221 0.02076 0.02123
Be4 -0.00273 0.00024 -0.00389
Be5 -0.00027 -0.00049 -0.00274
Be6 -0.00027 -0.00051 -0.00239
Si1 0.00007 -0.00017 -0.00239
Si2 -0.00084 0.00165 0.00018
Cl1 0.00051 0.00040 0.00135
Cl2 0.00086 -0.00027 0.00187
Cl3 -0.00041 -0.00248 0.01664
Cl4 0.00669 -0.00482 0.00802
Cl5 0.00144 0.00192 -0.00010
Cl6 0.00018 0.00000 0.00044
Cl7 -0.00087 0.00249 0.00091
Cl8 -0.00017 -0.00069 0.00130
Cl9 -0.02741 -0.00310 -0.09984
Cl10 -0.00177 -0.00765 -0.00533
Cl11 0.00898 0.00458 0.00344
Cl12 0.00305 0.01156 0.00990
Cl13 -0.00063 -0.00104 0.00095
Cl14 0.00111 0.00012 -0.00143
Cl15 0.00099 -0.00092 -0.00022
Cl16 -0.00015 0.00030 0.00040
Cl17 0.00027 -0.00030 0.00178
Cl18 0.00082 0.00070 0.00160
Cl19 0.00034 0.00034 0.00119
Cl20 -0.00030 0.00048 0.00153
Cl21 0.00027 0.00059 0.00017
Cl22 0.00028 -0.00060 0.00032
Cl23 -0.00043 0.00007 0.00037
Cl24 0.00016 -0.00023 -0.00037
Se1 -0.00286 -0.00152 0.00244

Cl9 moved by -0.00060 -0.00328 -0.01462
Be1 0.00338 0.00059 0.00336
Be2 -0.00295 0.01958 -0.04442
Be3 -0.01242 -0.02180 -0.02311
Be4 0.00303 0.00032 0.00391
Be5 0.00043 0.00068 0.00308
Be6 0.00048 0.00092 0.00315
Si1 0.00037 -0.00047 0.00258
Si2 -0.00065 -0.00096 -0.00029
Cl1 -0.00081 -0.00054 -0.00148
Cl2 -0.00071 0.00014 -0.00213
Cl3 0.00055 0.00225 -0.01652
Cl4 -0.00742 0.00492 -0.00723
Cl5 -0.00068 -0.00165 -0.00060
Cl6 0.00072 -0.00053 -0.00131
Cl7 -0.00085 0.00084 -0.00062
Cl8 -0.00021 0.00018 -0.00053
Cl9 0.02715 0.00596 0.09805
Cl10 0.00250 0.00727 0.00579
Cl11 -0.00815 -0.00527 -0.00308
Cl12 -0.00370 -0.01154 -0.00960
Cl13 0.00072 0.00104 -0.00188
Cl14 -0.00126 -0.00109 0.00117
Cl15 0.00136 0.00032 0.00032
Cl16 0.00003 0.00063 0.00209
Cl17 -0.00080 -0.00012 -0.00132
Cl18 -0.00096 -0.00039 -0.00175
Cl19 0.00026 -0.00058 -0.00170
Cl20 -0.00034 -0.00051 -0.00149
Cl21 0.00002 0.00041 -0.00036
Cl22 0.00014 0.00004 -0.00027
Cl23 -0.00102 0.00020 -0.00038
Cl24 -0.00022 -0.00021 -0.00019
Se1 0.00201 -0.00063 -0.00324

Cl10 moved by 0.01500 -0.00001 -0.00003
Be1 0.00149 -0.00063 -0.00258
Be2 0.02604 0.02481 0.00715
Be3 0.01172 0.00399 -0.00417
Be4 0.00124 -0.00087 -0.00221
Be5 -0.00011 -0.00013 -0.00061
Be6 -0.00006 0.00013 -0.00048
Si1 0.00028 -0.00038 -0.00042
Si2 -0.00070 0.00069 -0.00014
Cl1 -0.00010 0.00033 0.00071
Cl2 0.00011 -0.00011 0.00048
Cl3 -0.00141 0.00038 0.00048
Cl4 0.01168 0.00615 0.00668
Cl5 0.00063 0.00082 -0.00064
Cl6 0.00040 -0.00021 -0.00029
Cl7 -0.00093 0.00214 0.00031
Cl8 -0.00022 -0.00022 0.00031
Cl9 -0.00421 0.00996 -0.00394
Cl10 -0.05572 -0.03651 -0.01152
Cl11 0.00478 -0.00477 0.00952
Cl12 -0.00223 0.00045 -0.00154
Cl13 0.00003 -0.00013 -0.00040
Cl14 0.00427 -0.00014 -0.00051
Cl15 0.00111 -0.00038 -0.00004
Cl16 0.00024 -0.00017 0.00147
Cl17 -0.00033 -0.00011 0.00099
Cl18 0.00002 0.00040 0.00042
Cl19 0.00035 -0.00001 0.00016
Cl20 -0.00026 0.00010 0.00043
Cl21 0.00016 0.00055 -0.00003
Cl22 0.00021 -0.00036 0.00008
Cl23 -0.00070 0.00014 0.00007
Cl24 -0.00001 -0.00032 -0.00023
Se1 0.00222 -0.00561 0.00048

Cl10 moved by -0.01500 0.00001 0.00003
Be1 -0.00095 0.00086 0.00176
Be2 -0.02516 -0.02275 -0.00679
Be3 -0.01122 -0.00402 0.00282
Be4 -0.00100 0.00146 0.00223
Be5 0.00027 0.00033 0.00094
Be6 0.00027 0.00028 0.00122
Si1 0.00016 -0.00024 0.00057
Si2 -0.00079 0.00002 0.00005
Cl1 -0.00021 -0.00046 -0.00083
Cl2 0.00003 -0.00001 -0.00074
Cl3 0.00157 -0.00058 -0.00086
Cl4 -0.01234 -0.00573 -0.00571
Cl5 0.00011 -0.00064 -0.00011
Cl6 0.00050 -0.00033 -0.00057
Cl7 -0.00079 0.00117 -0.00003
Cl8 -0.00016 -0.00031 0.00048
Cl9 0.00333 -0.01093 0.00480
Cl10 0.05624 0.03494 0.01113
Cl11 -0.00393 0.00420 -0.00937
Cl12 0.00163 -0.00014 0.00210
Cl13 0.00003 0.00009 -0.00044
Cl14 -0.00446 -0.00095 0.00019
Cl15 0.00125 -0.00022 0.00012
Cl16 -0.00034 0.00109 0.00104
Cl17 -0.00019 -0.00032 -0.00054
Cl18 -0.00015 -0.00009 -0.00056
Cl19 0.00025 -0.00023 -0.00066
Cl20 -0.00038 -0.00014 -0.00039
Cl21 0.00013 0.00044 -0.00016
Cl22 0.00021 -0.00021 -0.00004
Cl23 -0.00075 0.00013 -0.00007
Cl24 -0.00004 -0.00012 -0.00034
Se1 -0.00309 0.00341 -0.00125

Cl10 moved by 0.00270 0.01476 -0.00002
Be1 -0.00178 0.00041 -0.00244
Be2 0.02764 0.05979 0.00886
Be3 0.00296 0.03738 -0.02872
Be4 -0.00043 0.00136 0.00077
Be5 0.00014 0.00022 -0.00003
Be6 0.00013 0.00022 0.00007
Si1 0.00023 -0.00147 0.00157
Si2 -0.00071 -0.00101 -0.00085
Cl1 0.00041 0.00048 0.00051
Cl2 0.00031 -0.00039 0.00060
Cl3 0.00294 0.00737 0.01000
Cl4 0.00601 0.00194 0.00488
Cl5 0.00259 0.00266 -0.00169
Cl6 0.00066 -0.00026 -0.00103
Cl7 -0.00289 0.00621 -0.00053
Cl8 -0.00034 0.00078 -0.00059
Cl9 0.01081 0.03386 -0.01579
Cl10 -0.04655 -0.14204 0.02409
Cl11 -0.00185 -0.00131 -0.00352
Cl12 -0.00074 -0.00237 0.00042
Cl13 0.00027 0.00069 -0.00034
Cl14 0.00175 0.00168 0.00069
Cl15 0.00114 0.00003 0.00049
Cl16 -0.00108 0.00108 0.00015
Cl17 -0.00021 -0.00031 0.00000
Cl18 -0.00016 -0.00023 -0.00013
Cl19 0.00026 -0.00008 -0.00015
Cl20 -0.00033 0.00003 0.00016
Cl21 0.00026 0.00079 -0.00031
Cl22 0.00017 -0.00017 0.00007
Cl23 -0.00087 0.00028 -0.00022
Cl24 -0.00007 -0.00017 -0.00005
Se1 -0.00069 -0.00745 0.00304

Cl10 moved by -0.00270 -0.01476 0.00002
Be1 0.00230 -0.00015 0.00170
Be2 -0.02408 -0.05447 -0.00735
Be3 -0.00250 -0.03641 0.02522
Be4 0.00068 -0.00081 -0.00080
Be5 0.00002 -0.00003 0.00036
Be6 0.00008 0.00020 0.00067
Si1 0.00020 0.00086 -0.00143
Si2 -0.00079 0.00173 0.00081
Cl1 -0.00072 -0.00063 -0.00065
Cl2 -0.00017 0.00028 -0.00087
Cl3 -0.00272 -0.00748 -0.01022
Cl4 -0.00685 -0.00181 -0.00414
Cl5 -0.00188 -0.00255 0.00098
Cl6 0.00023 -0.00028 0.00018
Cl7 0.00128 -0.00308 0.00082
Cl8 -0.00004 -0.00132 0.00139
Cl9 -0.01123 -0.03388 0.01616
Cl10 0.04398 0.13559 -0.02332
Cl11 0.00283 0.00059 0.00393
Cl12 0.00013 0.00268 0.00023
Cl13 -0.00021 -0.00074 -0.00052
Cl14 -0.00196 -0.00264 -0.00100
Cl15 0.00122 -0.00064 -0.00044
Cl16 0.00100 -0.00015 0.00239
Cl17 -0.00032 -0.00012 0.00047
Cl18 0.00004 0.00055 0.00000
Cl19 0.00033 -0.00015 -0.00035
Cl20 -0.00031 -0.00006 -0.00012
Cl21 0.00003 0.00020 0.00012
Cl22 0.00024 -0.00040 -0.00003
Cl23 -0.00058 -0.00002 0.00022
Cl24 0.00002 -0.00027 -0.00052
Se1 -0.00027 0.00542 -0.00389

Cl10 moved by 0.00060 0.00328 0.01462
Be1 -0.00272 0.00016 -0.00405
Be2 0.01099 0.01667 0.01950
Be3 0.00107 -0.01429 0.03811
Be4 -0.00307 -0.00005 -0.00352
Be5 -0.00027 -0.00062 -0.00249
Be6 -0.00022 -0.00032 -0.00238
Si1 -0.00016 0.00021 -0.00228
Si2 -0.00081 0.00117 -0.00024
Cl1 0.00071 0.00042 0.00152
Cl2 0.00059 -0.00017 0.00134
Cl3 0.00352 0.01243 0.01038
Cl4 0.00678 0.00456 0.00301
Cl5 0.00160 0.00032 -0.00132
Cl6 0.00012 -0.00004 0.00067
Cl7 -0.00110 0.00186 0.00022
Cl8 -0.00030 -0.00145 0.00279
Cl9 -0.00258 -0.00770 -0.00515
Cl10 -0.02121 -0.00742 -0.08935
Cl11 0.00688 -0.00501 0.00719
Cl12 -0.00104 -0.00229 0.01657
Cl13 -0.00002 -0.00037 -0.00058
Cl14 0.00205 0.00174 -0.00108
Cl15 0.00108 -0.00061 -0.00034
Cl16 0.00040 -0.00093 0.00020
Cl17 0.00051 -0.00040 0.00215
Cl18 0.00058 0.00061 0.00127
Cl19 0.00031 0.00036 0.00120
Cl20 -0.00029 0.00042 0.00139
Cl21 0.00029 0.00053 0.00014
Cl22 0.00023 -0.00053 0.00024
Cl23 -0.00037 0.00005 0.00034
Cl24 0.00003 -0.00037 -0.00023
Se1 -0.00358 0.00107 0.00478

Cl10 moved by -0.00060 -0.00328 -0.01462
Be1 0.00320 0.00009 0.00326
Be2 -0.00976 -0.01481 -0.01955
Be3 -0.00063 0.01658 -0.04225
Be4 0.00338 0.00061 0.00354
Be5 0.00043 0.00082 0.00284
Be6 0.00043 0.00074 0.00314
Si1 0.00058 -0.00084 0.00246
Si2 -0.00068 -0.00047 0.00013
Cl1 -0.00101 -0.00056 -0.00166
Cl2 -0.00045 0.00005 -0.00160
Cl3 -0.00327 -0.01225 -0.01049
Cl4 -0.00755 -0.00434 -0.00231
Cl5 -0.00086 -0.00012 0.00056
Cl6 0.00078 -0.00050 -0.00152
Cl7 -0.00063 0.00145 0.00006
Cl8 -0.00010 0.00090 -0.00193
Cl9 0.00175 0.00658 0.00610
Cl10 0.02136 0.00345 0.09229
Cl11 -0.00605 0.00445 -0.00692
Cl12 0.00051 0.00270 -0.01653
Cl13 0.00009 0.00034 -0.00026
Cl14 -0.00224 -0.00273 0.00083
Cl15 0.00127 0.00002 0.00043
Cl16 -0.00051 0.00184 0.00229
Cl17 -0.00104 -0.00002 -0.00169
Cl18 -0.00072 -0.00031 -0.00141
Cl19 0.00029 -0.00060 -0.00171
Cl20 -0.00036 -0.00046 -0.00135
Cl21 0.00000 0.00046 -0.00033
Cl22 0.00019 -0.00005 -0.00019
Cl23 -0.00107 0.00022 -0.00034
Cl24 -0.00008 -0.00007 -0.00033
Se1 0.00274 -0.00317 -0.00555

Cl11 moved by 0.01500 -0.00001 -0.00003
Be1 -0.00016 0.00034 -0.00052
Be2 -0.00087 0.00037 -0.00258
Be3 0.07713 -0.01536 0.01424
Be4 0.03096 -0.01656 -0.02644
Be5 -0.00021 0.00029 -0.00080
Be6 -0.00003 0.00032 0.00034
Si1 0.00026 -0.00018 -0.00049
Si2 -0.00211 0.00265 -0.00025
Cl1 -0.00009 -0.00006 -0.00002
Cl2 0.00013 -0.00009 -0.00010
Cl3 0.00028 0.00012 0.00057
Cl4 0.00085 -0.00027 0.00042
Cl5 0.00102 0.00049 -0.00068
Cl6 0.00035 -0.00022 -0.00020
Cl7 0.00014 0.00156 0.00043
Cl8 -0.00016 -0.00045 0.00059
Cl9 0.01249 0.00392 0.00777
Cl10 0.00466 -0.00349 0.00745
Cl11 -0.15100 0.04180 0.01026
Cl12 0.02938 -0.01625 -0.01263
Cl13 0.00049 -0.00110 0.00013
Cl14 0.00154 0.00098 -0.00135
Cl15 0.00153 -0.00069 -0.00037
Cl16 0.00002 0.00020 0.00093
Cl17 -0.00241 -0.00029 -0.00064
Cl18 -0.00142 0.00314 0.00280
Cl19 0.00047 -0.00025 -0.00026
Cl20 -0.00026 -0.00005 0.00030
Cl21 0.00015 0.00049 -0.00002
Cl22 0.00032 -0.00077 0.00029
Cl23 -0.00069 0.00011 0.00006
Cl24 0.00051 -0.00059 -0.00002
Se1 -0.00329 -0.00012 0.00082

Cl11 moved by -0.01500 0.00001 0.00003
Be1 0.00068 -0.00011 -0.00030
Be2 0.00144 0.00042 0.00238
Be3 -0.07026 0.01417 -0.01367
Be4 -0.03071 0.01661 0.02562
Be5 0.00034 -0.00012 0.00112
Be6 0.00023 0.00009 0.00039
Si1 0.00018 -0.00045 0.00066
Si2 0.00058 -0.00198 0.00018
Cl1 -0.00021 -0.00008 -0.00010
Cl2 0.00002 -0.00003 -0.00014
Cl3 -0.00009 -0.00025 -0.00087
Cl4 -0.00167 0.00048 0.00037
Cl5 -0.00027 -0.00030 -0.00006
Cl6 0.00054 -0.00032 -0.00066
Cl7 -0.00188 0.00175 -0.00014
Cl8 -0.00023 -0.00007 0.00019
Cl9 -0.01318 -0.00468 -0.00680
Cl10 -0.00405 0.00283 -0.00684
Cl11 0.14512 -0.04022 -0.01150
Cl12 -0.02945 0.01613 0.01281
Cl13 -0.00044 0.00110 -0.00099
Cl14 -0.00169 -0.00195 0.00109
Cl15 0.00082 0.00009 0.00044
Cl16 -0.00015 0.00074 0.00157
Cl17 0.00186 -0.00012 0.00124
Cl18 0.00132 -0.00275 -0.00286
Cl19 0.00014 0.00002 -0.00024
Cl20 -0.00038 0.00002 -0.00024
Cl21 0.00014 0.00050 -0.00017
Cl22 0.00010 0.00021 -0.00024
Cl23 -0.00075 0.00016 -0.00007
Cl24 -0.00055 0.00014 -0.00054
Se1 0.00246 -0.00202 -0.00162

Cl11 moved by 0.00270 0.01476 -0.00002
Be1 0.00024 -0.00028 -0.00160
Be2 0.00120 0.00278 -0.00245
Be3 -0.00267 0.01388 0.00004
Be4 -0.00758 0.02178 0.01728
Be5 0.00023 0.00244 -0.00225
Be6 -0.00019 0.00007 -0.00051
Si1 0.00031 -0.00024 -0.00038
Si2 0.00073 -0.00062 0.00106
Cl1 0.00000 0.00001 0.00041
Cl2 0.00019 -0.00003 0.00041
Cl3 -0.00005 -0.00004 0.00043
Cl4 -0.00055 0.00006 0.00134
Cl5 0.00105 0.00061 -0.00077
Cl6 0.00034 -0.00029 -0.00023
Cl7 -0.00102 0.00280 -0.00011
Cl8 -0.00021 -0.00034 0.00056
Cl9 0.00877 0.00054 0.00639
Cl10 -0.00333 -0.00103 -0.00299
Cl11 0.01421 -0.04797 -0.02713
Cl12 -0.01138 -0.00204 0.00374
Cl13 -0.00023 0.00029 -0.00062
Cl14 0.00221 0.00295 -0.00249
Cl15 0.00103 -0.00028 -0.00004
Cl16 -0.00004 0.00065 0.00131
Cl17 -0.00036 -0.00273 -0.00173
Cl18 0.00025 0.00665 0.01055
Cl19 0.00050 -0.00017 0.00033
Cl20 -0.00034 -0.00018 0.00086
Cl21 0.00015 0.00051 -0.00005
Cl22 -0.00004 0.00025 -0.00066
Cl23 -0.00071 0.00012 0.00006
Cl24 -0.00086 0.00267 -0.00169
Se1 -0.00184 -0.00281 0.00095

Cl11 moved by -0.00270 -0.01476 0.00002
Be1 0.00027 0.00051 0.00079
Be2 -0.00064 -0.00197 0.00225
Be3 0.00277 -0.01339 -0.00183
Be4 0.00810 -0.02112 -0.01779
Be5 -0.00008 -0.00226 0.00259
Be6 0.00040 0.00034 0.00126
Si1 0.00013 -0.00039 0.00056
Si2 -0.00220 0.00130 -0.00115
Cl1 -0.00030 -0.00015 -0.00053
Cl2 -0.00005 -0.00009 -0.00066
Cl3 0.00024 -0.00010 -0.00073
Cl4 -0.00026 0.00013 -0.00058
Cl5 -0.00031 -0.00042 0.00002
Cl6 0.00056 -0.00025 -0.00063
Cl7 -0.00072 0.00053 0.00040
Cl8 -0.00018 -0.00017 0.00022
Cl9 -0.00940 -0.00142 -0.00551
Cl10 0.00396 0.00039 0.00357
Cl11 -0.01298 0.04697 0.02812
Cl12 0.01067 0.00250 -0.00325
Cl13 0.00029 -0.00031 -0.00022
Cl14 -0.00241 -0.00404 0.00230
Cl15 0.00133 -0.00031 0.00012
Cl16 -0.00008 0.00030 0.00119
Cl17 -0.00018 0.00230 0.00226
Cl18 -0.00038 -0.00647 -0.01091
Cl19 0.00010 -0.00006 -0.00083
Cl20 -0.00030 0.00015 -0.00082
Cl21 0.00014 0.00049 -0.00014
Cl22 0.00045 -0.00081 0.00070
Cl23 -0.00074 0.00015 -0.00006
Cl24 0.00080 -0.00297 0.00107
Se1 0.00100 0.00064 -0.00174

Cl11 moved by 0.00060 0.00328 0.01462
Be1 -0.00016 -0.00075 -0.00377
Be2 -0.00035 -0.00064 -0.00365
Be3 0.00884 0.00361 0.01834
Be4 -0.01959 0.02405 0.04972
Be5 -0.00212 -0.00127 -0.00420
Be6 -0.00089 -0.00025 -0.00277
Si1 0.00051 0.00065 -0.00271
Si2 -0.00067 0.00002 0.00322
Cl1 0.00031 0.00006 0.00146
Cl2 0.00053 0.00007 0.00150
Cl3 0.00006 0.00047 0.00139
Cl4 -0.00053 0.00076 0.00365
Cl5 0.00027 0.00005 -0.00022
Cl6 0.00004 -0.00018 0.00054
Cl7 -0.00134 0.00220 -0.00009
Cl8 -0.00013 -0.00101 0.00144
Cl9 0.00929 0.00280 0.00398
Cl10 0.00879 -0.00591 0.00748
Cl11 0.01246 -0.03892 -0.10202
Cl12 -0.01534 0.00532 -0.00204
Cl13 0.00026 -0.00053 -0.00070
Cl14 0.00000 -0.00092 -0.00048
Cl15 0.00139 -0.00059 -0.00126
Cl16 0.00024 0.00070 0.00150
Cl17 -0.00253 0.00017 0.01660
Cl18 0.00097 0.01002 0.01036
Cl19 0.00105 0.00028 0.00134
Cl20 -0.00002 0.00072 0.00233
Cl21 0.00007 0.00026 0.00034
Cl22 0.00015 0.00037 -0.00103
Cl23 -0.00056 0.00003 0.00033
Cl24 -0.00034 -0.00043 -0.00069
Se1 -0.00064 -0.00121 0.00010

Cl11 moved by -0.00060 -0.00328 -0.01462
Be1 0.00068 0.00098 0.00296
Be2 0.00090 0.00141 0.00348
Be3 -0.00791 -0.00344 -0.02005
Be4 0.02237 -0.02606 -0.05400
Be5 0.00229 0.00148 0.00453
Be6 0.00110 0.00066 0.00352
Si1 -0.00007 -0.00129 0.00289
Si2 -0.00083 0.00067 -0.00331
Cl1 -0.00061 -0.00020 -0.00159
Cl2 -0.00038 -0.00018 -0.00176
Cl3 0.00013 -0.00061 -0.00170
Cl4 -0.00032 -0.00056 -0.00280
Cl5 0.00048 0.00015 -0.00053
Cl6 0.00086 -0.00035 -0.00140
Cl7 -0.00039 0.00113 0.00037
Cl8 -0.00026 0.00049 -0.00066
Cl9 -0.00994 -0.00363 -0.00323
Cl10 -0.00803 0.00514 -0.00683
Cl11 -0.01452 0.04113 0.10698
Cl12 0.01460 -0.00495 0.00264
Cl13 -0.00021 0.00051 -0.00016
Cl14 -0.00013 -0.00003 0.00019
Cl15 0.00096 -0.00001 0.00133
Cl16 -0.00036 0.00024 0.00099
Cl17 0.00210 -0.00059 -0.01654
Cl18 -0.00110 -0.00992 -0.01066
Cl19 -0.00046 -0.00051 -0.00185
Cl20 -0.00063 -0.00076 -0.00230
Cl21 0.00023 0.00074 -0.00054
Cl22 0.00026 -0.00094 0.00108
Cl23 -0.00088 0.00023 -0.00033
Cl24 0.00028 -0.00001 0.00014
Se1 -0.00022 -0.00093 -0.00087

Cl12 moved by 0.01500 -0.00001 -0.00003
Be1 0.00012 0.00024 -0.00044
Be2 -0.00006 0.00062 -0.00112
Be3 0.03232 -0.01738 -0.02861
Be4 0.06708 -0.01331 0.01259
Be5 -0.00112 -0.00002 -0.00221
Be6 -0.00033 0.00045 0.00028
Si1 0.00045 -0.00007 -0.00016
Si2 -0.00254 0.00126 -0.00024
Cl1 -0.00010 -0.00010 -0.00004
Cl2 0.00013 -0.00006 -0.00009
Cl3 0.00017 -0.00011 0.00013
Cl4 -0.00021 -0.00003 0.00037
Cl5 0.00032 0.00009 -0.00022
Cl6 0.00034 -0.00033 -0.00034
Cl7 -0.00049 0.00131 0.00029
Cl8 -0.00019 -0.00036 0.00052
Cl9 -0.00192 0.00242 0.00321
Cl10 -0.00160 -0.00042 -0.00050
Cl11 0.02960 -0.01673 -0.01253
Cl12 -0.14244 0.04292 0.01426
Cl13 0.00073 0.00052 -0.00004
Cl14 0.00071 -0.00144 0.00092
Cl15 0.00142 -0.00031 -0.00015
Cl16 0.00002 0.00049 0.00148
Cl17 0.00383 -0.00298 0.00736
Cl18 0.01219 0.00399 0.00665
Cl19 0.00153 -0.00051 -0.00018
Cl20 -0.00014 0.00013 0.00072
Cl21 0.00007 0.00038 -0.00003
Cl22 0.00058 -0.00030 -0.00017
Cl23 -0.00077 0.00013 -0.00003
Cl24 0.00076 -0.00043 -0.00011
Se1 -0.00046 -0.00006 -0.00156

Cl12 moved by -0.01500 0.00001 0.00003
Be1 0.00040 0.00000 -0.00035
Be2 0.00063 0.00017 0.00095
Be3 -0.03167 0.01818 0.02778
Be4 -0.07277 0.01528 -0.01479
Be5 0.00124 0.00020 0.00256
Be6 0.00053 -0.00002 0.00051
Si1 -0.00001 -0.00057 0.00036
Si2 0.00106 -0.00055 0.00011
Cl1 -0.00021 -0.00004 -0.00010
Cl2 0.00001 -0.00006 -0.00018
Cl3 0.00002 -0.00004 -0.00045
Cl4 -0.00060 0.00022 0.00038
Cl5 0.00042 0.00011 -0.00052
Cl6 0.00056 -0.00021 -0.00053
Cl7 -0.00124 0.00200 -0.00001
Cl8 -0.00020 -0.00015 0.00026
Cl9 0.00114 -0.00336 -0.00250
Cl10 0.00226 -0.00024 0.00096
Cl11 -0.02923 0.01651 0.01314
Cl12 0.14828 -0.04480 -0.01236
Cl13 -0.00066 -0.00055 -0.00079
Cl14 -0.00085 0.00044 -0.00115
Cl15 0.00092 -0.00027 0.00025
Cl16 -0.00014 0.00045 0.00102
Cl17 -0.00432 0.00256 -0.00691
Cl18 -0.01237 -0.00376 -0.00696
Cl19 -0.00091 0.00026 -0.00035
Cl20 -0.00050 -0.00016 -0.00069
Cl21 0.00022 0.00061 -0.00017
Cl22 -0.00016 -0.00027 0.00023
Cl23 -0.00068 0.00014 0.00002
Cl24 -0.00081 0.00000 -0.00045
Se1 -0.00035 -0.00206 0.00074

Cl12 moved by 0.00270 0.01476 -0.00002
Be1 -0.00002 0.00000 -0.00130
Be2 0.00039 0.00284 -0.00261
Be3 -0.00897 0.02372 0.01938
Be4 -0.00301 0.01438 0.00040
Be5 0.00091 0.00261 -0.00199
Be6 0.00003 -0.00008 -0.00067
Si1 0.00026 -0.00031 -0.00043
Si2 -0.00031 -0.00167 -0.00068
Cl1 -0.00004 -0.00005 0.00043
Cl2 0.00021 -0.00003 0.00033
Cl3 0.00008 -0.00023 0.00068
Cl4 -0.00020 0.00004 0.00097
Cl5 0.00072 0.00045 -0.00049
Cl6 0.00037 -0.00025 -0.00024
Cl7 -0.00084 0.00202 0.00008
Cl8 -0.00020 -0.00034 0.00057
Cl9 -0.00029 0.00613 0.01132
Cl10 0.00026 -0.00292 -0.00183
Cl11 -0.01010 -0.00275 0.00352
Cl12 0.01645 -0.04837 -0.03114
Cl13 0.00096 0.00268 -0.00032
Cl14 -0.00006 -0.00008 -0.00064
Cl15 0.00118 0.00269 0.00004
Cl16 0.00001 0.00053 0.00122
Cl17 -0.00427 -0.00116 -0.00334
Cl18 0.00819 0.00099 0.00553
Cl19 0.00018 -0.00021 0.00052
Cl20 -0.00042 -0.00005 0.00054
Cl21 0.00018 0.00053 -0.00003
Cl22 0.00024 0.00104 -0.00013
Cl23 -0.00070 0.00011 0.00008
Cl24 -0.00024 -0.00016 -0.00029
Se1 -0.00096 -0.00212 0.00052

Cl12 moved by -0.00270 -0.01476 0.00002
Be1 0.00053 0.00024 0.00051
Be2 0.00016 -0.00205 0.00243
Be3 0.00930 -0.02356 -0.02049
Be4 0.00375 -0.01405 -0.00029
Be5 -0.00077 -0.00245 0.00234
Be6 0.00018 0.00049 0.00144
Si1 0.00018 -0.00033 0.00061
Si2 -0.00120 0.00240 0.00058
Cl1 -0.00027 -0.00009 -0.00056
Cl2 -0.00007 -0.00009 -0.00060
Cl3 0.00011 0.00009 -0.00099
Cl4 -0.00060 0.00016 -0.00022
Cl5 0.00002 -0.00026 -0.00025
Cl6 0.00053 -0.00029 -0.00062
Cl7 -0.00087 0.00128 0.00020
Cl8 -0.00019 -0.00017 0.00021
Cl9 -0.00046 -0.00685 -0.01029
Cl10 0.00039 0.00227 0.00236
Cl11 0.01112 0.00194 -0.00324
Cl12 -0.01729 0.04913 0.03088
Cl13 -0.00087 -0.00264 -0.00056
Cl14 -0.00009 -0.00090 0.00039
Cl15 0.00116 -0.00343 0.00005
Cl16 -0.00014 0.00041 0.00127
Cl17 0.00375 0.00072 0.00381
Cl18 -0.00843 -0.00065 -0.00575
Cl19 0.00043 -0.00003 -0.00103
Cl20 -0.00022 0.00002 -0.00050
Cl21 0.00012 0.00046 -0.00016
Cl22 0.00018 -0.00164 0.00017
Cl23 -0.00075 0.00015 -0.00009
Cl24 0.00019 -0.00028 -0.00027
Se1 0.00011 0.00000 -0.00133

Cl12 moved by 0.00060 0.00328 0.01462
Be1 -0.00068 -0.00031 -0.00342
Be2 -0.00176 -0.00079 -0.00427
Be3 -0.02444 0.02957 0.05717
Be4 0.00718 0.00350 0.01930
Be5 -0.00080 -0.00134 -0.00352
Be6 -0.00033 -0.00063 -0.00296
Si1 0.00015 0.00061 -0.00282
Si2 -0.00054 -0.00051 0.00354
Cl1 0.00028 0.00005 0.00151
Cl2 0.00053 0.00008 0.00137
Cl3 0.00039 0.00067 0.00205
Cl4 0.00031 0.00045 0.00188
Cl5 0.00062 0.00031 -0.00033
Cl6 0.00009 -0.00015 0.00058
Cl7 -0.00066 0.00180 0.00009
Cl8 -0.00006 -0.00110 0.00150
Cl9 0.00031 0.00948 0.01073
Cl10 -0.00148 -0.00047 0.01656
Cl11 -0.01425 0.00485 -0.00228
Cl12 0.01785 -0.04546 -0.11014
Cl13 -0.00008 -0.00028 -0.00112
Cl14 0.00078 -0.00060 -0.00040
Cl15 0.00144 -0.00045 -0.00146
Cl16 0.00019 0.00059 0.00128
Cl17 0.00847 -0.00509 0.00777
Cl18 0.00870 0.00332 0.00358
Cl19 0.00044 0.00064 0.00266
Cl20 -0.00032 0.00054 0.00159
Cl21 0.00016 0.00035 0.00026
Cl22 0.00014 0.00116 -0.00063
Cl23 -0.00040 0.00002 0.00037
Cl24 -0.00047 -0.00012 -0.00074
Se1 -0.00175 -0.00068 0.00033

Cl12 moved by -0.00060 -0.00328 -0.01462
Be1 0.00119 0.00055 0.00262
Be2 0.00228 0.00155 0.00408
Be3 0.02239 -0.02657 -0.05444
Be4 -0.00726 -0.00284 -0.01928
Be5 0.00095 0.00155 0.00384
Be6 0.00054 0.00105 0.00373
Si1 0.00029 -0.00125 0.00300
Si2 -0.00095 0.00122 -0.00366
Cl1 -0.00058 -0.00019 -0.00164
Cl2 -0.00039 -0.00020 -0.00164
Cl3 -0.00020 -0.00080 -0.00235
Cl4 -0.00111 -0.00026 -0.00112
Cl5 0.00013 -0.00011 -0.00042
Cl6 0.00081 -0.00039 -0.00144
Cl7 -0.00105 0.00151 0.00020
Cl8 -0.00033 0.00058 -0.00072
Cl9 -0.00106 -0.01012 -0.00978
Cl10 0.00204 -0.00020 -0.01557
Cl11 0.01529 -0.00557 0.00246
Cl12 -0.01531 0.04275 0.10587
Cl13 0.00014 0.00023 0.00028
Cl14 -0.00091 -0.00037 0.00014
Cl15 0.00091 -0.00013 0.00154
Cl16 -0.00032 0.00035 0.00121
Cl17 -0.00912 0.00478 -0.00737
Cl18 -0.00892 -0.00304 -0.00368
Cl19 0.00020 -0.00088 -0.00324
Cl20 -0.00031 -0.00058 -0.00154
Cl21 0.00014 0.00065 -0.00045
Cl22 0.00028 -0.00177 0.00066
Cl23 -0.00105 0.00025 -0.00038
Cl24 0.00042 -0.00032 0.00018
Se1 0.00088 -0.00144 -0.00111

Cl13 moved by 0.01500 -0.00001 -0.00003
Be1 0.00027 0.00006 -0.00049
Be2 0.00039 0.00002 0.00017
Be3 -0.00009 -0.00010 -0.00036
Be4 -0.00021 -0.00024 -0.00030
Be5 0.00106 -0.00077 0.00057
Be6 0.00050 -0.00006 -0.00019
Si1 -0.00010 -0.00012 -0.00069
Si2 0.06304 0.08433 0.02367
Cl1 -0.00016 -0.00005 0.00007
Cl2 0.00009 0.00009 -0.00001
Cl3 0.00010 -0.00006 -0.00025
Cl4 -0.00047 0.00014 0.00038
Cl5 0.00013 -0.00001 -0.00017
Cl6 0.00137 -0.00111 0.00121
Cl7 -0.00103 0.00197 0.00024
Cl8 -0.00017 -0.00038 0.00058
Cl9 -0.00039 -0.00001 -0.00038
Cl10 0.00032 -0.00009 0.00019
Cl11 0.00092 -0.00068 0.00046
Cl12 0.00039 0.00094 -0.00007
Cl13 -0.08296 -0.09986 -0.02936
Cl14 -0.00055 -0.00042 0.00040
Cl15 -0.00217 -0.00285 -0.00315
Cl16 -0.00001 0.00057 0.00151
Cl17 0.00236 -0.00077 -0.00011
Cl18 -0.00011 0.00075 -0.00018
Cl19 -0.00017 0.00041 0.00020
Cl20 -0.00063 0.00008 -0.00001
Cl21 0.00020 0.00052 -0.00005
Cl22 -0.00253 0.00554 -0.00084
Cl23 -0.00057 0.00004 -0.00008
Cl24 0.02071 0.01345 0.00837
Se1 0.00046 -0.00135 -0.00131

Cl13 moved by -0.01500 0.00001 0.00003
Be1 0.00024 0.00017 -0.00031
Be2 0.00015 0.00076 -0.00037
Be3 0.00071 0.00036 -0.00136
Be4 0.00052 0.00080 0.00034
Be5 -0.00091 0.00095 -0.00024
Be6 -0.00030 0.00048 0.00096
Si1 0.00051 -0.00051 0.00090
Si2 -0.06443 -0.08080 -0.02294
Cl1 -0.00014 -0.00009 -0.00020
Cl2 0.00006 -0.00022 -0.00026
Cl3 0.00009 -0.00007 -0.00006
Cl4 -0.00033 0.00005 0.00038
Cl5 0.00062 0.00021 -0.00058
Cl6 -0.00050 0.00060 -0.00213
Cl7 -0.00069 0.00134 0.00004
Cl8 -0.00021 -0.00013 0.00019
Cl9 -0.00036 -0.00085 0.00119
Cl10 0.00032 -0.00058 0.00042
Cl11 -0.00002 0.00002 -0.00015
Cl12 -0.00100 -0.00065 0.00056
Cl13 0.08263 0.09692 0.02759
Cl14 0.00040 -0.00055 -0.00066
Cl15 0.00450 0.00212 0.00313
Cl16 -0.00011 0.00037 0.00098
Cl17 -0.00287 0.00027 0.00052
Cl18 -0.00002 -0.00045 0.00003
Cl19 0.00077 -0.00065 -0.00070
Cl20 -0.00001 -0.00011 0.00005
Cl21 0.00009 0.00047 -0.00014
Cl22 0.00285 -0.00618 0.00090
Cl23 -0.00087 0.00023 0.00009
Cl24 -0.02037 -0.01351 -0.00869
Se1 -0.00131 -0.00079 0.00053

Cl13 moved by 0.00270 0.01476 -0.00002
Be1 0.00031 -0.00007 -0.00033
Be2 0.00041 -0.00051 0.00071
Be3 0.00084 -0.00097 0.00061
Be4 -0.00009 -0.00325 0.00098
Be5 -0.00043 -0.00377 -0.00012
Be6 0.00034 -0.00034 -0.00045
Si1 -0.00098 0.00076 -0.00176
Si2 0.09572 0.20298 0.05102
Cl1 -0.00013 0.00002 0.00011
Cl2 0.00014 0.00035 -0.00007
Cl3 0.00010 -0.00005 -0.00041
Cl4 -0.00054 0.00017 0.00024
Cl5 -0.00007 -0.00017 0.00023
Cl6 0.00022 -0.00044 -0.00047
Cl7 -0.00075 0.00159 0.00035
Cl8 0.00001 -0.00068 0.00099
Cl9 -0.00043 0.00047 -0.00097
Cl10 0.00021 0.00045 -0.00023
Cl11 -0.00055 0.00011 -0.00038
Cl12 0.00033 0.00281 -0.00065
Cl13 -0.11616 -0.24535 -0.06330
Cl14 -0.00045 -0.00039 0.00038
Cl15 0.00345 0.01378 0.01422
Cl16 0.00045 0.00068 0.00231
Cl17 -0.00038 0.00382 0.00071
Cl18 0.00043 0.00230 -0.00048
Cl19 0.00029 0.00139 0.00069
Cl20 -0.00062 0.00045 0.00042
Cl21 0.00029 0.00044 0.00011
Cl22 0.00793 0.02079 -0.00576
Cl23 -0.00012 -0.00024 0.00044
Cl24 0.01139 0.00398 0.00464
Se1 -0.00115 -0.00109 -0.00379

Cl13 moved by -0.00270 -0.01476 0.00002
Be1 0.00021 0.00030 -0.00047
Be2 0.00013 0.00128 -0.00090
Be3 -0.00024 0.00121 -0.00235
Be4 0.00038 0.00383 -0.00096
Be5 0.00057 0.00400 0.00047
Be6 -0.00014 0.00076 0.00124
Si1 0.00141 -0.00142 0.00188
Si2 -0.08914 -0.18853 -0.04649
Cl1 -0.00018 -0.00015 -0.00024
Cl2 0.00000 -0.00048 -0.00020
Cl3 0.00010 -0.00008 0.00010
Cl4 -0.00026 0.00003 0.00052
Cl5 0.00081 0.00037 -0.00097
Cl6 0.00068 -0.00009 -0.00035
Cl7 -0.00096 0.00172 -0.00007
Cl8 -0.00040 0.00016 -0.00019
Cl9 -0.00032 -0.00131 0.00178
Cl10 0.00043 -0.00111 0.00084
Cl11 0.00145 -0.00076 0.00069
Cl12 -0.00097 -0.00260 0.00117
Cl13 0.10783 0.23092 0.05763
Cl14 0.00030 -0.00058 -0.00065
Cl15 -0.00108 -0.01413 -0.01382
Cl16 -0.00057 0.00026 0.00019
Cl17 -0.00019 -0.00428 -0.00028
Cl18 -0.00056 -0.00200 0.00033
Cl19 0.00032 -0.00167 -0.00124
Cl20 -0.00002 -0.00049 -0.00039
Cl21 0.00001 0.00058 -0.00029
Cl22 -0.00729 -0.02074 0.00559
Cl23 -0.00132 0.00051 -0.00041
Cl24 -0.01130 -0.00446 -0.00513
Se1 0.00028 -0.00103 0.00297

Cl13 moved by 0.00060 0.00328 0.01462
Be1 0.00010 0.00015 -0.00117
Be2 0.00001 0.00022 -0.00052
Be3 0.00033 0.00013 0.00094
Be4 -0.00046 -0.00093 0.00115
Be5 -0.00016 -0.00131 0.00026
Be6 0.00007 0.00022 -0.00032
Si1 -0.00092 -0.00039 -0.00211
Si2 0.04383 0.08991 0.04660
Cl1 -0.00007 -0.00013 0.00031
Cl2 0.00016 -0.00011 0.00022
Cl3 0.00018 -0.00004 0.00017
Cl4 -0.00039 0.00017 0.00066
Cl5 -0.00006 -0.00014 0.00018
Cl6 0.00152 -0.00080 0.00161
Cl7 -0.00079 0.00170 0.00025
Cl8 0.00000 -0.00070 0.00114
Cl9 -0.00078 -0.00095 0.00172
Cl10 0.00031 -0.00007 0.00000
Cl11 0.00077 -0.00053 -0.00018
Cl12 0.00021 0.00082 -0.00068
Cl13 -0.05342 -0.10923 -0.06032
Cl14 -0.00040 -0.00045 0.00030
Cl15 0.00299 0.02036 0.01201
Cl16 0.00049 0.00073 0.00233
Cl17 -0.00067 0.00194 0.00036
Cl18 0.00016 0.00087 -0.00049
Cl19 0.00024 0.00043 0.00032
Cl20 -0.00027 0.00011 0.00019
Cl21 0.00039 0.00079 0.00015
Cl22 -0.00125 -0.00682 -0.00256
Cl23 -0.00018 -0.00033 0.00293
Cl24 0.00924 0.00561 -0.00170
Se1 -0.00117 -0.00123 -0.00373

Cl13 moved by -0.00060 -0.00328 -0.01462
Be1 0.00042 0.00009 0.00038
Be2 0.00053 0.00054 0.00036
Be3 0.00027 0.00009 -0.00266
Be4 0.00075 0.00152 -0.00117
Be5 0.00032 0.00155 0.00009
Be6 0.00014 0.00020 0.00109
Si1 0.00138 -0.00025 0.00230
Si2 -0.04393 -0.08679 -0.04728
Cl1 -0.00023 -0.00001 -0.00044
Cl2 -0.00002 -0.00001 -0.00049
Cl3 0.00002 -0.00010 -0.00049
Cl4 -0.00042 0.00002 0.00010
Cl5 0.00080 0.00034 -0.00093
Cl6 -0.00066 0.00029 -0.00251
Cl7 -0.00092 0.00160 0.00004
Cl8 -0.00039 0.00019 -0.00037
Cl9 0.00001 0.00009 -0.00086
Cl10 0.00033 -0.00058 0.00060
Cl11 0.00013 -0.00012 0.00050
Cl12 -0.00081 -0.00049 0.00118
Cl13 0.05216 0.10640 0.05999
Cl14 0.00026 -0.00052 -0.00057
Cl15 -0.00066 -0.02044 -0.01168
Cl16 -0.00061 0.00021 0.00016
Cl17 0.00014 -0.00241 0.00011
Cl18 -0.00029 -0.00058 0.00035
Cl19 0.00036 -0.00070 -0.00085
Cl20 -0.00037 -0.00015 -0.00015
Cl21 -0.00010 0.00020 -0.00035
Cl22 0.00162 0.00611 0.00265
Cl23 -0.00127 0.00062 -0.00308
Cl24 -0.00924 -0.00604 0.00105
Se1 0.00031 -0.00088 0.00293

Cl14 moved by 0.01500 -0.00001 -0.00003
Be1 0.00111 -0.00124 -0.00092
Be2 0.00087 -0.00188 -0.00211
Be3 -0.00190 -0.00143 -0.00327
Be4 -0.00078 -0.00105 0.00177
Be5 0.00065 -0.00084 0.00315
Be6 0.00045 0.00002 0.00251
Si1 0.00044 0.00117 0.00312
Si2 0.00162 0.00010 0.00142
Cl1 -0.00008 0.00068 -0.00066
Cl2 -0.00009 0.00009 -0.00057
Cl3 -0.00066 0.00111 0.00049
Cl4 -0.00052 0.00059 0.00133
Cl5 0.02065 0.01098 -0.01320
Cl6 0.00086 -0.00084 -0.00151
Cl7 -0.00717 0.00945 0.00049
Cl8 -0.00038 -0.00029 -0.00060
Cl9 -0.00011 0.00070 0.00135
Cl10 0.00472 0.00082 0.00211
Cl11 0.00207 0.00174 -0.00032
Cl12 0.00049 0.00004 0.00109
Cl13 -0.00045 -0.00031 -0.00068
Cl14 -0.06606 -0.03114 0.03635
Cl15 0.00264 -0.00021 -0.00038
Cl16 -0.00562 -0.00127 -0.00639
Cl17 -0.00027 0.00039 -0.00076
Cl18 -0.00008 0.00160 -0.00227
Cl19 0.00000 -0.00019 -0.00137
Cl20 -0.00045 -0.00014 -0.00134
Cl21 -0.00020 -0.00027 -0.00093
Cl22 -0.00005 -0.00007 -0.00041
Cl23 -0.00090 0.00003 -0.00039
Cl24 -0.00022 -0.00010 -0.00060
Se1 0.04944 0.01175 -0.01650

Cl14 moved by -0.01500 0.00001 0.00003
Be1 -0.00061 0.00150 0.00013
Be2 -0.00035 0.00266 0.00193
Be3 0.00247 0.00170 0.00161
Be4 0.00103 0.00162 -0.00174
Be5 -0.00050 0.00103 -0.00283
Be6 -0.00024 0.00039 -0.00177
Si1 -0.00001 -0.00181 -0.00297
Si2 -0.00317 0.00059 -0.00149
Cl1 -0.00022 -0.00083 0.00054
Cl2 0.00024 -0.00021 0.00031
Cl3 0.00087 -0.00125 -0.00080
Cl4 -0.00026 -0.00041 -0.00059
Cl5 -0.02030 -0.01098 0.01269
Cl6 0.00003 0.00030 0.00065
Cl7 0.00564 -0.00621 -0.00027
Cl8 0.00000 -0.00023 0.00138
Cl9 -0.00064 -0.00156 -0.00056
Cl10 -0.00403 -0.00135 -0.00145
Cl11 -0.00117 -0.00236 0.00061
Cl12 -0.00107 0.00028 -0.00063
Cl13 0.00051 0.00027 -0.00017
Cl14 0.06778 0.03166 -0.03846
Cl15 -0.00025 -0.00045 0.00038
Cl16 0.00567 0.00228 0.00893
Cl17 -0.00025 -0.00082 0.00122
Cl18 -0.00005 -0.00130 0.00213
Cl19 0.00060 -0.00004 0.00087
Cl20 -0.00019 0.00011 0.00138
Cl21 0.00049 0.00128 0.00074
Cl22 0.00047 -0.00050 0.00045
Cl23 -0.00054 0.00023 0.00038
Cl24 0.00021 -0.00032 0.00006
Se1 -0.05215 -0.01528 0.01733

Cl14 moved by 0.00270 0.01476 -0.00002
Be1 0.00106 -0.00119 -0.00147
Be2 0.00079 -0.00281 -0.00195
Be3 -0.00059 -0.00231 -0.00220
Be4 0.00041 -0.00073 0.00156
Be5 0.00053 -0.00067 0.00254
Be6 0.00036 0.00002 0.00201
Si1 0.00033 0.00079 0.00212
Si2 -0.00062 0.00036 0.00006
Cl1 -0.00005 0.00074 -0.00041
Cl2 -0.00004 0.00004 -0.00032
Cl3 -0.00056 0.00103 0.00057
Cl4 -0.00076 0.00144 0.00204
Cl5 0.01020 0.00742 -0.00846
Cl6 0.00073 -0.00064 -0.00115
Cl7 0.00614 0.01483 -0.00567
Cl8 -0.00030 -0.00035 -0.00030
Cl9 0.00005 0.00076 0.00095
Cl10 0.00154 0.00198 0.00241
Cl11 0.00222 0.00335 -0.00121
Cl12 -0.00108 0.00072 0.00018
Cl13 0.00001 0.00002 -0.00045
Cl14 -0.04239 -0.04580 0.02889
Cl15 0.00094 0.00092 0.00110
Cl16 -0.00320 -0.00275 -0.00526
Cl17 -0.00041 0.00038 -0.00075
Cl18 -0.00010 0.00135 -0.00217
Cl19 0.00005 -0.00018 -0.00113
Cl20 -0.00041 -0.00011 -0.00105
Cl21 -0.00008 -0.00005 -0.00066
Cl22 0.00015 -0.00037 0.00010
Cl23 -0.00080 0.00006 -0.00027
Cl24 0.00039 0.00102 0.00095
Se1 0.02550 0.02074 -0.01062

Cl14 moved by -0.00270 -0.01476 0.00002
Be1 -0.00054 0.00142 0.00064
Be2 -0.00023 0.00356 0.00176
Be3 0.00118 0.00255 0.00050
Be4 -0.00013 0.00131 -0.00151
Be5 -0.00037 0.00086 -0.00219
Be6 -0.00015 0.00040 -0.00126
Si1 0.00011 -0.00142 -0.00195
Si2 -0.00089 0.00031 -0.00021
Cl1 -0.00025 -0.00088 0.00029
Cl2 0.00018 -0.00016 0.00006
Cl3 0.00074 -0.00116 -0.00087
Cl4 -0.00006 -0.00122 -0.00123
Cl5 -0.00959 -0.00727 0.00774
Cl6 0.00017 0.00010 0.00029
Cl7 -0.00817 -0.01206 0.00626
Cl8 -0.00008 -0.00017 0.00108
Cl9 -0.00080 -0.00159 -0.00015
Cl10 -0.00084 -0.00259 -0.00178
Cl11 -0.00125 -0.00385 0.00143
Cl12 0.00049 -0.00040 0.00028
Cl13 0.00006 -0.00004 -0.00038
Cl14 0.04349 0.04556 -0.03021
Cl15 0.00141 -0.00150 -0.00101
Cl16 0.00315 0.00373 0.00773
Cl17 -0.00012 -0.00080 0.00119
Cl18 -0.00003 -0.00104 0.00200
Cl19 0.00055 -0.00006 0.00063
Cl20 -0.00023 0.00008 0.00108
Cl21 0.00037 0.00104 0.00047
Cl22 0.00027 -0.00020 -0.00004
Cl23 -0.00065 0.00021 0.00027
Cl24 -0.00045 -0.00149 -0.00154
Se1 -0.02734 -0.02322 0.01065

Cl14 moved by 0.00060 0.00328 0.01462
Be1 0.00013 0.00075 -0.00082
Be2 0.00066 0.00088 0.00133
Be3 0.00145 0.00130 0.00182
Be4 -0.00014 0.00093 -0.00090
Be5 -0.00042 0.00044 -0.00186
Be6 -0.00020 0.00025 -0.00139
Si1 0.00056 -0.00118 -0.00244
Si2 -0.00327 0.00007 -0.00253
Cl1 -0.00014 -0.00043 0.00058
Cl2 0.00020 -0.00015 0.00037
Cl3 0.00025 -0.00059 -0.00049
Cl4 -0.00073 0.00047 0.00072
Cl5 -0.00471 -0.00395 0.00486
Cl6 0.00005 0.00019 0.00049
Cl7 0.00131 -0.00327 -0.00171
Cl8 -0.00035 -0.00046 0.00105
Cl9 -0.00067 -0.00084 -0.00060
Cl10 0.00025 0.00107 -0.00037
Cl11 -0.00035 -0.00168 0.00007
Cl12 0.00053 -0.00040 0.00007
Cl13 0.00054 0.00040 -0.00011
Cl14 0.02700 0.01212 -0.04134
Cl15 0.00140 0.00049 0.00073
Cl16 -0.00996 -0.00387 0.01390
Cl17 -0.00008 -0.00051 0.00097
Cl18 -0.00032 -0.00097 0.00272
Cl19 0.00048 0.00000 0.00062
Cl20 -0.00020 0.00012 0.00103
Cl21 0.00027 0.00097 0.00043
Cl22 0.00044 -0.00063 0.00058
Cl23 -0.00081 0.00021 0.00050
Cl24 0.00083 0.00144 0.00177
Se1 -0.01401 -0.00313 0.01997

Cl14 moved by -0.00060 -0.00328 -0.01462
Be1 0.00039 -0.00051 0.00005
Be2 -0.00012 -0.00008 -0.00153
Be3 -0.00087 -0.00105 -0.00359
Be4 0.00041 -0.00037 0.00093
Be5 0.00059 -0.00025 0.00224
Be6 0.00042 0.00016 0.00217
Si1 -0.00011 0.00055 0.00266
Si2 0.00182 0.00063 0.00247
Cl1 -0.00017 0.00029 -0.00072
Cl2 -0.00006 0.00004 -0.00064
Cl3 -0.00006 0.00046 0.00018
Cl4 -0.00008 -0.00025 0.00006
Cl5 0.00550 0.00420 -0.00566
Cl6 0.00086 -0.00073 -0.00137
Cl7 -0.00299 0.00664 0.00196
Cl8 -0.00004 -0.00005 -0.00029
Cl9 -0.00008 -0.00002 0.00142
Cl10 0.00040 -0.00174 0.00099
Cl11 0.00126 0.00103 0.00026
Cl12 -0.00114 0.00073 0.00041
Cl13 -0.00048 -0.00044 -0.00073
Cl14 -0.02665 -0.01269 0.04070
Cl15 0.00095 -0.00111 -0.00068
Cl16 0.00951 0.00462 -0.01084
Cl17 -0.00045 0.00009 -0.00052
Cl18 0.00021 0.00133 -0.00298
Cl19 0.00011 -0.00024 -0.00114
Cl20 -0.00045 -0.00015 -0.00101
Cl21 0.00002 0.00002 -0.00063
Cl22 -0.00003 0.00007 -0.00054
Cl23 -0.00065 0.00006 -0.00051
Cl24 -0.00090 -0.00195 -0.00241
Se1 0.01289 0.00072 -0.02070

Cl15 moved by 0.01500 -0.00001 -0.00003
Be1 0.00042 0.00000 0.00021
Be2 0.00066 0.00061 0.00061
Be3 -0.00041 0.00046 -0.00140
Be4 -0.00040 0.00107 -0.00077
Be5 0.00041 0.00050 -0.00031
Be6 0.00019 0.00002 0.00072
Si1 0.00014 0.00013 0.00153
Si2 0.07126 -0.04037 -0.08039
Cl1 -0.00020 0.00001 -0.00030
Cl2 0.00004 0.00012 -0.00045
Cl3 0.00002 -0.00014 -0.00048
Cl4 -0.00051 0.00006 0.00012
Cl5 -0.00004 -0.00013 -0.00152
Cl6 0.00064 -0.00066 -0.00098
Cl7 -0.00058 0.00176 0.00113
Cl8 -0.00020 -0.00009 -0.00009
Cl9 -0.00028 0.00014 0.00008
Cl10 0.00025 -0.00036 0.00022
Cl11 0.00081 -0.00054 0.00041
Cl12 -0.00004 0.00012 0.00051
Cl13 -0.00331 0.00291 0.00096
Cl14 0.00135 -0.00097 0.00018
Cl15 -0.09429 0.04707 0.08954
Cl16 -0.00046 0.00034 0.00072
Cl17 -0.00046 -0.00065 0.00049
Cl18 0.00032 -0.00083 0.00123
Cl19 0.00038 -0.00015 -0.00020
Cl20 -0.00045 -0.00001 -0.00003
Cl21 0.00005 0.00026 -0.00033
Cl22 -0.00226 -0.00070 -0.00570
Cl23 -0.00076 0.00008 -0.00021
Cl24 0.02110 -0.01001 -0.01060
Se1 0.00663 -0.00006 0.00512

Cl15 moved by -0.01500 0.00001 0.00003
Be1 0.00009 0.00024 -0.00101
Be2 -0.00012 0.00017 -0.00082
Be3 0.00101 -0.00020 -0.00030
Be4 0.00067 -0.00051 0.00080
Be5 -0.00025 -0.00031 0.00068
Be6 0.00003 0.00039 0.00003
Si1 0.00029 -0.00077 -0.00135
Si2 -0.07219 0.03941 0.07713
Cl1 -0.00010 -0.00015 0.00018
Cl2 0.00011 -0.00024 0.00019
Cl3 0.00017 0.00001 0.00018
Cl4 -0.00028 0.00013 0.00065
Cl5 0.00081 0.00034 0.00079
Cl6 0.00026 0.00012 0.00012
Cl7 -0.00111 0.00154 -0.00082
Cl8 -0.00019 -0.00043 0.00087
Cl9 -0.00047 -0.00100 0.00073
Cl10 0.00039 -0.00030 0.00039
Cl11 0.00009 -0.00011 -0.00011
Cl12 -0.00055 0.00018 -0.00004
Cl13 0.00333 -0.00285 -0.00170
Cl14 -0.00154 0.00004 -0.00038
Cl15 0.09585 -0.04587 -0.08636
Cl16 0.00033 0.00060 0.00174
Cl17 -0.00007 0.00023 -0.00004
Cl18 -0.00046 0.00117 -0.00141
Cl19 0.00021 -0.00009 -0.00031
Cl20 -0.00020 -0.00002 0.00006
Cl21 0.00024 0.00073 0.00013
Cl22 0.00258 0.00014 0.00580
Cl23 -0.00069 0.00019 0.00020
Cl24 -0.02078 0.00927 0.00971
Se1 -0.00748 -0.00206 -0.00573

Cl15 moved by 0.00270 0.01476 -0.00002
Be1 0.00023 0.00016 -0.00079
Be2 0.00051 0.00017 0.00029
Be3 0.00076 -0.00019 -0.00063
Be4 0.00059 -0.00073 0.00090
Be5 0.00004 -0.00108 0.00024
Be6 0.00013 0.00005 -0.00058
Si1 -0.00002 -0.00031 -0.00172
Si2 -0.02369 0.04549 0.04483
Cl1 -0.00011 -0.00014 0.00028
Cl2 0.00015 0.00002 0.00015
Cl3 0.00012 -0.00010 -0.00014
Cl4 -0.00051 0.00014 0.00046
Cl5 0.00033 0.00010 0.00015
Cl6 0.00025 -0.00007 0.00013
Cl7 -0.00105 0.00119 -0.00034
Cl8 -0.00010 -0.00054 0.00101
Cl9 -0.00007 0.00164 -0.00072
Cl10 0.00023 0.00002 -0.00011
Cl11 0.00013 -0.00028 -0.00010
Cl12 -0.00026 0.00329 -0.00058
Cl13 -0.00295 0.01475 0.01705
Cl14 0.00030 0.00062 0.00046
Cl15 0.02940 -0.06038 -0.05666
Cl16 0.00086 0.00060 0.00272
Cl17 -0.00026 0.00065 -0.00005
Cl18 -0.00052 0.00129 -0.00105
Cl19 0.00002 0.00019 0.00020
Cl20 -0.00037 0.00013 0.00029
Cl21 0.00028 0.00066 0.00019
Cl22 0.00123 -0.00374 -0.00777
Cl23 -0.00050 0.00000 0.00034
Cl24 -0.00359 -0.00276 0.00259
Se1 -0.00156 -0.00084 -0.00105

Cl15 moved by -0.00270 -0.01476 0.00002
Be1 0.00028 0.00008 -0.00002
Be2 0.00003 0.00058 -0.00047
Be3 -0.00015 0.00043 -0.00107
Be4 -0.00030 0.00131 -0.00086
Be5 0.00012 0.00128 0.00011
Be6 0.00008 0.00037 0.00132
Si1 0.00046 -0.00033 0.00186
Si2 0.02261 -0.04419 -0.04534
Cl1 -0.00019 -0.00001 -0.00040
Cl2 0.00000 -0.00014 -0.00040
Cl3 0.00007 -0.00003 -0.00017
Cl4 -0.00030 0.00005 0.00031
Cl5 0.00040 0.00008 -0.00089
Cl6 0.00064 -0.00046 -0.00098
Cl7 -0.00066 0.00209 0.00062
Cl8 -0.00028 0.00002 -0.00022
Cl9 -0.00070 -0.00257 0.00157
Cl10 0.00041 -0.00067 0.00071
Cl11 0.00077 -0.00037 0.00040
Cl12 -0.00032 -0.00282 0.00102
Cl13 0.00304 -0.01510 -0.01830
Cl14 -0.00046 -0.00158 -0.00070
Cl15 -0.02724 0.05936 0.05744
Cl16 -0.00096 0.00035 -0.00018
Cl17 -0.00027 -0.00107 0.00050
Cl18 0.00038 -0.00097 0.00088
Cl19 0.00057 -0.00043 -0.00070
Cl20 -0.00027 -0.00017 -0.00025
Cl21 0.00002 0.00034 -0.00037
Cl22 -0.00088 0.00314 0.00792
Cl23 -0.00095 0.00027 -0.00034
Cl24 0.00343 0.00241 -0.00312
Se1 0.00062 -0.00124 0.00014

Cl15 moved by 0.00060 0.00328 0.01462
Be1 -0.00019 0.00063 -0.00298
Be2 -0.00001 -0.00037 -0.00100
Be3 0.00116 -0.00010 0.00187
Be4 0.00096 -0.00040 0.00319
Be5 0.00040 -0.00095 0.00035
Be6 -0.00004 0.00065 -0.00238
Si1 -0.00037 -0.00108 -0.00576
Si2 -0.07065 0.06538 0.14241
Cl1 0.00004 -0.00053 0.00127
Cl2 0.00031 -0.00062 0.00145
Cl3 0.00036 0.00001 0.00065
Cl4 -0.00046 0.00033 0.00129
Cl5 -0.00139 -0.00054 0.00273
Cl6 -0.00007 0.00053 0.00165
Cl7 0.00089 0.00015 0.00119
Cl8 0.00005 -0.00102 0.00225
Cl9 -0.00068 -0.00103 0.00012
Cl10 0.00022 0.00024 -0.00029
Cl11 -0.00001 -0.00032 -0.00119
Cl12 -0.00049 0.00086 -0.00145
Cl13 -0.00363 0.01756 0.01214
Cl14 -0.00036 0.00090 0.00045
Cl15 0.08930 -0.08351 -0.18199
Cl16 0.00237 0.00083 0.00548
Cl17 -0.00043 0.00079 -0.00057
Cl18 0.00015 -0.00021 -0.00072
Cl19 -0.00022 0.00008 0.00066
Cl20 -0.00013 0.00008 0.00057
Cl21 0.00062 0.00122 0.00081
Cl22 -0.00944 -0.00273 0.02106
Cl23 -0.00022 0.00011 0.00098
Cl24 -0.00662 0.00276 0.00008
Se1 -0.00141 0.00032 -0.00431

Cl15 moved by -0.00060 -0.00328 -0.01462
Be1 0.00070 -0.00039 0.00217
Be2 0.00055 0.00112 0.00083
Be3 -0.00056 0.00034 -0.00352
Be4 -0.00068 0.00101 -0.00314
Be5 -0.00024 0.00115 -0.00007
Be6 0.00024 -0.00024 0.00310
Si1 0.00082 0.00043 0.00586
Si2 0.07606 -0.06961 -0.15118
Cl1 -0.00034 0.00039 -0.00138
Cl2 -0.00016 0.00051 -0.00170
Cl3 -0.00017 -0.00014 -0.00096
Cl4 -0.00035 -0.00013 -0.00052
Cl5 0.00209 0.00073 -0.00337
Cl6 0.00095 -0.00106 -0.00248
Cl7 -0.00255 0.00309 -0.00089
Cl8 -0.00043 0.00050 -0.00145
Cl9 -0.00008 0.00018 0.00065
Cl10 0.00042 -0.00087 0.00087
Cl11 0.00091 -0.00033 0.00147
Cl12 -0.00010 -0.00057 0.00190
Cl13 0.00378 -0.01802 -0.01318
Cl14 0.00021 -0.00182 -0.00075
Cl15 -0.09422 0.08809 0.19106
Cl16 -0.00239 0.00014 -0.00282
Cl17 -0.00010 -0.00122 0.00103
Cl18 -0.00029 0.00050 0.00060
Cl19 0.00083 -0.00032 -0.00115
Cl20 -0.00051 -0.00011 -0.00051
Cl21 -0.00032 -0.00021 -0.00099
Cl22 0.01013 0.00228 -0.02155
Cl23 -0.00123 0.00016 -0.00097
Cl24 0.00651 -0.00318 -0.00052
Se1 0.00051 -0.00239 0.00354

Cl16 moved by 0.01500 -0.00001 -0.00003
Be1 0.00097 -0.00038 0.00040
Be2 0.00128 0.00007 0.00116
Be3 0.00016 -0.00013 -0.00136
Be4 -0.00003 0.00026 -0.00057
Be5 -0.00009 0.00007 -0.00041
Be6 -0.00039 -0.00019 -0.00014
Si1 0.00325 -0.00177 0.00141
Si2 0.00032 -0.00036 -0.00256
Cl1 -0.00011 0.00025 -0.00036
Cl2 0.00031 0.00033 -0.00018
Cl3 -0.00038 0.00009 -0.00064
Cl4 -0.00088 0.00109 -0.00020
Cl5 0.01580 0.00801 0.00330
Cl6 0.00001 0.00004 -0.00031
Cl7 -0.00683 0.00477 -0.00418
Cl8 0.00146 0.00035 0.00007
Cl9 -0.00044 -0.00002 0.00022
Cl10 0.00060 -0.00143 0.00099
Cl11 0.00053 -0.00032 0.00045
Cl12 -0.00022 0.00022 0.00048
Cl13 0.00008 0.00049 0.00002
Cl14 -0.00575 -0.00266 -0.00941
Cl15 0.00079 0.00069 0.00225
Cl16 -0.05619 -0.02368 -0.05330
Cl17 -0.00019 -0.00021 0.00053
Cl18 0.00002 0.00017 0.00012
Cl19 0.00040 -0.00004 0.00008
Cl20 -0.00021 0.00005 0.00023
Cl21 0.00064 0.00032 0.00067
Cl22 0.00011 -0.00060 0.00080
Cl23 -0.00239 0.00038 -0.00021
Cl24 -0.00016 -0.00015 0.00007
Se1 0.04753 0.01429 0.06056

Cl16 moved by -0.01500 0.00001 0.00003
Be1 -0.00046 0.00061 -0.00120
Be2 -0.00073 0.00071 -0.00135
Be3 0.00044 0.00039 -0.00034
Be4 0.00031 0.00032 0.00060
Be5 0.00025 0.00013 0.00075
Be6 0.00059 0.00060 0.00089
Si1 -0.00286 0.00106 -0.00115
Si2 -0.00182 0.00106 0.00247
Cl1 -0.00018 -0.00038 0.00023
Cl2 -0.00016 -0.00044 -0.00008
Cl3 0.00057 -0.00023 0.00034
Cl4 0.00006 -0.00090 0.00096
Cl5 -0.01541 -0.00814 -0.00440
Cl6 0.00089 -0.00057 -0.00057
Cl7 0.00514 -0.00141 0.00455
Cl8 -0.00185 -0.00081 0.00072
Cl9 -0.00032 -0.00083 0.00058
Cl10 0.00002 0.00078 -0.00042
Cl11 0.00036 -0.00033 -0.00015
Cl12 -0.00038 0.00009 -0.00001
Cl13 -0.00002 -0.00052 -0.00087
Cl14 0.00555 0.00171 0.00915
Cl15 0.00156 -0.00129 -0.00219
Cl16 0.05647 0.02540 0.05739
Cl17 -0.00034 -0.00021 -0.00008
Cl18 -0.00015 0.00013 -0.00026
Cl19 0.00020 -0.00020 -0.00059
Cl20 -0.00044 -0.00009 -0.00019
Cl21 -0.00030 0.00068 -0.00083
Cl22 0.00031 0.00003 -0.00075
Cl23 0.00095 -0.00009 0.00017
Cl24 0.00011 -0.00029 -0.00063
Se1 -0.04838 -0.01698 -0.06273

Cl16 moved by 0.00270 0.01476 -0.00002
Be1 0.00064 0.00016 -0.00038
Be2 0.00076 -0.00061 0.00091
Be3 0.00015 -0.00078 -0.00040
Be4 0.00011 0.00029 -0.00074
Be5 -0.00002 0.00019 -0.00034
Be6 0.00025 0.00037 0.00040
Si1 0.00097 -0.00270 -0.00017
Si2 -0.00078 0.00014 -0.00184
Cl1 -0.00002 0.00069 -0.00061
Cl2 -0.00003 -0.00024 -0.00029
Cl3 -0.00009 -0.00006 -0.00042
Cl4 -0.00016 0.00396 -0.00053
Cl5 0.01152 0.00438 0.00351
Cl6 0.00004 0.00023 0.00006
Cl7 0.00094 0.01179 0.01332
Cl8 0.00007 0.00088 0.00094
Cl9 -0.00026 0.00019 0.00008
Cl10 -0.00026 0.00021 -0.00112
Cl11 0.00020 -0.00010 0.00040
Cl12 -0.00026 0.00023 0.00039
Cl13 0.00014 0.00027 -0.00013
Cl14 -0.00286 -0.00384 -0.00535
Cl15 0.00097 0.00003 0.00076
Cl16 -0.03409 -0.04458 -0.05099
Cl17 -0.00022 -0.00031 0.00055
Cl18 0.00000 0.00013 0.00020
Cl19 0.00038 -0.00019 -0.00015
Cl20 -0.00038 -0.00002 0.00014
Cl21 0.00057 0.00119 0.00011
Cl22 0.00023 -0.00054 0.00060
Cl23 -0.00159 0.00047 0.00002
Cl24 0.00012 -0.00031 0.00011
Se1 0.02295 0.02848 0.04095

Cl16 moved by -0.00270 -0.01476 0.00002
Be1 -0.00013 0.00006 -0.00043
Be2 -0.00020 0.00137 -0.00109
Be3 0.00044 0.00103 -0.00129
Be4 0.00016 0.00029 0.00076
Be5 0.00018 0.00001 0.00067
Be6 -0.00004 0.00002 0.00036
Si1 -0.00053 0.00211 0.00031
Si2 -0.00071 0.00055 0.00171
Cl1 -0.00029 -0.00086 0.00050
Cl2 0.00018 0.00013 0.00003
Cl3 0.00027 -0.00008 0.00012
Cl4 -0.00063 -0.00358 0.00126
Cl5 -0.01102 -0.00420 -0.00445
Cl6 0.00085 -0.00077 -0.00092
Cl7 -0.00270 -0.00873 -0.01347
Cl8 -0.00043 -0.00140 -0.00012
Cl9 -0.00049 -0.00104 0.00072
Cl10 0.00088 -0.00086 0.00170
Cl11 0.00070 -0.00055 -0.00010
Cl12 -0.00033 0.00008 0.00008
Cl13 -0.00007 -0.00030 -0.00071
Cl14 0.00266 0.00279 0.00513
Cl15 0.00137 -0.00062 -0.00067
Cl16 0.03457 0.04550 0.05488
Cl17 -0.00031 -0.00012 -0.00010
Cl18 -0.00013 0.00018 -0.00034
Cl19 0.00022 -0.00005 -0.00036
Cl20 -0.00027 -0.00001 -0.00010
Cl21 -0.00029 -0.00022 -0.00032
Cl22 0.00018 -0.00003 -0.00054
Cl23 0.00012 -0.00021 -0.00003
Cl24 -0.00017 -0.00012 -0.00066
Se1 -0.02406 -0.03040 -0.04253

Cl16 moved by 0.00060 0.00328 0.01462
Be1 0.00131 -0.00079 0.00069
Be2 0.00223 -0.00057 0.00325
Be3 0.00053 -0.00065 0.00014
Be4 0.00002 0.00083 -0.00158
Be5 -0.00037 0.00037 -0.00233
Be6 -0.00057 -0.00063 -0.00127
Si1 0.00164 0.00060 -0.00515
Si2 0.00014 -0.00092 -0.00570
Cl1 -0.00028 -0.00006 -0.00018
Cl2 0.00029 0.00046 0.00004
Cl3 -0.00057 0.00013 -0.00115
Cl4 -0.00127 0.00140 -0.00094
Cl5 0.00952 0.00485 -0.01089
Cl6 -0.00040 0.00029 0.00123
Cl7 -0.00478 0.01974 0.00591
Cl8 0.00060 -0.00057 0.00417
Cl9 -0.00066 0.00046 -0.00067
Cl10 0.00040 -0.00138 -0.00080
Cl11 0.00009 -0.00016 0.00045
Cl12 -0.00007 0.00011 0.00031
Cl13 0.00032 0.00104 0.00049
Cl14 -0.00811 -0.00624 0.01222
Cl15 0.00064 0.00129 0.00396
Cl16 -0.05950 -0.05044 -0.16013
Cl17 -0.00009 -0.00048 0.00123
Cl18 0.00008 -0.00044 0.00119
Cl19 0.00052 0.00009 0.00078
Cl20 -0.00024 0.00021 0.00104
Cl21 0.00136 0.00010 0.00163
Cl22 0.00015 -0.00103 0.00169
Cl23 -0.00130 -0.00005 0.00297
Cl24 0.00009 -0.00013 0.00071
Se1 0.05829 0.03256 0.14667

Cl16 moved by -0.00060 -0.00328 -0.01462
Be1 -0.00080 0.00101 -0.00144
Be2 -0.00170 0.00138 -0.00344
Be3 0.00007 0.00092 -0.00189
Be4 0.00025 -0.00026 0.00160
Be5 0.00052 -0.00018 0.00267
Be6 0.00078 0.00102 0.00205
Si1 -0.00119 -0.00123 0.00532
Si2 -0.00168 0.00163 0.00563
Cl1 -0.00003 -0.00007 0.00002
Cl2 -0.00014 -0.00055 -0.00031
Cl3 0.00077 -0.00027 0.00083
Cl4 0.00047 -0.00125 0.00169
Cl5 -0.00885 -0.00463 0.01020
Cl6 0.00129 -0.00082 -0.00209
Cl7 0.00307 -0.01686 -0.00586
Cl8 -0.00093 0.00009 -0.00335
Cl9 -0.00009 -0.00133 0.00149
Cl10 0.00024 0.00068 0.00142
Cl11 0.00082 -0.00049 -0.00014
Cl12 -0.00052 0.00021 0.00017
Cl13 -0.00026 -0.00108 -0.00134
Cl14 0.00801 0.00535 -0.01307
Cl15 0.00170 -0.00192 -0.00401
Cl16 0.06452 0.05522 0.17356
Cl17 -0.00044 0.00006 -0.00077
Cl18 -0.00021 0.00075 -0.00134
Cl19 0.00008 -0.00032 -0.00129
Cl20 -0.00041 -0.00024 -0.00100
Cl21 -0.00102 0.00087 -0.00178
Cl22 0.00027 0.00047 -0.00165
Cl23 -0.00018 0.00031 -0.00287
Cl24 -0.00014 -0.00030 -0.00126
Se1 -0.06430 -0.03814 -0.15774

Cl17 moved by 0.01500 -0.00001 -0.00003
Be1 0.00008 0.00005 -0.00129
Be2 0.00007 0.00020 -0.00091
Be3 0.00175 -0.00110 -0.00318
Be4 0.01318 0.00444 -0.00158
Be5 0.02544 0.02510 0.00691
Be6 0.00116 -0.00053 -0.00194
Si1 0.00026 -0.00006 0.00038
Si2 0.00061 -0.00073 0.00071
Cl1 -0.00010 -0.00013 0.00061
Cl2 0.00016 0.00039 0.00069
Cl3 0.00016 0.00006 0.00028
Cl4 -0.00034 0.00019 0.00079
Cl5 0.00026 0.00002 -0.00024
Cl6 0.00056 -0.00007 -0.00075
Cl7 -0.00086 0.00166 0.00015
Cl8 -0.00020 -0.00023 0.00030
Cl9 -0.00034 -0.00024 0.00091
Cl10 0.00025 -0.00026 0.00108
Cl11 -0.00168 -0.00003 -0.00228
Cl12 0.00380 -0.00469 0.01023
Cl13 0.00263 -0.00053 -0.00079
Cl14 -0.00008 -0.00063 0.00009
Cl15 0.00098 -0.00025 -0.00013
Cl16 0.00002 0.00050 0.00141
Cl17 -0.05474 -0.04242 -0.01194
Cl18 -0.00305 0.01265 -0.00490
Cl19 0.01293 0.00584 0.00642
Cl20 -0.00163 0.00064 0.00110
Cl21 0.00013 0.00047 -0.00048
Cl22 -0.00002 0.00017 -0.00044
Cl23 -0.00081 0.00006 0.00003
Cl24 -0.00031 0.00031 -0.00030
Se1 -0.00026 -0.00086 -0.00095

Cl17 moved by -0.01500 0.00001 0.00003
Be1 0.00043 0.00019 0.00050
Be2 0.00047 0.00058 0.00072
Be3 -0.00111 0.00135 0.00148
Be4 -0.01282 -0.00354 0.00124
Be5 -0.02565 -0.02625 -0.00715
Be6 -0.00097 0.00096 0.00272
Si1 0.00016 -0.00060 -0.00018
Si2 -0.00211 0.00140 -0.00080
Cl1 -0.00021 -0.00001 -0.00074
Cl2 -0.00001 -0.00051 -0.00096
Cl3 0.00003 -0.00019 -0.00059
Cl4 -0.00046 0.00000 -0.00004
Cl5 0.00049 0.00018 -0.00051
Cl6 0.00034 -0.00047 -0.00013
Cl7 -0.00086 0.00165 0.00013
Cl8 -0.00018 -0.00028 0.00047
Cl9 -0.00041 -0.00062 -0.00011
Cl10 0.00039 -0.00040 -0.00048
Cl11 0.00259 -0.00063 0.00250
Cl12 -0.00435 0.00491 -0.00961
Cl13 -0.00260 0.00062 0.00000
Cl14 -0.00006 -0.00033 -0.00036
Cl15 0.00137 -0.00034 0.00022
Cl16 -0.00014 0.00043 0.00107
Cl17 0.05444 0.04306 0.01341
Cl18 0.00307 -0.01226 0.00471
Cl19 -0.01248 -0.00631 -0.00715
Cl20 0.00103 -0.00060 -0.00098
Cl21 0.00017 0.00054 0.00029
Cl22 0.00043 -0.00073 0.00049
Cl23 -0.00063 0.00021 -0.00004
Cl24 0.00026 -0.00075 -0.00027
Se1 -0.00061 -0.00128 0.00017

Cl17 moved by 0.00270 0.01476 -0.00002
Be1 0.00025 0.00026 -0.00091
Be2 0.00027 0.00047 -0.00047
Be3 -0.00038 0.00106 -0.00062
Be4 0.00418 0.04356 -0.03326
Be5 0.03001 0.06479 0.01106
Be6 -0.00172 0.00094 -0.00108
Si1 0.00017 -0.00208 0.00161
Si2 -0.00048 -0.00626 -0.00026
Cl1 0.00006 -0.00043 0.00057
Cl2 0.00053 0.00021 0.00046
Cl3 0.00011 0.00000 0.00007
Cl4 -0.00041 0.00013 0.00058
Cl5 0.00067 0.00023 -0.00057
Cl6 0.00093 0.00139 -0.00152
Cl7 -0.00086 0.00179 0.00012
Cl8 -0.00029 0.00049 -0.00038
Cl9 -0.00042 -0.00075 0.00048
Cl10 0.00041 -0.00043 0.00026
Cl11 -0.00001 -0.00276 0.00057
Cl12 -0.00234 -0.00112 -0.00280
Cl13 0.00000 0.00405 0.00080
Cl14 0.00052 -0.00002 -0.00053
Cl15 0.00071 0.00066 0.00084
Cl16 -0.00005 0.00038 0.00102
Cl17 -0.05048 -0.14934 0.02668
Cl18 0.01142 0.03225 -0.01435
Cl19 0.00647 0.00107 0.00390
Cl20 0.00239 0.00609 0.00893
Cl21 0.00055 0.00139 -0.00102
Cl22 0.00024 0.00126 -0.00098
Cl23 -0.00097 0.00013 0.00007
Cl24 -0.00021 0.00228 0.00052
Se1 -0.00125 -0.00169 0.00022

Cl17 moved by -0.00270 -0.01476 0.00002
Be1 0.00027 -0.00002 0.00012
Be2 0.00027 0.00031 0.00029
Be3 0.00100 -0.00078 -0.00104
Be4 -0.00373 -0.04378 0.03528
Be5 -0.03306 -0.06931 -0.01267
Be6 0.00191 -0.00054 0.00179
Si1 0.00026 0.00142 -0.00137
Si2 -0.00096 0.00687 0.00017
Cl1 -0.00036 0.00028 -0.00069
Cl2 -0.00038 -0.00032 -0.00071
Cl3 0.00008 -0.00014 -0.00038
Cl4 -0.00039 0.00006 0.00017
Cl5 0.00008 -0.00003 -0.00018
Cl6 0.00000 -0.00184 0.00059
Cl7 -0.00085 0.00152 0.00017
Cl8 -0.00010 -0.00099 0.00113
Cl9 -0.00034 -0.00012 0.00032
Cl10 0.00023 -0.00023 0.00032
Cl11 0.00092 0.00211 -0.00043
Cl12 0.00167 0.00149 0.00318
Cl13 0.00007 -0.00403 -0.00162
Cl14 -0.00066 -0.00094 0.00026
Cl15 0.00163 -0.00124 -0.00074
Cl16 -0.00007 0.00056 0.00146
Cl17 0.05335 0.15499 -0.02636
Cl18 -0.01191 -0.03281 0.01462
Cl19 -0.00584 -0.00124 -0.00439
Cl20 -0.00306 -0.00616 -0.00897
Cl21 -0.00026 -0.00039 0.00081
Cl22 0.00017 -0.00180 0.00101
Cl23 -0.00048 0.00014 -0.00008
Cl24 0.00013 -0.00263 -0.00104
Se1 0.00039 -0.00045 -0.00101

Cl17 moved by 0.00060 0.00328 0.01462
Be1 -0.00012 -0.00039 -0.00340
Be2 -0.00005 -0.00024 -0.00285
Be3 -0.00281 -0.00024 -0.00477
Be4 0.00233 -0.01939 0.04397
Be5 0.01181 0.01965 0.02169
Be6 -0.00292 0.00030 -0.00358
Si1 0.00030 0.00087 -0.00002
Si2 -0.00039 -0.00075 0.00240
Cl1 0.00039 -0.00019 0.00153
Cl2 0.00097 0.00043 0.00162
Cl3 0.00015 0.00036 0.00131
Cl4 -0.00040 0.00057 0.00189
Cl5 -0.00038 -0.00031 0.00036
Cl6 0.00034 -0.00069 -0.00031
Cl7 -0.00104 0.00171 0.00012
Cl8 -0.00011 -0.00060 0.00078
Cl9 0.00026 -0.00001 0.00184
Cl10 0.00109 -0.00072 0.00227
Cl11 -0.00057 -0.00271 0.01750
Cl12 0.00627 -0.00499 0.00795
Cl13 -0.00028 0.00144 -0.00014
Cl14 -0.00090 -0.00116 0.00074
Cl15 0.00133 -0.00041 -0.00052
Cl16 0.00024 0.00072 0.00212
Cl17 -0.02403 -0.00379 -0.09657
Cl18 -0.00224 -0.00628 -0.00639
Cl19 0.00799 0.00451 0.00280
Cl20 0.00320 0.01161 0.01028
Cl21 -0.00048 -0.00052 0.00149
Cl22 0.00017 0.00029 -0.00105
Cl23 -0.00060 0.00013 -0.00006
Cl24 -0.00055 0.00108 -0.00002
Se1 0.00102 -0.00027 -0.00295

Cl17 moved by -0.00060 -0.00328 -0.01462
Be1 0.00063 0.00062 0.00260
Be2 0.00059 0.00101 0.00266
Be3 0.00338 0.00050 0.00307
Be4 -0.00190 0.01780 -0.04151
Be5 -0.01248 -0.02073 -0.02153
Be6 0.00316 0.00010 0.00432
Si1 0.00014 -0.00151 0.00018
Si2 -0.00110 0.00143 -0.00248
Cl1 -0.00070 0.00006 -0.00165
Cl2 -0.00083 -0.00055 -0.00188
Cl3 0.00004 -0.00050 -0.00162
Cl4 -0.00041 -0.00038 -0.00113
Cl5 0.00113 0.00051 -0.00110
Cl6 0.00055 0.00014 -0.00054
Cl7 -0.00068 0.00160 0.00016
Cl8 -0.00028 0.00008 0.00000
Cl9 -0.00101 -0.00084 -0.00103
Cl10 -0.00045 0.00006 -0.00166
Cl11 0.00140 0.00196 -0.01675
Cl12 -0.00679 0.00521 -0.00744
Cl13 0.00035 -0.00145 -0.00071
Cl14 0.00076 0.00020 -0.00101
Cl15 0.00102 -0.00019 0.00060
Cl16 -0.00037 0.00022 0.00037
Cl17 0.02415 0.00696 0.09467
Cl18 0.00222 0.00688 0.00611
Cl19 -0.00744 -0.00477 -0.00325
Cl20 -0.00391 -0.01196 -0.01045
Cl21 0.00080 0.00155 -0.00177
Cl22 0.00024 -0.00085 0.00109
Cl23 -0.00085 0.00014 0.00005
Cl24 0.00049 -0.00146 -0.00052
Se1 -0.00188 -0.00186 0.00217

Cl18 moved by 0.01500 -0.00001 -0.00003
Be1 0.00004 -0.00008 -0.00127
Be2 0.00011 0.00031 -0.00099
Be3 0.00150 -0.00070 -0.00324
Be4 0.02670 0.02800 0.00795
Be5 0.01280 0.00387 -0.00084
Be6 0.00149 -0.00096 -0.00196
Si1 0.00028 -0.00016 -0.00030
Si2 -0.00039 -0.00062 0.00024
Cl1 -0.00026 0.00003 0.00074
Cl2 0.00014 0.00015 0.00041
Cl3 0.00016 0.00004 0.00028
Cl4 -0.00034 0.00022 0.00083
Cl5 0.00025 0.00003 -0.00024
Cl6 0.00036 -0.00028 -0.00033
Cl7 -0.00088 0.00167 0.00014
Cl8 -0.00019 -0.00035 0.00053
Cl9 -0.00032 0.00002 0.00121
Cl10 0.00041 -0.00044 0.00099
Cl11 -0.00095 0.00019 0.00108
Cl12 0.01206 0.00647 0.00748
Cl13 -0.00001 0.00049 -0.00030
Cl14 -0.00010 -0.00052 -0.00040
Cl15 0.00157 -0.00083 0.00037
Cl16 0.00002 0.00052 0.00138
Cl17 -0.00340 0.01217 -0.00468
Cl18 -0.05654 -0.04393 -0.01526
Cl19 0.00493 -0.00505 0.00990
Cl20 -0.00244 0.00024 -0.00220
Cl21 0.00020 0.00051 -0.00003
Cl22 0.00355 -0.00057 -0.00034
Cl23 -0.00071 0.00005 0.00010
Cl24 0.00020 0.00040 -0.00039
Se1 -0.00022 -0.00087 -0.00084

Cl18 moved by -0.01500 0.00001 0.00003
Be1 0.00047 0.00032 0.00046
Be2 0.00043 0.00046 0.00079
Be3 -0.00087 0.00094 0.00152
Be4 -0.02608 -0.02608 -0.00732
Be5 -0.01271 -0.00402 0.00158
Be6 -0.00131 0.00138 0.00271
Si1 0.00016 -0.00047 0.00048
Si2 -0.00107 0.00132 -0.00032
Cl1 -0.00004 -0.00017 -0.00087
Cl2 0.00001 -0.00027 -0.00066
Cl3 0.00003 -0.00017 -0.00059
Cl4 -0.00046 -0.00003 -0.00006
Cl5 0.00048 0.00016 -0.00050
Cl6 0.00054 -0.00026 -0.00054
Cl7 -0.00083 0.00164 0.00014
Cl8 -0.00019 -0.00016 0.00025
Cl9 -0.00043 -0.00087 -0.00040
Cl10 0.00024 -0.00022 -0.00038
Cl11 0.00181 -0.00091 -0.00085
Cl12 -0.01250 -0.00593 -0.00678
Cl13 0.00007 -0.00054 -0.00054
Cl14 -0.00007 -0.00046 0.00015
Cl15 0.00080 0.00022 -0.00029
Cl16 -0.00015 0.00042 0.00112
Cl17 0.00272 -0.01268 0.00519
Cl18 0.05622 0.04322 0.01404
Cl19 -0.00439 0.00491 -0.01056
Cl20 0.00179 -0.00028 0.00232
Cl21 0.00009 0.00049 -0.00016
Cl22 -0.00313 -0.00012 0.00033
Cl23 -0.00073 0.00022 -0.00011
Cl24 -0.00027 -0.00084 -0.00017
Se1 -0.00061 -0.00124 0.00002

Cl18 moved by 0.00270 0.01476 -0.00002
Be1 0.00029 0.00017 -0.00075
Be2 0.00029 0.00050 -0.00067
Be3 -0.00152 0.00079 -0.00244
Be4 0.03446 0.07158 0.01381
Be5 0.00372 0.04591 -0.03684
Be6 -0.00063 0.00111 0.00064
Si1 0.00042 -0.00149 -0.00035
Si2 -0.00093 -0.00570 0.00152
Cl1 -0.00004 -0.00017 -0.00010
Cl2 0.00003 -0.00036 -0.00008
Cl3 0.00007 0.00000 0.00006
Cl4 -0.00040 0.00015 0.00062
Cl5 0.00094 0.00043 -0.00082
Cl6 0.00018 -0.00004 -0.00016
Cl7 -0.00101 0.00192 0.00001
Cl8 -0.00024 -0.00011 0.00033
Cl9 0.00011 -0.00016 0.00103
Cl10 0.00058 -0.00078 0.00097
Cl11 0.00313 0.00581 0.00894
Cl12 0.00570 0.00136 0.00453
Cl13 0.00061 0.00211 -0.00016
Cl14 0.00134 0.00044 -0.00160
Cl15 0.00027 0.00091 -0.00050
Cl16 -0.00003 0.00045 0.00068
Cl17 0.01161 0.03274 -0.01481
Cl18 -0.05484 -0.15803 0.02922
Cl19 -0.00164 -0.00151 -0.00332
Cl20 -0.00084 -0.00261 0.00072
Cl21 0.00032 0.00114 -0.00006
Cl22 0.00040 0.00318 -0.00080
Cl23 -0.00087 0.00020 0.00013
Cl24 0.00039 0.00219 -0.00101
Se1 -0.00186 -0.00212 0.00129

Cl18 moved by -0.00270 -0.01476 0.00002
Be1 0.00022 0.00006 -0.00006
Be2 0.00025 0.00027 0.00048
Be3 0.00213 -0.00052 0.00079
Be4 -0.03091 -0.06618 -0.01176
Be5 -0.00375 -0.04491 0.03514
Be6 0.00082 -0.00072 0.00007
Si1 0.00000 0.00088 0.00058
Si2 -0.00053 0.00646 -0.00161
Cl1 -0.00025 0.00003 -0.00001
Cl2 0.00012 0.00025 -0.00017
Cl3 0.00013 -0.00014 -0.00036
Cl4 -0.00040 0.00005 0.00015
Cl5 -0.00021 -0.00024 0.00009
Cl6 0.00074 -0.00051 -0.00073
Cl7 -0.00070 0.00138 0.00028
Cl8 -0.00014 -0.00040 0.00044
Cl9 -0.00087 -0.00070 -0.00023
Cl10 0.00006 0.00013 -0.00038
Cl11 -0.00220 -0.00644 -0.00856
Cl12 -0.00634 -0.00112 -0.00408
Cl13 -0.00056 -0.00217 -0.00070
Cl14 -0.00151 -0.00142 0.00136
Cl15 0.00211 -0.00153 0.00060
Cl16 -0.00009 0.00049 0.00183
Cl17 -0.01178 -0.03230 0.01484
Cl18 0.05128 0.15212 -0.02929
Cl19 0.00231 0.00120 0.00292
Cl20 0.00018 0.00257 -0.00051
Cl21 -0.00003 -0.00016 -0.00014
Cl22 -0.00003 -0.00380 0.00084
Cl23 -0.00057 0.00007 -0.00014
Cl24 -0.00049 -0.00273 0.00048
Se1 0.00104 0.00001 -0.00213

Cl18 moved by 0.00060 0.00328 0.01462
Be1 -0.00014 -0.00053 -0.00323
Be2 -0.00003 -0.00007 -0.00294
Be3 -0.00251 0.00018 -0.00477
Be4 0.01320 0.02226 0.02168
Be5 0.00219 -0.01880 0.04425
Be6 -0.00307 -0.00013 -0.00350
Si1 0.00032 0.00039 -0.00049
Si2 -0.00106 -0.00045 0.00372
Cl1 0.00061 -0.00028 0.00194
Cl2 0.00073 0.00038 0.00133
Cl3 0.00012 0.00039 0.00137
Cl4 -0.00037 0.00053 0.00179
Cl5 -0.00052 -0.00040 0.00047
Cl6 0.00036 -0.00037 -0.00028
Cl7 -0.00104 0.00172 0.00005
Cl8 -0.00016 -0.00054 0.00073
Cl9 0.00052 0.00005 0.00209
Cl10 0.00086 -0.00058 0.00181
Cl11 0.00385 0.01133 0.01032
Cl12 0.00771 0.00483 0.00354
Cl13 0.00006 0.00007 -0.00069
Cl14 -0.00192 -0.00197 0.00290
Cl15 0.00227 -0.00123 -0.00053
Cl16 0.00013 0.00070 0.00233
Cl17 -0.00242 -0.00663 -0.00603
Cl18 -0.02667 -0.00468 -0.09696
Cl19 0.00725 -0.00533 0.00744
Cl20 -0.00126 -0.00270 0.01660
Cl21 0.00011 0.00024 -0.00016
Cl22 0.00023 0.00169 -0.00101
Cl23 -0.00069 -0.00001 0.00010
Cl24 -0.00031 -0.00003 -0.00090
Se1 0.00165 -0.00003 -0.00298

Cl18 moved by -0.00060 -0.00328 -0.01462
Be1 0.00065 0.00077 0.00243
Be2 0.00057 0.00084 0.00275
Be3 0.00309 0.00009 0.00308
Be4 -0.01207 -0.02037 -0.02145
Be5 -0.00219 0.02124 -0.04642
Be6 0.00332 0.00053 0.00424
Si1 0.00012 -0.00102 0.00065
Si2 -0.00044 0.00117 -0.00380
Cl1 -0.00092 0.00014 -0.00207
Cl2 -0.00058 -0.00050 -0.00159
Cl3 0.00007 -0.00053 -0.00168
Cl4 -0.00043 -0.00033 -0.00103
Cl5 0.00126 0.00060 -0.00121
Cl6 0.00053 -0.00017 -0.00059
Cl7 -0.00067 0.00159 0.00023
Cl8 -0.00023 0.00002 0.00006
Cl9 -0.00127 -0.00090 -0.00129
Cl10 -0.00022 -0.00008 -0.00121
Cl11 -0.00290 -0.01168 -0.00983
Cl12 -0.00825 -0.00448 -0.00312
Cl13 0.00000 -0.00012 -0.00015
Cl14 0.00173 0.00096 -0.00306
Cl15 0.00010 0.00061 0.00060
Cl16 -0.00026 0.00024 0.00017
Cl17 0.00178 0.00591 0.00662
Cl18 0.02588 0.00124 0.09918
Cl19 -0.00674 0.00519 -0.00798
Cl20 0.00068 0.00277 -0.01700
Cl21 0.00018 0.00076 -0.00003
Cl22 0.00017 -0.00228 0.00107
Cl23 -0.00075 0.00028 -0.00010
Cl24 0.00027 -0.00039 0.00033
Se1 -0.00249 -0.00209 0.00218

Cl19 moved by 0.01500 -0.00001 -0.00003
Be1 -0.00006 0.00043 -0.00147
Be2 0.00013 0.00051 -0.00011
Be3 -0.00010 0.00035 -0.00100
Be4 -0.00107 -0.00001 -0.00241
Be5 0.07375 -0.01486 0.01472
Be6 0.03069 -0.01568 -0.02636
Si1 -0.00113 0.00176 -0.00014
Si2 0.00041 0.00074 0.00141
Cl1 -0.00234 -0.00025 -0.00093
Cl2 -0.00125 0.00291 0.00298
Cl3 0.00029 -0.00022 -0.00016
Cl4 -0.00034 0.00005 0.00068
Cl5 0.00023 0.00004 -0.00029
Cl6 0.00079 -0.00064 -0.00080
Cl7 -0.00088 0.00165 0.00017
Cl8 -0.00010 -0.00069 0.00063
Cl9 -0.00031 -0.00042 0.00044
Cl10 0.00037 -0.00038 0.00032
Cl11 0.00061 -0.00015 0.00088
Cl12 0.00091 -0.00019 0.00039
Cl13 -0.00044 0.00005 -0.00049
Cl14 -0.00037 -0.00069 0.00012
Cl15 0.00126 -0.00059 -0.00044
Cl16 0.00004 0.00053 0.00146
Cl17 0.01246 0.00376 0.00681
Cl18 0.00457 -0.00269 0.00754
Cl19 -0.14762 0.04224 0.01094
Cl20 0.02989 -0.01602 -0.01310
Cl21 0.00057 -0.00042 0.00037
Cl22 -0.00017 0.00013 -0.00101
Cl23 -0.00019 -0.00022 0.00023
Cl24 -0.00052 -0.00016 -0.00047
Se1 -0.00008 -0.00088 -0.00093

Cl19 moved by -0.01500 0.00001 0.00003
Be1 0.00054 -0.00021 0.00064
Be2 0.00040 0.00026 -0.00010
Be3 0.00070 -0.00011 -0.00074
Be4 0.00139 0.00061 0.00243
Be5 -0.06746 0.01366 -0.01217
Be6 -0.03049 0.01559 0.02626
Si1 0.00154 -0.00242 0.00033
Si2 -0.00190 -0.00006 -0.00151
Cl1 0.00201 0.00012 0.00095
Cl2 0.00143 -0.00295 -0.00314
Cl3 -0.00009 0.00009 -0.00013
Cl4 -0.00046 0.00015 0.00010
Cl5 0.00051 0.00016 -0.00046
Cl6 0.00011 0.00011 -0.00007
Cl7 -0.00084 0.00166 0.00012
Cl8 -0.00028 0.00018 0.00014
Cl9 -0.00044 -0.00044 0.00037
Cl10 0.00027 -0.00029 0.00029
Cl11 0.00028 -0.00050 -0.00057
Cl12 -0.00153 0.00051 0.00010
Cl13 0.00050 -0.00008 -0.00036
Cl14 0.00022 -0.00028 -0.00037
Cl15 0.00109 0.00000 0.00052
Cl16 -0.00016 0.00041 0.00104
Cl17 -0.01294 -0.00410 -0.00619
Cl18 -0.00474 0.00300 -0.00768
Cl19 0.14158 -0.04034 -0.01289
Cl20 -0.03001 0.01557 0.01282
Cl21 -0.00029 0.00144 -0.00058
Cl22 0.00058 -0.00069 0.00106
Cl23 -0.00124 0.00047 -0.00023
Cl24 0.00047 -0.00028 -0.00009
Se1 -0.00077 -0.00124 0.00011

Cl19 moved by 0.00270 0.01476 -0.00002
Be1 0.00044 0.00267 -0.00284
Be2 -0.00002 0.00028 -0.00097
Be3 0.00024 -0.00018 -0.00193
Be4 0.00101 0.00284 -0.00220
Be5 -0.00302 0.01415 0.00063
Be6 -0.00719 0.02164 0.01743
Si1 0.00161 -0.00140 0.00101
Si2 -0.00065 -0.00132 0.00077
Cl1 -0.00028 -0.00268 -0.00240
Cl2 0.00046 0.00638 0.01095
Cl3 0.00032 -0.00014 0.00043
Cl4 -0.00043 -0.00011 0.00122
Cl5 0.00029 0.00005 -0.00026
Cl6 0.00032 -0.00021 -0.00044
Cl7 -0.00086 0.00169 0.00014
Cl8 -0.00044 0.00026 -0.00025
Cl9 -0.00024 -0.00039 0.00086
Cl10 0.00044 -0.00032 0.00079
Cl11 0.00035 -0.00033 0.00069
Cl12 -0.00046 0.00008 0.00105
Cl13 0.00047 0.00145 -0.00020
Cl14 -0.00020 -0.00057 0.00004
Cl15 0.00117 -0.00003 0.00009
Cl16 0.00003 0.00040 0.00150
Cl17 0.00805 0.00055 0.00585
Cl18 -0.00416 -0.00081 -0.00372
Cl19 0.01496 -0.04574 -0.02720
Cl20 -0.01054 -0.00267 0.00332
Cl21 -0.00006 0.00082 -0.00022
Cl22 0.00036 0.00195 -0.00155
Cl23 -0.00151 0.00271 -0.00125
Cl24 -0.00013 -0.00004 -0.00037
Se1 -0.00031 -0.00098 -0.00097

Cl19 moved by -0.00270 -0.01476 0.00002
Be1 0.00007 -0.00245 0.00203
Be2 0.00056 0.00049 0.00077
Be3 0.00036 0.00044 0.00021
Be4 -0.00071 -0.00223 0.00223
Be5 0.00270 -0.01373 -0.00036
Be6 0.00760 -0.02111 -0.01715
Si1 -0.00114 0.00075 -0.00083
Si2 -0.00087 0.00197 -0.00086
Cl1 -0.00004 0.00253 0.00235
Cl2 -0.00032 -0.00662 -0.01144
Cl3 -0.00012 0.00000 -0.00073
Cl4 -0.00037 0.00030 -0.00045
Cl5 0.00046 0.00015 -0.00049
Cl6 0.00058 -0.00032 -0.00042
Cl7 -0.00085 0.00161 0.00014
Cl8 0.00005 -0.00077 0.00102
Cl9 -0.00051 -0.00046 -0.00005
Cl10 0.00021 -0.00034 -0.00018
Cl11 0.00055 -0.00033 -0.00039
Cl12 -0.00014 0.00024 -0.00057
Cl13 -0.00040 -0.00145 -0.00062
Cl14 0.00005 -0.00040 -0.00031
Cl15 0.00119 -0.00055 0.00000
Cl16 -0.00016 0.00054 0.00099
Cl17 -0.00847 -0.00100 -0.00533
Cl18 0.00401 0.00113 0.00356
Cl19 -0.01401 0.04509 0.02730
Cl20 0.00977 0.00278 -0.00325
Cl21 0.00036 0.00018 0.00003
Cl22 0.00003 -0.00260 0.00164
Cl23 0.00005 -0.00233 0.00119
Cl24 0.00008 -0.00039 -0.00019
Se1 -0.00054 -0.00115 0.00017

Cl19 moved by 0.00060 0.00328 0.01462
Be1 -0.00200 -0.00109 -0.00476
Be2 -0.00070 0.00001 -0.00311
Be3 -0.00006 -0.00074 -0.00421
Be4 -0.00067 -0.00116 -0.00370
Be5 0.00743 0.00335 0.01921
Be6 -0.01978 0.02366 0.05082
Si1 0.00034 -0.00082 0.00296
Si2 -0.00122 -0.00134 -0.00075
Cl1 -0.00247 0.00013 0.01640
Cl2 0.00121 0.00996 0.01070
Cl3 0.00086 0.00026 0.00141
Cl4 -0.00009 0.00079 0.00264
Cl5 -0.00039 -0.00050 0.00053
Cl6 0.00076 -0.00041 -0.00138
Cl7 -0.00079 0.00150 0.00025
Cl8 -0.00026 0.00037 -0.00056
Cl9 0.00007 -0.00032 0.00191
Cl10 0.00075 -0.00030 0.00184
Cl11 0.00042 0.00025 0.00173
Cl12 -0.00026 0.00090 0.00323
Cl13 0.00057 0.00120 0.00000
Cl14 -0.00119 -0.00117 0.00098
Cl15 0.00123 0.00020 0.00085
Cl16 0.00029 0.00050 0.00232
Cl17 0.00824 0.00287 0.00355
Cl18 0.00908 -0.00503 0.00754
Cl19 0.01350 -0.03811 -0.10401
Cl20 -0.01549 0.00501 -0.00207
Cl21 0.00034 0.00018 -0.00034
Cl22 0.00031 -0.00027 0.00035
Cl23 -0.00100 -0.00003 -0.00035
Cl24 0.00006 -0.00003 -0.00023
Se1 0.00094 0.00017 -0.00376

Cl19 moved by -0.00060 -0.00328 -0.01462
Be1 0.00253 0.00134 0.00396
Be2 0.00125 0.00076 0.00291
Be3 0.00066 0.00099 0.00249
Be4 0.00096 0.00173 0.00375
Be5 -0.00696 -0.00323 -0.01887
Be6 0.02252 -0.02575 -0.05445
Si1 0.00009 0.00018 -0.00279
Si2 -0.00028 0.00202 0.00067
Cl1 0.00226 -0.00025 -0.01691
Cl2 -0.00107 -0.01030 -0.01113
Cl3 -0.00068 -0.00039 -0.00171
Cl4 -0.00071 -0.00060 -0.00188
Cl5 0.00113 0.00070 -0.00128
Cl6 0.00014 -0.00013 0.00052
Cl7 -0.00092 0.00181 0.00003
Cl8 -0.00013 -0.00089 0.00134
Cl9 -0.00082 -0.00053 -0.00111
Cl10 -0.00011 -0.00036 -0.00123
Cl11 0.00048 -0.00091 -0.00144
Cl12 -0.00037 -0.00058 -0.00269
Cl13 -0.00050 -0.00119 -0.00083
Cl14 0.00105 0.00020 -0.00124
Cl15 0.00113 -0.00079 -0.00077
Cl16 -0.00041 0.00044 0.00018
Cl17 -0.00868 -0.00327 -0.00314
Cl18 -0.00908 0.00522 -0.00764
Cl19 -0.01588 0.04066 0.10823
Cl20 0.01471 -0.00499 0.00223
Cl21 -0.00005 0.00083 0.00014
Cl22 0.00011 -0.00029 -0.00032
Cl23 -0.00044 0.00029 0.00036
Cl24 -0.00012 -0.00040 -0.00033
Se1 -0.00179 -0.00231 0.00295

Cl20 moved by 0.01500 -0.00001 -0.00003
Be1 -0.00111 -0.00018 -0.00276
Be2 -0.00019 0.00066 -0.00015
Be3 0.00017 0.00025 -0.00091
Be4 -0.00012 0.00058 -0.00105
Be5 0.03097 -0.01570 -0.02594
Be6 0.06766 -0.01350 0.01294
Si1 -0.00168 0.00068 0.00006
Si2 0.00011 0.00130 -0.00103
Cl1 0.00437 -0.00281 0.00730
Cl2 0.01262 0.00382 0.00621
Cl3 0.00140 -0.00049 -0.00020
Cl4 -0.00019 0.00025 0.00108
Cl5 0.00036 -0.00012 -0.00017
Cl6 0.00066 -0.00030 -0.00074
Cl7 -0.00080 0.00159 0.00018
Cl8 0.00016 -0.00028 0.00015
Cl9 -0.00032 -0.00046 0.00042
Cl10 0.00038 -0.00036 0.00033
Cl11 0.00051 -0.00037 0.00046
Cl12 -0.00012 0.00002 0.00025
Cl13 -0.00028 -0.00027 -0.00030
Cl14 -0.00020 -0.00055 0.00001
Cl15 0.00105 -0.00033 0.00025
Cl16 0.00005 0.00039 0.00134
Cl17 -0.00161 0.00274 0.00318
Cl18 -0.00217 0.00002 -0.00106
Cl19 0.02999 -0.01574 -0.01326
Cl20 -0.14195 0.04032 0.01309
Cl21 0.00087 0.00108 0.00023
Cl22 -0.00033 -0.00099 0.00082
Cl23 0.00007 -0.00009 0.00013
Cl24 0.00002 -0.00039 -0.00002
Se1 -0.00032 -0.00077 -0.00082

Cl20 moved by -0.01500 0.00001 0.00003
Be1 0.00158 0.00039 0.00196
Be2 0.00072 0.00013 -0.00002
Be3 0.00044 0.00001 -0.00078
Be4 0.00043 0.00001 0.00111
Be5 -0.03080 0.01641 0.02715
Be6 -0.07357 0.01532 -0.01440
Si1 0.00212 -0.00130 0.00008
Si2 -0.00160 -0.00059 0.00091
Cl1 -0.00463 0.00268 -0.00743
Cl2 -0.01252 -0.00402 -0.00664
Cl3 -0.00119 0.00034 -0.00013
Cl4 -0.00060 -0.00005 -0.00032
Cl5 0.00039 0.00031 -0.00058
Cl6 0.00023 -0.00022 -0.00011
Cl7 -0.00091 0.00172 0.00010
Cl8 -0.00054 -0.00025 0.00064
Cl9 -0.00043 -0.00040 0.00037
Cl10 0.00026 -0.00031 0.00026
Cl11 0.00039 -0.00030 -0.00017
Cl12 -0.00048 0.00029 0.00022
Cl13 0.00034 0.00023 -0.00054
Cl14 0.00006 -0.00042 -0.00028
Cl15 0.00130 -0.00027 -0.00017
Cl16 -0.00018 0.00055 0.00114
Cl17 0.00105 -0.00325 -0.00282
Cl18 0.00206 0.00028 0.00076
Cl19 -0.02992 0.01592 0.01307
Cl20 0.14793 -0.04251 -0.01160
Cl21 -0.00057 -0.00008 -0.00041
Cl22 0.00074 0.00040 -0.00075
Cl23 -0.00152 0.00036 -0.00014
Cl24 -0.00006 -0.00005 -0.00054
Se1 -0.00054 -0.00136 0.00004

Cl20 moved by 0.00270 0.01476 -0.00002
Be1 0.00107 0.00266 -0.00249
Be2 0.00021 0.00011 -0.00114
Be3 0.00002 0.00003 -0.00173
Be4 0.00041 0.00281 -0.00242
Be5 -0.00780 0.02181 0.01827
Be6 -0.00252 0.01382 0.00078
Si1 0.00063 -0.00238 -0.00082
Si2 -0.00063 -0.00078 0.00020
Cl1 -0.00430 -0.00107 -0.00364
Cl2 0.00810 0.00072 0.00526
Cl3 -0.00001 -0.00013 0.00060
Cl4 -0.00051 0.00006 0.00088
Cl5 0.00026 0.00010 -0.00030
Cl6 0.00049 0.00298 -0.00030
Cl7 -0.00087 0.00169 0.00014
Cl8 -0.00014 0.00106 0.00028
Cl9 -0.00026 -0.00042 0.00090
Cl10 0.00045 -0.00031 0.00074
Cl11 0.00043 -0.00050 0.00099
Cl12 -0.00012 0.00007 0.00081
Cl13 0.00007 0.00038 -0.00038
Cl14 -0.00022 -0.00056 0.00005
Cl15 0.00116 -0.00015 0.00014
Cl16 0.00003 0.00044 0.00149
Cl17 0.00013 0.00641 0.01138
Cl18 -0.00018 -0.00251 -0.00247
Cl19 -0.00976 -0.00293 0.00302
Cl20 0.01406 -0.04626 -0.02869
Cl21 0.00117 0.00348 0.00002
Cl22 0.00005 0.00020 -0.00030
Cl23 -0.00093 0.00021 0.00001
Cl24 -0.00018 -0.00001 -0.00032
Se1 -0.00031 -0.00105 -0.00096

Cl20 moved by -0.00270 -0.01476 0.00002
Be1 -0.00058 -0.00246 0.00170
Be2 0.00033 0.00067 0.00096
Be3 0.00058 0.00023 0.00003
Be4 -0.00012 -0.00222 0.00246
Be5 0.00774 -0.02174 -0.01744
Be6 0.00322 -0.01364 0.00006
Si1 -0.00021 0.00177 0.00099
Si2 -0.00085 0.00149 -0.00030
Cl1 0.00401 0.00092 0.00353
Cl2 -0.00806 -0.00082 -0.00559
Cl3 0.00021 0.00000 -0.00091
Cl4 -0.00029 0.00014 -0.00012
Cl5 0.00048 0.00009 -0.00045
Cl6 0.00039 -0.00368 -0.00055
Cl7 -0.00084 0.00162 0.00015
Cl8 -0.00025 -0.00161 0.00048
Cl9 -0.00049 -0.00044 -0.00010
Cl10 0.00019 -0.00035 -0.00014
Cl11 0.00047 -0.00016 -0.00069
Cl12 -0.00047 0.00024 -0.00034
Cl13 -0.00001 -0.00042 -0.00047
Cl14 0.00007 -0.00040 -0.00031
Cl15 0.00120 -0.00044 -0.00006
Cl16 -0.00015 0.00050 0.00100
Cl17 -0.00066 -0.00670 -0.01070
Cl18 0.00006 0.00283 0.00225
Cl19 0.01049 0.00254 -0.00356
Cl20 -0.01504 0.04667 0.02811
Cl21 -0.00084 -0.00239 -0.00024
Cl22 0.00037 -0.00078 0.00036
Cl23 -0.00051 0.00005 -0.00002
Cl24 0.00013 -0.00043 -0.00024
Se1 -0.00055 -0.00108 0.00016

Cl20 moved by 0.00060 0.00328 0.01462
Be1 -0.00063 -0.00127 -0.00404
Be2 -0.00012 -0.00042 -0.00336
Be3 -0.00059 -0.00031 -0.00392
Be4 -0.00200 -0.00103 -0.00441
Be5 -0.02272 0.02659 0.05608
Be6 0.00704 0.00327 0.01930
Si1 0.00052 -0.00130 0.00331
Si2 -0.00022 -0.00083 -0.00027
Cl1 0.00866 -0.00482 0.00717
Cl2 0.00857 0.00303 0.00326
Cl3 0.00011 0.00065 0.00305
Cl4 -0.00042 0.00063 0.00189
Cl5 -0.00055 -0.00061 0.00072
Cl6 0.00083 -0.00027 -0.00159
Cl7 -0.00091 0.00162 0.00018
Cl8 -0.00023 0.00116 -0.00015
Cl9 0.00005 -0.00033 0.00198
Cl10 0.00075 -0.00026 0.00174
Cl11 0.00071 0.00042 0.00247
Cl12 0.00044 0.00053 0.00181
Cl13 0.00001 0.00048 -0.00033
Cl14 -0.00143 -0.00131 0.00116
Cl15 0.00113 0.00001 0.00054
Cl16 0.00017 0.00055 0.00230
Cl17 0.00086 0.01005 0.01114
Cl18 -0.00230 0.00059 0.01625
Cl19 -0.01452 0.00481 -0.00247
Cl20 0.01630 -0.04226 -0.10882
Cl21 0.00002 0.00032 -0.00070
Cl22 0.00034 -0.00013 0.00019
Cl23 -0.00115 0.00025 -0.00042
Cl24 -0.00027 0.00002 -0.00026
Se1 0.00157 0.00016 -0.00379

Cl20 moved by -0.00060 -0.00328 -0.01462
Be1 0.00113 0.00151 0.00322
Be2 0.00066 0.00120 0.00317
Be3 0.00119 0.00057 0.00221
Be4 0.00226 0.00159 0.00444
Be5 0.02033 -0.02385 -0.05132
Be6 -0.00715 -0.00277 -0.01854
Si1 -0.00009 0.00068 -0.00316
Si2 -0.00127 0.00153 0.00020
Cl1 -0.00908 0.00479 -0.00734
Cl2 -0.00851 -0.00317 -0.00347
Cl3 0.00012 -0.00080 -0.00344
Cl4 -0.00038 -0.00044 -0.00113
Cl5 0.00129 0.00080 -0.00147
Cl6 0.00006 -0.00025 0.00073
Cl7 -0.00081 0.00169 0.00011
Cl8 -0.00015 -0.00173 0.00092
Cl9 -0.00081 -0.00053 -0.00118
Cl10 -0.00011 -0.00040 -0.00113
Cl11 0.00019 -0.00107 -0.00216
Cl12 -0.00103 -0.00021 -0.00134
Cl13 0.00005 -0.00052 -0.00051
Cl14 0.00128 0.00034 -0.00143
Cl15 0.00123 -0.00061 -0.00047
Cl16 -0.00029 0.00039 0.00020
Cl17 -0.00138 -0.01026 -0.01052
Cl18 0.00208 -0.00029 -0.01602
Cl19 0.01526 -0.00510 0.00184
Cl20 -0.01395 0.03940 0.10412
Cl21 0.00027 0.00066 0.00051
Cl22 0.00008 -0.00044 -0.00014
Cl23 -0.00029 0.00002 0.00042
Cl24 0.00022 -0.00046 -0.00031
Se1 -0.00242 -0.00229 0.00299

Cl21 moved by 0.01500 -0.00001 -0.00003
Be1 0.00123 -0.00075 0.00003
Be2 0.00066 0.00015 -0.00063
Be3 0.00034 0.00008 -0.00093
Be4 0.00022 -0.00007 0.00024
Be5 -0.00034 -0.00011 0.00063
Be6 -0.00034 -0.00030 0.00008
Si1 0.06522 0.08394 0.02357
Si2 -0.00082 0.00028 -0.00126
Cl1 0.00233 -0.00030 -0.00031
Cl2 0.00004 0.00058 -0.00028
Cl3 -0.00036 0.00037 0.00026
Cl4 -0.00070 0.00018 0.00033
Cl5 0.00028 -0.00010 -0.00150
Cl6 -0.00294 -0.00215 -0.00298
Cl7 -0.00099 0.00175 0.00003
Cl8 -0.00297 0.00559 -0.00069
Cl9 -0.00040 -0.00041 0.00053
Cl10 0.00033 -0.00022 0.00042
Cl11 0.00046 -0.00032 0.00007
Cl12 -0.00037 0.00020 0.00024
Cl13 0.00009 0.00012 -0.00020
Cl14 -0.00042 -0.00065 0.00004
Cl15 0.00109 -0.00015 0.00049
Cl16 0.00040 0.00081 0.00234
Cl17 -0.00028 0.00020 -0.00053
Cl18 -0.00002 0.00033 -0.00015
Cl19 0.00073 -0.00041 0.00000
Cl20 0.00039 0.00086 -0.00033
Cl21 -0.08476 -0.10099 -0.02731
Cl22 0.00017 -0.00043 0.00050
Cl23 0.02140 0.01359 0.00811
Cl24 0.00010 -0.00024 -0.00012
Se1 0.00025 -0.00142 -0.00070

Cl21 moved by -0.01500 0.00001 0.00003
Be1 -0.00073 0.00098 -0.00084
Be2 -0.00012 0.00062 0.00044
Be3 0.00026 0.00018 -0.00078
Be4 0.00006 0.00065 -0.00022
Be5 0.00052 0.00031 -0.00030
Be6 0.00058 0.00070 0.00068
Si1 -0.06454 -0.08155 -0.02254
Si2 -0.00067 0.00042 0.00118
Cl1 -0.00263 0.00008 0.00014
Cl2 0.00010 -0.00070 0.00002
Cl3 0.00055 -0.00051 -0.00057
Cl4 -0.00010 0.00002 0.00043
Cl5 0.00044 0.00029 0.00076
Cl6 0.00381 0.00148 0.00202
Cl7 -0.00072 0.00156 0.00025
Cl8 0.00249 -0.00619 0.00148
Cl9 -0.00035 -0.00045 0.00028
Cl10 0.00031 -0.00045 0.00018
Cl11 0.00045 -0.00033 0.00024
Cl12 -0.00022 0.00011 0.00024
Cl13 -0.00003 -0.00015 -0.00064
Cl14 0.00027 -0.00032 -0.00031
Cl15 0.00127 -0.00044 -0.00042
Cl16 -0.00054 0.00011 0.00011
Cl17 -0.00024 -0.00063 0.00098
Cl18 -0.00012 -0.00002 0.00001
Cl19 -0.00013 0.00017 -0.00050
Cl20 -0.00105 -0.00092 0.00038
Cl21 0.08454 0.09891 0.02616
Cl22 0.00025 -0.00014 -0.00045
Cl23 -0.02245 -0.01293 -0.00788
Cl24 -0.00016 -0.00020 -0.00044
Se1 -0.00108 -0.00068 -0.00011

Cl21 moved by 0.00270 0.01476 -0.00002
Be1 -0.00023 -0.00362 -0.00062
Be2 0.00050 -0.00009 -0.00068
Be3 0.00041 -0.00006 -0.00068
Be4 0.00019 -0.00066 0.00076
Be5 0.00053 -0.00108 0.00141
Be6 -0.00013 -0.00330 0.00115
Si1 0.09698 0.20021 0.04976
Si2 -0.00028 0.00066 -0.00217
Cl1 -0.00001 0.00379 0.00049
Cl2 0.00056 0.00211 -0.00056
Cl3 0.00010 0.00126 0.00065
Cl4 -0.00068 0.00050 0.00070
Cl5 -0.00082 -0.00073 -0.00018
Cl6 0.00275 0.01375 0.01236
Cl7 -0.00092 0.00161 0.00013
Cl8 0.00766 0.02100 -0.00594
Cl9 -0.00039 -0.00033 0.00049
Cl10 0.00038 -0.00003 0.00029
Cl11 0.00045 -0.00031 -0.00011
Cl12 -0.00042 0.00022 0.00008
Cl13 0.00006 -0.00007 -0.00007
Cl14 -0.00090 -0.00092 0.00050
Cl15 0.00093 -0.00007 0.00081
Cl16 -0.00015 0.00128 0.00091
Cl17 -0.00031 0.00076 -0.00115
Cl18 -0.00005 0.00083 -0.00049
Cl19 -0.00054 0.00032 -0.00060
Cl20 0.00035 0.00292 -0.00084
Cl21 -0.11796 -0.24293 -0.06030
Cl22 0.00019 -0.00069 0.00084
Cl23 0.01074 0.00409 0.00458
Cl24 -0.00017 -0.00028 0.00004
Se1 0.00116 -0.00013 -0.00154

Cl21 moved by -0.00270 -0.01476 0.00002
Be1 0.00072 0.00388 -0.00017
Be2 0.00003 0.00087 0.00053
Be3 0.00020 0.00031 -0.00103
Be4 0.00009 0.00123 -0.00073
Be5 -0.00037 0.00127 -0.00110
Be6 0.00035 0.00372 -0.00040
Si1 -0.08835 -0.18730 -0.04515
Si2 -0.00121 0.00004 0.00207
Cl1 -0.00033 -0.00398 -0.00065
Cl2 -0.00042 -0.00224 0.00030
Cl3 0.00010 -0.00143 -0.00100
Cl4 -0.00012 -0.00031 0.00005
Cl5 0.00153 0.00092 -0.00053
Cl6 -0.00182 -0.01404 -0.01290
Cl7 -0.00081 0.00172 0.00016
Cl8 -0.00782 -0.02089 0.00649
Cl9 -0.00036 -0.00052 0.00031
Cl10 0.00026 -0.00064 0.00031
Cl11 0.00045 -0.00034 0.00041
Cl12 -0.00017 0.00009 0.00040
Cl13 0.00000 0.00003 -0.00078
Cl14 0.00074 -0.00006 -0.00075
Cl15 0.00142 -0.00052 -0.00072
Cl16 0.00004 -0.00032 0.00161
Cl17 -0.00022 -0.00118 0.00161
Cl18 -0.00008 -0.00052 0.00035
Cl19 0.00114 -0.00056 0.00011
Cl20 -0.00105 -0.00306 0.00093
Cl21 0.10976 0.22975 0.05551
Cl22 0.00023 0.00012 -0.00079
Cl23 -0.01205 -0.00387 -0.00452
Cl24 0.00011 -0.00015 -0.00060
Se1 -0.00199 -0.00201 0.00070

Cl21 moved by 0.00060 0.00328 0.01462
Be1 0.00008 -0.00111 -0.00013
Be2 0.00027 0.00046 -0.00050
Be3 0.00019 0.00015 -0.00158
Be4 -0.00017 0.00015 -0.00061
Be5 0.00009 0.00003 0.00174
Be6 -0.00049 -0.00099 0.00128
Si1 0.04411 0.08667 0.04549
Si2 -0.00028 0.00017 -0.00235
Cl1 -0.00032 0.00177 0.00015
Cl2 0.00028 0.00064 -0.00057
Cl3 0.00005 0.00040 0.00026
Cl4 -0.00036 0.00018 0.00042
Cl5 -0.00182 -0.00062 0.00250
Cl6 0.00241 0.02026 0.00997
Cl7 -0.00119 0.00205 0.00010
Cl8 -0.00185 -0.00684 -0.00216
Cl9 -0.00033 -0.00046 0.00069
Cl10 0.00040 -0.00049 0.00058
Cl11 0.00052 -0.00029 0.00052
Cl12 -0.00026 0.00022 0.00054
Cl13 0.00008 0.00016 -0.00014
Cl14 -0.00105 -0.00098 0.00066
Cl15 0.00090 0.00007 0.00104
Cl16 0.00064 0.00073 0.00281
Cl17 -0.00065 -0.00083 0.00178
Cl18 0.00001 0.00034 -0.00024
Cl19 0.00058 -0.00023 -0.00054
Cl20 0.00014 0.00073 -0.00080
Cl21 -0.05201 -0.10599 -0.05790
Cl22 0.00018 -0.00063 0.00083
Cl23 0.00819 0.00555 -0.00169
Cl24 -0.00012 -0.00023 0.00001
Se1 0.00179 -0.00104 -0.00215

Cl21 moved by -0.00060 -0.00328 -0.01462
Be1 0.00044 0.00139 -0.00067
Be2 0.00027 0.00032 0.00032
Be3 0.00042 0.00011 -0.00012
Be4 0.00044 0.00041 0.00066
Be5 0.00006 0.00013 -0.00140
Be6 0.00071 0.00142 -0.00057
Si1 -0.04233 -0.08505 -0.04594
Si2 -0.00121 0.00054 0.00228
Cl1 0.00001 -0.00196 -0.00027
Cl2 -0.00014 -0.00078 0.00032
Cl3 0.00015 -0.00057 -0.00059
Cl4 -0.00044 0.00000 0.00034
Cl5 0.00264 0.00085 -0.00336
Cl6 -0.00152 -0.02029 -0.01060
Cl7 -0.00052 0.00125 0.00018
Cl8 0.00141 0.00619 0.00299
Cl9 -0.00042 -0.00039 0.00011
Cl10 0.00024 -0.00017 0.00002
Cl11 0.00038 -0.00037 -0.00022
Cl12 -0.00034 0.00009 -0.00007
Cl13 -0.00003 -0.00020 -0.00071
Cl14 0.00093 0.00003 -0.00094
Cl15 0.00146 -0.00067 -0.00097
Cl16 -0.00079 0.00021 -0.00035
Cl17 0.00011 0.00041 -0.00127
Cl18 -0.00013 -0.00002 0.00009
Cl19 0.00002 -0.00001 0.00005
Cl20 -0.00079 -0.00075 0.00086
Cl21 0.05099 0.10439 0.05824
Cl22 0.00023 0.00006 -0.00079
Cl23 -0.00960 -0.00528 0.00160
Cl24 0.00006 -0.00021 -0.00058
Se1 -0.00270 -0.00109 0.00136

Cl22 moved by 0.01500 -0.00001 -0.00003
Be1 0.00023 0.00029 -0.00064
Be2 0.00031 0.00045 -0.00022
Be3 0.00002 0.00039 -0.00086
Be4 0.00001 0.00029 -0.00007
Be5 0.00104 -0.00004 0.00004
Be6 0.00091 0.00037 0.00008
Si1 0.00043 -0.00004 0.00035
Si2 0.02186 -0.00559 0.00734
Cl1 -0.00025 -0.00012 -0.00004
Cl2 0.00007 -0.00023 -0.00011
Cl3 0.00013 -0.00009 -0.00010
Cl4 -0.00040 0.00009 0.00049
Cl5 0.00024 0.00006 -0.00051
Cl6 0.00328 -0.00009 -0.00022
Cl7 -0.00112 0.00206 0.00016
Cl8 -0.00021 -0.00027 0.00026
Cl9 -0.00039 -0.00051 0.00049
Cl10 0.00032 -0.00037 0.00033
Cl11 0.00056 -0.00059 0.00015
Cl12 0.00008 0.00012 0.00016
Cl13 -0.00263 0.00823 -0.00364
Cl14 -0.00033 -0.00050 0.00012
Cl15 -0.00122 0.00124 -0.01030
Cl16 -0.00016 0.00051 0.00117
Cl17 -0.00049 -0.00013 0.00019
Cl18 0.00327 -0.00018 -0.00006
Cl19 -0.00006 0.00012 -0.00019
Cl20 -0.00086 -0.00008 0.00019
Cl21 0.00010 0.00048 -0.00012
Cl22 -0.03280 0.00723 -0.00864
Cl23 -0.00037 0.00013 0.00010
Cl24 0.00766 -0.01205 0.01419
Se1 0.00079 -0.00120 -0.00009

Cl22 moved by -0.01500 0.00001 0.00003
Be1 0.00029 -0.00007 -0.00013
Be2 0.00024 0.00032 0.00004
Be3 0.00059 -0.00014 -0.00085
Be4 0.00027 0.00027 0.00008
Be5 -0.00089 0.00024 0.00029
Be6 -0.00072 0.00003 0.00068
Si1 0.00002 -0.00059 -0.00016
Si2 -0.02358 0.00727 -0.00861
Cl1 -0.00005 -0.00002 -0.00009
Cl2 0.00007 0.00012 -0.00016
Cl3 0.00006 -0.00005 -0.00021
Cl4 -0.00041 0.00010 0.00026
Cl5 0.00051 0.00014 -0.00024
Cl6 -0.00240 -0.00053 -0.00074
Cl7 -0.00059 0.00125 0.00012
Cl8 -0.00018 -0.00025 0.00052
Cl9 -0.00036 -0.00034 0.00031
Cl10 0.00032 -0.00029 0.00027
Cl11 0.00034 -0.00006 0.00016
Cl12 -0.00067 0.00019 0.00032
Cl13 0.00276 -0.00822 0.00275
Cl14 0.00018 -0.00047 -0.00039
Cl15 0.00364 -0.00180 0.01033
Cl16 0.00004 0.00043 0.00131
Cl17 -0.00004 -0.00028 0.00027
Cl18 -0.00341 0.00061 -0.00002
Cl19 0.00068 -0.00035 -0.00032
Cl20 0.00022 0.00005 -0.00015
Cl21 0.00019 0.00051 -0.00007
Cl22 0.03322 -0.00874 0.00976
Cl23 -0.00107 0.00014 -0.00010
Cl24 -0.00760 0.01144 -0.01454
Se1 -0.00164 -0.00093 -0.00068

Cl22 moved by 0.00270 0.01476 -0.00002
Be1 0.00062 -0.00049 0.00141
Be2 0.00054 0.00017 0.00129
Be3 0.00067 -0.00075 -0.00126
Be4 -0.00035 -0.00278 -0.00121
Be5 -0.00018 -0.00266 -0.00014
Be6 0.00057 -0.00086 0.00062
Si1 0.00032 0.00074 0.00159
Si2 -0.00289 0.10990 -0.10272
Cl1 -0.00024 0.00039 -0.00062
Cl2 0.00008 0.00102 -0.00142
Cl3 -0.00009 -0.00011 -0.00088
Cl4 -0.00050 0.00003 -0.00040
Cl5 0.00063 0.00020 -0.00079
Cl6 0.00104 0.00027 -0.00032
Cl7 -0.00074 0.00124 0.00005
Cl8 -0.00024 -0.00026 0.00012
Cl9 -0.00035 0.00025 -0.00006
Cl10 0.00025 -0.00021 0.00004
Cl11 -0.00001 0.00025 0.00070
Cl12 -0.00025 0.00151 0.00143
Cl13 0.00521 0.02083 -0.01201
Cl14 0.00009 -0.00061 -0.00042
Cl15 0.00035 -0.00334 -0.00366
Cl16 -0.00039 0.00028 0.00053
Cl17 0.00014 0.00126 0.00045
Cl18 0.00033 0.00364 0.00116
Cl19 0.00065 0.00217 -0.00077
Cl20 -0.00111 0.00059 0.00009
Cl21 0.00000 0.00013 -0.00035
Cl22 0.00203 -0.13405 0.12231
Cl23 -0.00034 0.00091 0.00092
Cl24 -0.00553 0.00073 -0.00710
Se1 -0.00029 -0.00041 0.00143

Cl22 moved by -0.00270 -0.01476 0.00002
Be1 -0.00011 0.00071 -0.00219
Be2 0.00000 0.00060 -0.00148
Be3 -0.00006 0.00100 -0.00048
Be4 0.00064 0.00332 0.00123
Be5 0.00034 0.00283 0.00048
Be6 -0.00035 0.00126 0.00017
Si1 0.00009 -0.00140 -0.00148
Si2 0.00208 -0.11240 0.10872
Cl1 -0.00007 -0.00052 0.00048
Cl2 0.00006 -0.00112 0.00113
Cl3 0.00028 -0.00003 0.00057
Cl4 -0.00030 0.00016 0.00116
Cl5 0.00011 -0.00001 0.00004
Cl6 -0.00016 -0.00079 -0.00053
Cl7 -0.00097 0.00207 0.00024
Cl8 -0.00014 -0.00027 0.00068
Cl9 -0.00039 -0.00110 0.00087
Cl10 0.00040 -0.00045 0.00057
Cl11 0.00090 -0.00090 -0.00038
Cl12 -0.00036 -0.00116 -0.00090
Cl13 -0.00534 -0.02154 0.01151
Cl14 -0.00024 -0.00036 0.00016
Cl15 0.00204 0.00282 0.00361
Cl16 0.00027 0.00066 0.00196
Cl17 -0.00067 -0.00167 0.00000
Cl18 -0.00044 -0.00329 -0.00128
Cl19 -0.00002 -0.00232 0.00022
Cl20 0.00045 -0.00062 -0.00006
Cl21 0.00030 0.00088 0.00017
Cl22 -0.00219 0.13704 -0.12853
Cl23 -0.00109 -0.00066 -0.00095
Cl24 0.00550 -0.00107 0.00654
Se1 -0.00055 -0.00171 -0.00222

Cl22 moved by 0.00060 0.00328 0.01462
Be1 -0.00012 0.00022 -0.00222
Be2 0.00000 0.00035 -0.00165
Be3 0.00027 0.00092 -0.00002
Be4 0.00052 0.00168 0.00215
Be5 0.00105 0.00141 0.00139
Be6 -0.00030 0.00030 -0.00141
Si1 -0.00078 -0.00078 -0.00392
Si2 0.00678 -0.08342 0.12762
Cl1 0.00008 -0.00021 0.00086
Cl2 0.00011 -0.00053 0.00171
Cl3 0.00025 0.00003 0.00065
Cl4 -0.00032 0.00025 0.00122
Cl5 -0.00001 -0.00007 0.00068
Cl6 0.00102 0.00130 0.00245
Cl7 -0.00083 0.00204 0.00029
Cl8 -0.00004 -0.00082 0.00143
Cl9 -0.00047 -0.00095 0.00074
Cl10 0.00036 -0.00027 0.00044
Cl11 0.00061 -0.00092 -0.00064
Cl12 -0.00048 0.00035 -0.00012
Cl13 0.00037 -0.00070 -0.00443
Cl14 -0.00045 -0.00036 0.00034
Cl15 -0.00469 -0.00781 0.02259
Cl16 0.00062 0.00086 0.00263
Cl17 -0.00063 -0.00080 -0.00056
Cl18 -0.00030 0.00016 -0.00065
Cl19 -0.00062 -0.00101 0.00034
Cl20 0.00026 -0.00034 0.00027
Cl21 0.00058 0.00114 0.00047
Cl22 -0.00864 0.09804 -0.15532
Cl23 -0.00005 0.00173 0.00228
Cl24 0.00728 -0.00971 0.00485
Se1 -0.00143 -0.00209 -0.00446

Cl22 moved by -0.00060 -0.00328 -0.01462
Be1 0.00064 0.00001 0.00145
Be2 0.00055 0.00042 0.00148
Be3 0.00032 -0.00066 -0.00164
Be4 -0.00026 -0.00107 -0.00213
Be5 -0.00091 -0.00122 -0.00113
Be6 0.00051 0.00010 0.00218
Si1 0.00125 0.00015 0.00413
Si2 -0.00803 0.07895 -0.12393
Cl1 -0.00039 0.00007 -0.00099
Cl2 0.00004 0.00044 -0.00204
Cl3 -0.00006 -0.00017 -0.00097
Cl4 -0.00048 -0.00006 -0.00047
Cl5 0.00076 0.00027 -0.00143
Cl6 -0.00014 -0.00187 -0.00335
Cl7 -0.00088 0.00126 -0.00001
Cl8 -0.00035 0.00031 -0.00065
Cl9 -0.00029 0.00009 0.00005
Cl10 0.00028 -0.00039 0.00015
Cl11 0.00030 0.00026 0.00093
Cl12 -0.00010 -0.00002 0.00059
Cl13 -0.00027 0.00081 0.00349
Cl14 0.00032 -0.00060 -0.00062
Cl15 0.00682 0.00702 -0.02190
Cl16 -0.00075 0.00008 -0.00014
Cl17 0.00010 0.00037 0.00103
Cl18 0.00018 0.00013 0.00052
Cl19 0.00124 0.00078 -0.00082
Cl20 -0.00093 0.00032 -0.00023
Cl21 -0.00029 -0.00015 -0.00066
Cl22 0.00894 -0.09319 0.15125
Cl23 -0.00142 -0.00155 -0.00237
Cl24 -0.00725 0.00914 -0.00543
Se1 0.00054 -0.00005 0.00368

Cl23 moved by 0.01500 -0.00001 -0.00003
Be1 0.00143 0.00045 0.00069
Be2 0.00038 0.00051 -0.00073
Be3 0.00022 0.00025 -0.00155
Be4 0.00041 0.00045 -0.00034
Be5 -0.00113 0.00116 0.00032
Be6 -0.00122 0.00122 0.00069
Si1 0.21001 -0.03648 0.04360
Si2 -0.00184 -0.00067 -0.00169
Cl1 -0.00046 -0.00024 -0.00052
Cl2 0.00034 0.00039 -0.00053
Cl3 -0.00038 -0.00011 -0.00003
Cl4 -0.00036 -0.00006 0.00016
Cl5 -0.00024 -0.00005 0.00004
Cl6 0.02174 -0.00821 -0.00651
Cl7 -0.00094 0.00159 0.00010
Cl8 0.00800 -0.00758 0.00914
Cl9 -0.00033 -0.00056 0.00073
Cl10 0.00035 -0.00048 0.00069
Cl11 0.00048 -0.00032 0.00031
Cl12 -0.00034 0.00019 0.00056
Cl13 0.00018 0.00055 -0.00002
Cl14 -0.00025 -0.00053 -0.00020
Cl15 0.00114 -0.00007 0.00049
Cl16 -0.00174 -0.00010 0.00087
Cl17 -0.00036 -0.00045 0.00042
Cl18 -0.00006 0.00000 -0.00001
Cl19 0.00081 -0.00099 -0.00036
Cl20 0.00047 -0.00037 -0.00037
Cl21 0.02190 0.00794 0.00632
Cl22 0.00055 0.00003 0.00063
Cl23 -0.26077 0.04314 -0.05191
Cl24 0.00058 -0.00023 -0.00022
Se1 0.00142 -0.00040 -0.00077

Cl23 moved by -0.01500 0.00001 0.00003
Be1 -0.00093 -0.00021 -0.00149
Be2 0.00016 0.00027 0.00054
Be3 0.00038 0.00000 -0.00016
Be4 -0.00013 0.00013 0.00036
Be5 0.00132 -0.00095 0.00003
Be6 0.00145 -0.00082 0.00006
Si1 -0.22659 0.03955 -0.04791
Si2 0.00038 0.00139 0.00161
Cl1 0.00016 0.00011 0.00040
Cl2 -0.00019 -0.00050 0.00027
Cl3 0.00057 -0.00003 -0.00028
Cl4 -0.00044 0.00026 0.00061
Cl5 0.00098 0.00025 -0.00078
Cl6 -0.02117 0.00794 0.00585
Cl7 -0.00077 0.00172 0.00018
Cl8 -0.00842 0.00718 -0.00849
Cl9 -0.00042 -0.00029 0.00007
Cl10 0.00030 -0.00018 -0.00009
Cl11 0.00042 -0.00034 -0.00001
Cl12 -0.00025 0.00013 -0.00009
Cl13 -0.00013 -0.00061 -0.00085
Cl14 0.00011 -0.00044 -0.00007
Cl15 0.00121 -0.00054 -0.00043
Cl16 0.00160 0.00103 0.00165
Cl17 -0.00017 0.00001 0.00005
Cl18 -0.00008 0.00031 -0.00014
Cl19 -0.00023 0.00078 -0.00015
Cl20 -0.00112 0.00034 0.00041
Cl21 -0.02194 -0.00721 -0.00674
Cl22 -0.00015 -0.00060 -0.00060
Cl23 0.27703 -0.04675 0.05655
Cl24 -0.00065 -0.00021 -0.00035
Se1 -0.00227 -0.00173 -0.00003

Cl23 moved by 0.00270 0.01476 -0.00002
Be1 -0.00002 -0.00101 -0.00033
Be2 0.00037 0.00019 -0.00022
Be3 0.00034 0.00005 -0.00069
Be4 0.00022 0.00026 0.00014
Be5 0.00056 0.00013 0.00041
Be6 0.00000 -0.00095 0.00014
Si1 0.00407 0.02166 -0.00158
Si2 -0.00056 0.00111 -0.00042
Cl1 0.00035 0.00271 0.00078
Cl2 0.00078 0.00252 -0.00062
Cl3 0.00007 0.00006 0.00000
Cl4 -0.00053 0.00030 0.00054
Cl5 0.00012 -0.00010 -0.00032
Cl6 -0.00608 -0.00257 0.00218
Cl7 -0.00086 0.00158 0.00011
Cl8 -0.01046 0.00140 -0.00738
Cl9 -0.00039 -0.00037 0.00038
Cl10 0.00033 -0.00021 0.00025
Cl11 0.00043 -0.00034 0.00008
Cl12 -0.00031 0.00014 0.00018
Cl13 -0.00004 -0.00027 -0.00075
Cl14 -0.00020 -0.00055 -0.00005
Cl15 0.00112 -0.00038 0.00013
Cl16 -0.00014 0.00066 0.00092
Cl17 -0.00036 -0.00025 0.00025
Cl18 -0.00015 0.00021 -0.00023
Cl19 0.00005 0.00225 -0.00098
Cl20 -0.00040 0.00004 0.00005
Cl21 0.01704 0.00345 0.00561
Cl22 0.00028 0.00058 0.00164
Cl23 -0.00555 -0.03118 0.00051
Cl24 -0.00004 -0.00028 -0.00023
Se1 -0.00005 -0.00086 -0.00051

Cl23 moved by -0.00270 -0.01476 0.00002
Be1 0.00054 0.00125 -0.00047
Be2 0.00017 0.00058 0.00002
Be3 0.00026 0.00021 -0.00102
Be4 0.00006 0.00032 -0.00011
Be5 -0.00040 0.00007 -0.00006
Be6 0.00021 0.00136 0.00061
Si1 -0.00217 -0.02260 0.00212
Si2 -0.00094 -0.00043 0.00033
Cl1 -0.00065 -0.00292 -0.00095
Cl2 -0.00061 -0.00255 0.00034
Cl3 0.00012 -0.00020 -0.00030
Cl4 -0.00027 -0.00011 0.00022
Cl5 0.00062 0.00029 -0.00042
Cl6 0.00707 0.00196 -0.00306
Cl7 -0.00086 0.00173 0.00017
Cl8 0.01004 -0.00197 0.00810
Cl9 -0.00036 -0.00049 0.00043
Cl10 0.00031 -0.00045 0.00035
Cl11 0.00047 -0.00032 0.00022
Cl12 -0.00028 0.00017 0.00029
Cl13 0.00010 0.00024 -0.00010
Cl14 0.00006 -0.00042 -0.00021
Cl15 0.00124 -0.00021 -0.00005
Cl16 0.00000 0.00027 0.00158
Cl17 -0.00017 -0.00018 0.00020
Cl18 0.00002 0.00010 0.00008
Cl19 0.00055 -0.00260 0.00051
Cl20 -0.00024 -0.00008 -0.00001
Cl21 -0.01694 -0.00247 -0.00589
Cl22 0.00014 -0.00110 -0.00154
Cl23 0.00272 0.03194 -0.00073
Cl24 -0.00001 -0.00015 -0.00034
Se1 -0.00080 -0.00127 -0.00029

Cl23 moved by 0.00060 0.00328 0.01462
Be1 0.00030 0.00002 0.00022
Be2 0.00013 0.00059 -0.00071
Be3 0.00020 0.00024 -0.00173
Be4 0.00007 0.00010 -0.00043
Be5 -0.00025 0.00020 0.00054
Be6 0.00004 0.00033 0.00156
Si1 0.04452 -0.00531 0.03331
Si2 -0.00114 0.00006 -0.00214
Cl1 -0.00005 0.00155 0.00030
Cl2 0.00013 -0.00016 -0.00076
Cl3 -0.00009 -0.00010 -0.00010
Cl4 -0.00020 0.00007 0.00039
Cl5 0.00005 0.00002 -0.00016
Cl6 -0.01196 0.00421 -0.00012
Cl7 -0.00097 0.00190 0.00021
Cl8 0.01142 -0.00894 0.00493
Cl9 -0.00031 -0.00056 0.00080
Cl10 0.00039 -0.00054 0.00068
Cl11 0.00051 -0.00028 0.00046
Cl12 -0.00032 0.00024 0.00058
Cl13 -0.00007 0.00036 0.00248
Cl14 -0.00048 -0.00070 0.00045
Cl15 0.00096 0.00006 0.00096
Cl16 -0.00024 0.00058 0.00404
Cl17 -0.00025 -0.00016 0.00016
Cl18 0.00002 0.00028 -0.00004
Cl19 0.00047 -0.00083 -0.00051
Cl20 -0.00021 -0.00002 -0.00040
Cl21 0.01170 0.00423 -0.00144
Cl22 0.00033 0.00085 0.00254
Cl23 -0.05471 0.00324 -0.04394
Cl24 0.00025 -0.00026 -0.00009
Se1 -0.00025 -0.00130 -0.00207

Cl23 moved by -0.00060 -0.00328 -0.01462
Be1 0.00022 0.00021 -0.00101
Be2 0.00041 0.00018 0.00051
Be3 0.00040 0.00002 0.00001
Be4 0.00021 0.00048 0.00045
Be5 0.00040 0.00001 -0.00020
Be6 0.00017 0.00008 -0.00079
Si1 -0.04362 0.00470 -0.03236
Si2 -0.00037 0.00063 0.00204
Cl1 -0.00025 -0.00174 -0.00046
Cl2 0.00001 0.00003 0.00050
Cl3 0.00028 -0.00004 -0.00020
Cl4 -0.00060 0.00013 0.00037
Cl5 0.00069 0.00018 -0.00058
Cl6 0.01285 -0.00473 -0.00078
Cl7 -0.00075 0.00142 0.00008
Cl8 -0.01191 0.00858 -0.00417
Cl9 -0.00044 -0.00030 0.00001
Cl10 0.00025 -0.00013 -0.00007
Cl11 0.00039 -0.00037 -0.00015
Cl12 -0.00027 0.00007 -0.00010
Cl13 0.00012 -0.00040 -0.00319
Cl14 0.00033 -0.00027 -0.00072
Cl15 0.00139 -0.00065 -0.00087
Cl16 0.00015 0.00037 -0.00164
Cl17 -0.00028 -0.00027 0.00030
Cl18 -0.00015 0.00003 -0.00011
Cl19 0.00013 0.00059 -0.00001
Cl20 -0.00043 -0.00002 0.00043
Cl21 -0.01144 -0.00325 0.00132
Cl22 0.00010 -0.00135 -0.00241
Cl23 0.05292 -0.00318 0.04305
Cl24 -0.00030 -0.00017 -0.00047
Se1 -0.00059 -0.00083 0.00124

Cl24 moved by 0.01500 -0.00001 -0.00003
Be1 0.00015 0.00022 -0.00112
Be2 0.00048 0.00051 -0.00055
Be3 -0.00094 0.00117 -0.00073
Be4 -0.00111 0.00130 0.00045
Be5 0.00122 0.00041 0.00128
Be6 0.00023 0.00030 -0.00024
Si1 -0.00143 0.00056 -0.00001
Si2 0.21500 -0.03462 0.05094
Cl1 -0.00010 -0.00017 0.00024
Cl2 0.00011 -0.00024 0.00028
Cl3 0.00013 -0.00005 0.00005
Cl4 -0.00041 0.00013 0.00073
Cl5 -0.00004 0.00004 -0.00043
Cl6 0.00153 -0.00109 -0.00096
Cl7 -0.00180 0.00306 0.00000
Cl8 0.00004 -0.00028 0.00007
Cl9 -0.00045 -0.00066 0.00066
Cl10 0.00033 -0.00038 0.00037
Cl11 0.00096 -0.00125 0.00002
Cl12 0.00048 -0.00020 -0.00017
Cl13 0.02040 0.00764 0.00635
Cl14 -0.00029 -0.00003 0.00065
Cl15 0.02196 -0.00757 -0.00578
Cl16 -0.00020 0.00064 0.00133
Cl17 -0.00055 -0.00033 -0.00027
Cl18 0.00017 0.00056 -0.00047
Cl19 -0.00019 -0.00014 -0.00014
Cl20 -0.00028 -0.00018 -0.00020
Cl21 0.00028 0.00033 -0.00016
Cl22 0.00781 -0.00721 0.00866
Cl23 -0.00011 0.00001 0.00028
Cl24 -0.26606 0.03985 -0.06113
Se1 0.00267 -0.00234 0.00000

Cl24 moved by -0.01500 0.00001 0.00003
Be1 0.00037 0.00002 0.00032
Be2 0.00006 0.00027 0.00035
Be3 0.00157 -0.00091 -0.00097
Be4 0.00141 -0.00074 -0.00044
Be5 -0.00108 -0.00022 -0.00094
Be6 -0.00002 0.00011 0.00100
Si1 0.00186 -0.00120 0.00019
Si2 -0.23372 0.03887 -0.05615
Cl1 -0.00020 0.00004 -0.00037
Cl2 0.00003 0.00012 -0.00054
Cl3 0.00006 -0.00009 -0.00035
Cl4 -0.00039 0.00006 0.00003
Cl5 0.00079 0.00016 -0.00032
Cl6 -0.00062 0.00055 0.00009
Cl7 0.00010 0.00022 0.00024
Cl8 -0.00042 -0.00023 0.00070
Cl9 -0.00030 -0.00021 0.00016
Cl10 0.00031 -0.00028 0.00024
Cl11 -0.00009 0.00063 0.00028
Cl12 -0.00109 0.00052 0.00065
Cl13 -0.02067 -0.00792 -0.00743
Cl14 0.00013 -0.00096 -0.00093
Cl15 -0.01993 0.00726 0.00608
Cl16 0.00008 0.00030 0.00116
Cl17 0.00003 -0.00008 0.00073
Cl18 -0.00030 -0.00025 0.00032
Cl19 0.00079 -0.00010 -0.00037
Cl20 -0.00036 0.00015 0.00024
Cl21 0.00002 0.00066 -0.00003
Cl22 -0.00742 0.00674 -0.00874
Cl23 -0.00134 0.00026 -0.00028
Cl24 0.28390 -0.04400 0.06589
Se1 -0.00358 0.00025 -0.00080

Cl24 moved by 0.00270 0.01476 -0.00002
Be1 0.00029 0.00003 -0.00025
Be2 0.00035 0.00040 -0.00003
Be3 0.00081 0.00024 -0.00058
Be4 0.00006 -0.00078 -0.00021
Be5 -0.00015 -0.00098 0.00018
Be6 0.00022 -0.00001 0.00024
Si1 0.00006 -0.00004 -0.00007
Si2 0.00612 0.02142 -0.00119
Cl1 -0.00016 0.00000 -0.00008
Cl2 0.00008 0.00009 -0.00019
Cl3 0.00008 -0.00008 -0.00021
Cl4 -0.00040 0.00008 0.00034
Cl5 0.00034 0.00007 -0.00033
Cl6 0.00046 -0.00040 -0.00051
Cl7 -0.00074 0.00137 -0.00023
Cl8 -0.00016 -0.00032 0.00044
Cl9 -0.00048 -0.00051 0.00045
Cl10 0.00023 -0.00028 0.00015
Cl11 0.00018 0.00233 -0.00070
Cl12 -0.00037 0.00019 0.00025
Cl13 0.01689 0.00316 0.00570
Cl14 0.00001 0.00086 0.00147
Cl15 -0.00447 -0.00252 0.00254
Cl16 -0.00002 0.00040 0.00137
Cl17 0.00020 0.00210 0.00084
Cl18 0.00060 0.00262 -0.00052
Cl19 0.00027 0.00004 -0.00008
Cl20 -0.00048 0.00019 0.00018
Cl21 0.00015 0.00041 -0.00010
Cl22 -0.01003 0.00145 -0.00816
Cl23 -0.00062 0.00005 0.00002
Cl24 -0.00894 -0.03095 0.00009
Se1 -0.00036 -0.00064 -0.00081

Cl24 moved by -0.00270 -0.01476 0.00002
Be1 0.00022 0.00021 -0.00056
Be2 0.00019 0.00038 -0.00017
Be3 -0.00021 0.00002 -0.00111
Be4 0.00021 0.00135 0.00023
Be5 0.00032 0.00119 0.00016
Be6 -0.00001 0.00042 0.00051
Si1 0.00037 -0.00060 0.00025
Si2 -0.00608 -0.02098 0.00152
Cl1 -0.00014 -0.00014 -0.00004
Cl2 0.00006 -0.00021 -0.00007
Cl3 0.00012 -0.00006 -0.00009
Cl4 -0.00040 0.00011 0.00043
Cl5 0.00040 0.00013 -0.00042
Cl6 0.00044 -0.00014 -0.00035
Cl7 -0.00098 0.00196 0.00050
Cl8 -0.00022 -0.00020 0.00034
Cl9 -0.00027 -0.00035 0.00035
Cl10 0.00042 -0.00039 0.00045
Cl11 0.00071 -0.00311 0.00104
Cl12 -0.00023 0.00012 0.00022
Cl13 -0.01703 -0.00322 -0.00664
Cl14 -0.00014 -0.00178 -0.00168
Cl15 0.00692 0.00186 -0.00248
Cl16 -0.00010 0.00054 0.00112
Cl17 -0.00073 -0.00258 -0.00043
Cl18 -0.00070 -0.00222 0.00035
Cl19 0.00033 -0.00028 -0.00042
Cl20 -0.00016 -0.00023 -0.00014
Cl21 0.00014 0.00059 -0.00009
Cl22 0.01041 -0.00206 0.00814
Cl23 -0.00082 0.00022 -0.00002
Cl24 0.00743 0.03093 -0.00094
Se1 -0.00048 -0.00151 0.00002

Cl24 moved by 0.00060 0.00328 0.01462
Be1 0.00013 0.00025 -0.00129
Be2 0.00021 0.00017 -0.00044
Be3 -0.00007 0.00024 -0.00039
Be4 0.00004 0.00049 0.00127
Be5 0.00014 0.00002 0.00071
Be6 -0.00006 0.00040 -0.00037
Si1 0.00001 -0.00091 -0.00147
Si2 0.05154 -0.00582 0.03633
Cl1 -0.00007 -0.00021 0.00036
Cl2 0.00015 -0.00024 0.00030
Cl3 0.00016 -0.00003 0.00014
Cl4 -0.00043 0.00019 0.00071
Cl5 -0.00018 -0.00014 -0.00003
Cl6 -0.00027 0.00027 0.00216
Cl7 -0.00172 0.00218 0.00423
Cl8 -0.00017 -0.00050 0.00108
Cl9 -0.00035 -0.00034 0.00030
Cl10 0.00036 -0.00010 0.00027
Cl11 0.00064 -0.00114 -0.00016
Cl12 -0.00014 0.00012 -0.00022
Cl13 0.01208 0.00400 -0.00147
Cl14 -0.00037 0.00114 0.00207
Cl15 -0.00999 0.00386 0.00024
Cl16 0.00030 0.00077 0.00218
Cl17 -0.00017 0.00107 0.00043
Cl18 -0.00003 -0.00003 -0.00062
Cl19 0.00011 -0.00014 -0.00014
Cl20 -0.00010 -0.00006 0.00009
Cl21 0.00030 0.00077 0.00013
Cl22 0.01189 -0.00913 0.00486
Cl23 -0.00064 0.00016 0.00018
Cl24 -0.06383 0.00453 -0.04870
Se1 0.00054 -0.00184 -0.00273

Cl24 moved by -0.00060 -0.00328 -0.01462
Be1 0.00038 -0.00001 0.00048
Be2 0.00033 0.00061 0.00023
Be3 0.00067 0.00003 -0.00132
Be4 0.00023 0.00009 -0.00122
Be5 0.00002 0.00017 -0.00036
Be6 0.00027 0.00002 0.00112
Si1 0.00043 0.00028 0.00161
Si2 -0.05282 0.00663 -0.03559
Cl1 -0.00023 0.00007 -0.00048
Cl2 0.00000 0.00012 -0.00056
Cl3 0.00003 -0.00011 -0.00044
Cl4 -0.00037 0.00001 0.00006
Cl5 0.00092 0.00034 -0.00072
Cl6 0.00120 -0.00080 -0.00311
Cl7 -0.00003 0.00113 -0.00375
Cl8 -0.00022 -0.00001 -0.00030
Cl9 -0.00040 -0.00052 0.00051
Cl10 0.00029 -0.00057 0.00034
Cl11 0.00026 0.00048 0.00045
Cl12 -0.00045 0.00019 0.00069
Cl13 -0.01209 -0.00406 0.00070
Cl14 0.00023 -0.00204 -0.00226
Cl15 0.01235 -0.00445 -0.00020
Cl16 -0.00041 0.00017 0.00032
Cl17 -0.00036 -0.00153 -0.00001
Cl18 -0.00010 0.00033 0.00047
Cl19 0.00049 -0.00010 -0.00036
Cl20 -0.00054 0.00002 -0.00005
Cl21 -0.00001 0.00023 -0.00031
Cl22 -0.01160 0.00872 -0.00483
Cl23 -0.00081 0.00011 -0.00018
Cl24 0.06370 -0.00525 0.04714
Se1 -0.00137 -0.00031 0.00192

Se1 moved by 0.01500 -0.00001 -0.00003
Be1 -0.00280 0.00446 0.00080
Be2 -0.00513 0.00308 0.00091
Be3 0.00473 0.00187 0.00632
Be4 0.00115 0.00167 -0.00324
Be5 -0.00069 0.00118 -0.00401
Be6 0.00057 0.00118 -0.00268
Si1 -0.00234 -0.00293 -0.00607
Si2 -0.01098 0.00388 0.00203
Cl1 -0.00046 -0.00187 0.00131
Cl2 0.00001 -0.00087 0.00028
Cl3 0.00192 -0.00260 -0.00039
Cl4 0.00245 -0.00104 -0.00147
Cl5 0.03316 0.01359 -0.01766
Cl6 0.00008 0.00054 0.00126
Cl7 0.05063 -0.06025 -0.00184
Cl8 0.00099 0.00014 0.00264
Cl9 -0.00027 -0.00137 -0.00189
Cl10 0.00295 -0.00102 -0.00290
Cl11 -0.00242 -0.00125 0.00026
Cl12 -0.00035 -0.00038 -0.00099
Cl13 0.00092 -0.00090 -0.00101
Cl14 0.05175 0.01771 -0.02077
Cl15 0.00818 -0.00268 -0.00070
Cl16 0.04800 0.01582 0.05926
Cl17 -0.00009 -0.00108 0.00191
Cl18 0.00013 -0.00136 0.00239
Cl19 0.00065 -0.00006 0.00112
Cl20 -0.00021 0.00009 0.00204
Cl21 0.00082 0.00198 0.00185
Cl22 0.00142 -0.00038 -0.00100
Cl23 0.00112 0.00018 0.00009
Cl24 0.00309 -0.00072 0.00069
Se1 -0.18898 0.01338 -0.01855

Se1 moved by -0.01500 0.00001 0.00003
Be1 0.00332 -0.00424 -0.00160
Be2 0.00569 -0.00230 -0.00108
Be3 -0.00416 -0.00162 -0.00805
Be4 -0.00088 -0.00110 0.00328
Be5 0.00084 -0.00098 0.00435
Be6 -0.00037 -0.00078 0.00343
Si1 0.00279 0.00229 0.00626
Si2 0.00953 -0.00322 -0.00215
Cl1 0.00015 0.00175 -0.00145
Cl2 0.00014 0.00076 -0.00054
Cl3 -0.00173 0.00248 0.00007
Cl4 -0.00326 0.00124 0.00222
Cl5 -0.03532 -0.01463 0.01833
Cl6 0.00081 -0.00108 -0.00213
Cl7 -0.05193 0.06140 0.00203
Cl8 -0.00136 -0.00067 -0.00188
Cl9 -0.00046 0.00051 0.00270
Cl10 -0.00236 0.00040 0.00351
Cl11 0.00333 0.00059 0.00004
Cl12 -0.00024 0.00069 0.00146
Cl13 -0.00086 0.00087 0.00017
Cl14 -0.04983 -0.01739 0.01897
Cl15 -0.00591 0.00211 0.00076
Cl16 -0.04790 -0.01439 -0.05497
Cl17 -0.00044 0.00065 -0.00145
Cl18 -0.00027 0.00166 -0.00253
Cl19 -0.00005 -0.00018 -0.00163
Cl20 -0.00044 -0.00012 -0.00200
Cl21 -0.00052 -0.00099 -0.00205
Cl22 -0.00101 -0.00019 0.00106
Cl23 -0.00258 0.00009 -0.00010
Cl24 -0.00315 0.00030 -0.00125
Se1 0.18839 -0.01393 0.01620

Se1 moved by 0.00270 0.01476 -0.00002
Be1 -0.00111 0.00457 0.00037
Be2 0.00279 0.01425 0.00193
Be3 0.00271 0.01140 -0.00464
Be4 -0.00085 0.00216 -0.00163
Be5 -0.00051 0.00102 -0.00291
Be6 -0.00005 0.00207 -0.00319
Si1 -0.00115 -0.00262 -0.00101
Si2 -0.00105 0.00050 0.00295
Cl1 -0.00043 -0.00280 0.00168
Cl2 -0.00001 -0.00138 0.00055
Cl3 0.00163 -0.00276 -0.00191
Cl4 0.00007 -0.00277 -0.00150
Cl5 0.02670 0.03028 -0.01977
Cl6 0.00061 -0.00003 -0.00033
Cl7 -0.05273 0.12857 0.00105
Cl8 0.00032 0.00082 0.00079
Cl9 -0.00235 -0.00813 0.00132
Cl10 -0.00370 -0.00596 0.00333
Cl11 0.00087 -0.00238 0.00044
Cl12 0.00068 -0.00118 0.00065
Cl13 -0.00008 -0.00016 -0.00070
Cl14 0.02295 0.02245 -0.01104
Cl15 0.00343 -0.00072 0.00121
Cl16 0.02420 0.02968 0.04089
Cl17 -0.00002 -0.00103 0.00148
Cl18 0.00016 -0.00122 0.00165
Cl19 0.00055 -0.00006 0.00123
Cl20 -0.00001 -0.00003 0.00162
Cl21 -0.00009 0.00178 0.00007
Cl22 0.00030 0.00037 -0.00134
Cl23 0.00026 0.00023 -0.00026
Cl24 -0.00073 0.00036 -0.00096
Se1 -0.02336 -0.21729 -0.01201

Se1 moved by -0.00270 -0.01476 0.00002
Be1 0.00162 -0.00433 -0.00110
Be2 -0.00225 -0.01342 -0.00208
Be3 -0.00213 -0.01114 0.00285
Be4 0.00112 -0.00160 0.00163
Be5 0.00066 -0.00083 0.00324
Be6 0.00026 -0.00167 0.00396
Si1 0.00159 0.00197 0.00114
Si2 -0.00052 0.00024 -0.00302
Cl1 0.00013 0.00267 -0.00184
Cl2 0.00016 0.00128 -0.00083
Cl3 -0.00144 0.00260 0.00157
Cl4 -0.00086 0.00295 0.00221
Cl5 -0.02719 -0.03032 0.01967
Cl6 0.00028 -0.00050 -0.00052
Cl7 0.05546 -0.13307 -0.00146
Cl8 -0.00069 -0.00134 0.00000
Cl9 0.00161 0.00730 -0.00050
Cl10 0.00421 0.00554 -0.00267
Cl11 0.00004 0.00175 -0.00010
Cl12 -0.00127 0.00150 -0.00015
Cl13 0.00015 0.00011 -0.00015
Cl14 -0.02194 -0.02296 0.00991
Cl15 -0.00107 0.00010 -0.00118
Cl16 -0.02384 -0.02900 -0.03739
Cl17 -0.00050 0.00060 -0.00101
Cl18 -0.00029 0.00153 -0.00179
Cl19 0.00005 -0.00018 -0.00174
Cl20 -0.00064 0.00000 -0.00158
Cl21 0.00039 -0.00078 -0.00025
Cl22 0.00013 -0.00094 0.00138
Cl23 -0.00172 0.00004 0.00026
Cl24 0.00070 -0.00080 0.00042
Se1 0.01780 0.22268 0.01112

Se1 moved by 0.00060 0.00328 0.01462
Be1 -0.00083 -0.00082 -0.00287
Be2 -0.00197 0.00065 -0.00675
Be3 -0.00099 -0.00005 -0.00629
Be4 0.00083 -0.00138 0.00332
Be5 0.00108 -0.00035 0.00653
Be6 0.00136 0.00100 0.00595
Si1 -0.00151 -0.00013 0.01257
Si2 -0.00392 0.00559 0.01823
Cl1 0.00017 0.00108 -0.00104
Cl2 -0.00029 -0.00064 -0.00089
Cl3 0.00091 0.00074 0.00211
Cl4 0.00018 -0.00126 0.00304
Cl5 -0.01976 -0.00988 0.02988
Cl6 0.00220 -0.00181 -0.00461
Cl7 -0.01415 0.03097 0.02031
Cl8 0.00014 0.00177 -0.00421
Cl9 0.00020 -0.00126 0.00320
Cl10 0.00030 0.00169 0.00536
Cl11 0.00174 0.00033 0.00038
Cl12 -0.00120 0.00097 0.00082
Cl13 -0.00090 -0.00323 -0.00305
Cl14 -0.01132 -0.00275 0.02017
Cl15 0.00685 -0.00200 -0.00364
Cl16 0.06851 0.03927 0.15815
Cl17 -0.00076 0.00032 -0.00220
Cl18 -0.00044 0.00162 -0.00266
Cl19 -0.00016 -0.00058 -0.00315
Cl20 -0.00068 -0.00050 -0.00289
Cl21 -0.00020 -0.00027 -0.00157
Cl22 0.00050 0.00162 -0.00475
Cl23 -0.00086 0.00011 -0.00170
Cl24 0.00019 -0.00057 -0.00266
Se1 -0.02521 -0.06026 -0.23509

Se1 moved by -0.00060 -0.00328 -0.01462
Be1 0.00130 0.00107 0.00200
Be2 0.00246 0.00012 0.00650
Be3 0.00159 0.00033 0.00466
Be4 -0.00056 0.00196 -0.00323
Be5 -0.00092 0.00054 -0.00617
Be6 -0.00115 -0.00057 -0.00519
Si1 0.00191 -0.00053 -0.01236
Si2 0.00248 -0.00496 -0.01845
Cl1 -0.00046 -0.00121 0.00093
Cl2 0.00044 0.00051 0.00065
Cl3 -0.00070 -0.00088 -0.00239
Cl4 -0.00097 0.00141 -0.00225
Cl5 0.02004 0.00988 -0.03069
Cl6 -0.00130 0.00127 0.00374
Cl7 0.01266 -0.02785 -0.01960
Cl8 -0.00052 -0.00228 0.00495
Cl9 -0.00093 0.00039 -0.00240
Cl10 0.00035 -0.00232 -0.00477
Cl11 -0.00083 -0.00098 -0.00011
Cl12 0.00061 -0.00068 -0.00038
Cl13 0.00096 0.00321 0.00222
Cl14 0.01158 0.00215 -0.02057
Cl15 -0.00473 0.00132 0.00340
Cl16 -0.06315 -0.03494 -0.14510
Cl17 0.00023 -0.00073 0.00264
Cl18 0.00030 -0.00132 0.00250
Cl19 0.00076 0.00035 0.00264
Cl20 0.00004 0.00047 0.00293
Cl21 0.00049 0.00128 0.00137
Cl22 -0.00009 -0.00218 0.00480
Cl23 -0.00057 0.00016 0.00168
Cl24 -0.00027 0.00014 0.00211
Se1 0.01895 0.05489 0.22395
```

### The modes' shifts

Each relaxed mode's eigenvector was applied to the two cells' dynamical matrices, which gives its frequency in each to first order and keeps the modes paired. The bulk modulus from the two cells is 0.2531/0.02400 = 10.5 GPa. For the highest mode the slope is (697.24 − 694.24)/0.2531 = 11.86 cm⁻¹ per GPa, and its Grüneisen parameter, the modulus times the slope over the frequency, is 10.5 × 11.86/695.7 = 0.18. An error bar is half the difference between the slopes from squeezing and from stretching, so it holds both the noise and the curvature.

| cm⁻¹ | Symmetry | Squeezed | Stretched | Slope (cm⁻¹ per GPa) | Grüneisen parameter | Kinetic energy and motion |
| --- | --- | --- | --- | --- | --- | --- |
| 33.32 | A | 34.62 | 32.10 | 9.95 ± 0.05 | 3.15 | Cl 87% |
| 33.84 | A | 35.29 | 32.48 | 11.10 ± 0.08 | 3.46 | Cl 83% |
| 36.49 | A | 37.72 | 35.32 | 9.49 ± 0.12 | 2.74 | Cl 82% |
| 39.75 | A | 41.25 | 38.33 | 11.53 ± 0.14 | 3.06 | Cl 86% |
| 40.84 | A | 42.22 | 39.54 | 10.58 ± 0.13 | 2.73 | Cl 85% |
| 43.23 | A | 44.86 | 41.65 | 12.69 ± 0.29 | 3.10 | Cl 85% |
| 50.83 | A | 52.85 | 48.92 | 15.54 ± 0.19 | 3.22 | Cl 95% |
| 51.89 | A | 53.60 | 50.28 | 13.13 ± 0.15 | 2.67 | Cl 93% |
| 54.62 | A | 56.54 | 52.80 | 14.78 ± 0.24 | 2.85 | Cl 86% |
| 56.71 | A | 58.54 | 54.97 | 14.11 ± 0.19 | 2.62 | Cl 96% |
| 57.48 | A | 59.57 | 55.48 | 16.18 ± 0.30 | 2.97 | Cl 90% |
| 58.29 | A | 60.26 | 56.43 | 15.13 ± 0.20 | 2.74 | Cl 97% |
| 61.60 | A | 63.84 | 59.45 | 17.33 ± 0.27 | 2.97 | Cl 91% |
| 61.88 | A | 64.17 | 59.69 | 17.69 ± 0.30 | 3.02 | Cl 90% |
| 65.80 | A | 67.81 | 63.86 | 15.64 ± 0.33 | 2.51 | Cl 90% |
| 66.95 | A | 69.01 | 64.96 | 16.00 ± 0.32 | 2.52 | Cl 88% |
| 67.66 | A | 69.97 | 65.45 | 17.87 ± 0.30 | 2.79 | Cl 93% |
| 69.71 | A | 72.34 | 67.21 | 20.27 ± 0.35 | 3.07 | Cl 87% |
| 71.54 | A | 74.21 | 68.99 | 20.61 ± 0.36 | 3.04 | Cl 91% |
| 73.91 | A | 76.19 | 71.73 | 17.62 ± 0.30 | 2.51 | Cl 93% |
| 74.56 | A | 77.56 | 71.66 | 23.30 ± 0.46 | 3.30 | Cl 88% |
| 76.51 | A | 79.25 | 73.89 | 21.17 ± 0.36 | 2.92 | Cl 92% |
| 81.76 | A | 84.34 | 79.28 | 19.97 ± 0.38 | 2.58 | Cl 98% |
| 92.91 | A | 94.99 | 90.95 | 15.98 ± 0.12 | 1.81 | Cl 99% |
| 94.33 | A | 96.61 | 92.18 | 17.49 ± 0.17 | 1.96 | Cl 99% |
| 105.12 | A | 106.41 | 103.91 | 9.87 ± 0.07 | 0.99 | Cl 93% |
| 119.34 | A | 120.14 | 118.60 | 6.08 ± 0.02 | 0.54 | Cl 89% |
| 120.22 | A | 120.97 | 119.54 | 5.65 ± 0.01 | 0.50 | Cl 88% |
| 121.07 | A | 121.85 | 120.35 | 5.90 ± 0.01 | 0.51 | Cl 86% |
| 121.60 | A | 122.51 | 120.77 | 6.88 ± 0.03 | 0.60 | Cl 87% |
| 124.75 | A | 125.60 | 123.95 | 6.52 ± 0.02 | 0.55 | Cl 80%, Se 18% |
| 126.52 | A | 127.10 | 125.97 | 4.48 ± 0.05 | 0.37 | Cl 91% |
| 127.11 | A | 127.90 | 126.36 | 6.10 ± 0.06 | 0.51 | Cl 92% |
| 129.86 | A | 131.35 | 128.46 | 11.41 ± 0.08 | 0.93 | Cl 96% |
| 131.25 | A | 133.00 | 129.61 | 13.39 ± 0.09 | 1.08 | Cl 97% |
| 142.05 | A | 143.44 | 140.73 | 10.71 ± 0.11 | 0.79 | Cl 100% |
| 150.54 | A | 151.27 | 149.85 | 5.60 ± 0.06 | 0.39 | Cl 100% |
| 155.10 | A | 155.65 | 154.58 | 4.25 ± 0.01 | 0.29 | Cl 100% |
| 156.44 | A | 157.50 | 155.46 | 8.08 ± 0.01 | 0.54 | Cl 100% |
| 159.00 | A | 160.03 | 158.05 | 7.84 ± 0.01 | 0.52 | Cl 100% |
| 160.56 | A | 161.54 | 159.63 | 7.55 ± 0.07 | 0.50 | Cl 100% |
| 168.49 | A | 169.45 | 167.58 | 7.39 ± 0.04 | 0.46 | Cl 96% |
| 173.56 | A | 174.66 | 172.54 | 8.38 ± 0.01 | 0.51 | Cl 91% |
| 174.13 | A | 174.37 | 173.92 | 1.77 ± 0.04 | 0.11 | Cl 87% |
| 175.81 | A | 176.49 | 175.17 | 5.22 ± 0.01 | 0.31 | Cl 79%, Se 19% |
| 176.62 | A | 176.94 | 176.33 | 2.43 ± 0.04 | 0.15 | Cl 87% |
| 186.07 | A | 186.46 | 185.70 | 3.00 ± 0.03 | 0.17 | Cl 87% |
| 208.03 | A | 208.52 | 207.56 | 3.79 ± 0.04 | 0.19 | Cl 94% |
| 208.45 | A | 209.02 | 207.92 | 4.35 ± 0.05 | 0.22 | Cl 94% |
| 209.43 | A | 210.01 | 208.89 | 4.41 ± 0.04 | 0.22 | Cl 94% |
| 209.65 | A | 210.26 | 209.08 | 4.68 ± 0.04 | 0.24 | Cl 94% |
| 214.72 | A | 214.95 | 214.51 | 1.73 ± 0.03 | 0.09 | Cl 82%, Si 18% |
| 216.26 | A | 216.51 | 216.04 | 1.85 ± 0.03 | 0.09 | Cl 84%, Si 16% |
| 217.79 | A | 218.07 | 217.54 | 2.12 ± 0.05 | 0.10 | Cl 84%, Si 16% |
| 219.46 | A | 219.82 | 219.13 | 2.71 ± 0.02 | 0.13 | Cl 85% |
| 221.08 | A | 221.48 | 220.69 | 3.11 ± 0.03 | 0.15 | Cl 89% |
| 221.90 | A | 222.39 | 221.43 | 3.80 ± 0.07 | 0.18 | Cl 94% |
| 221.98 | A | 222.44 | 221.56 | 3.48 ± 0.02 | 0.17 | Cl 88% |
| 224.50 | A | 225.02 | 224.02 | 3.95 ± 0.01 | 0.19 | Cl 84%, Si 16% |
| 269.23 | A | 270.24 | 268.24 | 7.91 ± 0.20 | 0.31 | Cl 97% |
| 272.53 | A | 272.98 | 272.09 | 3.51 ± 0.08 | 0.14 | Cl 54%, Se 45% |
| 280.27 | A | 280.91 | 279.63 | 5.05 ± 0.19 | 0.19 | Cl 100% |
| 287.55 | A | 287.92 | 287.21 | 2.80 ± 0.01 | 0.10 | Cl 94% |
| 316.47 | A | 317.09 | 315.87 | 4.79 ± 0.11 | 0.16 | Cl 99% |
| 318.44 | A | 319.10 | 317.80 | 5.15 ± 0.12 | 0.17 | Cl 98% |
| 331.59 | A | 332.33 | 330.87 | 5.76 ± 0.14 | 0.18 | Cl 100% |
| 332.61 | A | 333.34 | 331.90 | 5.67 ± 0.13 | 0.18 | Cl 99% |
| 336.94 | A | 337.76 | 336.15 | 6.35 ± 0.15 | 0.20 | Cl 100% |
| 368.47 | A | 368.57 | 368.37 | 0.81 ± 0.06 | 0.02 | Cl 64%, Se 36% |
| 389.48 | A | 389.47 | 389.49 | -0.08 ± 0.07 | 0.00 | Cl 73%, Se 27% |
| 415.10 | A | 415.57 | 414.63 | 3.75 ± 0.12 | 0.10 | Cl 100% |
| 415.88 | A | 417.18 | 414.59 | 10.22 ± 0.38 | 0.26 | Be 82%, Cl 18%; stretches Be–Cl |
| 416.37 | A | 416.94 | 415.81 | 4.47 ± 0.15 | 0.11 | Cl 95% |
| 422.97 | A | 424.55 | 421.40 | 12.44 ± 0.44 | 0.31 | Be 87%; stretches Be–Cl |
| 434.35 | A | 435.98 | 432.74 | 12.80 ± 0.45 | 0.31 | Be 88%; stretches Be–Cl |
| 435.95 | A | 437.58 | 434.32 | 12.89 ± 0.46 | 0.31 | Be 89%; stretches Be–Cl |
| 437.44 | A | 439.06 | 435.84 | 12.73 ± 0.46 | 0.31 | Be 89%; stretches Be–Cl |
| 439.94 | A | 441.63 | 438.26 | 13.33 ± 0.47 | 0.32 | Be 88%; stretches Be–Cl |
| 491.71 | A | 493.26 | 490.16 | 12.26 ± 0.51 | 0.26 | Be 89%; stretches Be–Cl |
| 573.11 | A | 573.48 | 572.74 | 2.91 ± 0.14 | 0.05 | Be 41%, Si 35%, Cl 24%; stretches Be–Cl and Si–Cl |
| 577.74 | A | 578.44 | 577.03 | 5.57 ± 0.23 | 0.10 | Be 71%, Cl 18%; stretches Be–Cl |
| 583.28 | A | 583.86 | 582.68 | 4.67 ± 0.20 | 0.08 | Be 47%, Si 30%, Cl 23%; stretches Be–Cl and Si–Cl |
| 587.01 | A | 587.58 | 586.45 | 4.49 ± 0.18 | 0.08 | Be 54%, Si 24%, Cl 23%; stretches Be–Cl |
| 590.11 | A | 590.61 | 589.60 | 4.00 ± 0.17 | 0.07 | Be 43%, Si 33%, Cl 25%; stretches Be–Cl and Si–Cl |
| 591.41 | A | 592.00 | 590.82 | 4.65 ± 0.19 | 0.08 | Be 39%, Si 35%, Cl 26%; stretches Si–Cl and Be–Cl |
| 597.00 | A | 597.52 | 596.48 | 4.14 ± 0.17 | 0.07 | Si 41%, Be 31%, Cl 27%; stretches Si–Cl |
| 598.79 | A | 599.65 | 597.93 | 6.82 ± 0.27 | 0.12 | Be 67%, Cl 19%; stretches Be–Cl |
| 600.65 | A | 601.44 | 599.86 | 6.27 ± 0.26 | 0.11 | Be 47%, Si 30%, Cl 24%; stretches Be–Cl and Si–Cl |
| 605.55 | A | 606.14 | 604.96 | 4.66 ± 0.19 | 0.08 | Si 53%, Cl 30%, Be 17%; stretches Si–Cl |
| 612.83 | A | 613.84 | 611.82 | 7.99 ± 0.31 | 0.14 | Be 62%, Cl 20%, Si 18%; stretches Be–Cl |
| 619.56 | A | 620.63 | 618.49 | 8.46 ± 0.35 | 0.14 | Be 66%, Cl 17%, Si 16%; stretches Be–Cl |
| 626.94 | A | 627.88 | 626.00 | 7.41 ± 0.30 | 0.12 | Be 49%, Si 29%, Cl 22%; stretches Be–Cl and Si–Cl |
| 631.36 | A | 632.44 | 630.28 | 8.53 ± 0.33 | 0.14 | Be 51%, Si 28%, Cl 22%; stretches Be–Cl and Si–Cl |
| 666.91 | A | 668.28 | 665.54 | 10.83 ± 0.45 | 0.17 | Be 93%; stretches Be–Cl |
| 668.73 | A | 670.16 | 667.30 | 11.29 ± 0.46 | 0.18 | Be 93%; stretches Be–Cl |
| 695.74 | A | 697.24 | 694.24 | 11.86 ± 0.49 | 0.18 | Be 94%; stretches Be–Cl |

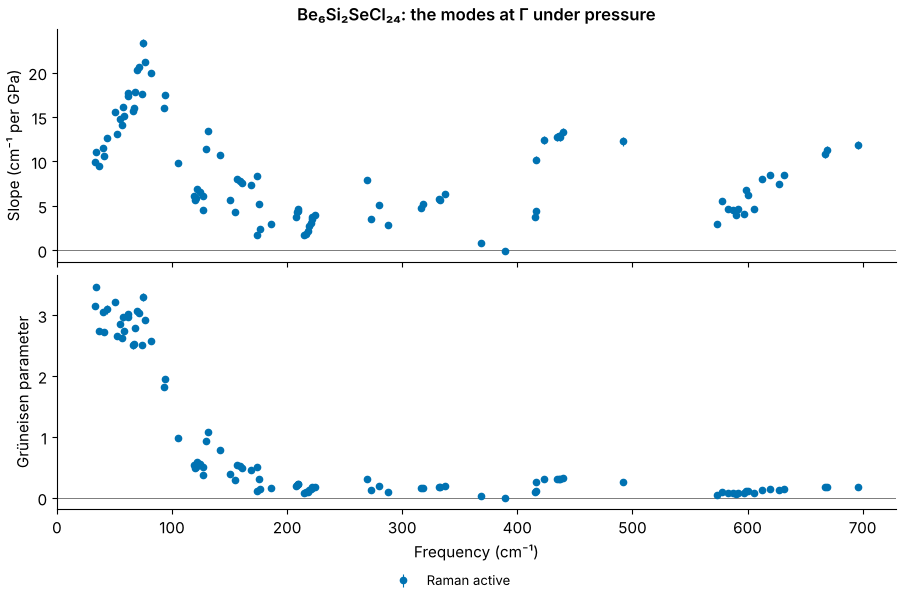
The slope with pressure (top) and the Grüneisen parameter (bottom) of each mode at Γ of polymorph F2 of Be6Si2SeCl24. An error bar is half the difference between the slopes from squeezing and from stretching.

The error bars are numerical, and rounded up. They leave out the functional's own error, which is usually the larger, and all effects of temperature.

```
Our DFT code, r²SCAN+rVV10, the forces in the squeezed cell: 33 atoms (P1 at rest), 4×3×2 k-points, 500 eV, 4 s (median of 199 runs) on one NVIDIA H100 GPU
Our DFT code, r²SCAN+rVV10, the forces in the stretched cell: 33 atoms (P1 at rest), 4×3×2 k-points, 500 eV, 4 s (median of 199 runs) on one NVIDIA H100 GPU
```

## The gap against temperature of Be6Si2SeCl24 in polymorph F2

Structure: F2-1 (P1), 33 atoms; these results are for that ordering alone

Atoms move even at 0 K, and that moves the band edges. The shift is found here by freezing the motion. In a supercell every phonon is given its root mean square amplitude at a temperature, with a random sign, and DFT gives the levels of that one arrangement. Each pattern of signs is calculated forward and reversed, which cancels every term that is odd in the displacements, and several patterns show how much is left of the cross terms between modes. The same signs serve at every temperature. Freezing the atoms is sound between levels that lie far more than a phonon's energy apart, and is rough for closer ones.

The levels are from VASP with r²SCAN+rVV10 at a cutoff of 500 eV. The density is summed at the one wave vector (¼, ¼, ¼) of the supercell, which can split degenerate levels a little, and the wave vectors of the band edges are added with no weight. The weighted point alone sets the Fermi level, so the occupations that VASP prints at the others mean nothing, and the edges are found by counting bands. Only differences from the same supercell at rest are used. A single edge's shift is measured from the cell's mean electrostatic potential, and only the gap's is free of that reference.

### The supercells and their phonons

A displaced supercell samples only the phonons whose waves fit it, so it should be wide in every direction. Among the multiples of the cell of its size, the roundest was taken, and a smaller one to show how much the size matters.

| Supercell | Atoms | Rows, in the cell's vectors | Lengths (Å) | Volume (Å³) |
| --- | --- | --- | --- | --- |
| Main | 66 | 1 −1 0; −2 0 0; 0 0 −1 | 10.39, 12.26, 14.19 | 1596 |
| Small | 33 | 1 0 0; 0 1 0; 0 0 1 | 6.13, 9.57, 14.19 | 798 |

The phonons come from PET-MAD, a potential learned from r²SCAN, which is the one meant here unless another is named, by displacements of 0.02 Å at DFT's lattice. Its atoms were first relaxed, and moved by at most 0.040 Å. The modes are then laid on DFT's own positions. The main supercell has 195 modes besides the translations, all real. Their frequencies in THz are:

```
0.93 1.00 1.07 1.09 1.20 1.20 1.23 1.24 1.30 1.33 1.37 1.41 1.43 1.47 1.51 1.54
1.55 1.57 1.58 1.66 1.69 1.72 1.72 1.73 1.75 1.79 1.85 1.85 1.88 1.90 1.92 1.94
1.99 2.00 2.01 2.05 2.10 2.12 2.17 2.18 2.20 2.22 2.22 2.23 2.23 2.29 2.29 2.32
2.35 2.38 2.47 2.75 2.80 3.09 3.26 3.30 3.34 3.38 3.53 3.56 3.58 3.59 3.64 3.77
3.79 3.87 3.90 3.90 3.97 4.00 4.13 4.22 4.24 4.27 4.32 4.33 4.43 4.47 4.61 4.61
4.63 4.68 4.71 4.71 4.83 4.88 4.99 5.08 5.08 5.12 5.17 5.22 5.33 5.35 5.55 5.64
5.65 5.71 5.75 5.76 6.14 6.17 6.20 6.21 6.30 6.32 6.32 6.33 6.33 6.36 6.37 6.37
6.40 6.41 6.42 6.43 6.50 6.53 6.64 6.65 7.74 7.75 8.22 8.32 8.36 8.49 8.62 8.84
9.13 9.17 9.55 9.60 9.84 9.85 10.00 10.02 10.09 10.09 10.13 11.05 11.05 11.72 11.72 12.26
12.26 12.28 12.29 12.56 12.58 12.73 12.80 12.92 13.06 13.08 13.10 13.14 13.24 13.29 13.35 14.94
15.74 15.84 17.06 17.16 17.32 17.37 17.43 17.51 17.56 17.58 17.61 17.65 17.76 17.76 17.84 17.89
17.89 17.90 17.98 18.02 18.27 18.37 18.56 18.59 18.72 18.76 18.88 18.88 19.27 19.32 19.94 19.97
20.66 20.68 20.71
```

A mode of angular frequency ω has the mean square amplitude σ² = (ħ/2ω) coth(ħω/2kT), in coordinates weighted by the square root of the mass. Summed over the modes, that gives each element's root mean square displacement along one axis, in pm:

| T (K) | Be | Si | Cl | Se |
| --- | --- | --- | --- | --- |
| 0 | 7.3 | 5.4 | 6.6 | 4.6 |
| 75 | 8.3 | 7.2 | 8.8 | 6.5 |
| 150 | 10.0 | 9.4 | 11.7 | 8.8 |
| 300 | 13.0 | 12.9 | 16.2 | 12.3 |
| 600 | 17.8 | 18.0 | 22.8 | 17.3 |

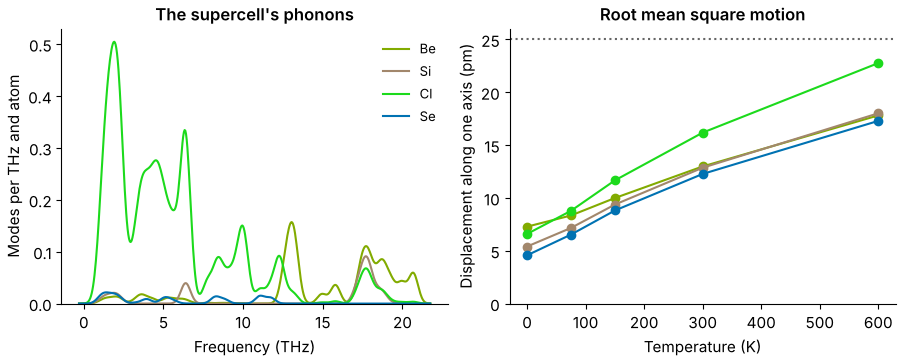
The phonons from which the supercell of 66 atoms is displaced, divided among the elements by their shares of each mode's kinetic energy (left), and each element's harmonic motion (right). Temperatures at which any element passes the dotted line aren't used.

Harmonic motion is taken as a guide only up to 25 pm, and the supercells are displaced as at 0, 300 and 600 K.

### The main supercell, of 66 atoms

At rest its 388 electrons fill 194 bands. VASP's settings, its cycles and its levels round the gap were:

```
ENCUT = 500
EDIFF = 1.98e-05
NBANDS = 254
ISMEAR = 0
SIGMA = 0.02
METAGGA = R2SCAN
LUSE_VDW = True
BPARAM = 11.95
CPARAM = 0.0093
ISYM = -1
```

```
       N       E                     dE             d eps       ncg     rms          rms(c)
DAV:   1    -0.484761987313E+03   -0.48476E+03   -0.10692E+01  1620   0.838E+00    0.678E+00
DAV:   2    -0.484696244686E+03    0.65743E-01   -0.29799E-01  1800   0.112E+00    0.427E+00
DAV:   3    -0.484693404044E+03    0.28406E-02   -0.16130E-01  1740   0.776E-01    0.454E-01
DAV:   4    -0.484692325710E+03    0.10783E-02   -0.20081E-02  1800   0.307E-01    0.268E-01
DAV:   5    -0.484691855360E+03    0.47035E-03   -0.28903E-03  1875   0.105E-01    0.164E-01
DAV:   6    -0.484691844597E+03    0.10763E-04   -0.74573E-04  1830   0.553E-02    0.559E-02
DAV:   7    -0.484691827552E+03    0.17046E-04   -0.16555E-04  1770   0.327E-02    0.249E-02
DAV:   8    -0.484691825963E+03    0.15881E-05   -0.76474E-05  1725   0.190E-02    0.201E-02
DAV:   9    -0.484691821982E+03    0.39814E-05   -0.93510E-06  1125   0.841E-03    0.960E-03
DAV:  10    -0.484691819090E+03    0.28925E-05   -0.38096E-06  1020   0.692E-03    0.307E-03
DAV:  11    -0.484691818733E+03    0.35643E-06   -0.43234E-06   930   0.440E-03    0.277E-03
DAV:  12    -0.484691818773E+03   -0.39781E-07   -0.10041E-06   900   0.274E-03
   1 F= -.48469182E+03 E0= -.48469182E+03  d E =-.956653E-17
```

```
 k-point     3 :      -0.5000    0.0000   -0.5000
  band No.  band energies     occupation
    189      -0.1897      2.00000
    190      -0.1108      2.00000
    191      -0.0269      2.00000
    192      -0.0187      2.00000
    193       0.1983      2.00000
    194       0.3078      2.00000
    195       3.1933      0.00000
    196       3.2407      0.00000
    197       3.4542      0.00000
    198       3.5129      0.00000
    199       4.3727      0.00000
    200       4.4419      0.00000
```

In the supercell's zone the valence edge lies at (−0.5, 0, −0.5), and the conduction edge at (−0.5, 0, −0.5). The gap at rest is 3.1933 − 0.3078 = 2.8855 eV, the energy is −484.6918 eV, and the root mean square force 0.004 eV/Å.

Vibrations mix levels that are closer than a phonon's energy, which here reaches 86 meV. So each edge is followed as the mean of a group of levels, cut off at the widest spacing that starts within 86 meV of the edge and ends beyond 35 meV. That is one level for the valence edge, at 0.3078 eV, and the mean of 2 levels within 0.047 eV for the conduction edge, at 3.2170 eV. Their separation at rest is 2.9092 eV, and its change is taken as the gap's shift.

#### Main supercell at 0 K

Pattern 1, forward: 12 cycles, energy −483.1291 eV, root mean square force 0.536 eV/Å.

```
 k-point     3 :      -0.5000    0.0000   -0.5000
  band No.  band energies     occupation
    189      -0.1385      2.00000
    190       0.0116      2.00000
    191       0.1047      2.00000
    192       0.1378      2.00000
    193       0.2215      2.00000
    194       0.4561      2.00000
    195       2.9999      0.00000
    196       3.4639      0.00000
    197       3.5075      0.00000
    198       3.9206      0.00000
    199       4.1863      0.00000
    200       4.8421      0.00000
```

Pattern 1, reversed: 12 cycles, energy −483.1210 eV, root mean square force 0.500 eV/Å.

```
 k-point     3 :      -0.5000    0.0000   -0.5000
  band No.  band energies     occupation
    189      -0.1003      2.00000
    190      -0.0450      2.00000
    191       0.0138      2.00000
    192       0.1314      2.00000
    193       0.1535      2.00000
    194       0.3136      2.00000
    195       2.7609      0.00000
    196       3.1791      0.00000
    197       3.2608      0.00000
    198       3.5429      0.00000
    199       3.9993      0.00000
    200       4.5569      0.00000
```

Pattern 2, forward: 12 cycles, energy −483.0884 eV, root mean square force 0.537 eV/Å.

```
 k-point     3 :      -0.5000    0.0000   -0.5000
  band No.  band energies     occupation
    189      -0.0408      2.00000
    190       0.0266      2.00000
    191       0.1292      2.00000
    192       0.2008      2.00000
    193       0.3157      2.00000
    194       0.4840      2.00000
    195       3.3013      0.00000
    196       3.5434      0.00000
    197       3.6998      0.00000
    198       3.8071      0.00000
    199       4.2864      0.00000
    200       4.4868      0.00000
```

Pattern 2, reversed: 12 cycles, energy −483.1477 eV, root mean square force 0.511 eV/Å.

```
 k-point     3 :      -0.5000    0.0000   -0.5000
  band No.  band energies     occupation
    189      -0.2674      2.00000
    190      -0.1189      2.00000
    191      -0.0730      2.00000
    192      -0.0115      2.00000
    193       0.1032      2.00000
    194       0.2149      2.00000
    195       2.7715      0.00000
    196       2.8835      0.00000
    197       3.2902      0.00000
    198       3.3613      0.00000
    199       4.3696      0.00000
    200       4.4864      0.00000
```

Pattern 3, forward: 12 cycles, energy −483.0887 eV, root mean square force 0.519 eV/Å.

```
 k-point     3 :      -0.5000    0.0000   -0.5000
  band No.  band energies     occupation
    189      -0.1407      2.00000
    190      -0.0500      2.00000
    191       0.1351      2.00000
    192       0.2268      2.00000
    193       0.2943      2.00000
    194       0.3942      2.00000
    195       3.1835      0.00000
    196       3.2986      0.00000
    197       3.5222      0.00000
    198       3.8801      0.00000
    199       4.1793      0.00000
    200       4.3059      0.00000
```

Pattern 3, reversed: 12 cycles, energy −483.1437 eV, root mean square force 0.494 eV/Å.

```
 k-point     3 :      -0.5000    0.0000   -0.5000
  band No.  band energies     occupation
    189      -0.0824      2.00000
    190      -0.0288      2.00000
    191      -0.0010      2.00000
    192       0.1275      2.00000
    193       0.1916      2.00000
    194       0.3484      2.00000
    195       2.9751      0.00000
    196       3.1174      0.00000
    197       3.3879      0.00000
    198       3.4343      0.00000
    199       4.4932      0.00000
    200       4.6536      0.00000
```

| Pattern | Separation, forward (eV) | Reversed (eV) | Their mean (eV) | Less that at rest (meV) | Valence edge's shift (meV) | Conduction edge's shift (meV) |
| --- | --- | --- | --- | --- | --- | --- |
| 1 | 2.7758 | 2.6564 | 2.7161 | −193.1 | +77.1 | −116.0 |
| 2 | 2.9383 | 2.6126 | 2.7755 | −133.7 | +41.6 | −92.1 |
| 3 | 2.8468 | 2.6978 | 2.7723 | −136.8 | +63.5 | −73.3 |

The mean shift of the gap is −154.6 meV, with a standard error of 19.3 meV over the 3 patterns.

#### Main supercell at 300 K

Pattern 1, forward: 12 cycles, energy −481.7431 eV, root mean square force 0.584 eV/Å.

```
 k-point     3 :      -0.5000    0.0000   -0.5000
  band No.  band energies     occupation
    189      -0.0820      2.00000
    190       0.1187      2.00000
    191       0.1945      2.00000
    192       0.2273      2.00000
    193       0.2514      2.00000
    194       0.4998      2.00000
    195       2.8444      0.00000
    196       3.3559      0.00000
    197       3.5009      0.00000
    198       3.9249      0.00000
    199       3.9913      0.00000
    200       4.9586      0.00000
```

Pattern 1, reversed: 12 cycles, energy −481.3642 eV, root mean square force 0.605 eV/Å.

```
 k-point     3 :      -0.5000    0.0000   -0.5000
  band No.  band energies     occupation
    189      -0.0800      2.00000
    190       0.0118      2.00000
    191       0.0703      2.00000
    192       0.1599      2.00000
    193       0.2886      2.00000
    194       0.3523      2.00000
    195       2.5453      0.00000
    196       2.9662      0.00000
    197       3.0059      0.00000
    198       3.7233      0.00000
    199       3.8886      0.00000
    200       4.4863      0.00000
```

Pattern 2, forward: 12 cycles, energy −481.5121 eV, root mean square force 0.613 eV/Å.

```
 k-point     3 :      -0.5000    0.0000   -0.5000
  band No.  band energies     occupation
    189       0.0156      2.00000
    190       0.1058      2.00000
    191       0.1773      2.00000
    192       0.2724      2.00000
    193       0.3343      2.00000
    194       0.5420      2.00000
    195       3.2624      0.00000
    196       3.3254      0.00000
    197       3.7536      0.00000
    198       3.7616      0.00000
    199       4.1427      0.00000
    200       4.4349      0.00000
```

Pattern 2, reversed: 12 cycles, energy −481.5653 eV, root mean square force 0.573 eV/Å.

```
 k-point     3 :      -0.5000    0.0000   -0.5000
  band No.  band energies     occupation
    189      -0.2461      2.00000
    190      -0.1356      2.00000
    191       0.0028      2.00000
    192       0.0687      2.00000
    193       0.0956      2.00000
    194       0.2422      2.00000
    195       2.5507      0.00000
    196       2.7001      0.00000
    197       3.1911      0.00000
    198       3.2704      0.00000
    199       4.3872      0.00000
    200       4.4834      0.00000
```

Pattern 3, forward: 12 cycles, energy −481.4277 eV, root mean square force 0.610 eV/Å.

```
 k-point     3 :      -0.5000    0.0000   -0.5000
  band No.  band energies     occupation
    189      -0.0870      2.00000
    190       0.0252      2.00000
    191       0.2284      2.00000
    192       0.3513      2.00000
    193       0.3973      2.00000
    194       0.4436      2.00000
    195       3.0853      0.00000
    196       3.2996      0.00000
    197       3.5347      0.00000
    198       3.9728      0.00000
    199       4.1487      0.00000
    200       4.2419      0.00000
```

Pattern 3, reversed: 12 cycles, energy −481.5967 eV, root mean square force 0.566 eV/Å.

```
 k-point     3 :      -0.5000    0.0000   -0.5000
  band No.  band energies     occupation
    189      -0.0186      2.00000
    190       0.0467      2.00000
    191       0.1330      2.00000
    192       0.2000      2.00000
    193       0.2847      2.00000
    194       0.3960      2.00000
    195       2.8313      0.00000
    196       3.0445      0.00000
    197       3.4078      0.00000
    198       3.5797      0.00000
    199       4.5091      0.00000
    200       4.7035      0.00000
```

| Pattern | Separation, forward (eV) | Reversed (eV) | Their mean (eV) | Less that at rest (meV) | Valence edge's shift (meV) | Conduction edge's shift (meV) |
| --- | --- | --- | --- | --- | --- | --- |
| 1 | 2.6004 | 2.4034 | 2.5019 | −407.3 | +118.3 | −289.0 |
| 2 | 2.7519 | 2.3832 | 2.5675 | −341.7 | +84.3 | −257.3 |
| 3 | 2.7489 | 2.5419 | 2.6454 | −263.8 | +112.0 | −151.8 |

The mean shift of the gap is −337.6 meV, with a standard error of 41.5 meV over the 3 patterns.

#### Main supercell at 600 K

Pattern 1, forward: 12 cycles, energy −479.3525 eV, root mean square force 0.741 eV/Å.

```
 k-point     3 :      -0.5000    0.0000   -0.5000
  band No.  band energies     occupation
    189      -0.0121      2.00000
    190       0.1722      2.00000
    191       0.2832      2.00000
    192       0.3505      2.00000
    193       0.3983      2.00000
    194       0.5971      2.00000
    195       2.6363      0.00000
    196       3.2071      0.00000
    197       3.4705      0.00000
    198       3.7692      0.00000
    199       4.0101      0.00000
    200       5.1450      0.00000
```

Pattern 1, reversed: 12 cycles, energy −478.3230 eV, root mean square force 0.814 eV/Å.

```
 k-point     3 :      -0.5000    0.0000   -0.5000
  band No.  band energies     occupation
    189      -0.0133      2.00000
    190       0.0888      2.00000
    191       0.1735      2.00000
    192       0.2123      2.00000
    193       0.3286      2.00000
    194       0.6128      2.00000
    195       2.2837      0.00000
    196       2.7346      0.00000
    197       2.8022      0.00000
    198       3.7214      0.00000
    199       3.9478      0.00000
    200       4.3985      0.00000
```

Pattern 2, forward: 12 cycles, energy −478.6936 eV, root mean square force 0.806 eV/Å.

```
 k-point     3 :      -0.5000    0.0000   -0.5000
  band No.  band energies     occupation
    189       0.0943      2.00000
    190       0.2111      2.00000
    191       0.2438      2.00000
    192       0.3612      2.00000
    193       0.4054      2.00000
    194       0.6232      2.00000
    195       3.1539      0.00000
    196       3.1891      0.00000
    197       3.7391      0.00000
    198       3.8148      0.00000
    199       4.0542      0.00000
    200       4.4007      0.00000
```

Pattern 2, reversed: 12 cycles, energy −478.7833 eV, root mean square force 0.745 eV/Å.

```
 k-point     3 :      -0.5000    0.0000   -0.5000
  band No.  band energies     occupation
    189      -0.1297      2.00000
    190      -0.1058      2.00000
    191       0.0875      2.00000
    192       0.1430      2.00000
    193       0.2019      2.00000
    194       0.3437      2.00000
    195       2.3210      0.00000
    196       2.4828      0.00000
    197       3.0498      0.00000
    198       3.1814      0.00000
    199       4.4083      0.00000
    200       4.4945      0.00000
```

Pattern 3, forward: 12 cycles, energy −478.4827 eV, root mean square force 0.810 eV/Å.

```
 k-point     3 :      -0.5000    0.0000   -0.5000
  band No.  band energies     occupation
    189      -0.0094      2.00000
    190       0.1427      2.00000
    191       0.3439      2.00000
    192       0.4352      2.00000
    193       0.5401      2.00000
    194       0.5831      2.00000
    195       2.9998      0.00000
    196       3.2716      0.00000
    197       3.5861      0.00000
    198       4.0274      0.00000
    199       4.1250      0.00000
    200       4.2313      0.00000
```

Pattern 3, reversed: 12 cycles, energy −478.8896 eV, root mean square force 0.754 eV/Å.

```
 k-point     3 :      -0.5000    0.0000   -0.5000
  band No.  band energies     occupation
    189       0.0576      2.00000
    190       0.1025      2.00000
    191       0.2697      2.00000
    192       0.3434      2.00000
    193       0.4534      2.00000
    194       0.4991      2.00000
    195       2.6610      0.00000
    196       2.9729      0.00000
    197       3.3760      0.00000
    198       3.7352      0.00000
    199       4.5086      0.00000
    200       4.7955      0.00000
```

| Pattern | Separation, forward (eV) | Reversed (eV) | Their mean (eV) | Less that at rest (meV) | Valence edge's shift (meV) | Conduction edge's shift (meV) |
| --- | --- | --- | --- | --- | --- | --- |
| 1 | 2.3246 | 1.8963 | 2.1105 | −798.7 | +297.1 | −501.6 |
| 2 | 2.5483 | 2.0582 | 2.3033 | −605.9 | +175.6 | −430.3 |
| 3 | 2.5526 | 2.3179 | 2.4352 | −474.0 | +233.3 | −240.7 |

The mean shift of the gap is −626.2 meV, with a standard error of 94.3 meV over the 3 patterns.

### The small supercell, of 33 atoms

At rest its 194 electrons fill 97 bands. VASP's settings, its cycles and its levels round the gap were:

```
ENCUT = 500
EDIFF = 9.9e-06
NBANDS = 127
ISMEAR = 0
SIGMA = 0.02
METAGGA = R2SCAN
LUSE_VDW = True
BPARAM = 11.95
CPARAM = 0.0093
ISYM = -1
```

```
       N       E                     dE             d eps       ncg     rms          rms(c)
DAV:   1    -0.242385481521E+03   -0.24239E+03   -0.55963E+00   856   0.837E+00    0.481E+00
DAV:   2    -0.242349171990E+03    0.36310E-01   -0.16194E-01   896   0.124E+00    0.299E+00
DAV:   3    -0.242346678790E+03    0.24932E-02   -0.10031E-01   896   0.884E-01    0.422E-01
DAV:   4    -0.242345997890E+03    0.68090E-03   -0.14690E-02   912   0.384E-01    0.262E-01
DAV:   5    -0.242345598945E+03    0.39895E-03   -0.31946E-03   912   0.141E-01    0.153E-01
DAV:   6    -0.242345545567E+03    0.53378E-04   -0.42834E-04   928   0.618E-02    0.596E-02
DAV:   7    -0.242345486156E+03    0.59411E-04   -0.20210E-04  1008   0.559E-02    0.265E-02
DAV:   8    -0.242345485177E+03    0.97851E-06   -0.12503E-04   912   0.310E-02    0.250E-02
DAV:   9    -0.242345480215E+03    0.49620E-05   -0.15074E-05   600   0.143E-02    0.131E-02
DAV:  10    -0.242345475128E+03    0.50866E-05   -0.61064E-06   624   0.142E-02    0.545E-03
DAV:  11    -0.242345474659E+03    0.46900E-06   -0.84902E-06   528   0.815E-03    0.487E-03
DAV:  12    -0.242345474650E+03    0.92041E-08   -0.16274E-06   456   0.502E-03
   1 F= -.24234547E+03 E0= -.24234547E+03  d E =-.574287E-34
```

```
 k-point     2 :       0.0000    0.3333    0.0000
  band No.  band energies     occupation
     92      -0.6467      2.00000
     93      -0.3181      2.00000
     94      -0.2815      2.00000
     95      -0.2060      2.00000
     96      -0.1122      2.00000
     97       0.3027      2.00000
     98       3.2364      0.00000
     99       3.5108      0.00000
    100       4.3720      0.00000
    101       6.0064      0.00000
    102       6.0913      0.00000
    103       6.7100      0.00000
 k-point     3 :      -0.5000    0.0000   -0.5000
  band No.  band energies     occupation
     92      -0.6411      2.00000
     93      -0.5432      2.00000
     94      -0.1910      2.00000
     95      -0.0290      2.00000
     96      -0.0203      2.00000
     97       0.1960      2.00000
     98       3.1893      0.00000
     99       3.4502      0.00000
    100       4.4388      0.00000
    101       5.9873      0.00000
    102       6.1035      0.00000
    103       6.8228      0.00000
```

In the supercell's zone the valence edge lies at (0, 0.333, 0), and the conduction edge at (−0.5, 0, −0.5). The gap at rest is 3.1893 − 0.3027 = 2.8866 eV, the energy is −242.3455 eV, and the root mean square force 0.005 eV/Å.

Vibrations mix levels that are closer than a phonon's energy, which here reaches 85 meV. So each edge is followed as the mean of a group of levels, cut off at the widest spacing that starts within 85 meV of the edge and ends beyond 35 meV. That is one level for the valence edge, at 0.3027 eV, and one level for the conduction edge, at 3.1893 eV. Their separation at rest is 2.8866 eV, and its change is taken as the gap's shift.

#### Small supercell at 300 K

Pattern 1, forward: 12 cycles, energy −240.8148 eV, root mean square force 0.561 eV/Å.

```
 k-point     2 :       0.0000    0.3333    0.0000
  band No.  band energies     occupation
     92      -0.4458      2.00000
     93      -0.4080      2.00000
     94      -0.2907      2.00000
     95      -0.0422      2.00000
     96       0.0721      2.00000
     97       0.2988      2.00000
     98       2.8673      0.00000
     99       3.5854      0.00000
    100       4.4080      0.00000
    101       5.4903      0.00000
    102       6.0362      0.00000
    103       6.7594      0.00000
 k-point     3 :      -0.5000    0.0000   -0.5000
  band No.  band energies     occupation
     92      -0.5105      2.00000
     93      -0.4426      2.00000
     94      -0.3087      2.00000
     95       0.0091      2.00000
     96       0.1665      2.00000
     97       0.2328      2.00000
     98       2.8534      0.00000
     99       3.5465      0.00000
    100       4.4510      0.00000
    101       5.5158      0.00000
    102       6.0606      0.00000
    103       6.5209      0.00000
```

Pattern 1, reversed: 12 cycles, energy −240.8576 eV, root mean square force 0.568 eV/Å.

```
 k-point     2 :       0.0000    0.3333    0.0000
  band No.  band energies     occupation
     92      -0.4631      2.00000
     93      -0.4231      2.00000
     94      -0.2983      2.00000
     95      -0.0425      2.00000
     96       0.0556      2.00000
     97       0.4147      2.00000
     98       3.2073      0.00000
     99       3.6701      0.00000
    100       4.1685      0.00000
    101       5.3821      0.00000
    102       5.9201      0.00000
    103       6.4785      0.00000
 k-point     3 :      -0.5000    0.0000   -0.5000
  band No.  band energies     occupation
     92      -0.5555      2.00000
     93      -0.4577      2.00000
     94      -0.3141      2.00000
     95       0.0463      2.00000
     96       0.1899      2.00000
     97       0.2630      2.00000
     98       3.1571      0.00000
     99       3.6591      0.00000
    100       4.2477      0.00000
    101       5.4019      0.00000
    102       5.9882      0.00000
    103       6.5095      0.00000
```

Pattern 2, forward: 12 cycles, energy −240.8284 eV, root mean square force 0.541 eV/Å.

```
 k-point     2 :       0.0000    0.3333    0.0000
  band No.  band energies     occupation
     92      -0.5078      2.00000
     93      -0.4487      2.00000
     94      -0.2905      2.00000
     95      -0.0797      2.00000
     96       0.0867      2.00000
     97       0.3936      2.00000
     98       2.7745      0.00000
     99       3.3896      0.00000
    100       3.8987      0.00000
    101       5.9468      0.00000
    102       6.0831      0.00000
    103       6.7039      0.00000
 k-point     3 :      -0.5000    0.0000   -0.5000
  band No.  band energies     occupation
     92      -0.5459      2.00000
     93      -0.4828      2.00000
     94      -0.2353      2.00000
     95       0.0148      2.00000
     96       0.1290      2.00000
     97       0.3093      2.00000
     98       2.7657      0.00000
     99       3.3458      0.00000
    100       3.8941      0.00000
    101       6.0622      0.00000
    102       6.0891      0.00000
    103       6.6431      0.00000
```

Pattern 2, reversed: 12 cycles, energy −240.7709 eV, root mean square force 0.560 eV/Å.

```
 k-point     2 :       0.0000    0.3333    0.0000
  band No.  band energies     occupation
     92      -0.3972      2.00000
     93      -0.3354      2.00000
     94      -0.1759      2.00000
     95       0.0175      2.00000
     96       0.0832      2.00000
     97       0.3336      2.00000
     98       3.1644      0.00000
     99       3.7506      0.00000
    100       4.7294      0.00000
    101       5.5116      0.00000
    102       5.6071      0.00000
    103       6.6692      0.00000
 k-point     3 :      -0.5000    0.0000   -0.5000
  band No.  band energies     occupation
     92      -0.4629      2.00000
     93      -0.3900      2.00000
     94      -0.1200      2.00000
     95       0.0985      2.00000
     96       0.1197      2.00000
     97       0.1721      2.00000
     98       3.1069      0.00000
     99       3.6884      0.00000
    100       4.7599      0.00000
    101       5.5451      0.00000
    102       5.6273      0.00000
    103       6.5101      0.00000
```

| Pattern | Separation, forward (eV) | Reversed (eV) | Their mean (eV) | Less that at rest (meV) | Valence edge's shift (meV) | Conduction edge's shift (meV) |
| --- | --- | --- | --- | --- | --- | --- |
| 1 | 2.5546 | 2.7424 | 2.6485 | −238.1 | +54.0 | −184.0 |
| 2 | 2.3721 | 2.7733 | 2.5727 | −313.9 | +60.9 | −253.0 |

The mean shift of the gap is −276.0 meV, with a standard error of 37.9 meV over the 2 patterns.

### Wider groups of levels

Displacements also make the edge's levels repel those a little further out. That narrows the gap in the real crystal too, but a supercell holds only a few of those levels, and one that happens to lie close can push far too hard. In a flat band the outermost level is also just that of the site which the displacements favour most. The mean of a wider group, cut off at the widest spacing between 0.15 and 0.35 eV from the edge, has none of these effects among its own levels, real or not, though it keeps those with deeper ones, and may take in other bands that move differently. Its difference from the edge's own shift is counted as an error. In the main supercell the wide groups have 2 and 4 of the valence and conduction levels, whose means lie 3.0972 eV apart at rest. In the small supercell the wide groups have 1 and 2 of the valence and conduction levels, whose means lie 3.0170 eV apart at rest.

| Supercell | T (K) | Pattern | Separation, forward (eV) | Reversed (eV) | Their mean less that at rest (meV) |
| --- | --- | --- | --- | --- | --- |
| Main | 0 | 1 | 3.1342 | 2.9524 | −54.0 |
| Main | 0 | 2 | 3.1881 | 2.9176 | −44.4 |
| Main | 0 | 3 | 3.1269 | 2.9587 | −54.5 |
| Main | 300 | 1 | 3.0309 | 2.7397 | −211.9 |
| Main | 300 | 2 | 3.0876 | 2.7592 | −173.8 |
| Main | 300 | 3 | 3.0526 | 2.8755 | −133.2 |
| Main | 600 | 1 | 2.7731 | 2.4148 | −503.3 |
| Main | 600 | 2 | 2.9599 | 2.4859 | −374.3 |
| Main | 600 | 3 | 2.9096 | 2.7100 | −287.4 |
| Small | 300 | 1 | 2.9012 | 2.9934 | −69.8 |
| Small | 300 | 2 | 2.6621 | 3.0640 | −154.0 |

### The amplitudes against DFT's forces

The displaced supercells also test the amplitudes. DFT's forces F do the work W = −F·u against the displacements u, which for harmonic motion is twice the energy E above rest. So 2E − W/2 is the quadratic part of DFT's energy, which should equal the potential's harmonic energy, and W/2 − E is the quartic part.

| T (K) | Pattern | Potential's harmonic energy (eV) | E, mean of the pair (eV) | W, mean of the pair (eV) | Quadratic part (eV) | Quartic part (eV) |
| --- | --- | --- | --- | --- | --- | --- |
| 0 | 1 | 1.561 | 1.567 | 3.144 | 1.562 | 0.005 |
| 0 | 2 | 1.561 | 1.574 | 3.176 | 1.560 | 0.014 |
| 0 | 3 | 1.561 | 1.576 | 3.182 | 1.560 | 0.016 |
| 300 | 1 | 2.987 | 3.138 | 6.516 | 3.018 | 0.120 |
| 300 | 2 | 2.987 | 3.153 | 6.635 | 2.989 | 0.164 |
| 300 | 3 | 2.987 | 3.180 | 6.687 | 3.016 | 0.164 |
| 600 | 1 | 5.291 | 5.854 | 12.679 | 5.368 | 0.486 |
| 600 | 2 | 5.291 | 5.953 | 13.244 | 5.285 | 0.669 |
| 600 | 3 | 5.291 | 6.006 | 13.334 | 5.345 | 0.661 |

The mean work over twice the potential's mean harmonic energy is r = 1.014 at 0 K, r = 1.107 at 300 K and r = 1.237 at 600 K. A ratio above 1, from either part, means that DFT's own amplitudes would be smaller. Their squares, and with them the shift, go as 1/√r at 0 K and nearer to 1/r when warm.

### Polar waves longer than the supercell

A periodic supercell holds no wave longer than itself, and so misses the long-range field of those longitudinal optical phonons, which binds a free electron and a free hole. That part is added by Fröhlich's model, to lowest order, over a sphere of wave vectors with the volume of the supercell's zone. Its radius is q = (6π²/1596)^(1/3) = 0.3335 Å⁻¹. A phonon of energy ħω and strength s moves an edge of mass m into the gap by s (e²k/π) [(n + 1) arctan(q/k) + (n/2) ln|(q − k)/(q + k)|], where k = √(2mω/ħ), n is its Bose occupation and e² = 14.400 eV Å. The second term, for absorption, works against the first, so this part need not grow on warming. Its singularity at q = k is rounded off over a tenth of k.

The phonons and strengths are the poles of the inverse of the direction-averaged permittivity, from this structure's Born charges, modes at Γ and electronic permittivity, ε∞ = 2.743. Those three are taken from the calculation of the permittivity and Born charges, by perturbation theory and finite displacements. The strengths add up to 0.0943, which is 1/ε∞ less the inverse of the static permittivity. The bands' curvatures are second differences of VASP's r²SCAN levels in the relaxed structure, at each edge and 0.05 Å⁻¹ to either side of it:

| Inverse mass (1/mₑ) | Along x | Along y | Along z |
| --- | --- | --- | --- |
| Holes | 0.163 | 0.052 | 0.005 |
| Electrons | 0.084 | 0.094 | 0.021 |

The masses are the inverses of these, and are capped at 50 electron masses. An inverse mass under 0.1 means that the level moves by under 1 meV over that step, or the wrong way, so it shows little more than that the band is flat there. The formula is averaged over 400 directions d, along each of which the inverse mass is the sum of d²/m over x, y and z.

| Phonon (meV) | Strength s | Hole at 0 K (meV) | Electron at 0 K (meV) | Hole at 300 K (meV) | Electron at 300 K (meV) | Hole at 600 K (meV) | Electron at 600 K (meV) |
| --- | --- | --- | --- | --- | --- | --- | --- |
| 5.36 | 0.0003 | 0.2 | 0.2 | 0.7 | 0.7 | 1.2 | 1.2 |
| 6.44 | 0.0002 | 0.2 | 0.2 | 0.4 | 0.4 | 0.7 | 0.7 |
| 8.30 | 0.0001 | 0.1 | 0.1 | 0.2 | 0.2 | 0.3 | 0.4 |
| 9.25 | 0.0003 | 0.2 | 0.2 | 0.4 | 0.4 | 0.5 | 0.5 |
| 9.49 | 0.0001 | 0.1 | 0.1 | 0.2 | 0.2 | 0.3 | 0.3 |
| 10.14 | 0.0001 | 0.1 | 0.1 | 0.2 | 0.2 | 0.2 | 0.3 |
| 11.52 | 0.0001 | 0.1 | 0.1 | 0.1 | 0.1 | 0.2 | 0.2 |
| 13.05 | 0.0009 | 0.9 | 0.9 | 0.9 | 0.9 | 0.9 | 0.9 |
| 15.02 | 0.0002 | 0.2 | 0.2 | 0.1 | 0.1 | 0.1 | 0.1 |
| 15.50 | 0.0011 | 1.2 | 1.2 | 1.0 | 1.0 | 0.8 | 0.8 |
| 15.76 | 0.0002 | 0.2 | 0.2 | 0.2 | 0.2 | 0.1 | 0.1 |
| 20.90 | 0.0003 | 0.3 | 0.3 | 0.2 | 0.2 | 0.1 | 0.1 |
| 21.82 | 0.0005 | 0.6 | 0.6 | 0.4 | 0.4 | 0.2 | 0.1 |
| 26.67 | 0.0006 | 0.7 | 0.7 | 0.6 | 0.5 | 0.3 | 0.1 |
| 26.83 | 0.0003 | 0.3 | 0.3 | 0.3 | 0.2 | 0.1 | 0.1 |
| 27.05 | 0.0009 | 1.1 | 1.1 | 0.9 | 0.8 | 0.4 | 0.2 |
| 27.42 | 0.0002 | 0.2 | 0.2 | 0.1 | 0.1 | 0.1 | 0.0 |
| 27.54 | 0.0005 | 0.6 | 0.6 | 0.4 | 0.4 | 0.2 | 0.1 |
| 27.85 | 0.0003 | 0.4 | 0.4 | 0.3 | 0.3 | 0.2 | 0.1 |
| 34.66 | 0.0131 | 16.1 | 16.4 | 13.4 | 12.4 | 8.1 | 4.7 |
| 34.75 | 0.0006 | 0.7 | 0.7 | 0.6 | 0.5 | 0.4 | 0.2 |
| 45.86 | 0.0020 | 2.6 | 2.6 | 2.3 | 2.3 | 1.7 | 1.7 |
| 48.37 | 0.0008 | 1.1 | 1.1 | 1.0 | 1.0 | 0.7 | 0.8 |
| 51.60 | 0.0003 | 0.3 | 0.4 | 0.3 | 0.3 | 0.3 | 0.3 |
| 51.63 | 0.0001 | 0.1 | 0.1 | 0.1 | 0.1 | 0.1 | 0.1 |
| 54.56 | 0.0001 | 0.2 | 0.2 | 0.2 | 0.2 | 0.1 | 0.1 |
| 63.53 | 0.0196 | 26.1 | 26.5 | 25.1 | 25.6 | 21.6 | 22.8 |
| 71.21 | 0.0006 | 0.9 | 0.9 | 0.8 | 0.9 | 0.8 | 0.8 |
| 72.40 | 0.0002 | 0.3 | 0.3 | 0.3 | 0.3 | 0.2 | 0.3 |
| 72.84 | 0.0001 | 0.1 | 0.1 | 0.1 | 0.1 | 0.1 | 0.1 |
| 73.71 | 0.0009 | 1.2 | 1.3 | 1.2 | 1.2 | 1.1 | 1.1 |
| 75.04 | 0.0002 | 0.3 | 0.3 | 0.3 | 0.3 | 0.2 | 0.2 |
| 75.96 | 0.0003 | 0.4 | 0.4 | 0.4 | 0.4 | 0.3 | 0.3 |
| 76.54 | 0.0051 | 6.9 | 7.0 | 6.8 | 6.9 | 6.3 | 6.5 |
| 77.53 | 0.0074 | 10.0 | 10.1 | 9.8 | 10.0 | 9.1 | 9.4 |
| 77.95 | 0.0058 | 7.9 | 8.0 | 7.8 | 7.9 | 7.2 | 7.4 |
| 79.02 | 0.0296 | 40.3 | 40.8 | 39.6 | 40.3 | 36.7 | 37.9 |
| 82.92 | 0.0003 | 0.3 | 0.3 | 0.3 | 0.3 | 0.3 | 0.3 |
| Sum | 0.0943 | 123.5 | 125.4 | 118.1 | 118.7 | 102.3 | 101.4 |

Both edges move into the gap, so its shift is minus their sum. A band isn't parabolic over the whole sphere, so the sum is repeated with every mass halved and doubled, and the larger change is its error bar.

| T (K) | Shift of the gap (meV) | With the masses halved | Doubled | Error bar |
| --- | --- | --- | --- | --- |
| 0 | −249.0 | −225.5 | −265.3 | 23.4 |
| 300 | −236.8 | −222.0 | −251.4 | 14.8 |
| 600 | −203.7 | −197.7 | −224.3 | 20.6 |

Fröhlich's coupling constant, the sum of s e²k/2ħω averaged over directions, is 5.89 for holes and 6.07 for electrons with these masses. The carriers' calculation uses its own bands' thermally averaged masses and one effective phonon, so its constants differ.

### Thermal expansion

The expansion hasn't been calculated up to these temperatures, so the shifts are at a fixed lattice.

### Error bars and the sum

The sampling error is the standard error over the patterns. The error from the choice of levels is the difference from the wide groups' mean shifts, of −50.9 meV at 0 K, −173.0 meV at 300 K and −388.3 meV at 600 K. The error from the size is the difference between the two supercells' wide groups at 300 K, |−173.0 − (−111.9)| = 61.1 meV, or that difference's standard error of 47.8 meV if it is more. It includes the smaller supercell's sampling noise and its coarser sum over the electrons' wave vectors, and tests no direction in which the two are equally long. At another temperature it is multiplied by the ratio of the wide groups' shifts, capped at 2. The error from the amplitudes is the shift times |1/√r − 1| at 0 K, and times |1/r − 1| above.

| T (K) | Sampling (meV) | Choice of levels (meV) | Supercell's size, by the wider groups (meV) | Amplitudes (meV) | In quadrature (meV) | DFT's restoring work over the harmonic one |
| --- | --- | --- | --- | --- | --- | --- |
| 0 | 19.3 | 103.6 | 18.0 | 1.1 | 106.9 | 1.01 |
| 300 | 41.5 | 164.6 | 61.1 | 32.6 | 183.4 | 1.11 |
| 600 | 94.3 | 237.9 | 122.2 | 119.8 | 307.8 | 1.24 |

The parts add up as follows, and their bars in quadrature.

| T (K) | In the supercell (meV) | By longer polar waves (meV) | In all (meV) |
| --- | --- | --- | --- |
| 0 | −155 ± 107 | −249 ± 23 | −404 ± 109 |
| 300 | −338 ± 183 | −237 ± 15 | −575 ± 184 |
| 600 | −626 ± 308 | −204 ± 21 | −830 ± 309 |

Between 300 and 600 K the slope is (−830 − (−575))/300 = −0.850 meV/K. The patterns' own slopes in the supercell are −1.305, −0.881 and −0.701 meV/K, with a standard error of 0.179. The errors from the levels, the size and the amplitudes change between those temperatures by 0.244, 0.204 and 0.291 meV/K, and all four in quadrature give ±0.467 meV/K.

If one phonon of energy E did it all, the supercell's shift would be A coth(E/2kT). A least-squares fit to the three temperatures gives A = −155.6 meV and E = 26.2 meV, and misses by at most 4.2 meV. Fitted one at a time, the patterns give 25.3, 23.6 and 30.9 meV, a standard error of 2.2. Fitted in the same way, the wider groups of levels give 13.3. The supercell's mean phonon has 32.0 meV.

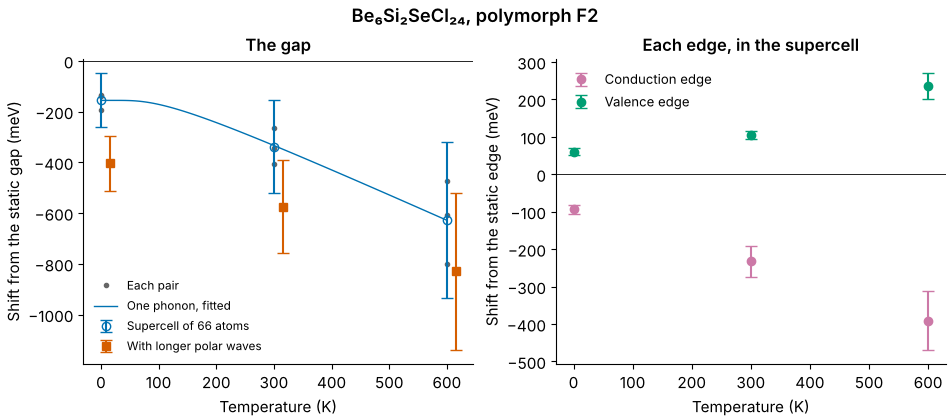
The gap's shift from its value with the atoms at rest, with its error bars (left), and each edge's shift in the main supercell, with its standard error (right). Points of one temperature are set a little apart.

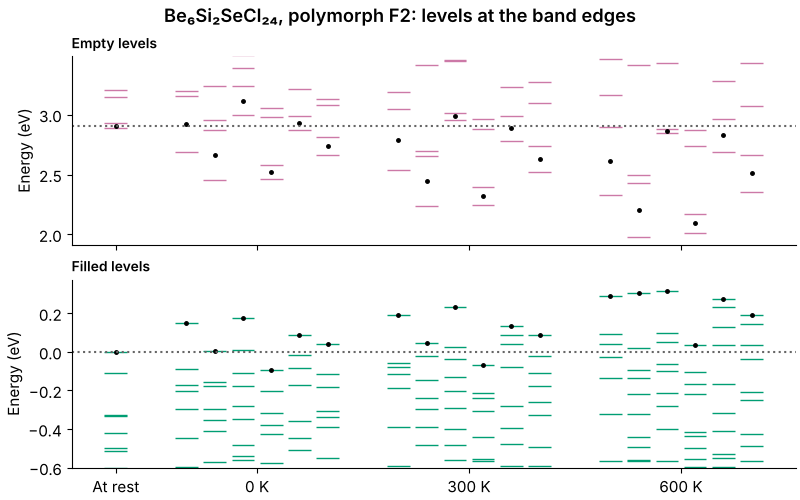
The levels at each band edge's wave vector in the main supercell, at rest and in each displaced arrangement that is used, measured from the highest filled level at rest. Black dots are the means that stand for the edges, and the dotted lines are those at rest.

### Limits

No bar covers the functional's error in the coupling. Self-trapping and spin–orbit coupling are left out. Each edge is followed at one wave vector, and another may pass it.

Fröhlich's coupling constant is 5.9 for holes and 6.1 for electrons, from the masses at the very edges and summed over all polar phonons (thermally averaged masses and one effective phonon, as used for mobility, give other values). The longer polar waves are taken only to lowest order, which no bar covers.

The longer polar waves' part is for a free electron and a free hole, and would be smaller for a bound pair. Its bar is from halving and doubling the masses.

Thermal expansion is left out.

### Wall time and hardware

Phonons by finite displacements in PET-MAD, supercells of 66 and 33 atoms: 97 s of wall time on 16 virtual x86-64 CPUs (AMD EPYC), loading included

## NMR shieldings of Be6Si2SeCl24, polymorph F2

A magnetic field drives currents in the electrons, whose own field at a nucleus is −σB. The shielding tensor σ has principal values σ₁₁ ≤ σ₂₂ ≤ σ₃₃. Their mean is the isotropic shielding, which places a line under fast spinning. The span σ₃₃ − σ₁₁ and the skew, 3(mean − σ₂₂)/span, give the shape of a powder's line at rest. A spectrum shows shifts and not shieldings, δ = σ(reference) − σ, so each reference here is calculated too.

VASP finds the currents by linear response with gauge-including projectors (GIPAW), at a cutoff of 600 eV and with scalar relativity. It has that response neither for hybrids nor with the kinetic-energy density, so the functional is r²SCAN-L, the form of r²SCAN that takes the density's Laplacian in its place, on the structures as r²SCAN+rVV10 relaxed them. Its gaps are too narrow, which tends to stretch the differences between sites. The k-meshes are moved off Γ, which makes them converge faster, and each crystal is run on two. Their difference is the error bar, which leaves out the functional's error, vibrations and spin–orbit coupling. That last omission matters at and beside Se.

VASP lists each atom's tensor without and with the field of the sample's own magnetisation. The first is used here, and that field is added for a sphere from the valence electrons' susceptibility, since spherical cores add nothing to another nucleus's isotropic shielding. VASP has two approximations to that susceptibility, and this is the one called vGv, whereas its own second column takes pGv. The tensors are then averaged over the crystal's symmetry, of which VASP may use only a part.

Ordering of polymorph F2: F2-1, P1, 33 atoms, standing for orderings with 100% of the polymorph's weight at 300 K.

For reference, BeCl2, SiCl4 and SeCl4 are relaxed in the same way and put through the same calculation. They made up the lowest mixture of competing phases at 0 K in the learned potential of the structure search. DFT may favour another mixture, so a sample that split could hold other phases, with other spectra.

### Be6Si2SeCl24, polymorph F2, ordering F2-1

Within 0.02 Å its space group is P1, and its cell of 33 atoms has these vectors in Å, which fix x, y and z: a₁ = (6.1287, 0.0000, 0.0000); a₂ = (1.7307, 9.4142, 0.0000); a₃ = (0.5956, 3.1059, 13.8293). Each atom's number in VASP's tables for this cell (a supercell has its own), its site and its fractional coordinates are:

```
  1 Be1   0.41897 0.50082 0.88473
  2 Be2   0.25169 0.50040 0.71896
  3 Be3   0.08320 0.49618 0.55134
  4 Be4   0.91780 0.49506 0.38522
  5 Be5   0.75434 0.49573 0.21823
  6 Be6   0.58841 0.49697 0.05109
  7 Si1   0.07397 0.99708 0.03891
  8 Si2   0.40899 0.99477 0.37238
  9 Cl1   0.53493 0.65873 0.93099
 10 Cl2   0.47343 0.33748 0.00498
 11 Cl3   0.09808 0.54983 0.83967
 12 Cl4   0.57117 0.45078 0.76320
 13 Cl5   0.17878 0.91900 0.75468
 14 Cl6   0.89863 0.04587 0.15487
 15 Cl7   0.67845 0.83198 0.66949
 16 Cl8   0.01823 0.17069 0.92626
 17 Cl9   0.19216 0.65791 0.59672
 18 Cl10  0.13396 0.33727 0.67578
 19 Cl11  0.76458 0.55055 0.50494
 20 Cl12  0.23703 0.44001 0.43294
 21 Cl13  0.31372 0.82193 0.33660
 22 Cl14  0.71237 0.17855 0.59124
 23 Cl15  0.22092 0.04164 0.48678
 24 Cl16  0.58573 0.05756 0.81865
 25 Cl17  0.86865 0.65594 0.26364
 26 Cl18  0.80401 0.33559 0.33940
 27 Cl19  0.43466 0.54888 0.17172
 28 Cl20  0.90778 0.44326 0.09790
 29 Cl21  0.97491 0.82407 0.00486
 30 Cl22  0.35759 0.16953 0.26069
 31 Cl23  0.40115 0.94860 0.07043
 32 Cl24  0.73269 0.94679 0.40818
 33 Se1   0.47004 0.03434 0.68250
```

| Site | Atoms in the cell | Neighbours (within 1.2 times either atom's nearest, as they are or scaled by covalent radii, with no atom but hydrogen between; a cation among anions lists only those) |
| --- | --- | --- |
| Be1 | 1 | 4 Cl at 2.02–2.04 Å |
| Be2 | 1 | 4 Cl at 2.02–2.05 Å |
| Be3 | 1 | 4 Cl at 2.02–2.05 Å |
| Be4 | 1 | 4 Cl at 2.03–2.04 Å |
| Be5 | 1 | 4 Cl at 2.02–2.03 Å |
| Be6 | 1 | 4 Cl at 2.02–2.03 Å |
| Si1 | 1 | 4 Cl at 2.02 Å |
| Si2 | 1 | 4 Cl at 2.01–2.04 Å |
| Cl1 | 1 | 2 Be at 2.02 Å |
| Cl2 | 1 | 2 Be at 2.03 Å |
| Cl3 | 1 | 2 Be at 2.03–2.03 Å |
| Cl4 | 1 | 2 Be at 2.02–2.04 Å |
| Cl5 | 1 | 1 Se at 2.35 Å |
| Cl6 | 1 | 1 Si at 2.02 Å |
| Cl7 | 1 | 1 Se at 2.16 Å |
| Cl8 | 1 | 1 Si at 2.02 Å |
| Cl9 | 1 | 2 Be at 2.03 Å |
| Cl10 | 1 | 2 Be at 2.05 Å |
| Cl11 | 1 | 2 Be at 2.03–2.03 Å |
| Cl12 | 1 | 2 Be at 2.02–2.04 Å |
| Cl13 | 1 | 1 Si at 2.02 Å |
| Cl14 | 1 | 1 Se at 2.36 Å |
| Cl15 | 1 | 1 Si at 2.04 Å |
| Cl16 | 1 | 1 Se at 2.16 Å |
| Cl17 | 1 | 2 Be at 2.03 Å |
| Cl18 | 1 | 2 Be at 2.02 Å |
| Cl19 | 1 | 2 Be at 2.03 Å |
| Cl20 | 1 | 2 Be at 2.03 Å |
| Cl21 | 1 | 1 Si at 2.02 Å |
| Cl22 | 1 | 1 Si at 2.02 Å |
| Cl23 | 1 | 1 Si at 2.02 Å |
| Cl24 | 1 | 1 Si at 2.01 Å |
| Se1 | 1 | 4 Cl at 2.16–2.36 Å |

The main mesh makes the crystal repeat after at least 18.4 Å, with 12 k-points. On it r²SCAN-L's least direct gap is 2.70 eV. VASP's susceptibility, in 10⁻⁶ cm³ per mole of cells, and its tensors, in ppm, are:

```
Approximate magnetic susceptibility, vGv (10^-6 cm^3/mole)
     1       -449.532072         -2.358727          5.328199
     2         -2.361369       -451.719222         -0.116649
     3          5.547704          0.171384       -444.834856

CSA tensor (J. Mason, Solid State Nucl. Magn. Reson. 2, 285 (1993))
  for chemical shielding  (including the isotropic core contribution)
  BDIR labels direction of applied magnetic field (i.e. B0)
  For BDIR==1, B0 along x-axis, etc.
  Induced field listed along cartesian directions for each BDIR
 ------------------------------------------------------------------------------------------
                 EXCLUDING G=0 CONTRIBUTION              INCLUDING G=0 CONTRIBUTION
 ------------------------------------------------------------------------------------------
  ion  BDIR            X           Y           Z                X           Y           Z
          (   iso_shield        span        skew ) (   iso_shield        span        skew )
 ------------------------------------------------------------------------------------------
    1     1      94.3531      0.6278      1.3647         104.0761      0.6498      1.3004
          2       0.5469     93.8439      0.7360           0.5902    103.5816      0.7175
          3       1.4801      0.8529     96.0072           1.3969      0.8310    105.6420
          (      94.7348      3.6862      0.8823 ) (     104.4333      3.5821      0.8386 )
    2     1      94.5544     -0.2705      1.1718         104.2774     -0.2486      1.1075
          2      -0.3597     92.8478      0.0405          -0.3164    102.5856      0.0220
          3       1.2042      0.2863     96.8705           1.1209      0.2645    106.5053
          (      94.7576      4.6202      0.3948 ) (     104.4561      4.4580      0.3795 )
    3     1      94.9551      0.3337      1.0779         104.6781      0.3556      1.0136
          2       0.2836     93.3844      1.3990           0.3269    103.1221      1.3806
          3       0.8180      1.2496     96.1590           0.7347      1.2277    105.7938
          (      94.8329      4.2908      0.2293 ) (     104.5314      4.1589      0.2006 )
    4     1      94.5988      0.3549      1.0965         104.3218      0.3768      1.0322
          2       0.4042     94.1216      0.6675           0.4475    103.8593      0.6491
          3       1.0126      0.5920     95.9938           0.9293      0.5701    105.6286
          (      94.9048      2.8569      0.9063 ) (     104.6033      2.7511      0.8478 )
    5     1      94.4277      0.2311      1.0025         104.1506      0.2530      0.9382
          2       0.1914     93.7431      0.4595           0.2347    103.4808      0.4411
          3       1.0379      0.4343     96.1492           0.9546      0.4124    105.7840
          (      94.7733      3.0451      0.8075 ) (     104.4718      2.9122      0.7714 )
    6     1      94.3885      0.1589      1.1552         104.1115      0.1808      1.0909
          2       0.1660     93.8109      0.2780           0.2093    103.5486      0.2595
          3       1.2694      0.3011     96.0379           1.1861      0.2793    105.6727
          (      94.7457      2.9726      0.9794 ) (     104.4442      2.8479      0.9344 )
    7     1     305.3403      0.1053      1.4019         315.0633      0.1273      1.3376
          2      -0.3284    305.4219      0.0433          -0.2851    315.1596      0.0249
          3       1.3012     -0.3065    304.5148           1.2179     -0.3283    314.1496
          (     305.0923      2.8569     -0.3157 ) (     314.7908      2.7450     -0.3762 )
    8     1     308.2024      2.3411      5.1218         317.9254      2.3630      5.0575
          2       0.7891    306.8432     -4.1150           0.8324    316.5809     -4.1335
          3       4.3553     -4.9902    301.0276           4.2720     -5.0120    310.6625
          (     305.3577     14.2823     -0.7340 ) (     315.0563     14.2231     -0.7538 )
    9     1     876.0154     -7.5567    -13.5368         885.7384     -7.5348    -13.6011
          2      -5.1720    883.3184     -6.2101          -5.1287    893.0561     -6.2286
          3     -12.0785     -4.9577    851.7415         -12.1618     -4.9796    861.3763
          (     870.3584     42.4110     -0.6291 ) (     880.0569     42.5191     -0.6341 )
   10     1     876.3127     -3.2730    -16.9012         886.0357     -3.2511    -16.9655
          2      -3.5318    881.9416     -6.4869          -3.4885    891.6793     -6.5053
          3     -18.3169     -6.0440    849.6309         -18.4002     -6.0659    859.2657
          (     869.2951     45.4186     -0.9125 ) (     878.9936     45.5770     -0.9123 )
   11     1     872.3069     -3.5164    -22.5467         882.0299     -3.4944    -22.6110
          2      -2.2400    881.5493     -8.1751          -2.1966    891.2870     -8.1936
          3     -21.7655     -8.3298    844.7365         -21.8487     -8.3517    854.3713
          (     866.1976     54.5310     -0.8772 ) (     875.8961     54.7250     -0.8746 )
   12     1     879.5855     -2.5884    -20.4998         889.3085     -2.5664    -20.5641
          2      -4.9738    886.3873     -6.7618          -4.9305    896.1250     -6.7802
          3     -19.8819     -5.4092    855.4633         -19.9651     -5.4311    865.0981
          (     873.8120     48.2371     -0.8539 ) (     883.5105     48.3999     -0.8536 )
   13     1     530.6632    165.5202   -190.2851         540.3862    165.5422   -190.3494
          2     109.6095    173.3706    -10.9959         109.6528    183.1083    -11.0144
          3    -114.6374     -6.2297    159.6087        -114.7206     -6.2515    169.2435
          (     287.8808    544.3711      0.7090 ) (     297.5793    544.5115      0.7089 )
   14     1     665.9115    -45.3641    -99.8810         675.6345    -45.3422    -99.9453
          2     -45.6531    654.6548     87.5926         -45.6098    664.3925     87.5741
          3     -97.6809     87.9955    777.0847         -97.7642     87.9736    786.7195
          (     699.2170    273.6742      0.9294 ) (     708.9155    273.7372      0.9285 )
   15     1      58.2856   -246.0568    -69.0786          68.0086   -246.0348    -69.1429
          2    -255.1669    576.8460    119.4632        -255.1236    586.5837    119.4448
          3     -78.3290    127.1123    -43.8856         -78.4123    127.0905    -34.2508
          (     197.0820    787.7799      0.8691 ) (     206.7805    787.9002      0.8686 )
   16     1     616.6753     -7.4209     11.9221         626.3983     -7.3990     11.8578
          2      -7.7534    719.3020   -132.8866          -7.7100    729.0397   -132.9051
          3      13.5054   -129.1545    761.4306          13.4221   -129.1763    771.0654
          (     699.1360    266.9206      0.9284 ) (     708.8345    266.9211      0.9282 )
   17     1     868.4312     -0.1644    -11.8356         878.1542     -0.1424    -11.8998
          2      -2.4507    869.9537     -6.2297          -2.4073    879.6914     -6.2481
          3     -13.5539     -8.9777    843.2040         -13.6372     -8.9996    852.8388
          (     860.5296     38.4062     -0.7947 ) (     870.2281     38.5971     -0.7913 )
   18     1     848.8219    -12.6767    -10.5809         858.5449    -12.6548    -10.6452
          2     -13.4290    874.6970     -2.5482         -13.3856    884.4347     -2.5667
          3      -7.8540     -6.2322    835.2167          -7.9373     -6.2541    844.8515
          (     852.9119     51.8319      0.1523 ) (     862.6104     51.9438      0.1471 )
   19     1     873.7496     -1.7927    -16.0520         883.4726     -1.7708    -16.1163
          2      -1.4337    877.6499    -11.8335          -1.3904    887.3876    -11.8520
          3     -17.4537    -12.8043    842.2060         -17.5369    -12.8262    851.8408
          (     864.5352     52.3436     -0.7482 ) (     874.2337     52.5312     -0.7458 )
   20     1     879.8689     -3.6430    -17.1698         889.5919     -3.6211    -17.2341
          2      -5.1903    885.7877    -10.2149          -5.1470    895.5254    -10.2333
          3     -15.3317     -9.8392    854.7149         -15.4149     -9.8611    864.3497
          (     873.4572     44.9560     -0.9471 ) (     883.1557     45.1212     -0.9457 )
   21     1     665.0602    101.9272     25.3880         674.7832    101.9492     25.3237
          2     101.2981    808.4590     60.4505         101.3414    818.1967     60.4321
          3      22.0367     57.3672    626.7261          21.9534     57.3453    636.3609
          (     700.0818    271.4387      0.9127 ) (     709.7803    271.5444      0.9118 )
   22     1     264.5559    129.6577   -151.2976         274.2789    129.6797   -151.3619
          2     196.1643    304.1936   -143.3030         196.2076    313.9313   -143.3215
          3    -230.8586   -142.8755    346.4918        -230.9419   -142.8974    356.1266
          (     305.0804    542.6028      0.6876 ) (     314.7789    542.7379      0.6876 )
   23     1     661.9914    -45.8987    -97.6405         671.7144    -45.8767    -97.7048
          2     -43.9808    643.9123     82.3635         -43.9375    653.6500     82.3451
          3     -86.0064     80.1974    755.9592         -86.0897     80.1755    765.5940
          (     687.2876    252.9781      0.9364 ) (     696.9861    253.0001      0.9361 )
   24     1      27.4880    112.8887    198.9572          37.2110    112.9106    198.8929
          2     126.8648     42.9998    255.8624         126.9081     52.7375    255.8440
          3     198.6387    242.6301    502.6046         198.5555    242.6083    512.2394
          (     191.0308    780.2708      0.8503 ) (     200.7293    780.1914      0.8500 )
   25     1     879.7870     -3.3096    -16.5824         889.5100     -3.2877    -16.6467
          2      -2.9931    881.5997     -8.9140          -2.9498    891.3374     -8.9325
          3     -16.1226     -9.1961    852.6709         -16.2059     -9.2179    862.3057
          (     871.3525     45.0698     -0.8209 ) (     881.0511     45.2511     -0.8187 )
   26     1     874.4755     -1.3099    -17.4149         884.1985     -1.2880    -17.4792
          2      -1.9629    877.7259     -7.7478          -1.9196    887.4636     -7.7663
          3     -17.3788     -7.5278    852.1599         -17.4620     -7.5497    861.7947
          (     868.1204     43.7282     -0.7055 ) (     877.8189     43.9169     -0.7034 )
   27     1     880.1616     -3.3490    -16.3163         889.8846     -3.3270    -16.3806
          2      -3.9698    883.6597     -5.6958          -3.9265    893.3974     -5.7142
          3     -16.5709     -6.6625    856.2128         -16.6542     -6.6843    865.8476
          (     873.3447     42.1216     -0.8289 ) (     883.0432     42.2791     -0.8290 )
   28     1     882.3468     -2.4774    -16.1813         892.0698     -2.4554    -16.2456
          2      -3.2942    884.3337     -5.5173          -3.2509    894.0714     -5.5358
          3     -15.4999     -5.1880    853.9341         -15.5832     -5.2099    863.5689
          (     873.5382     43.5608     -0.8061 ) (     883.2367     43.7193     -0.8063 )
   29     1     669.6788    107.0225     26.4444         679.4017    107.0444     26.3801
          2     105.7101    801.2670     53.4604         105.7534    811.0047     53.4419
          3      25.7342     50.3042    623.0050          25.6509     50.2823    632.6398
          (     697.9836    266.4002      0.9634 ) (     707.6821    266.5085      0.9625 )
   30     1     617.1264     -6.8229      4.1716         626.8494     -6.8009      4.1073
          2      -8.8146    720.1069   -134.3417          -8.7713    729.8446   -134.3601
          3       4.4848   -130.7830    767.1679           4.4016   -130.8049    776.8027
          (     701.4671    270.6801      0.9250 ) (     711.1656    270.7042      0.9245 )
   31     1     859.0530    -44.0952     53.6637         868.7759    -44.0732     53.5994
          2     -41.9580    623.4012    -13.6697         -41.9147    633.1389    -13.6882
          3      51.1815    -15.2651    628.2365          51.0982    -15.2870    637.8713
          (     703.5636    267.2469      0.9250 ) (     713.2621    267.2546      0.9244 )
   32     1     853.4555    -38.8466     63.6283         863.1785    -38.8246     63.5640
          2     -35.7347    624.8619    -15.5261         -35.6914    634.5996    -15.5445
          3      63.4243    -18.6633    632.4014          63.3410    -18.6852    642.0362
          (     703.5729    266.9649      0.8956 ) (     713.2714    266.9738      0.8949 )
   33     1     145.4945     -8.2263     14.1413         155.2175     -8.2044     14.0770
          2     -35.0349    214.6322     54.6874         -34.9916    224.3700     54.6690
          3      29.1881     43.2579    198.8645          29.1048     43.2361    208.4993
          (     186.3304    136.1847      0.0875 ) (     196.0289    136.0719      0.0891 )
```

The susceptibility's mean is -448.7. For a cell of 797.9 Å³ that is -0.934×10⁻⁶ by volume, so the sample's own field adds −(8π/3) × (-0.934) = 7.82 ppm. Atom 1's tensor without that term has the diagonal 94.35, 93.84, 96.01, whose mean is 94.73. With the term, and averaged over like atoms, Be1 has 102.56 ppm. Like atoms differ by at most 0.00 ppm before they are averaged.

| Site | σ₁₁ | σ₂₂ | σ₃₃ | Isotropic |
| --- | --- | --- | --- | --- |
| Be1 | 101.3 | 101.6 | 104.8 | 102.6 |
| Be2 | 100.6 | 102.0 | 105.1 | 102.6 |
| Be3 | 100.7 | 102.4 | 104.9 | 102.7 |
| Be4 | 101.7 | 102.0 | 104.5 | 102.7 |
| Be5 | 101.5 | 101.9 | 104.4 | 102.6 |
| Be6 | 101.6 | 101.7 | 104.4 | 102.6 |
| Si1 | 311.4 | 313.3 | 314.1 | 312.9 |
| Si2 | 304.3 | 316.8 | 318.5 | 313.2 |
| Cl1 | 852.4 | 887.2 | 894.9 | 878.2 |
| Cl2 | 847.4 | 891.0 | 893.0 | 877.1 |
| Cl3 | 838.7 | 890.0 | 893.4 | 874.0 |
| Cl4 | 850.5 | 895.4 | 899.0 | 881.6 |
| Cl5 | 87.7 | 167.1 | 632.3 | 295.7 |
| Cl6 | 612.5 | 622.3 | 886.3 | 707.0 |
| Cl7 | -75.0 | -23.2 | 712.9 | 204.9 |
| Cl8 | 614.8 | 624.4 | 881.7 | 707.0 |
| Cl9 | 844.0 | 878.5 | 882.6 | 868.4 |
| Cl10 | 836.0 | 858.2 | 888.0 | 860.7 |
| Cl11 | 839.6 | 885.4 | 892.1 | 872.4 |
| Cl12 | 851.6 | 895.5 | 896.7 | 881.3 |
| Cl13 | 613.4 | 625.4 | 885.0 | 707.9 |
| Cl14 | 103.7 | 188.5 | 646.5 | 312.9 |
| Cl15 | 608.1 | 616.2 | 861.1 | 695.1 |
| Cl16 | -80.7 | -22.2 | 699.5 | 198.9 |
| Cl17 | 850.4 | 891.5 | 895.6 | 879.2 |
| Cl18 | 848.8 | 886.2 | 892.8 | 875.9 |
| Cl19 | 854.2 | 892.9 | 896.5 | 881.2 |
| Cl20 | 853.6 | 893.1 | 897.4 | 881.4 |
| Cl21 | 615.3 | 620.3 | 881.8 | 705.8 |
| Cl22 | 615.7 | 625.9 | 886.3 | 709.3 |
| Cl23 | 619.0 | 629.0 | 886.2 | 711.4 |
| Cl24 | 617.8 | 631.8 | 884.7 | 711.4 |
| Se1 | 128.1 | 190.1 | 264.2 | 194.2 |

The coarser mesh makes the crystal repeat after at least 12.3 Å, with 4 k-points. On it r²SCAN-L's least direct gap is 2.72 eV. VASP's susceptibility, in 10⁻⁶ cm³ per mole of cells, and its tensors, in ppm, are:

```
Approximate magnetic susceptibility, vGv (10^-6 cm^3/mole)
     1       -449.533274         -1.170869          5.278619
     2         -2.271943       -452.313332          2.973300
     3          5.517206          3.215199       -444.291922

CSA tensor (J. Mason, Solid State Nucl. Magn. Reson. 2, 285 (1993))
  for chemical shielding  (including the isotropic core contribution)
  BDIR labels direction of applied magnetic field (i.e. B0)
  For BDIR==1, B0 along x-axis, etc.
  Induced field listed along cartesian directions for each BDIR
 ------------------------------------------------------------------------------------------
                 EXCLUDING G=0 CONTRIBUTION              INCLUDING G=0 CONTRIBUTION
 ------------------------------------------------------------------------------------------
  ion  BDIR            X           Y           Z                X           Y           Z
          (   iso_shield        span        skew ) (   iso_shield        span        skew )
 ------------------------------------------------------------------------------------------
    1     1      94.3541      0.6366      1.3731         104.0742      0.6341      1.3114
          2       0.6021     93.8677      0.7930           0.6420    103.5979      0.7346
          3       1.4441      0.8188     95.9323           1.3622      0.7511    105.5348
          (      94.7180      3.6574      0.8670 ) (     104.4023      3.5108      0.8156 )
    2     1      94.5155     -0.2869      1.1973         104.2357     -0.2894      1.1356
          2      -0.2822     92.9515      0.0828          -0.2424    102.6817      0.0244
          3       1.1670      0.2040     96.8835           1.0852      0.1364    106.4860
          (      94.7835      4.5083      0.4460 ) (     104.4678      4.3260      0.4314 )
    3     1      94.9094      0.3399      1.0647         104.6295      0.3374      1.0029
          2       0.3455     93.4356      1.5041           0.3854    103.1658      1.4457
          3       0.7920      1.2404     96.0109           0.7102      1.1727    105.6135
          (      94.7853      4.2195      0.2336 ) (     104.4696      4.0193      0.2052 )
    4     1      94.5684      0.3463      1.1021         104.2885      0.3438      1.0404
          2       0.4769     94.1432      0.6561           0.5168    103.8734      0.5977
          3       0.9607      0.5422     95.9940           0.8789      0.4746    105.5965
          (      94.9019      2.8446      0.8688 ) (     104.5861      2.6938      0.8012 )
    5     1      94.4102      0.2146      1.0046         104.1303      0.2121      0.9429
          2       0.2511     93.7792      0.5152           0.2910    103.5094      0.4568
          3       1.0029      0.4168     96.1167           0.9210      0.3491    105.7192
          (      94.7687      2.9899      0.8245 ) (     104.4530      2.8154      0.7893 )
    6     1      94.4718      0.1801      1.1995         104.1919      0.1775      1.1378
          2       0.2579     93.8811      0.2944           0.2978    103.6112      0.2360
          3       1.2195      0.2520     96.0629           1.1376      0.1843    105.6654
          (      94.8052      2.9900      0.9151 ) (     104.4895      2.8489      0.8487 )
    7     1     305.3690      0.0359      1.4933         315.0891      0.0334      1.4315
          2      -0.1846    305.3088      0.1880          -0.1448    315.0390      0.1296
          3       1.0615     -0.2036    304.3000           0.9797     -0.2712    313.9025
          (     304.9926      2.7748     -0.3374 ) (     314.6769      2.6967     -0.3935 )
    8     1     307.8887      2.2735      5.4421         317.6089      2.2710      5.3804
          2       0.7211    305.4581     -4.0325           0.7609    315.1883     -4.0909
          3       4.2368     -4.3264    300.0913           4.1549     -4.3941    309.6938
          (     304.4794     14.5066     -0.6059 ) (     314.1636     14.5091     -0.6248 )
    9     1     878.6875     -9.9918    -13.2808         888.4076     -9.9943    -13.3425
          2      -5.9418    897.4886    -16.9085          -5.9020    907.2188    -16.9668
          3     -12.0134    -17.3501    865.3957         -12.0952    -17.4178    874.9982
          (     880.5239     54.8846     -0.3077 ) (     890.2082     55.0708     -0.3100 )
   10     1     872.2186     -7.0296    -18.1598         881.9388     -7.0322    -18.2215
          2      -3.2691    894.1973    -11.7243          -3.2292    903.9275    -11.7827
          3     -18.7910    -14.4122    856.5882         -18.8728    -14.4798    866.1907
          (     874.3347     57.5170     -0.4987 ) (     884.0190     57.7144     -0.4996 )
   11     1     873.1716     -3.5857    -22.6738         882.8918     -3.5882    -22.7355
          2      -1.9866    887.8926    -10.5527          -1.9467    897.6228    -10.6111
          3     -21.3074    -10.8341    849.6024         -21.3893    -10.9017    859.2049
          (     870.2222     57.3858     -0.7527 ) (     879.9065     57.6088     -0.7512 )
   12     1     879.9419     -3.1217    -20.6838         889.6621     -3.1242    -20.7455
          2      -6.5033    892.3482     -8.9533          -6.4634    902.0784     -9.0116
          3     -18.5403     -8.0327    860.3143         -18.6221     -8.1004    869.9168
          (     877.5348     48.3235     -0.8983 ) (     887.2191     48.5186     -0.8980 )
   13     1     531.6722    165.3068   -190.3414         541.3924    165.3043   -190.4031
          2     111.3518    169.0794    -15.1685         111.3917    178.8096    -15.2268
          3    -114.4517    -12.1613    160.1386        -114.5335    -12.2290    169.7411
          (     286.9634    543.2573      0.7462 ) (     296.6477    543.3674      0.7464 )
   14     1     667.5726    -45.3215    -99.9539         677.2928    -45.3240   -100.0156
          2     -44.8967    669.4348     75.9586         -44.8569    679.1650     75.9002
          3     -98.0269     77.0036    788.1060         -98.1087     76.9359    797.7085
          (     708.3711    269.1862      0.8475 ) (     718.0554    269.2042      0.8465 )
   15     1      57.7553   -247.1849    -67.2491          67.4755   -247.1874    -67.3108
          2    -253.0155    587.4360    109.8549        -252.9757    597.1661    109.7966
          3     -80.6001    111.4997    -25.2457         -80.6819    111.4321    -15.6431
          (     206.6485    782.5137      0.8590 ) (     216.3328    782.6378      0.8585 )
   16     1     618.1518    -12.6592     11.6034         627.8720    -12.6618     11.5417
          2      -8.9939    735.2228   -140.7762          -8.9540    744.9530   -140.8345
          3      13.8626   -138.2994    769.2322          13.7808   -138.3671    778.8348
          (     707.5356    282.1737      0.9609 ) (     717.2199    282.2716      0.9601 )
   17     1     870.4096     -3.1203    -10.9266         880.1297     -3.1228    -10.9883
          2      -4.0864    882.8429    -15.1030          -4.0465    892.5731    -15.1614
          3     -12.7601    -20.1068    859.0020         -12.8419    -20.1745    868.6046
          (     870.7515     48.4464     -0.3084 ) (     880.4358     48.6515     -0.3098 )
   18     1     850.2550    -15.8364    -12.4056         859.9751    -15.8389    -12.4674
          2     -14.1586    885.6081    -10.2567         -14.1188    895.3382    -10.3151
          3      -2.5671    -14.8005    832.1012          -2.6489    -14.8682    841.7037
          (     855.9881     68.0874      0.2239 ) (     865.6724     68.2596      0.2195 )
   19     1     874.5796     -2.5194    -17.6825         884.2997     -2.5219    -17.7442
          2       1.5085    882.3042    -16.4653           1.5484    892.0344    -16.5236
          3     -14.0164    -17.1565    843.5316         -14.0982    -17.2241    853.1342
          (     866.8052     58.8211     -0.5595 ) (     876.4894     59.0518     -0.5588 )
   20     1     880.1395     -3.7367    -17.4015         889.8596     -3.7393    -17.4632
          2      -6.1000    891.8360    -11.3914          -6.0601    901.5662    -11.4497
          3     -14.3980    -11.2027    858.7778         -14.4798    -11.2703    868.3803
          (     876.9177     48.3855     -0.7171 ) (     886.6020     48.5842     -0.7177 )
   21     1     654.4834     95.8984     22.5571         664.2036     95.8959     22.4954
          2     108.7799    820.4092     52.4821         108.8198    830.1394     52.4238
          3      21.1299     47.3655    641.9572          21.0481     47.2978    651.5597
          (     705.6166    275.9898      0.8252 ) (     715.3009    275.9862      0.8256 )
   22     1     265.9537    127.8693   -150.0512         275.6739    127.8668   -150.1129
          2     203.4521    323.6965   -149.3846         203.4920    333.4267   -149.4429
          3    -241.8026   -152.7196    359.6351        -241.8845   -152.7873    369.2376
          (     316.4284    561.6407      0.6762 ) (     326.1127    561.7692      0.6764 )
   23     1     661.3272    -45.0678    -95.5919         671.0473    -45.0704    -95.6536
          2     -59.7890    644.1330     84.9176         -59.7492    653.8632     84.8592
          3     -83.7406     72.7256    764.1043         -83.8224     72.6579    773.7068
          (     689.8548    258.3933      0.9012 ) (     699.5391    258.2920      0.9020 )
   24     1      26.7671    113.6321    199.6182          36.4873    113.6296    199.5564
          2     136.2489     53.1746    238.2025         136.2888     62.9048    238.1442
          3     193.9879    233.5964    519.1357         193.9061    233.5287    528.7382
          (     199.6925    782.9866      0.8089 ) (     209.3768    782.8370      0.8087 )
   25     1     881.1832     -7.5706    -17.2466         890.9034     -7.5731    -17.3083
          2      -4.4894    895.5254    -18.3104          -4.4496    905.2556    -18.3688
          3     -15.1336    -20.0538    866.0151         -15.2155    -20.1215    875.6176
          (     880.9079     57.4154     -0.4676 ) (     890.5922     57.6183     -0.4683 )
   26     1     874.2737     -4.0144    -17.0698         883.9938     -4.0169    -17.1315
          2      -4.4799    888.3393    -13.9970          -4.4400    898.0695    -14.0553
          3     -18.7264    -16.6158    858.6088         -18.8082    -16.6834    868.2114
          (     873.7406     53.5832     -0.5638 ) (     883.4249     53.7975     -0.5635 )
   27     1     880.7253     -3.4494    -16.8625         890.4455     -3.4520    -16.9243
          2      -4.5075    889.5586     -9.1020          -4.4677    899.2888     -9.1603
          3     -16.0713     -9.3202    862.1785         -16.1531     -9.3878    871.7810
          (     877.4875     42.6263     -0.8633 ) (     887.1718     42.8474     -0.8611 )
   28     1     883.0969     -2.4831    -16.4451         892.8171     -2.4857    -16.5069
          2      -4.9831    891.1672     -8.1890          -4.9433    900.8974     -8.2474
          3     -14.4449     -7.9047    859.5485         -14.5267     -7.9723    869.1510
          (     877.9375     43.1059     -0.8898 ) (     887.6218     43.3017     -0.8900 )
   29     1     669.9973    104.1917     26.9605         679.7174    104.1892     26.8987
          2     105.1019    811.2468     43.2650         105.1418    820.9770     43.2066
          3      26.0508     41.3993    641.2010          25.9689     41.3316    650.8036
          (     707.4817    263.7143      0.8656 ) (     717.1660    263.6980      0.8662 )
   30     1     617.1472     -7.7168      3.0118         626.8673     -7.7194      2.9501
          2     -11.1726    731.9115   -141.3335         -11.1327    741.6417   -141.3918
          3       4.7014   -138.7764    775.3853           4.6196   -138.8440    784.9878
          (     708.1480    286.5652      0.9264 ) (     717.8323    286.6633      0.9257 )
   31     1     857.8293    -43.3488     53.0385         867.5495    -43.3513     52.9768
          2     -44.0203    621.9615    -14.9565         -43.9805    631.6917    -15.0148
          3      51.9020    -15.6773    630.8662          51.8202    -15.7449    640.4687
          (     703.5523    267.2888      0.9078 ) (     713.2366    267.3393      0.9070 )
   32     1     854.1220    -38.7764     63.6853         863.8422    -38.7790     63.6236
          2     -37.2470    626.8027    -15.4139         -37.2072    636.5329    -15.4722
          3      63.6097    -19.0202    632.6637          63.5278    -19.0878    642.2662
          (     704.5295    267.0932      0.8938 ) (     714.2138    267.1704      0.8925 )
   33     1     143.9017     -7.6328     13.2202         153.6219     -7.6353     13.1585
          2     -34.2445    211.7728     54.4403         -34.2046    221.5030     54.3819
          3      29.9983     41.4734    196.7185          29.9164     41.4058    206.3211
          (     184.1310    133.6442      0.0840 ) (     193.8153    133.4750      0.0849 )
```

The susceptibility's mean is -448.7. For a cell of 797.9 Å³ that is -0.934×10⁻⁶ by volume, so the sample's own field adds −(8π/3) × (-0.934) = 7.82 ppm. Atom 1's tensor without that term has the diagonal 94.35, 93.87, 95.93, whose mean is 94.72. With the term, and averaged over like atoms, Be1 has 102.54 ppm. Like atoms differ by at most 0.00 ppm before they are averaged.

| Site | σ₁₁ | σ₂₂ | σ₃₃ | Isotropic |
| --- | --- | --- | --- | --- |
| Be1 | 101.3 | 101.6 | 104.8 | 102.5 |
| Be2 | 100.8 | 102.0 | 105.1 | 102.6 |
| Be3 | 100.7 | 102.3 | 104.8 | 102.6 |
| Be4 | 101.7 | 102.0 | 104.4 | 102.7 |
| Be5 | 101.6 | 101.9 | 104.4 | 102.6 |
| Be6 | 101.6 | 101.8 | 104.4 | 102.6 |
| Si1 | 311.3 | 313.2 | 314.0 | 312.8 |
| Si2 | 303.6 | 315.3 | 318.0 | 312.3 |
| Cl1 | 858.0 | 894.0 | 913.0 | 888.3 |
| Cl2 | 848.5 | 891.8 | 906.2 | 882.2 |
| Cl3 | 842.0 | 892.5 | 899.7 | 878.0 |
| Cl4 | 853.8 | 899.9 | 902.4 | 885.4 |
| Cl5 | 90.7 | 159.6 | 634.1 | 294.8 |
| Cl6 | 619.5 | 640.2 | 888.8 | 716.2 |
| Cl7 | -64.9 | -9.5 | 717.8 | 214.5 |
| Cl8 | 619.4 | 625.0 | 901.7 | 715.4 |
| Cl9 | 851.7 | 883.6 | 900.4 | 878.6 |
| Cl10 | 832.2 | 858.8 | 900.4 | 863.8 |
| Cl11 | 839.6 | 885.6 | 898.7 | 874.6 |
| Cl12 | 854.6 | 896.4 | 903.2 | 884.7 |
| Cl13 | 613.4 | 637.5 | 889.4 | 713.4 |
| Cl14 | 106.7 | 197.6 | 668.5 | 324.3 |
| Cl15 | 607.4 | 620.0 | 865.7 | 697.7 |
| Cl16 | -78.4 | -3.5 | 704.4 | 207.5 |
| Cl17 | 855.4 | 897.7 | 913.1 | 888.7 |
| Cl18 | 849.6 | 891.7 | 903.4 | 881.6 |
| Cl19 | 857.7 | 897.6 | 900.6 | 885.3 |
| Cl20 | 857.7 | 898.6 | 901.0 | 885.8 |
| Cl21 | 621.5 | 639.2 | 885.2 | 715.3 |
| Cl22 | 616.9 | 627.5 | 903.5 | 716.0 |
| Cl23 | 618.1 | 630.6 | 885.4 | 711.4 |
| Cl24 | 618.5 | 632.9 | 885.6 | 712.4 |
| Se1 | 127.1 | 188.1 | 260.6 | 192.0 |

| Site | Atoms | Isotropic shielding (ppm) | Span (ppm) | Skew |
| --- | --- | --- | --- | --- |
| Be1 | 1 | 102.6 ± <0.1 | 3.6 ± 0.1 | +0.84 |
| Be2 | 1 | 102.6 ± <0.1 | 4.4 ± 0.1 | +0.38 |
| Be3 | 1 | 102.7 ± <0.1 | 4.2 ± 0.2 | +0.20 |
| Be4 | 1 | 102.7 ± <0.1 | 2.7 ± 0.1 | +0.84 |
| Be5 | 1 | 102.6 ± <0.1 | 2.9 ± 0.1 | +0.77 |
| Be6 | 1 | 102.6 ± 0.1 | 2.8 ± <0.1 | +0.93 |
| Si1 | 1 | 312.9 ± 0.1 | 2.7 ± 0.1 | -0.40 |
| Si2 | 1 | 313.2 ± 0.9 | 14.2 ± 0.3 | -0.76 |
| Cl1 | 1 | 878.2 ± 10.2 | 42.5 ± 12.5 | -0.63 |
| Cl2 | 1 | 877.1 ± 5.0 | 45.6 ± 12.1 | -0.91 |
| Cl3 | 1 | 874.0 ± 4.0 | 54.7 ± 2.9 | -0.87 |
| Cl4 | 1 | 881.6 ± 3.7 | 48.4 ± 0.1 | -0.85 |
| Cl5 | 1 | 295.7 ± 0.9 | 544.5 ± 1.2 | +0.71 |
| Cl6 | 1 | 707.0 ± 9.2 | 273.8 ± 4.5 | +0.93 |
| Cl7 | 1 | 204.9 ± 9.6 | 787.9 ± 5.3 | +0.87 |
| Cl8 | 1 | 707.0 ± 8.4 | 266.9 ± 15.4 | +0.93 |
| Cl9 | 1 | 868.4 ± 10.2 | 38.6 ± 10.1 | -0.79 |
| Cl10 | 1 | 860.7 ± 3.1 | 52.0 ± 16.3 | +0.15 |
| Cl11 | 1 | 872.4 ± 2.3 | 52.5 ± 6.5 | -0.75 |
| Cl12 | 1 | 881.3 ± 3.5 | 45.1 ± 3.5 | -0.95 |
| Cl13 | 1 | 707.9 ± 5.5 | 271.6 ± 4.4 | +0.91 |
| Cl14 | 1 | 312.9 ± 11.3 | 542.8 ± 19.0 | +0.69 |
| Cl15 | 1 | 695.1 ± 2.6 | 253.0 ± 5.3 | +0.94 |
| Cl16 | 1 | 198.9 ± 8.7 | 780.2 ± 2.6 | +0.85 |
| Cl17 | 1 | 879.2 ± 9.6 | 45.3 ± 12.4 | -0.82 |
| Cl18 | 1 | 875.9 ± 5.6 | 43.9 ± 9.9 | -0.70 |
| Cl19 | 1 | 881.2 ± 4.1 | 42.3 ± 0.6 | -0.83 |
| Cl20 | 1 | 881.4 ± 4.4 | 43.7 ± 0.4 | -0.81 |
| Cl21 | 1 | 705.8 ± 9.5 | 266.6 ± 2.8 | +0.96 |
| Cl22 | 1 | 709.3 ± 6.7 | 270.7 ± 16.0 | +0.92 |
| Cl23 | 1 | 711.4 ± <0.1 | 267.2 ± 0.1 | +0.92 |
| Cl24 | 1 | 711.4 ± 1.0 | 266.9 ± 0.2 | +0.90 |
| Se1 | 1 | 194.2 ± 2.2 | 136.1 ± 2.6 | +0.09 |

### BeCl2, a competing phase

Within 0.02 Å its space group is I41/acd, and its cell of 48 atoms has these vectors in Å, which fix x, y and z: a₁ = (-10.4624, 0.0000, 0.0000); a₂ = (0.0000, 10.4624, 0.0000); a₃ = (5.2312, -5.2312, -9.0502). Each atom's number in VASP's tables for this cell (a supercell has its own), its site and its fractional coordinates are:

```
  1 Be1   0.68875 0.40736 0.62735
  2 Be1   0.93861 0.21999 0.62735
  3 Be1   0.59264 0.06139 0.37265
  4 Be1   0.15736 0.18861 0.12735
  5 Be1   0.65736 0.43875 0.12735
  6 Be1   0.56125 0.53001 0.87265
  7 Be1   0.31139 0.34264 0.87265
  8 Be1   0.43861 0.90736 0.62735
  9 Be1   0.06125 0.84264 0.87265
 10 Be1   0.46999 0.68861 0.12735
 11 Be1   0.78001 0.31125 0.37265
 12 Be1   0.18875 0.71999 0.62735
 13 Be1   0.96999 0.93875 0.12735
 14 Be1   0.81139 0.03001 0.87265
 15 Be1   0.28001 0.56139 0.37265
 16 Be1   0.09264 0.81125 0.37265
 17 Cl1   0.42705 0.87500 0.25000
 18 Cl1   0.32295 0.37500 0.25000
 19 Cl2   0.11947 0.61947 0.23895
 20 Cl3   0.27675 0.53049 0.00136
 21 Cl3   0.72087 0.47461 0.50136
 22 Cl2   0.13053 0.13053 0.26105
 23 Cl3   0.72461 0.47087 0.00136
 24 Cl3   0.77675 0.97087 0.00136
 25 Cl1   0.62500 0.57295 0.75000
 26 Cl2   0.86947 0.86947 0.73895
 27 Cl3   0.52539 0.21951 0.49863
 28 Cl3   0.47325 0.71951 0.49864
 29 Cl1   0.92705 0.87500 0.25000
 30 Cl2   0.88053 0.38053 0.76105
 31 Cl1   0.62500 0.07295 0.75000
 32 Cl3   0.02913 0.77539 0.99864
 33 Cl2   0.63053 0.63053 0.26105
 34 Cl3   0.28049 0.97461 0.50136
 35 Cl3   0.96951 0.22325 0.99864
 36 Cl3   0.97325 0.27913 0.49863
 37 Cl3   0.52913 0.72325 0.99864
 38 Cl1   0.12500 0.17705 0.75000
 39 Cl1   0.82295 0.37500 0.25000
 40 Cl3   0.22087 0.52675 0.50136
 41 Cl3   0.22461 0.03049 0.00136
 42 Cl3   0.78049 0.02675 0.50136
 43 Cl2   0.38053 0.88053 0.76105
 44 Cl3   0.02539 0.77913 0.49863
 45 Cl3   0.46951 0.27539 0.99864
 46 Cl2   0.61947 0.11947 0.23895
 47 Cl1   0.12500 0.67705 0.75000
 48 Cl2   0.36947 0.36947 0.73895
```

| Site | Atoms in the cell | Neighbours (within 1.2 times either atom's nearest, as they are or scaled by covalent radii, with no atom but hydrogen between; a cation among anions lists only those) |
| --- | --- | --- |
| Be1 | 16 | 4 Cl at 2.02–2.04 Å |
| Cl1 | 8 | 2 Be at 2.03 Å |
| Cl2 | 8 | 2 Be at 2.03 Å |
| Cl3 | 16 | 2 Be at 2.02–2.04 Å |

The main mesh makes the crystal repeat after at least 31.4 Å, with 36 k-points. On it r²SCAN-L's least direct gap is 6.74 eV. VASP's susceptibility, in 10⁻⁶ cm³ per mole of cells, and its tensors, in ppm, are:

```
Approximate magnetic susceptibility, vGv (10^-6 cm^3/mole)
     1       -630.480378          0.000000         -0.000000
     2          0.000000       -630.480378          0.000000
     3          0.000000         -0.000000       -633.226880

CSA tensor (J. Mason, Solid State Nucl. Magn. Reson. 2, 285 (1993))
  for chemical shielding  (including the isotropic core contribution)
  BDIR labels direction of applied magnetic field (i.e. B0)
  For BDIR==1, B0 along x-axis, etc.
  Induced field listed along cartesian directions for each BDIR
 ------------------------------------------------------------------------------------------
                 EXCLUDING G=0 CONTRIBUTION              INCLUDING G=0 CONTRIBUTION
 ------------------------------------------------------------------------------------------
  ion  BDIR            X           Y           Z                X           Y           Z
          (   iso_shield        span        skew ) (   iso_shield        span        skew )
 ------------------------------------------------------------------------------------------
    1     1      93.2711      0.6800     -0.3823         103.9610      0.6800     -0.3823
          2       0.5168     92.6507     -0.4678           0.5168    103.3406     -0.4678
          3      -0.3834     -0.7226     93.1320          -0.3834     -0.7226    103.8516
          (      93.0179      1.9336      0.3110 ) (     103.7178      1.9391      0.3019 )
    2     1      93.2711      0.6800      0.3823         103.9610      0.6800      0.3823
          2       0.5168     92.6507      0.4678           0.5168    103.3406      0.4678
          3       0.3834      0.7226     93.1320           0.3834      0.7226    103.8516
          (      93.0179      1.9336      0.3110 ) (     103.7178      1.9391      0.3019 )
    3     1      92.6507     -0.5168      0.4678         103.3406     -0.5168      0.4678
          2      -0.6800     93.2711     -0.3823          -0.6800    103.9610     -0.3823
          3       0.7226     -0.3834     93.1320           0.7226     -0.3834    103.8516
          (      93.0179      1.9336      0.3110 ) (     103.7178      1.9391      0.3019 )
    4     1      92.6507     -0.5168      0.4678         103.3406     -0.5168      0.4678
          2      -0.6800     93.2711     -0.3823          -0.6800    103.9610     -0.3823
          3       0.7226     -0.3834     93.1320           0.7226     -0.3834    103.8516
          (      93.0179      1.9336      0.3110 ) (     103.7178      1.9391      0.3019 )
    5     1      92.6507      0.5168      0.4678         103.3406      0.5168      0.4678
          2       0.6800     93.2711      0.3823           0.6800    103.9610      0.3823
          3       0.7226      0.3834     93.1320           0.7226      0.3834    103.8516
          (      93.0179      1.9336      0.3110 ) (     103.7178      1.9391      0.3019 )
    6     1      93.2711     -0.6800     -0.3823         103.9610     -0.6800     -0.3823
          2      -0.5168     92.6507      0.4678          -0.5168    103.3406      0.4678
          3      -0.3834      0.7226     93.1320          -0.3834      0.7226    103.8516
          (      93.0179      1.9336      0.3110 ) (     103.7178      1.9391      0.3019 )
    7     1      93.2711     -0.6800      0.3823         103.9610     -0.6800      0.3823
          2      -0.5168     92.6507     -0.4678          -0.5168    103.3406     -0.4678
          3       0.3834     -0.7226     93.1320           0.3834     -0.7226    103.8516
          (      93.0179      1.9336      0.3110 ) (     103.7178      1.9391      0.3019 )
    8     1      93.2711     -0.6800      0.3823         103.9610     -0.6800      0.3823
          2      -0.5168     92.6507     -0.4678          -0.5168    103.3406     -0.4678
          3       0.3834     -0.7226     93.1320           0.3834     -0.7226    103.8516
          (      93.0179      1.9336      0.3110 ) (     103.7178      1.9391      0.3019 )
    9     1      93.2711      0.6800     -0.3823         103.9610      0.6800     -0.3823
          2       0.5168     92.6507     -0.4678           0.5168    103.3406     -0.4678
          3      -0.3834     -0.7226     93.1320          -0.3834     -0.7226    103.8516
          (      93.0179      1.9336      0.3110 ) (     103.7178      1.9391      0.3019 )
   10     1      92.6507      0.5168     -0.4678         103.3406      0.5168     -0.4678
          2       0.6800     93.2711     -0.3823           0.6800    103.9610     -0.3823
          3      -0.7226     -0.3834     93.1320          -0.7226     -0.3834    103.8516
          (      93.0179      1.9336      0.3110 ) (     103.7178      1.9391      0.3019 )
   11     1      92.6507     -0.5168     -0.4678         103.3406     -0.5168     -0.4678
          2      -0.6800     93.2711      0.3823          -0.6800    103.9610      0.3823
          3      -0.7226      0.3834     93.1320          -0.7226      0.3834    103.8516
          (      93.0179      1.9336      0.3110 ) (     103.7178      1.9391      0.3019 )
   12     1      93.2711     -0.6800     -0.3823         103.9610     -0.6800     -0.3823
          2      -0.5168     92.6507      0.4678          -0.5168    103.3406      0.4678
          3      -0.3834      0.7226     93.1320          -0.3834      0.7226    103.8516
          (      93.0179      1.9336      0.3110 ) (     103.7178      1.9391      0.3019 )
   13     1      92.6507     -0.5168     -0.4678         103.3406     -0.5168     -0.4678
          2      -0.6800     93.2711      0.3823          -0.6800    103.9610      0.3823
          3      -0.7226      0.3834     93.1320          -0.7226      0.3834    103.8516
          (      93.0179      1.9336      0.3110 ) (     103.7178      1.9391      0.3019 )
   14     1      93.2711      0.6800      0.3823         103.9610      0.6800      0.3823
          2       0.5168     92.6507      0.4678           0.5168    103.3406      0.4678
          3       0.3834      0.7226     93.1320           0.3834      0.7226    103.8516
          (      93.0179      1.9336      0.3110 ) (     103.7178      1.9391      0.3019 )
   15     1      92.6507      0.5168     -0.4678         103.3406      0.5168     -0.4678
          2       0.6800     93.2711     -0.3823           0.6800    103.9610     -0.3823
          3      -0.7226     -0.3834     93.1320          -0.7226     -0.3834    103.8516
          (      93.0179      1.9336      0.3110 ) (     103.7178      1.9391      0.3019 )
   16     1      92.6507      0.5168      0.4678         103.3406      0.5168      0.4678
          2       0.6800     93.2711      0.3823           0.6800    103.9610      0.3823
          3       0.7226      0.3834     93.1320           0.7226      0.3834    103.8516
          (      93.0179      1.9336      0.3110 ) (     103.7178      1.9391      0.3019 )
   17     1     852.0553     -0.0000     -0.0000         862.7452     -0.0000     -0.0000
          2       0.0000    858.4162    -31.9172           0.0000    869.1061    -31.9172
          3       0.0000    -31.9862    865.8512           0.0000    -31.9862    876.5708
          (     858.7742     64.3345      0.3133 ) (     869.4741     64.3379      0.3138 )
   18     1     852.0553     -0.0000     -0.0000         862.7452     -0.0000     -0.0000
          2      -0.0000    858.4162    -31.9172          -0.0000    869.1061    -31.9172
          3      -0.0000    -31.9862    865.8512          -0.0000    -31.9862    876.5708
          (     858.7742     64.3345      0.3133 ) (     869.4741     64.3379      0.3138 )
   19     1     852.9009      3.3514     -0.0000         863.5908      3.3514     -0.0000
          2      -0.6741    852.0063      0.0000          -0.6741    862.6963      0.0000
          3      -0.0000      0.0000    867.8049          -0.0000      0.0000    878.5245
          (     857.5707     16.7627      0.6632 ) (     868.2705     16.7924      0.6638 )
   20     1     857.7767     -1.2786      0.2624         868.4667     -1.2786      0.2624
          2      -1.8744    850.6445     -1.7376          -1.8744    861.3344     -1.7376
          3      -1.1376      0.8707    855.6250          -1.1376      0.8707    866.3447
          (     854.6821      7.8935     -0.3597 ) (     865.3819      7.8938     -0.3669 )
   21     1     850.6445     -1.8744     -1.7376         861.3344     -1.8744     -1.7376
          2      -1.2786    857.7767      0.2624          -1.2786    868.4667      0.2624
          3       0.8707     -1.1376    855.6250           0.8707     -1.1376    866.3447
          (     854.6821      7.8935     -0.3597 ) (     865.3819      7.8938     -0.3669 )
   22     1     852.9009     -3.3514      0.0000         863.5908     -3.3514      0.0000
          2       0.6741    852.0063     -0.0000           0.6741    862.6963     -0.0000
          3      -0.0000      0.0000    867.8049          -0.0000      0.0000    878.5245
          (     857.5707     16.7627      0.6632 ) (     868.2705     16.7924      0.6638 )
   23     1     857.7767     -1.2786     -0.2624         868.4667     -1.2786     -0.2624
          2      -1.8744    850.6445      1.7376          -1.8744    861.3344      1.7376
          3       1.1376     -0.8707    855.6250           1.1376     -0.8707    866.3447
          (     854.6821      7.8935     -0.3597 ) (     865.3819      7.8938     -0.3669 )
   24     1     857.7767      1.2786      0.2624         868.4667      1.2786      0.2624
          2       1.8744    850.6445      1.7376           1.8744    861.3344      1.7376
          3      -1.1376     -0.8707    855.6250          -1.1376     -0.8707    866.3447
          (     854.6821      7.8935     -0.3597 ) (     865.3819      7.8938     -0.3669 )
   25     1     858.4162      0.0000    -31.9172         869.1061      0.0000    -31.9172
          2       0.0000    852.0553      0.0000           0.0000    862.7452      0.0000
          3     -31.9862      0.0000    865.8512         -31.9862      0.0000    876.5708
          (     858.7742     64.3345      0.3133 ) (     869.4741     64.3379      0.3138 )
   26     1     852.0063     -0.6741      0.0000         862.6963     -0.6741      0.0000
          2       3.3514    852.9009      0.0000           3.3514    863.5908      0.0000
          3       0.0000      0.0000    867.8049           0.0000      0.0000    878.5245
          (     857.5707     16.7627      0.6632 ) (     868.2705     16.7924      0.6638 )
   27     1     857.7767      1.2786     -0.2624         868.4667      1.2786     -0.2624
          2       1.8744    850.6445     -1.7376           1.8744    861.3344     -1.7376
          3       1.1376      0.8707    855.6250           1.1376      0.8707    866.3447
          (     854.6821      7.8935     -0.3597 ) (     865.3819      7.8938     -0.3669 )
   28     1     857.7767     -1.2786      0.2624         868.4667     -1.2786      0.2624
          2      -1.8744    850.6445     -1.7376          -1.8744    861.3344     -1.7376
          3      -1.1376      0.8707    855.6250          -1.1376      0.8707    866.3447
          (     854.6821      7.8935     -0.3597 ) (     865.3819      7.8938     -0.3669 )
   29     1     852.0553      0.0000      0.0000         862.7452      0.0000      0.0000
          2      -0.0000    858.4162     31.9172          -0.0000    869.1061     31.9172
          3      -0.0000     31.9862    865.8512          -0.0000     31.9862    876.5708
          (     858.7742     64.3345      0.3133 ) (     869.4741     64.3379      0.3138 )
   30     1     852.0063     -0.6741      0.0000         862.6963     -0.6741      0.0000
          2       3.3514    852.9009      0.0000           3.3514    863.5908      0.0000
          3       0.0000      0.0000    867.8049           0.0000      0.0000    878.5245
          (     857.5707     16.7627      0.6632 ) (     868.2705     16.7924      0.6638 )
   31     1     858.4162      0.0000     31.9172         869.1061      0.0000     31.9172
          2       0.0000    852.0553     -0.0000           0.0000    862.7452     -0.0000
          3      31.9862      0.0000    865.8512          31.9862      0.0000    876.5708
          (     858.7742     64.3345      0.3133 ) (     869.4741     64.3379      0.3138 )
   32     1     850.6445     -1.8744     -1.7376         861.3344     -1.8744     -1.7376
          2      -1.2786    857.7767      0.2624          -1.2786    868.4667      0.2624
          3       0.8707     -1.1376    855.6250           0.8707     -1.1376    866.3447
          (     854.6821      7.8935     -0.3597 ) (     865.3819      7.8938     -0.3669 )
   33     1     852.9009      3.3514     -0.0000         863.5908      3.3514     -0.0000
          2      -0.6741    852.0063      0.0000          -0.6741    862.6963      0.0000
          3      -0.0000      0.0000    867.8049          -0.0000      0.0000    878.5245
          (     857.5707     16.7627      0.6632 ) (     868.2705     16.7924      0.6638 )
   34     1     850.6445      1.8744      1.7376         861.3344      1.8744      1.7376
          2       1.2786    857.7767      0.2624           1.2786    868.4667      0.2624
          3      -0.8707     -1.1376    855.6250          -0.8707     -1.1376    866.3447
          (     854.6821      7.8935     -0.3597 ) (     865.3819      7.8938     -0.3669 )
   35     1     850.6445     -1.8744      1.7376         861.3344     -1.8744      1.7376
          2      -1.2786    857.7767     -0.2624          -1.2786    868.4667     -0.2624
          3      -0.8707      1.1376    855.6250          -0.8707      1.1376    866.3447
          (     854.6821      7.8935     -0.3597 ) (     865.3819      7.8938     -0.3669 )
   36     1     857.7767      1.2786      0.2624         868.4667      1.2786      0.2624
          2       1.8744    850.6445      1.7376           1.8744    861.3344      1.7376
          3      -1.1376     -0.8707    855.6250          -1.1376     -0.8707    866.3447
          (     854.6821      7.8935     -0.3597 ) (     865.3819      7.8938     -0.3669 )
   37     1     850.6445      1.8744     -1.7376         861.3344      1.8744     -1.7376
          2       1.2786    857.7767     -0.2624           1.2786    868.4667     -0.2624
          3       0.8707      1.1376    855.6250           0.8707      1.1376    866.3447
          (     854.6821      7.8935     -0.3597 ) (     865.3819      7.8938     -0.3669 )
   38     1     858.4162      0.0000     31.9172         869.1061      0.0000     31.9172
          2      -0.0000    852.0553      0.0000          -0.0000    862.7452      0.0000
          3      31.9862      0.0000    865.8512          31.9862      0.0000    876.5708
          (     858.7742     64.3345      0.3133 ) (     869.4741     64.3379      0.3138 )
   39     1     852.0553     -0.0000      0.0000         862.7452     -0.0000      0.0000
          2      -0.0000    858.4162     31.9172          -0.0000    869.1061     31.9172
          3       0.0000     31.9862    865.8512           0.0000     31.9862    876.5708
          (     858.7742     64.3345      0.3133 ) (     869.4741     64.3379      0.3138 )
   40     1     850.6445      1.8744     -1.7376         861.3344      1.8744     -1.7376
          2       1.2786    857.7767     -0.2624           1.2786    868.4667     -0.2624
          3       0.8707      1.1376    855.6250           0.8707      1.1376    866.3447
          (     854.6821      7.8935     -0.3597 ) (     865.3819      7.8938     -0.3669 )
   41     1     857.7767      1.2786     -0.2624         868.4667      1.2786     -0.2624
          2       1.8744    850.6445     -1.7376           1.8744    861.3344     -1.7376
          3       1.1376      0.8707    855.6250           1.1376      0.8707    866.3447
          (     854.6821      7.8935     -0.3597 ) (     865.3819      7.8938     -0.3669 )
   42     1     850.6445     -1.8744      1.7376         861.3344     -1.8744      1.7376
          2      -1.2786    857.7767     -0.2624          -1.2786    868.4667     -0.2624
          3      -0.8707      1.1376    855.6250          -0.8707      1.1376    866.3447
          (     854.6821      7.8935     -0.3597 ) (     865.3819      7.8938     -0.3669 )
   43     1     852.0063      0.6741     -0.0000         862.6963      0.6741     -0.0000
          2      -3.3514    852.9009      0.0000          -3.3514    863.5908      0.0000
          3       0.0000     -0.0000    867.8049           0.0000     -0.0000    878.5245
          (     857.5707     16.7627      0.6632 ) (     868.2705     16.7924      0.6638 )
   44     1     857.7767     -1.2786     -0.2624         868.4667     -1.2786     -0.2624
          2      -1.8744    850.6445      1.7376          -1.8744    861.3344      1.7376
          3       1.1376     -0.8707    855.6250           1.1376     -0.8707    866.3447
          (     854.6821      7.8935     -0.3597 ) (     865.3819      7.8938     -0.3669 )
   45     1     850.6445      1.8744      1.7376         861.3344      1.8744      1.7376
          2       1.2786    857.7767      0.2624           1.2786    868.4667      0.2624
          3      -0.8707     -1.1376    855.6250          -0.8707     -1.1376    866.3447
          (     854.6821      7.8935     -0.3597 ) (     865.3819      7.8938     -0.3669 )
   46     1     852.9009     -3.3514      0.0000         863.5908     -3.3514      0.0000
          2       0.6741    852.0063     -0.0000           0.6741    862.6963     -0.0000
          3      -0.0000      0.0000    867.8049          -0.0000      0.0000    878.5245
          (     857.5707     16.7627      0.6632 ) (     868.2705     16.7924      0.6638 )
   47     1     858.4162      0.0000    -31.9172         869.1061      0.0000    -31.9172
          2       0.0000    852.0553      0.0000           0.0000    862.7452      0.0000
          3     -31.9862      0.0000    865.8512         -31.9862      0.0000    876.5708
          (     858.7742     64.3345      0.3133 ) (     869.4741     64.3379      0.3138 )
   48     1     852.0063      0.6741     -0.0000         862.6963      0.6741     -0.0000
          2      -3.3514    852.9009      0.0000          -3.3514    863.5908      0.0000
          3       0.0000      0.0000    867.8049           0.0000      0.0000    878.5245
          (     857.5707     16.7627      0.6632 ) (     868.2705     16.7924      0.6638 )
```

The susceptibility's mean is -631.4. For a cell of 990.7 Å³ that is -1.058×10⁻⁶ by volume, so the sample's own field adds −(8π/3) × (-1.058) = 8.87 ppm. Atom 1's tensor without that term has the diagonal 93.27, 92.65, 93.13, whose mean is 93.02. With the term, and averaged over like atoms, Be1 has 101.88 ppm. Like atoms differ by at most 0.00 ppm before they are averaged.

| Site | σ₁₁ | σ₂₂ | σ₃₃ | Isotropic |
| --- | --- | --- | --- | --- |
| Be1 | 101.0 | 101.7 | 103.0 | 101.9 |
| Cl1 | 838.8 | 860.9 | 903.2 | 867.6 |
| Cl2 | 859.9 | 862.7 | 876.7 | 866.4 |
| Cl3 | 859.1 | 864.5 | 867.0 | 863.5 |

The coarser mesh makes the crystal repeat after at least 18.1 Å, with 8 k-points. On it r²SCAN-L's least direct gap is 6.95 eV. VASP's susceptibility, in 10⁻⁶ cm³ per mole of cells, and its tensors, in ppm, are:

```
Approximate magnetic susceptibility, vGv (10^-6 cm^3/mole)
     1       -629.263259          0.000000          0.000000
     2          0.000000       -629.263259          0.000000
     3          0.000000          0.000000       -633.583967

CSA tensor (J. Mason, Solid State Nucl. Magn. Reson. 2, 285 (1993))
  for chemical shielding  (including the isotropic core contribution)
  BDIR labels direction of applied magnetic field (i.e. B0)
  For BDIR==1, B0 along x-axis, etc.
  Induced field listed along cartesian directions for each BDIR
 ------------------------------------------------------------------------------------------
                 EXCLUDING G=0 CONTRIBUTION              INCLUDING G=0 CONTRIBUTION
 ------------------------------------------------------------------------------------------
  ion  BDIR            X           Y           Z                X           Y           Z
          (   iso_shield        span        skew ) (   iso_shield        span        skew )
 ------------------------------------------------------------------------------------------
    1     1      93.2689      0.6814     -0.3817         103.9506      0.6814     -0.3817
          2       0.5150     92.6514     -0.4670           0.5150    103.3331     -0.4670
          3      -0.3839     -0.7225     93.1299          -0.3839     -0.7225    103.8551
          (      93.0167      1.9315      0.3128 ) (     103.7129      1.9396      0.2995 )
    2     1      93.2689      0.6814      0.3817         103.9506      0.6814      0.3817
          2       0.5150     92.6514      0.4670           0.5150    103.3331      0.4670
          3       0.3839      0.7225     93.1299           0.3839      0.7225    103.8551
          (      93.0167      1.9315      0.3128 ) (     103.7129      1.9396      0.2995 )
    3     1      92.6514     -0.5150      0.4670         103.3331     -0.5150      0.4670
          2      -0.6814     93.2689     -0.3817          -0.6814    103.9506     -0.3817
          3       0.7225     -0.3839     93.1299           0.7225     -0.3839    103.8551
          (      93.0167      1.9315      0.3128 ) (     103.7129      1.9396      0.2995 )
    4     1      92.6514     -0.5150      0.4670         103.3331     -0.5150      0.4670
          2      -0.6814     93.2689     -0.3817          -0.6814    103.9506     -0.3817
          3       0.7225     -0.3839     93.1299           0.7225     -0.3839    103.8551
          (      93.0167      1.9315      0.3128 ) (     103.7129      1.9396      0.2995 )
    5     1      92.6514      0.5150      0.4670         103.3331      0.5150      0.4670
          2       0.6814     93.2689      0.3817           0.6814    103.9506      0.3817
          3       0.7225      0.3839     93.1299           0.7225      0.3839    103.8551
          (      93.0167      1.9315      0.3128 ) (     103.7129      1.9396      0.2995 )
    6     1      93.2689     -0.6814     -0.3817         103.9506     -0.6814     -0.3817
          2      -0.5150     92.6514      0.4670          -0.5150    103.3331      0.4670
          3      -0.3839      0.7225     93.1299          -0.3839      0.7225    103.8551
          (      93.0167      1.9315      0.3128 ) (     103.7129      1.9396      0.2995 )
    7     1      93.2689     -0.6814      0.3817         103.9506     -0.6814      0.3817
          2      -0.5150     92.6514     -0.4670          -0.5150    103.3331     -0.4670
          3       0.3839     -0.7225     93.1299           0.3839     -0.7225    103.8551
          (      93.0167      1.9315      0.3128 ) (     103.7129      1.9396      0.2995 )
    8     1      93.2689     -0.6814      0.3817         103.9506     -0.6814      0.3817
          2      -0.5150     92.6514     -0.4670          -0.5150    103.3331     -0.4670
          3       0.3839     -0.7225     93.1299           0.3839     -0.7225    103.8551
          (      93.0167      1.9315      0.3128 ) (     103.7129      1.9396      0.2995 )
    9     1      93.2689      0.6814     -0.3817         103.9506      0.6814     -0.3817
          2       0.5150     92.6514     -0.4670           0.5150    103.3331     -0.4670
          3      -0.3839     -0.7225     93.1299          -0.3839     -0.7225    103.8551
          (      93.0167      1.9315      0.3128 ) (     103.7129      1.9396      0.2995 )
   10     1      92.6514      0.5150     -0.4670         103.3331      0.5150     -0.4670
          2       0.6814     93.2689     -0.3817           0.6814    103.9506     -0.3817
          3      -0.7225     -0.3839     93.1299          -0.7225     -0.3839    103.8551
          (      93.0167      1.9315      0.3128 ) (     103.7129      1.9396      0.2995 )
   11     1      92.6514     -0.5150     -0.4670         103.3331     -0.5150     -0.4670
          2      -0.6814     93.2689      0.3817          -0.6814    103.9506      0.3817
          3      -0.7225      0.3839     93.1299          -0.7225      0.3839    103.8551
          (      93.0167      1.9315      0.3128 ) (     103.7129      1.9396      0.2995 )
   12     1      93.2689     -0.6814     -0.3817         103.9506     -0.6814     -0.3817
          2      -0.5150     92.6514      0.4670          -0.5150    103.3331      0.4670
          3      -0.3839      0.7225     93.1299          -0.3839      0.7225    103.8551
          (      93.0167      1.9315      0.3128 ) (     103.7129      1.9396      0.2995 )
   13     1      92.6514     -0.5150     -0.4670         103.3331     -0.5150     -0.4670
          2      -0.6814     93.2689      0.3817          -0.6814    103.9506      0.3817
          3      -0.7225      0.3839     93.1299          -0.7225      0.3839    103.8551
          (      93.0167      1.9315      0.3128 ) (     103.7129      1.9396      0.2995 )
   14     1      93.2689      0.6814      0.3817         103.9506      0.6814      0.3817
          2       0.5150     92.6514      0.4670           0.5150    103.3331      0.4670
          3       0.3839      0.7225     93.1299           0.3839      0.7225    103.8551
          (      93.0167      1.9315      0.3128 ) (     103.7129      1.9396      0.2995 )
   15     1      92.6514      0.5150     -0.4670         103.3331      0.5150     -0.4670
          2       0.6814     93.2689     -0.3817           0.6814    103.9506     -0.3817
          3      -0.7225     -0.3839     93.1299          -0.7225     -0.3839    103.8551
          (      93.0167      1.9315      0.3128 ) (     103.7129      1.9396      0.2995 )
   16     1      92.6514      0.5150      0.4670         103.3331      0.5150      0.4670
          2       0.6814     93.2689      0.3817           0.6814    103.9506      0.3817
          3       0.7225      0.3839     93.1299           0.7225      0.3839    103.8551
          (      93.0167      1.9315      0.3128 ) (     103.7129      1.9396      0.2995 )
   17     1     852.2619      0.0000      0.0000         862.9436      0.0000      0.0000
          2       0.0000    858.7431    -31.9027           0.0000    869.4248    -31.9027
          3       0.0000    -31.9856    865.9331           0.0000    -31.9856    876.6583
          (     858.9794     64.2917      0.3135 ) (     869.6756     64.2965      0.3141 )
   18     1     852.2619      0.0000      0.0000         862.9436      0.0000      0.0000
          2       0.0000    858.7431    -31.9027           0.0000    869.4248    -31.9027
          3       0.0000    -31.9856    865.9331           0.0000    -31.9856    876.6583
          (     858.9794     64.2917      0.3135 ) (     869.6756     64.2965      0.3141 )
   19     1     853.1837      3.3880      0.0000         863.8654      3.3880      0.0000
          2      -0.6469    852.3100      0.0000          -0.6469    862.9917      0.0000
          3      -0.0000      0.0000    867.8466          -0.0000      0.0000    878.5718
          (     857.7801     16.5382      0.6521 ) (     868.4763     16.5817      0.6530 )
   20     1     857.9465     -1.3051      0.2522         868.6282     -1.3051      0.2522
          2      -1.8659    850.9452     -1.7489          -1.8659    861.6269     -1.7489
          3      -1.1492      0.8832    855.6543          -1.1492      0.8832    866.3795
          (     854.8486      7.7841     -0.3132 ) (     865.5449      7.7844     -0.3239 )
   21     1     850.9452     -1.8659     -1.7489         861.6269     -1.8659     -1.7489
          2      -1.3051    857.9465      0.2522          -1.3051    868.6282      0.2522
          3       0.8832     -1.1492    855.6543           0.8832     -1.1492    866.3795
          (     854.8486      7.7841     -0.3132 ) (     865.5449      7.7844     -0.3239 )
   22     1     853.1837     -3.3880      0.0000         863.8654     -3.3880      0.0000
          2       0.6469    852.3100      0.0000           0.6469    862.9917      0.0000
          3      -0.0000     -0.0000    867.8466          -0.0000     -0.0000    878.5718
          (     857.7801     16.5382      0.6521 ) (     868.4763     16.5817      0.6530 )
   23     1     857.9465     -1.3051     -0.2522         868.6282     -1.3051     -0.2522
          2      -1.8659    850.9452      1.7489          -1.8659    861.6269      1.7489
          3       1.1492     -0.8832    855.6543           1.1492     -0.8832    866.3795
          (     854.8486      7.7841     -0.3132 ) (     865.5449      7.7844     -0.3239 )
   24     1     857.9465      1.3051      0.2522         868.6282      1.3051      0.2522
          2       1.8659    850.9452      1.7489           1.8659    861.6269      1.7489
          3      -1.1492     -0.8832    855.6543          -1.1492     -0.8832    866.3795
          (     854.8486      7.7841     -0.3132 ) (     865.5449      7.7844     -0.3239 )
   25     1     858.7431      0.0000    -31.9027         869.4248      0.0000    -31.9027
          2       0.0000    852.2619      0.0000           0.0000    862.9436      0.0000
          3     -31.9856      0.0000    865.9331         -31.9856      0.0000    876.6583
          (     858.9794     64.2917      0.3135 ) (     869.6756     64.2965      0.3141 )
   26     1     852.3100     -0.6469      0.0000         862.9917     -0.6469      0.0000
          2       3.3880    853.1837     -0.0000           3.3880    863.8654     -0.0000
          3       0.0000      0.0000    867.8466           0.0000      0.0000    878.5718
          (     857.7801     16.5382      0.6521 ) (     868.4763     16.5817      0.6530 )
   27     1     857.9465      1.3051     -0.2522         868.6282      1.3051     -0.2522
          2       1.8659    850.9452     -1.7489           1.8659    861.6269     -1.7489
          3       1.1492      0.8832    855.6543           1.1492      0.8832    866.3795
          (     854.8486      7.7841     -0.3132 ) (     865.5449      7.7844     -0.3239 )
   28     1     857.9465     -1.3051      0.2522         868.6282     -1.3051      0.2522
          2      -1.8659    850.9452     -1.7489          -1.8659    861.6269     -1.7489
          3      -1.1492      0.8832    855.6543          -1.1492      0.8832    866.3795
          (     854.8486      7.7841     -0.3132 ) (     865.5449      7.7844     -0.3239 )
   29     1     852.2619      0.0000      0.0000         862.9436     -0.0000      0.0000
          2      -0.0000    858.7431     31.9027          -0.0000    869.4248     31.9027
          3       0.0000     31.9856    865.9331           0.0000     31.9856    876.6583
          (     858.9794     64.2917      0.3135 ) (     869.6756     64.2965      0.3141 )
   30     1     852.3100     -0.6469      0.0000         862.9917     -0.6469      0.0000
          2       3.3880    853.1837     -0.0000           3.3880    863.8654     -0.0000
          3       0.0000     -0.0000    867.8466           0.0000     -0.0000    878.5718
          (     857.7801     16.5382      0.6521 ) (     868.4763     16.5817      0.6530 )
   31     1     858.7431      0.0000     31.9027         869.4248      0.0000     31.9027
          2      -0.0000    852.2619     -0.0000          -0.0000    862.9436     -0.0000
          3      31.9856      0.0000    865.9331          31.9856      0.0000    876.6583
          (     858.9794     64.2917      0.3135 ) (     869.6756     64.2965      0.3141 )
   32     1     850.9452     -1.8659     -1.7489         861.6269     -1.8659     -1.7489
          2      -1.3051    857.9465      0.2522          -1.3051    868.6282      0.2522
          3       0.8832     -1.1492    855.6543           0.8832     -1.1492    866.3795
          (     854.8486      7.7841     -0.3132 ) (     865.5449      7.7844     -0.3239 )
   33     1     853.1837      3.3880      0.0000         863.8654      3.3880      0.0000
          2      -0.6469    852.3100      0.0000          -0.6469    862.9917      0.0000
          3       0.0000      0.0000    867.8466           0.0000      0.0000    878.5718
          (     857.7801     16.5382      0.6521 ) (     868.4763     16.5817      0.6530 )
   34     1     850.9452      1.8659      1.7489         861.6269      1.8659      1.7489
          2       1.3051    857.9465      0.2522           1.3051    868.6282      0.2522
          3      -0.8832     -1.1492    855.6543          -0.8832     -1.1492    866.3795
          (     854.8486      7.7841     -0.3132 ) (     865.5449      7.7844     -0.3239 )
   35     1     850.9452     -1.8659      1.7489         861.6269     -1.8659      1.7489
          2      -1.3051    857.9465     -0.2522          -1.3051    868.6282     -0.2522
          3      -0.8832      1.1492    855.6543          -0.8832      1.1492    866.3795
          (     854.8486      7.7841     -0.3132 ) (     865.5449      7.7844     -0.3239 )
   36     1     857.9465      1.3051      0.2522         868.6282      1.3051      0.2522
          2       1.8659    850.9452      1.7489           1.8659    861.6269      1.7489
          3      -1.1492     -0.8832    855.6543          -1.1492     -0.8832    866.3795
          (     854.8486      7.7841     -0.3132 ) (     865.5449      7.7844     -0.3239 )
   37     1     850.9452      1.8659     -1.7489         861.6269      1.8659     -1.7489
          2       1.3051    857.9465     -0.2522           1.3051    868.6282     -0.2522
          3       0.8832      1.1492    855.6543           0.8832      1.1492    866.3795
          (     854.8486      7.7841     -0.3132 ) (     865.5449      7.7844     -0.3239 )
   38     1     858.7431      0.0000     31.9027         869.4248      0.0000     31.9027
          2      -0.0000    852.2619      0.0000          -0.0000    862.9436      0.0000
          3      31.9856     -0.0000    865.9331          31.9856     -0.0000    876.6583
          (     858.9794     64.2917      0.3135 ) (     869.6756     64.2965      0.3141 )
   39     1     852.2619      0.0000      0.0000         862.9436     -0.0000      0.0000
          2      -0.0000    858.7431     31.9027          -0.0000    869.4248     31.9027
          3       0.0000     31.9856    865.9331           0.0000     31.9856    876.6583
          (     858.9794     64.2917      0.3135 ) (     869.6756     64.2965      0.3141 )
   40     1     850.9452      1.8659     -1.7489         861.6269      1.8659     -1.7489
          2       1.3051    857.9465     -0.2522           1.3051    868.6282     -0.2522
          3       0.8832      1.1492    855.6543           0.8832      1.1492    866.3795
          (     854.8486      7.7841     -0.3132 ) (     865.5449      7.7844     -0.3239 )
   41     1     857.9465      1.3051     -0.2522         868.6282      1.3051     -0.2522
          2       1.8659    850.9452     -1.7489           1.8659    861.6269     -1.7489
          3       1.1492      0.8832    855.6543           1.1492      0.8832    866.3795
          (     854.8486      7.7841     -0.3132 ) (     865.5449      7.7844     -0.3239 )
   42     1     850.9452     -1.8659      1.7489         861.6269     -1.8659      1.7489
          2      -1.3051    857.9465     -0.2522          -1.3051    868.6282     -0.2522
          3      -0.8832      1.1492    855.6543          -0.8832      1.1492    866.3795
          (     854.8486      7.7841     -0.3132 ) (     865.5449      7.7844     -0.3239 )
   43     1     852.3100      0.6469      0.0000         862.9917      0.6469      0.0000
          2      -3.3880    853.1837     -0.0000          -3.3880    863.8654     -0.0000
          3       0.0000     -0.0000    867.8466           0.0000     -0.0000    878.5718
          (     857.7801     16.5382      0.6521 ) (     868.4763     16.5817      0.6530 )
   44     1     857.9465     -1.3051     -0.2522         868.6282     -1.3051     -0.2522
          2      -1.8659    850.9452      1.7489          -1.8659    861.6269      1.7489
          3       1.1492     -0.8832    855.6543           1.1492     -0.8832    866.3795
          (     854.8486      7.7841     -0.3132 ) (     865.5449      7.7844     -0.3239 )
   45     1     850.9452      1.8659      1.7489         861.6269      1.8659      1.7489
          2       1.3051    857.9465      0.2522           1.3051    868.6282      0.2522
          3      -0.8832     -1.1492    855.6543          -0.8832     -1.1492    866.3795
          (     854.8486      7.7841     -0.3132 ) (     865.5449      7.7844     -0.3239 )
   46     1     853.1837     -3.3880      0.0000         863.8654     -3.3880      0.0000
          2       0.6469    852.3100      0.0000           0.6469    862.9917      0.0000
          3      -0.0000      0.0000    867.8466          -0.0000      0.0000    878.5718
          (     857.7801     16.5382      0.6521 ) (     868.4763     16.5817      0.6530 )
   47     1     858.7431      0.0000    -31.9027         869.4248      0.0000    -31.9027
          2       0.0000    852.2619      0.0000           0.0000    862.9436      0.0000
          3     -31.9856     -0.0000    865.9331         -31.9856     -0.0000    876.6583
          (     858.9794     64.2917      0.3135 ) (     869.6756     64.2965      0.3141 )
   48     1     852.3100      0.6469      0.0000         862.9917      0.6469      0.0000
          2      -3.3880    853.1837      0.0000          -3.3880    863.8654      0.0000
          3       0.0000     -0.0000    867.8466           0.0000     -0.0000    878.5718
          (     857.7801     16.5382      0.6521 ) (     868.4763     16.5817      0.6530 )
```

The susceptibility's mean is -630.7. For a cell of 990.7 Å³ that is -1.057×10⁻⁶ by volume, so the sample's own field adds −(8π/3) × (-1.057) = 8.86 ppm. Atom 1's tensor without that term has the diagonal 93.27, 92.65, 93.13, whose mean is 93.02. With the term, and averaged over like atoms, Be1 has 101.87 ppm. Like atoms differ by at most 0.00 ppm before they are averaged.

| Site | σ₁₁ | σ₂₂ | σ₃₃ | Isotropic |
| --- | --- | --- | --- | --- |
| Be1 | 101.0 | 101.7 | 102.9 | 101.9 |
| Cl1 | 839.1 | 861.1 | 903.4 | 867.8 |
| Cl2 | 860.1 | 863.0 | 876.7 | 866.6 |
| Cl3 | 859.4 | 864.6 | 867.2 | 863.7 |

| Site | Atoms | Isotropic shielding (ppm) | Span (ppm) | Skew |
| --- | --- | --- | --- | --- |
| Be1 | 16 | 101.9 ± <0.1 | 1.9 ± <0.1 | +0.30 |
| Cl1 | 8 | 867.6 ± 0.2 | 64.3 ± <0.1 | +0.31 |
| Cl2 | 8 | 866.4 ± 0.2 | 16.8 ± 0.2 | +0.66 |
| Cl3 | 16 | 863.5 ± 0.2 | 7.9 ± 0.1 | -0.37 |

### SiCl4, a competing phase

Within 0.02 Å its space group is Pa-3, and its cell of 40 atoms has these vectors in Å, which fix x, y and z: a₁ = (10.2911, 0.0000, 0.0000); a₂ = (0.0000, 10.2911, 0.0000); a₃ = (0.0000, 0.0000, 10.2911). Each atom's number in VASP's tables for this cell (a supercell has its own), its site and its fractional coordinates are:

```
  1 Si1   0.86942 0.13058 0.63058
  2 Si1   0.63058 0.63058 0.63058
  3 Si1   0.36942 0.36942 0.36942
  4 Si1   0.63058 0.86942 0.13058
  5 Si1   0.13058 0.63058 0.86942
  6 Si1   0.36942 0.13058 0.86942
  7 Si1   0.86942 0.36942 0.13058
  8 Si1   0.13058 0.86942 0.36942
  9 Cl1   0.75612 0.25612 0.24388
 10 Cl2   0.24413 0.97795 0.48753
 11 Cl2   0.01247 0.74413 0.97795
 12 Cl2   0.25587 0.47795 0.48753
 13 Cl2   0.52205 0.51247 0.74413
 14 Cl1   0.24388 0.74388 0.75612
 15 Cl1   0.24388 0.75612 0.25612
 16 Cl2   0.01247 0.75587 0.47795
 17 Cl2   0.52205 0.98753 0.24413
 18 Cl2   0.97795 0.01247 0.74413
 19 Cl2   0.02205 0.98753 0.25587
 20 Cl2   0.47795 0.01247 0.75587
 21 Cl2   0.48753 0.24413 0.97795
 22 Cl2   0.75587 0.47795 0.01247
 23 Cl2   0.02205 0.51247 0.75587
 24 Cl2   0.74413 0.97795 0.01247
 25 Cl1   0.74388 0.74388 0.74388
 26 Cl1   0.74388 0.75612 0.24388
 27 Cl2   0.51247 0.75587 0.02205
 28 Cl2   0.25587 0.02205 0.98753
 29 Cl2   0.47795 0.48753 0.25587
 30 Cl2   0.51247 0.74413 0.52205
 31 Cl2   0.24413 0.52205 0.98753
 32 Cl2   0.74413 0.52205 0.51247
 33 Cl2   0.97795 0.48753 0.24413
 34 Cl1   0.25612 0.24388 0.75612
 35 Cl2   0.98753 0.25587 0.02205
 36 Cl1   0.75612 0.24388 0.74388
 37 Cl1   0.25612 0.25612 0.25612
 38 Cl2   0.48753 0.25587 0.47795
 39 Cl2   0.75587 0.02205 0.51247
 40 Cl2   0.98753 0.24413 0.52205
```

| Site | Atoms in the cell | Neighbours (within 1.2 times either atom's nearest, as they are or scaled by covalent radii, with no atom but hydrogen between; a cation among anions lists only those) |
| --- | --- | --- |
| Si1 | 8 | 4 Cl at 2.02 Å |
| Cl1 | 8 | 1 Si at 2.02 Å |
| Cl2 | 24 | 1 Si at 2.02 Å |

The main mesh makes the crystal repeat after at least 30.9 Å, with 27 k-points. On it r²SCAN-L's least direct gap is 6.08 eV. VASP's susceptibility, in 10⁻⁶ cm³ per mole of cells, and its tensors, in ppm, are:

```
Approximate magnetic susceptibility, vGv (10^-6 cm^3/mole)
     1       -588.515460          0.000000          0.000000
     2         -0.000000       -588.515460          0.000000
     3         -0.000000         -0.000000       -588.515460

CSA tensor (J. Mason, Solid State Nucl. Magn. Reson. 2, 285 (1993))
  for chemical shielding  (including the isotropic core contribution)
  BDIR labels direction of applied magnetic field (i.e. B0)
  For BDIR==1, B0 along x-axis, etc.
  Induced field listed along cartesian directions for each BDIR
 ------------------------------------------------------------------------------------------
                 EXCLUDING G=0 CONTRIBUTION              INCLUDING G=0 CONTRIBUTION
 ------------------------------------------------------------------------------------------
  ion  BDIR            X           Y           Z                X           Y           Z
          (   iso_shield        span        skew ) (   iso_shield        span        skew )
 ------------------------------------------------------------------------------------------
    1     1     303.8443     -0.4661     -0.6881         313.2548     -0.4661     -0.6881
          2      -0.6881    303.8443      0.4661          -0.6881    313.2548      0.4661
          3      -0.4661      0.6881    303.8443          -0.4661      0.6881    313.2548
          (     303.8443      1.7313      1.0000 ) (     313.2548      1.7313      1.0000 )
    2     1     303.8443      0.4661      0.6881         313.2548      0.4661      0.6881
          2       0.6881    303.8443      0.4661           0.6881    313.2548      0.4661
          3       0.4661      0.6881    303.8443           0.4661      0.6881    313.2548
          (     303.8443      1.7313      1.0000 ) (     313.2548      1.7313      1.0000 )
    3     1     303.8443      0.4661      0.6881         313.2548      0.4661      0.6881
          2       0.6881    303.8443      0.4661           0.6881    313.2548      0.4661
          3       0.4661      0.6881    303.8443           0.4661      0.6881    313.2548
          (     303.8443      1.7313      1.0000 ) (     313.2548      1.7313      1.0000 )
    4     1     303.8443     -0.4661      0.6881         313.2548     -0.4661      0.6881
          2      -0.6881    303.8443     -0.4661          -0.6881    313.2548     -0.4661
          3       0.4661     -0.6881    303.8443           0.4661     -0.6881    313.2548
          (     303.8443      1.7313      1.0000 ) (     313.2548      1.7313      1.0000 )
    5     1     303.8443      0.4661     -0.6881         313.2548      0.4661     -0.6881
          2       0.6881    303.8443     -0.4661           0.6881    313.2548     -0.4661
          3      -0.4661     -0.6881    303.8443          -0.4661     -0.6881    313.2548
          (     303.8443      1.7313      1.0000 ) (     313.2548      1.7313      1.0000 )
    6     1     303.8443     -0.4661      0.6881         313.2548     -0.4661      0.6881
          2      -0.6881    303.8443     -0.4661          -0.6881    313.2548     -0.4661
          3       0.4661     -0.6881    303.8443           0.4661     -0.6881    313.2548
          (     303.8443      1.7313      1.0000 ) (     313.2548      1.7313      1.0000 )
    7     1     303.8443      0.4661     -0.6881         313.2548      0.4661     -0.6881
          2       0.6881    303.8443     -0.4661           0.6881    313.2548     -0.4661
          3      -0.4661     -0.6881    303.8443          -0.4661     -0.6881    313.2548
          (     303.8443      1.7313      1.0000 ) (     313.2548      1.7313      1.0000 )
    8     1     303.8443     -0.4661     -0.6881         313.2548     -0.4661     -0.6881
          2      -0.6881    303.8443      0.4661          -0.6881    313.2548      0.4661
          3      -0.4661      0.6881    303.8443          -0.4661      0.6881    313.2548
          (     303.8443      1.7313      1.0000 ) (     313.2548      1.7313      1.0000 )
    9     1     700.9029     88.9740    -89.9529         710.3134     88.9740    -89.9529
          2      89.9529    700.9029    -88.9740          89.9529    710.3134    -88.9740
          3     -88.9740    -89.9529    700.9029         -88.9740    -89.9529    710.3134
          (     700.9029    268.3904      1.0000 ) (     710.3134    268.3904      1.0000 )
   10     1     704.6339     82.3185     93.5594         714.0444     82.3185     93.5594
          2      81.8855    694.6984     89.6002          81.8855    704.1088     89.6002
          3      94.3360     88.6358    710.9090          94.3360     88.6358    720.3194
          (     703.4138    268.5705      0.9603 ) (     712.8242    268.5705      0.9603 )
   11     1     710.9090    -94.3360    -88.6358         720.3194    -94.3360    -88.6358
          2     -93.5594    704.6339     82.3185         -93.5594    714.0444     82.3185
          3     -89.6002     81.8855    694.6984         -89.6002     81.8855    704.1088
          (     703.4138    268.5705      0.9603 ) (     712.8242    268.5705      0.9603 )
   12     1     704.6339    -82.3185    -93.5594         714.0444    -82.3185    -93.5594
          2     -81.8855    694.6984     89.6002         -81.8855    704.1088     89.6002
          3     -94.3360     88.6358    710.9090         -94.3360     88.6358    720.3194
          (     703.4138    268.5705      0.9603 ) (     712.8242    268.5705      0.9603 )
   13     1     694.6984     89.6002    -81.8855         704.1088     89.6002    -81.8855
          2      88.6358    710.9090    -94.3360          88.6358    720.3194    -94.3360
          3     -82.3185    -93.5594    704.6339         -82.3185    -93.5594    714.0444
          (     703.4138    268.5705      0.9603 ) (     712.8242    268.5705      0.9603 )
   14     1     700.9029     88.9740    -89.9529         710.3134     88.9740    -89.9529
          2      89.9529    700.9029    -88.9740          89.9529    710.3134    -88.9740
          3     -88.9740    -89.9529    700.9029         -88.9740    -89.9529    710.3134
          (     700.9029    268.3904      1.0000 ) (     710.3134    268.3904      1.0000 )
   15     1     700.9029    -88.9740    -89.9529         710.3134    -88.9740    -89.9529
          2     -89.9529    700.9029     88.9740         -89.9529    710.3134     88.9740
          3     -88.9740     89.9529    700.9029         -88.9740     89.9529    710.3134
          (     700.9029    268.3904      1.0000 ) (     710.3134    268.3904      1.0000 )
   16     1     710.9090     94.3360    -88.6358         720.3194     94.3360    -88.6358
          2      93.5594    704.6339    -82.3185          93.5594    714.0444    -82.3185
          3     -89.6002    -81.8855    694.6984         -89.6002    -81.8855    704.1088
          (     703.4138    268.5705      0.9603 ) (     712.8242    268.5705      0.9603 )
   17     1     694.6984    -89.6002    -81.8855         704.1088    -89.6002    -81.8855
          2     -88.6358    710.9090     94.3360         -88.6358    720.3194     94.3360
          3     -82.3185     93.5594    704.6339         -82.3185     93.5594    714.0444
          (     703.4138    268.5705      0.9603 ) (     712.8242    268.5705      0.9603 )
   18     1     694.6984    -89.6002     81.8855         704.1088    -89.6002     81.8855
          2     -88.6358    710.9090    -94.3360         -88.6358    720.3194    -94.3360
          3      82.3185    -93.5594    704.6339          82.3185    -93.5594    714.0444
          (     703.4138    268.5705      0.9603 ) (     712.8242    268.5705      0.9603 )
   19     1     694.6984    -89.6002     81.8855         704.1088    -89.6002     81.8855
          2     -88.6358    710.9090    -94.3360         -88.6358    720.3194    -94.3360
          3      82.3185    -93.5594    704.6339          82.3185    -93.5594    714.0444
          (     703.4138    268.5705      0.9603 ) (     712.8242    268.5705      0.9603 )
   20     1     694.6984    -89.6002    -81.8855         704.1088    -89.6002    -81.8855
          2     -88.6358    710.9090     94.3360         -88.6358    720.3194     94.3360
          3     -82.3185     93.5594    704.6339         -82.3185     93.5594    714.0444
          (     703.4138    268.5705      0.9603 ) (     712.8242    268.5705      0.9603 )
   21     1     710.9090     94.3360     88.6358         720.3194     94.3360     88.6358
          2      93.5594    704.6339     82.3185          93.5594    714.0444     82.3185
          3      89.6002     81.8855    694.6984          89.6002     81.8855    704.1088
          (     703.4138    268.5705      0.9603 ) (     712.8242    268.5705      0.9603 )
   22     1     704.6339    -82.3185     93.5594         714.0444    -82.3185     93.5594
          2     -81.8855    694.6984    -89.6002         -81.8855    704.1088    -89.6002
          3      94.3360    -88.6358    710.9090          94.3360    -88.6358    720.3194
          (     703.4138    268.5705      0.9603 ) (     712.8242    268.5705      0.9603 )
   23     1     694.6984     89.6002     81.8855         704.1088     89.6002     81.8855
          2      88.6358    710.9090     94.3360          88.6358    720.3194     94.3360
          3      82.3185     93.5594    704.6339          82.3185     93.5594    714.0444
          (     703.4138    268.5705      0.9603 ) (     712.8242    268.5705      0.9603 )
   24     1     704.6339     82.3185    -93.5594         714.0444     82.3185    -93.5594
          2      81.8855    694.6984    -89.6002          81.8855    704.1088    -89.6002
          3     -94.3360    -88.6358    710.9090         -94.3360    -88.6358    720.3194
          (     703.4138    268.5705      0.9603 ) (     712.8242    268.5705      0.9603 )
   25     1     700.9029     88.9740     89.9529         710.3134     88.9740     89.9529
          2      89.9529    700.9029     88.9740          89.9529    710.3134     88.9740
          3      88.9740     89.9529    700.9029          88.9740     89.9529    710.3134
          (     700.9029    268.3904      1.0000 ) (     710.3134    268.3904      1.0000 )
   26     1     700.9029    -88.9740     89.9529         710.3134    -88.9740     89.9529
          2     -89.9529    700.9029    -88.9740         -89.9529    710.3134    -88.9740
          3      88.9740    -89.9529    700.9029          88.9740    -89.9529    710.3134
          (     700.9029    268.3904      1.0000 ) (     710.3134    268.3904      1.0000 )
   27     1     710.9090     94.3360     88.6358         720.3194     94.3360     88.6358
          2      93.5594    704.6339     82.3185          93.5594    714.0444     82.3185
          3      89.6002     81.8855    694.6984          89.6002     81.8855    704.1088
          (     703.4138    268.5705      0.9603 ) (     712.8242    268.5705      0.9603 )
   28     1     704.6339     82.3185    -93.5594         714.0444     82.3185    -93.5594
          2      81.8855    694.6984    -89.6002          81.8855    704.1088    -89.6002
          3     -94.3360    -88.6358    710.9090         -94.3360    -88.6358    720.3194
          (     703.4138    268.5705      0.9603 ) (     712.8242    268.5705      0.9603 )
   29     1     694.6984     89.6002    -81.8855         704.1088     89.6002    -81.8855
          2      88.6358    710.9090    -94.3360          88.6358    720.3194    -94.3360
          3     -82.3185    -93.5594    704.6339         -82.3185    -93.5594    714.0444
          (     703.4138    268.5705      0.9603 ) (     712.8242    268.5705      0.9603 )
   30     1     710.9090    -94.3360     88.6358         720.3194    -94.3360     88.6358
          2     -93.5594    704.6339    -82.3185         -93.5594    714.0444    -82.3185
          3      89.6002    -81.8855    694.6984          89.6002    -81.8855    704.1088
          (     703.4138    268.5705      0.9603 ) (     712.8242    268.5705      0.9603 )
   31     1     704.6339    -82.3185     93.5594         714.0444    -82.3185     93.5594
          2     -81.8855    694.6984    -89.6002         -81.8855    704.1088    -89.6002
          3      94.3360    -88.6358    710.9090          94.3360    -88.6358    720.3194
          (     703.4138    268.5705      0.9603 ) (     712.8242    268.5705      0.9603 )
   32     1     704.6339    -82.3185    -93.5594         714.0444    -82.3185    -93.5594
          2     -81.8855    694.6984     89.6002         -81.8855    704.1088     89.6002
          3     -94.3360     88.6358    710.9090         -94.3360     88.6358    720.3194
          (     703.4138    268.5705      0.9603 ) (     712.8242    268.5705      0.9603 )
   33     1     694.6984     89.6002     81.8855         704.1088     89.6002     81.8855
          2      88.6358    710.9090     94.3360          88.6358    720.3194     94.3360
          3      82.3185     93.5594    704.6339          82.3185     93.5594    714.0444
          (     703.4138    268.5705      0.9603 ) (     712.8242    268.5705      0.9603 )
   34     1     700.9029    -88.9740     89.9529         710.3134    -88.9740     89.9529
          2     -89.9529    700.9029    -88.9740         -89.9529    710.3134    -88.9740
          3      88.9740    -89.9529    700.9029          88.9740    -89.9529    710.3134
          (     700.9029    268.3904      1.0000 ) (     710.3134    268.3904      1.0000 )
   35     1     710.9090    -94.3360    -88.6358         720.3194    -94.3360    -88.6358
          2     -93.5594    704.6339     82.3185         -93.5594    714.0444     82.3185
          3     -89.6002     81.8855    694.6984         -89.6002     81.8855    704.1088
          (     703.4138    268.5705      0.9603 ) (     712.8242    268.5705      0.9603 )
   36     1     700.9029    -88.9740    -89.9529         710.3134    -88.9740    -89.9529
          2     -89.9529    700.9029     88.9740         -89.9529    710.3134     88.9740
          3     -88.9740     89.9529    700.9029         -88.9740     89.9529    710.3134
          (     700.9029    268.3904      1.0000 ) (     710.3134    268.3904      1.0000 )
   37     1     700.9029     88.9740     89.9529         710.3134     88.9740     89.9529
          2      89.9529    700.9029     88.9740          89.9529    710.3134     88.9740
          3      88.9740     89.9529    700.9029          88.9740     89.9529    710.3134
          (     700.9029    268.3904      1.0000 ) (     710.3134    268.3904      1.0000 )
   38     1     710.9090    -94.3360     88.6358         720.3194    -94.3360     88.6358
          2     -93.5594    704.6339    -82.3185         -93.5594    714.0444    -82.3185
          3      89.6002    -81.8855    694.6984          89.6002    -81.8855    704.1088
          (     703.4138    268.5705      0.9603 ) (     712.8242    268.5705      0.9603 )
   39     1     704.6339     82.3185     93.5594         714.0444     82.3185     93.5594
          2      81.8855    694.6984     89.6002          81.8855    704.1088     89.6002
          3      94.3360     88.6358    710.9090          94.3360     88.6358    720.3194
          (     703.4138    268.5705      0.9603 ) (     712.8242    268.5705      0.9603 )
   40     1     710.9090     94.3360    -88.6358         720.3194     94.3360    -88.6358
          2      93.5594    704.6339    -82.3185          93.5594    714.0444    -82.3185
          3     -89.6002    -81.8855    694.6984         -89.6002    -81.8855    704.1088
          (     703.4138    268.5705      0.9603 ) (     712.8242    268.5705      0.9603 )
```

The susceptibility's mean is -588.5. For a cell of 1089.9 Å³ that is -0.897×10⁻⁶ by volume, so the sample's own field adds −(8π/3) × (-0.897) = 7.51 ppm. Atom 1's tensor without that term has the diagonal 303.84, 303.84, 303.84, whose mean is 303.84. With the term, and averaged over like atoms, Si1 has 311.36 ppm. Like atoms differ by at most 0.00 ppm before they are averaged.

| Site | σ₁₁ | σ₂₂ | σ₃₃ | Isotropic |
| --- | --- | --- | --- | --- |
| Si1 | 310.8 | 310.8 | 312.5 | 311.4 |
| Cl1 | 619.0 | 619.0 | 887.3 | 708.4 |
| Cl2 | 619.6 | 625.0 | 888.2 | 710.9 |

The coarser mesh makes the crystal repeat after at least 20.6 Å, with 8 k-points. On it r²SCAN-L's least direct gap is 6.22 eV. VASP's susceptibility, in 10⁻⁶ cm³ per mole of cells, and its tensors, in ppm, are:

```
Approximate magnetic susceptibility, vGv (10^-6 cm^3/mole)
     1       -587.947665         -0.000000         -0.000000
     2          0.000000       -587.947665          0.000000
     3         -0.000000          0.000000       -587.947665

CSA tensor (J. Mason, Solid State Nucl. Magn. Reson. 2, 285 (1993))
  for chemical shielding  (including the isotropic core contribution)
  BDIR labels direction of applied magnetic field (i.e. B0)
  For BDIR==1, B0 along x-axis, etc.
  Induced field listed along cartesian directions for each BDIR
 ------------------------------------------------------------------------------------------
                 EXCLUDING G=0 CONTRIBUTION              INCLUDING G=0 CONTRIBUTION
 ------------------------------------------------------------------------------------------
  ion  BDIR            X           Y           Z                X           Y           Z
          (   iso_shield        span        skew ) (   iso_shield        span        skew )
 ------------------------------------------------------------------------------------------
    1     1     303.9128     -0.5113     -0.7341         313.3090     -0.5113     -0.7341
          2      -0.7341    303.9128      0.5113          -0.7341    313.3090      0.5113
          3      -0.5113      0.7341    303.9128          -0.5113      0.7341    313.3090
          (     303.9128      1.8681      1.0000 ) (     313.3090      1.8681      1.0000 )
    2     1     303.9128      0.5113      0.7341         313.3090      0.5113      0.7341
          2       0.7341    303.9128      0.5113           0.7341    313.3090      0.5113
          3       0.5113      0.7341    303.9128           0.5113      0.7341    313.3090
          (     303.9128      1.8681      1.0000 ) (     313.3090      1.8681      1.0000 )
    3     1     303.9128      0.5113      0.7341         313.3090      0.5113      0.7341
          2       0.7341    303.9128      0.5113           0.7341    313.3090      0.5113
          3       0.5113      0.7341    303.9128           0.5113      0.7341    313.3090
          (     303.9128      1.8681      1.0000 ) (     313.3090      1.8681      1.0000 )
    4     1     303.9128     -0.5113      0.7341         313.3090     -0.5113      0.7341
          2      -0.7341    303.9128     -0.5113          -0.7341    313.3090     -0.5113
          3       0.5113     -0.7341    303.9128           0.5113     -0.7341    313.3090
          (     303.9128      1.8681      1.0000 ) (     313.3090      1.8681      1.0000 )
    5     1     303.9128      0.5113     -0.7341         313.3090      0.5113     -0.7341
          2       0.7341    303.9128     -0.5113           0.7341    313.3090     -0.5113
          3      -0.5113     -0.7341    303.9128          -0.5113     -0.7341    313.3090
          (     303.9128      1.8681      1.0000 ) (     313.3090      1.8681      1.0000 )
    6     1     303.9128     -0.5113      0.7341         313.3090     -0.5113      0.7341
          2      -0.7341    303.9128     -0.5113          -0.7341    313.3090     -0.5113
          3       0.5113     -0.7341    303.9128           0.5113     -0.7341    313.3090
          (     303.9128      1.8681      1.0000 ) (     313.3090      1.8681      1.0000 )
    7     1     303.9128      0.5113     -0.7341         313.3090      0.5113     -0.7341
          2       0.7341    303.9128     -0.5113           0.7341    313.3090     -0.5113
          3      -0.5113     -0.7341    303.9128          -0.5113     -0.7341    313.3090
          (     303.9128      1.8681      1.0000 ) (     313.3090      1.8681      1.0000 )
    8     1     303.9128     -0.5113     -0.7341         313.3090     -0.5113     -0.7341
          2      -0.7341    303.9128      0.5113          -0.7341    313.3090      0.5113
          3      -0.5113      0.7341    303.9128          -0.5113      0.7341    313.3090
          (     303.9128      1.8681      1.0000 ) (     313.3090      1.8681      1.0000 )
    9     1     700.9626     88.9848    -89.9624         710.3588     88.9848    -89.9624
          2      89.9624    700.9626    -88.9848          89.9624    710.3588    -88.9848
          3     -88.9848    -89.9624    700.9626         -88.9848    -89.9624    710.3588
          (     700.9626    268.4208      1.0000 ) (     710.3588    268.4208      1.0000 )
   10     1     704.7103     82.3220     93.5610         714.1065     82.3220     93.5610
          2      81.8849    694.7881     89.6217          81.8849    704.1843     89.6217
          3      94.3534     88.6404    710.9977          94.3534     88.6404    720.3938
          (     703.4987    268.5996      0.9602 ) (     712.8949    268.5996      0.9602 )
   11     1     710.9977    -94.3534    -88.6404         720.3938    -94.3534    -88.6404
          2     -93.5610    704.7103     82.3220         -93.5610    714.1065     82.3220
          3     -89.6217     81.8849    694.7881         -89.6217     81.8849    704.1843
          (     703.4987    268.5996      0.9602 ) (     712.8949    268.5996      0.9602 )
   12     1     704.7103    -82.3220    -93.5610         714.1065    -82.3220    -93.5610
          2     -81.8849    694.7881     89.6217         -81.8849    704.1843     89.6217
          3     -94.3534     88.6404    710.9977         -94.3534     88.6404    720.3938
          (     703.4987    268.5996      0.9602 ) (     712.8949    268.5996      0.9602 )
   13     1     694.7881     89.6217    -81.8849         704.1843     89.6217    -81.8849
          2      88.6404    710.9977    -94.3534          88.6404    720.3938    -94.3534
          3     -82.3220    -93.5610    704.7103         -82.3220    -93.5610    714.1065
          (     703.4987    268.5996      0.9602 ) (     712.8949    268.5996      0.9602 )
   14     1     700.9626     88.9848    -89.9624         710.3588     88.9848    -89.9624
          2      89.9624    700.9626    -88.9848          89.9624    710.3588    -88.9848
          3     -88.9848    -89.9624    700.9626         -88.9848    -89.9624    710.3588
          (     700.9626    268.4208      1.0000 ) (     710.3588    268.4208      1.0000 )
   15     1     700.9626    -88.9848    -89.9624         710.3588    -88.9848    -89.9624
          2     -89.9624    700.9626     88.9848         -89.9624    710.3588     88.9848
          3     -88.9848     89.9624    700.9626         -88.9848     89.9624    710.3588
          (     700.9626    268.4208      1.0000 ) (     710.3588    268.4208      1.0000 )
   16     1     710.9977     94.3534    -88.6404         720.3938     94.3534    -88.6404
          2      93.5610    704.7103    -82.3220          93.5610    714.1065    -82.3220
          3     -89.6217    -81.8849    694.7881         -89.6217    -81.8849    704.1843
          (     703.4987    268.5996      0.9602 ) (     712.8949    268.5996      0.9602 )
   17     1     694.7881    -89.6217    -81.8849         704.1843    -89.6217    -81.8849
          2     -88.6404    710.9977     94.3534         -88.6404    720.3938     94.3534
          3     -82.3220     93.5610    704.7103         -82.3220     93.5610    714.1065
          (     703.4987    268.5996      0.9602 ) (     712.8949    268.5996      0.9602 )
   18     1     694.7881    -89.6217     81.8849         704.1843    -89.6217     81.8849
          2     -88.6404    710.9977    -94.3534         -88.6404    720.3938    -94.3534
          3      82.3220    -93.5610    704.7103          82.3220    -93.5610    714.1065
          (     703.4987    268.5996      0.9602 ) (     712.8949    268.5996      0.9602 )
   19     1     694.7881    -89.6217     81.8849         704.1843    -89.6217     81.8849
          2     -88.6404    710.9977    -94.3534         -88.6404    720.3938    -94.3534
          3      82.3220    -93.5610    704.7103          82.3220    -93.5610    714.1065
          (     703.4987    268.5996      0.9602 ) (     712.8949    268.5996      0.9602 )
   20     1     694.7881    -89.6217    -81.8849         704.1843    -89.6217    -81.8849
          2     -88.6404    710.9977     94.3534         -88.6404    720.3938     94.3534
          3     -82.3220     93.5610    704.7103         -82.3220     93.5610    714.1065
          (     703.4987    268.5996      0.9602 ) (     712.8949    268.5996      0.9602 )
   21     1     710.9977     94.3534     88.6404         720.3938     94.3534     88.6404
          2      93.5610    704.7103     82.3220          93.5610    714.1065     82.3220
          3      89.6217     81.8849    694.7881          89.6217     81.8849    704.1843
          (     703.4987    268.5996      0.9602 ) (     712.8949    268.5996      0.9602 )
   22     1     704.7103    -82.3220     93.5610         714.1065    -82.3220     93.5610
          2     -81.8849    694.7881    -89.6217         -81.8849    704.1843    -89.6217
          3      94.3534    -88.6404    710.9977          94.3534    -88.6404    720.3938
          (     703.4987    268.5996      0.9602 ) (     712.8949    268.5996      0.9602 )
   23     1     694.7881     89.6217     81.8849         704.1843     89.6217     81.8849
          2      88.6404    710.9977     94.3534          88.6404    720.3938     94.3534
          3      82.3220     93.5610    704.7103          82.3220     93.5610    714.1065
          (     703.4987    268.5996      0.9602 ) (     712.8949    268.5996      0.9602 )
   24     1     704.7103     82.3220    -93.5610         714.1065     82.3220    -93.5610
          2      81.8849    694.7881    -89.6217          81.8849    704.1843    -89.6217
          3     -94.3534    -88.6404    710.9977         -94.3534    -88.6404    720.3938
          (     703.4987    268.5996      0.9602 ) (     712.8949    268.5996      0.9602 )
   25     1     700.9626     88.9848     89.9624         710.3588     88.9848     89.9624
          2      89.9624    700.9626     88.9848          89.9624    710.3588     88.9848
          3      88.9848     89.9624    700.9626          88.9848     89.9624    710.3588
          (     700.9626    268.4208      1.0000 ) (     710.3588    268.4208      1.0000 )
   26     1     700.9626    -88.9848     89.9624         710.3588    -88.9848     89.9624
          2     -89.9624    700.9626    -88.9848         -89.9624    710.3588    -88.9848
          3      88.9848    -89.9624    700.9626          88.9848    -89.9624    710.3588
          (     700.9626    268.4208      1.0000 ) (     710.3588    268.4208      1.0000 )
   27     1     710.9977     94.3534     88.6404         720.3938     94.3534     88.6404
          2      93.5610    704.7103     82.3220          93.5610    714.1065     82.3220
          3      89.6217     81.8849    694.7881          89.6217     81.8849    704.1843
          (     703.4987    268.5996      0.9602 ) (     712.8949    268.5996      0.9602 )
   28     1     704.7103     82.3220    -93.5610         714.1065     82.3220    -93.5610
          2      81.8849    694.7881    -89.6217          81.8849    704.1843    -89.6217
          3     -94.3534    -88.6404    710.9977         -94.3534    -88.6404    720.3938
          (     703.4987    268.5996      0.9602 ) (     712.8949    268.5996      0.9602 )
   29     1     694.7881     89.6217    -81.8849         704.1843     89.6217    -81.8849
          2      88.6404    710.9977    -94.3534          88.6404    720.3938    -94.3534
          3     -82.3220    -93.5610    704.7103         -82.3220    -93.5610    714.1065
          (     703.4987    268.5996      0.9602 ) (     712.8949    268.5996      0.9602 )
   30     1     710.9977    -94.3534     88.6404         720.3938    -94.3534     88.6404
          2     -93.5610    704.7103    -82.3220         -93.5610    714.1065    -82.3220
          3      89.6217    -81.8849    694.7881          89.6217    -81.8849    704.1843
          (     703.4987    268.5996      0.9602 ) (     712.8949    268.5996      0.9602 )
   31     1     704.7103    -82.3220     93.5610         714.1065    -82.3220     93.5610
          2     -81.8849    694.7881    -89.6217         -81.8849    704.1843    -89.6217
          3      94.3534    -88.6404    710.9977          94.3534    -88.6404    720.3938
          (     703.4987    268.5996      0.9602 ) (     712.8949    268.5996      0.9602 )
   32     1     704.7103    -82.3220    -93.5610         714.1065    -82.3220    -93.5610
          2     -81.8849    694.7881     89.6217         -81.8849    704.1843     89.6217
          3     -94.3534     88.6404    710.9977         -94.3534     88.6404    720.3938
          (     703.4987    268.5996      0.9602 ) (     712.8949    268.5996      0.9602 )
   33     1     694.7881     89.6217     81.8849         704.1843     89.6217     81.8849
          2      88.6404    710.9977     94.3534          88.6404    720.3938     94.3534
          3      82.3220     93.5610    704.7103          82.3220     93.5610    714.1065
          (     703.4987    268.5996      0.9602 ) (     712.8949    268.5996      0.9602 )
   34     1     700.9626    -88.9848     89.9624         710.3588    -88.9848     89.9624
          2     -89.9624    700.9626    -88.9848         -89.9624    710.3588    -88.9848
          3      88.9848    -89.9624    700.9626          88.9848    -89.9624    710.3588
          (     700.9626    268.4208      1.0000 ) (     710.3588    268.4208      1.0000 )
   35     1     710.9977    -94.3534    -88.6404         720.3938    -94.3534    -88.6404
          2     -93.5610    704.7103     82.3220         -93.5610    714.1065     82.3220
          3     -89.6217     81.8849    694.7881         -89.6217     81.8849    704.1843
          (     703.4987    268.5996      0.9602 ) (     712.8949    268.5996      0.9602 )
   36     1     700.9626    -88.9848    -89.9624         710.3588    -88.9848    -89.9624
          2     -89.9624    700.9626     88.9848         -89.9624    710.3588     88.9848
          3     -88.9848     89.9624    700.9626         -88.9848     89.9624    710.3588
          (     700.9626    268.4208      1.0000 ) (     710.3588    268.4208      1.0000 )
   37     1     700.9626     88.9848     89.9624         710.3588     88.9848     89.9624
          2      89.9624    700.9626     88.9848          89.9624    710.3588     88.9848
          3      88.9848     89.9624    700.9626          88.9848     89.9624    710.3588
          (     700.9626    268.4208      1.0000 ) (     710.3588    268.4208      1.0000 )
   38     1     710.9977    -94.3534     88.6404         720.3938    -94.3534     88.6404
          2     -93.5610    704.7103    -82.3220         -93.5610    714.1065    -82.3220
          3      89.6217    -81.8849    694.7881          89.6217    -81.8849    704.1843
          (     703.4987    268.5996      0.9602 ) (     712.8949    268.5996      0.9602 )
   39     1     704.7103     82.3220     93.5610         714.1065     82.3220     93.5610
          2      81.8849    694.7881     89.6217          81.8849    704.1843     89.6217
          3      94.3534     88.6404    710.9977          94.3534     88.6404    720.3938
          (     703.4987    268.5996      0.9602 ) (     712.8949    268.5996      0.9602 )
   40     1     710.9977     94.3534    -88.6404         720.3938     94.3534    -88.6404
          2      93.5610    704.7103    -82.3220          93.5610    714.1065    -82.3220
          3     -89.6217    -81.8849    694.7881         -89.6217    -81.8849    704.1843
          (     703.4987    268.5996      0.9602 ) (     712.8949    268.5996      0.9602 )
```

The susceptibility's mean is -587.9. For a cell of 1089.9 Å³ that is -0.896×10⁻⁶ by volume, so the sample's own field adds −(8π/3) × (-0.896) = 7.50 ppm. Atom 1's tensor without that term has the diagonal 303.91, 303.91, 303.91, whose mean is 303.91. With the term, and averaged over like atoms, Si1 has 311.42 ppm. Like atoms differ by at most 0.00 ppm before they are averaged.

| Site | σ₁₁ | σ₂₂ | σ₃₃ | Isotropic |
| --- | --- | --- | --- | --- |
| Si1 | 310.8 | 310.8 | 312.7 | 311.4 |
| Cl1 | 619.0 | 619.0 | 887.4 | 708.5 |
| Cl2 | 619.7 | 625.0 | 888.3 | 711.0 |

| Site | Atoms | Isotropic shielding (ppm) | Span (ppm) | Skew |
| --- | --- | --- | --- | --- |
| Si1 | 8 | 311.4 ± 0.1 | 1.7 ± 0.1 | +1.00 |
| Cl1 | 8 | 708.4 ± 0.1 | 268.4 ± <0.1 | +1.00 |
| Cl2 | 24 | 710.9 ± 0.1 | 268.6 ± <0.1 | +0.96 |

### SeCl4, a competing phase

Within 0.02 Å its space group is C2/c, and its cell of 40 atoms has these vectors in Å, which fix x, y and z: a₁ = (8.1203, -4.9525, 0.0000); a₂ = (8.1203, 4.9525, 0.0000); a₃ = (1.5353, -4.9525, 13.0397). Each atom's number in VASP's tables for this cell (a supercell has its own), its site and its fractional coordinates are:

```
  1 Cl1   0.74208 0.25871 0.48288
  2 Cl1   0.72416 0.77504 0.01712
  3 Cl1   0.25792 0.74129 0.51712
  4 Cl1   0.27583 0.22496 0.98288
  5 Cl2   0.97731 0.24843 0.25575
  6 Cl2   0.50732 0.76694 0.24425
  7 Cl2   0.02269 0.75157 0.74425
  8 Cl2   0.49267 0.23306 0.75575
  9 Cl3   0.57268 0.37526 0.30987
 10 Cl3   0.43461 0.11744 0.19013
 11 Cl3   0.42731 0.62474 0.69013
 12 Cl3   0.56539 0.88256 0.80987
 13 Cl4   0.06830 0.87704 0.31512
 14 Cl4   0.93808 0.61657 0.18488
 15 Cl4   0.93169 0.12296 0.68488
 16 Cl4   0.06192 0.38343 0.81512
 17 Cl5   0.61720 0.00859 0.37515
 18 Cl5   0.86656 0.00765 0.12485
 19 Cl5   0.38280 0.99141 0.62485
 20 Cl5   0.13344 0.99235 0.87515
 21 Cl6   0.11516 0.50986 0.37584
 22 Cl6   0.36598 0.50900 0.12416
 23 Cl6   0.88484 0.49014 0.62416
 24 Cl6   0.63402 0.49100 0.87584
 25 Cl7   0.70926 0.63429 0.43629
 26 Cl7   0.30200 0.85445 0.06371
 27 Cl7   0.29074 0.36571 0.56371
 28 Cl7   0.69800 0.14555 0.93629
 29 Cl8   0.82621 0.85882 0.54626
 30 Cl8   0.18744 0.62753 0.95374
 31 Cl8   0.17379 0.14118 0.45374
 32 Cl8   0.81256 0.37247 0.04626
 33 Se1   0.79904 0.16464 0.31931
 34 Se1   0.65467 0.88165 0.18069
 35 Se1   0.20096 0.83536 0.68069
 36 Se1   0.34533 0.11835 0.81931
 37 Se2   0.87882 0.73245 0.39168
 38 Se2   0.15923 0.72949 0.10832
 39 Se2   0.12118 0.26755 0.60832
 40 Se2   0.84077 0.27051 0.89168
```

| Site | Atoms in the cell | Neighbours (within 1.2 times either atom's nearest, as they are or scaled by covalent radii, with no atom but hydrogen between; a cation among anions lists only those) |
| --- | --- | --- |
| Cl1 | 4 | 1 Se at 2.20 Å |
| Cl2 | 4 | 1 Se at 2.20 Å |
| Cl3 | 4 | 1 Se at 2.22 Å |
| Cl4 | 4 | 3 Se at 2.74–2.81 Å |
| Cl5 | 4 | 3 Se at 2.74–2.76 Å |
| Cl6 | 4 | 1 Se at 2.21 Å |
| Cl7 | 4 | 1 Se at 2.19 Å |
| Cl8 | 4 | 1 Se at 2.19 Å |
| Se1 | 4 | 3 Cl at 2.20–2.22 Å; 3 Cl at 2.74–2.76 Å |
| Se2 | 4 | 3 Cl at 2.19–2.21 Å; 3 Cl at 2.76–2.81 Å |

The main mesh makes the crystal repeat after at least 19.8 Å, with 16 k-points. On it r²SCAN-L's least direct gap is 3.04 eV. VASP's susceptibility, in 10⁻⁶ cm³ per mole of cells, and its tensors, in ppm, are:

```
Approximate magnetic susceptibility, vGv (10^-6 cm^3/mole)
     1       -529.578410         -0.000000          0.137978
     2         -0.000000       -533.811707          0.000000
     3          0.020138          0.000000       -531.402339

CSA tensor (J. Mason, Solid State Nucl. Magn. Reson. 2, 285 (1993))
  for chemical shielding  (including the isotropic core contribution)
  BDIR labels direction of applied magnetic field (i.e. B0)
  For BDIR==1, B0 along x-axis, etc.
  Induced field listed along cartesian directions for each BDIR
 ------------------------------------------------------------------------------------------
                 EXCLUDING G=0 CONTRIBUTION              INCLUDING G=0 CONTRIBUTION
 ------------------------------------------------------------------------------------------
  ion  BDIR            X           Y           Z                X           Y           Z
          (   iso_shield        span        skew ) (   iso_shield        span        skew )
 ------------------------------------------------------------------------------------------
    1     1     109.9996    -40.5374     86.6256         119.3972    -40.5374     86.6178
          2     -53.7610    113.9193    -51.3001         -53.7610    123.3918    -51.3001
          3     129.4264    -32.4543    659.2848         129.4171    -32.4543    668.7145
          (     294.4012    624.2967      0.7459 ) (     303.8345    624.2953      0.7458 )
    2     1     109.9996     40.5374     86.6256         119.3972     40.5374     86.6178
          2      53.7610    113.9193     51.3001          53.7610    123.3918     51.3001
          3     129.4264     32.4543    659.2848         129.4171     32.4543    668.7145
          (     294.4012    624.2967      0.7459 ) (     303.8345    624.2953      0.7458 )
    3     1     109.9996    -40.5374     86.6256         119.3972    -40.5374     86.6178
          2     -53.7610    113.9193    -51.3001         -53.7610    123.3918    -51.3001
          3     129.4264    -32.4543    659.2848         129.4171    -32.4543    668.7145
          (     294.4012    624.2967      0.7459 ) (     303.8345    624.2953      0.7458 )
    4     1     109.9996     40.5374     86.6256         119.3972     40.5374     86.6178
          2      53.7610    113.9193     51.3001          53.7610    123.3918     51.3001
          3     129.4264     32.4543    659.2848         129.4171     32.4543    668.7145
          (     294.4012    624.2967      0.7459 ) (     303.8345    624.2953      0.7458 )
    5     1     557.8569    -60.1049   -212.7636         567.2545    -60.1049   -212.7714
          2     -90.5976    124.3383      6.9143         -90.5976    133.8108      6.9143
          3    -252.0903    -10.2047    200.5146        -252.0996    -10.2047    209.9443
          (     294.2366    616.9792      0.7556 ) (     303.6699    616.9591      0.7555 )
    6     1     557.8569     60.1049   -212.7636         567.2545     60.1049   -212.7714
          2      90.5976    124.3383     -6.9143          90.5976    133.8108     -6.9143
          3    -252.0903     10.2047    200.5146        -252.0996     10.2047    209.9443
          (     294.2366    616.9792      0.7556 ) (     303.6699    616.9591      0.7555 )
    7     1     557.8569    -60.1049   -212.7636         567.2545    -60.1049   -212.7714
          2     -90.5976    124.3383      6.9143         -90.5976    133.8108      6.9143
          3    -252.0903    -10.2047    200.5146        -252.0996    -10.2047    209.9443
          (     294.2366    616.9792      0.7556 ) (     303.6699    616.9591      0.7555 )
    8     1     557.8569     60.1049   -212.7636         567.2545     60.1049   -212.7714
          2      90.5976    124.3383     -6.9143          90.5976    133.8108     -6.9143
          3    -252.0903     10.2047    200.5146        -252.0996     10.2047    209.9443
          (     294.2366    616.9792      0.7556 ) (     303.6699    616.9591      0.7555 )
    9     1      54.7167   -116.1418    -16.1197          64.1143   -116.1418    -16.1275
          2     -78.1430    698.3271    -54.5830         -78.1430    707.7996    -54.5830
          3     -20.4435    -62.3433    106.8366         -20.4528    -62.3433    116.2663
          (     286.6268    687.1500      0.7637 ) (     296.0601    687.2224      0.7636 )
   10     1      54.7167    116.1418    -16.1197          64.1143    116.1418    -16.1275
          2      78.1430    698.3271     54.5830          78.1430    707.7996     54.5830
          3     -20.4435     62.3433    106.8366         -20.4528     62.3433    116.2663
          (     286.6268    687.1500      0.7637 ) (     296.0601    687.2224      0.7636 )
   11     1      54.7167   -116.1418    -16.1197          64.1143   -116.1418    -16.1275
          2     -78.1430    698.3271    -54.5830         -78.1430    707.7996    -54.5830
          3     -20.4435    -62.3433    106.8366         -20.4528    -62.3433    116.2663
          (     286.6268    687.1500      0.7637 ) (     296.0601    687.2224      0.7636 )
   12     1      54.7167    116.1418    -16.1197          64.1143    116.1418    -16.1275
          2      78.1430    698.3271     54.5830          78.1430    707.7996     54.5830
          3     -20.4435     62.3433    106.8366         -20.4528     62.3433    116.2663
          (     286.6268    687.1500      0.7637 ) (     296.0601    687.2224      0.7636 )
   13     1     433.7669     28.3552    -21.5589         443.1645     28.3552    -21.5667
          2      32.2315    469.9124      9.9943          32.2315    479.3849      9.9943
          3     -16.1457     15.5134    445.7921         -16.1550     15.5134    455.2218
          (     449.8238     83.0276     -0.2985 ) (     459.2571     83.0690     -0.2983 )
   14     1     433.7669    -28.3552    -21.5589         443.1645    -28.3552    -21.5667
          2     -32.2315    469.9124     -9.9943         -32.2315    479.3849     -9.9943
          3     -16.1457    -15.5134    445.7921         -16.1550    -15.5134    455.2218
          (     449.8238     83.0276     -0.2985 ) (     459.2571     83.0690     -0.2983 )
   15     1     433.7669     28.3552    -21.5589         443.1645     28.3552    -21.5667
          2      32.2315    469.9124      9.9943          32.2315    479.3849      9.9943
          3     -16.1457     15.5134    445.7921         -16.1550     15.5134    455.2218
          (     449.8238     83.0276     -0.2985 ) (     459.2571     83.0690     -0.2983 )
   16     1     433.7669    -28.3552    -21.5589         443.1645    -28.3552    -21.5667
          2     -32.2315    469.9124     -9.9943         -32.2315    479.3849     -9.9943
          3     -16.1457    -15.5134    445.7921         -16.1550    -15.5134    455.2218
          (     449.8238     83.0276     -0.2985 ) (     459.2571     83.0690     -0.2983 )
   17     1     444.6623     12.7102     16.7999         454.0599     12.7102     16.7921
          2      12.6853    437.7714    -29.5114          12.6853    447.2439    -29.5114
          3      19.0036    -28.6902    431.3910          18.9943    -28.6902    440.8207
          (     437.9415     68.7917     -0.6933 ) (     447.3748     68.7925     -0.6923 )
   18     1     444.6623    -12.7102     16.7999         454.0599    -12.7102     16.7921
          2     -12.6853    437.7714     29.5114         -12.6853    447.2439     29.5114
          3      19.0036     28.6902    431.3910          18.9943     28.6902    440.8207
          (     437.9415     68.7917     -0.6933 ) (     447.3748     68.7925     -0.6923 )
   19     1     444.6623     12.7102     16.7999         454.0599     12.7102     16.7921
          2      12.6853    437.7714    -29.5114          12.6853    447.2439    -29.5114
          3      19.0036    -28.6902    431.3910          18.9943    -28.6902    440.8207
          (     437.9415     68.7917     -0.6933 ) (     447.3748     68.7925     -0.6923 )
   20     1     444.6623    -12.7102     16.7999         454.0599    -12.7102     16.7921
          2     -12.6853    437.7714     29.5114         -12.6853    447.2439     29.5114
          3      19.0036     28.6902    431.3910          18.9943     28.6902    440.8207
          (     437.9415     68.7917     -0.6933 ) (     447.3748     68.7925     -0.6923 )
   21     1     127.9034    -61.8659     27.3592         137.3010    -61.8659     27.3514
          2     -33.4000    677.3472     78.1630         -33.4000    686.8197     78.1630
          3      26.8895    136.8338     94.1886          26.8802    136.8338    103.6183
          (     299.8131    642.6864      0.7328 ) (     309.2463    642.7262      0.7329 )
   22     1     127.9034     61.8659     27.3592         137.3010     61.8659     27.3514
          2      33.4000    677.3472    -78.1630          33.4000    686.8197    -78.1630
          3      26.8895   -136.8338     94.1886          26.8802   -136.8338    103.6183
          (     299.8131    642.6864      0.7328 ) (     309.2463    642.7262      0.7329 )
   23     1     127.9034    -61.8659     27.3592         137.3010    -61.8659     27.3514
          2     -33.4000    677.3472     78.1630         -33.4000    686.8197     78.1630
          3      26.8895    136.8338     94.1886          26.8802    136.8338    103.6183
          (     299.8131    642.6864      0.7328 ) (     309.2463    642.7262      0.7329 )
   24     1     127.9034     61.8659     27.3592         137.3010     61.8659     27.3514
          2      33.4000    677.3472    -78.1630          33.4000    686.8197    -78.1630
          3      26.8895   -136.8338     94.1886          26.8802   -136.8338    103.6183
          (     299.8131    642.6864      0.7328 ) (     309.2463    642.7262      0.7329 )
   25     1     637.1113    -34.2142   -125.3588         646.5089    -34.2142   -125.3666
          2     -82.7234    100.1657     53.9799         -82.7234    109.6382     53.9799
          3     -89.3014     50.5468    116.3572         -89.3107     50.5468    125.7869
          (     284.5447    612.5173      0.7410 ) (     293.9780    612.4697      0.7410 )
   26     1     637.1113     34.2142   -125.3588         646.5089     34.2142   -125.3666
          2      82.7234    100.1657    -53.9799          82.7234    109.6382    -53.9799
          3     -89.3014    -50.5468    116.3572         -89.3107    -50.5468    125.7869
          (     284.5447    612.5173      0.7410 ) (     293.9780    612.4697      0.7410 )
   27     1     637.1113    -34.2142   -125.3588         646.5089    -34.2142   -125.3666
          2     -82.7234    100.1657     53.9799         -82.7234    109.6382     53.9799
          3     -89.3014     50.5468    116.3572         -89.3107     50.5468    125.7869
          (     284.5447    612.5173      0.7410 ) (     293.9780    612.4697      0.7410 )
   28     1     637.1113     34.2142   -125.3588         646.5089     34.2142   -125.3666
          2      82.7234    100.1657    -53.9799          82.7234    109.6382    -53.9799
          3     -89.3014    -50.5468    116.3572         -89.3107    -50.5468    125.7869
          (     284.5447    612.5173      0.7410 ) (     293.9780    612.4697      0.7410 )
   29     1     207.1759    -18.5884    249.7808         216.5735    -18.5884    249.7730
          2       9.0233     79.5672     99.4396           9.0233     89.0397     99.4396
          3     214.1937     60.4541    543.5554         214.1844     60.4541    552.9852
          (     276.7662    631.1111      0.7387 ) (     286.1995    631.0786      0.7387 )
   30     1     207.1759     18.5884    249.7808         216.5735     18.5884    249.7730
          2      -9.0233     79.5672    -99.4396          -9.0233     89.0397    -99.4396
          3     214.1937    -60.4541    543.5554         214.1844    -60.4541    552.9852
          (     276.7662    631.1111      0.7387 ) (     286.1995    631.0786      0.7387 )
   31     1     207.1759    -18.5884    249.7808         216.5735    -18.5884    249.7730
          2       9.0233     79.5672     99.4396           9.0233     89.0397     99.4396
          3     214.1937     60.4541    543.5554         214.1844     60.4541    552.9852
          (     276.7662    631.1111      0.7387 ) (     286.1995    631.0786      0.7387 )
   32     1     207.1759     18.5884    249.7808         216.5735     18.5884    249.7730
          2      -9.0233     79.5672    -99.4396          -9.0233     89.0397    -99.4396
          3     214.1937    -60.4541    543.5554         214.1844    -60.4541    552.9852
          (     276.7662    631.1111      0.7387 ) (     286.1995    631.0786      0.7387 )
   33     1     367.2985     56.2425     45.6809         376.6961     56.2425     45.6731
          2      62.3633    298.8350     27.0270          62.3633    308.3076     27.0270
          3      37.5339     27.2165    278.8423          37.5246     27.2165    288.2720
          (     314.9919    159.1538      0.9242 ) (     324.4252    159.1241      0.9242 )
   34     1     367.2985    -56.2425     45.6809         376.6961    -56.2425     45.6731
          2     -62.3633    298.8350    -27.0270         -62.3633    308.3076    -27.0270
          3      37.5339    -27.2165    278.8423          37.5246    -27.2165    288.2720
          (     314.9919    159.1538      0.9242 ) (     324.4252    159.1241      0.9242 )
   35     1     367.2985     56.2425     45.6809         376.6961     56.2425     45.6731
          2      62.3633    298.8350     27.0270          62.3633    308.3076     27.0270
          3      37.5339     27.2165    278.8423          37.5246     27.2165    288.2720
          (     314.9919    159.1538      0.9242 ) (     324.4252    159.1241      0.9242 )
   36     1     367.2985    -56.2425     45.6809         376.6961    -56.2425     45.6731
          2     -62.3633    298.8350    -27.0270         -62.3633    308.3076    -27.0270
          3      37.5339    -27.2165    278.8423          37.5246    -27.2165    288.2720
          (     314.9919    159.1538      0.9242 ) (     324.4252    159.1241      0.9242 )
   37     1     281.3632     31.9434    -42.4232         290.7608     31.9434    -42.4310
          2      32.5119    317.7785    -62.3526          32.5119    327.2510    -62.3526
          3     -39.0320    -68.1838    367.6444         -39.0413    -68.1838    377.0741
          (     322.2620    168.2323      0.8633 ) (     331.6953    168.2658      0.8629 )
   38     1     281.3632    -31.9434    -42.4232         290.7608    -31.9434    -42.4310
          2     -32.5119    317.7785     62.3526         -32.5119    327.2510     62.3526
          3     -39.0320     68.1838    367.6444         -39.0413     68.1838    377.0741
          (     322.2620    168.2323      0.8633 ) (     331.6953    168.2658      0.8629 )
   39     1     281.3632     31.9434    -42.4232         290.7608     31.9434    -42.4310
          2      32.5119    317.7785    -62.3526          32.5119    327.2510    -62.3526
          3     -39.0320    -68.1838    367.6444         -39.0413    -68.1838    377.0741
          (     322.2620    168.2323      0.8633 ) (     331.6953    168.2658      0.8629 )
   40     1     281.3632    -31.9434    -42.4232         290.7608    -31.9434    -42.4310
          2     -32.5119    317.7785     62.3526         -32.5119    327.2510     62.3526
          3     -39.0320     68.1838    367.6444         -39.0413     68.1838    377.0741
          (     322.2620    168.2323      0.8633 ) (     331.6953    168.2658      0.8629 )
```

The susceptibility's mean is -531.6. For a cell of 1048.8 Å³ that is -0.842×10⁻⁶ by volume, so the sample's own field adds −(8π/3) × (-0.842) = 7.05 ppm. Atom 1's tensor without that term has the diagonal 110.00, 113.92, 659.28, whose mean is 294.40. With the term, and averaged over like atoms, Cl1 has 301.45 ppm. Like atoms differ by at most 0.00 ppm before they are averaged.

| Site | σ₁₁ | σ₂₂ | σ₃₃ | Isotropic |
| --- | --- | --- | --- | --- |
| Cl1 | 66.9 | 146.2 | 691.2 | 301.5 |
| Cl2 | 70.5 | 145.9 | 687.5 | 301.3 |
| Cl3 | 37.5 | 118.8 | 724.7 | 293.7 |
| Cl4 | 411.2 | 465.1 | 494.3 | 456.9 |
| Cl5 | 402.7 | 460.9 | 471.5 | 445.0 |
| Cl6 | 64.0 | 149.9 | 706.7 | 306.9 |
| Cl7 | 61.0 | 140.3 | 673.5 | 291.6 |
| Cl8 | 46.0 | 128.4 | 677.1 | 283.8 |
| Se1 | 267.0 | 273.0 | 426.1 | 322.0 |
| Se2 | 269.4 | 280.9 | 437.6 | 329.3 |

The coarser mesh makes the crystal repeat after at least 14.6 Å, with 4 k-points. On it r²SCAN-L's least direct gap is 3.10 eV. VASP's susceptibility, in 10⁻⁶ cm³ per mole of cells, and its tensors, in ppm, are:

```
Approximate magnetic susceptibility, vGv (10^-6 cm^3/mole)
     1       -523.779948         -0.000000         -0.436518
     2         -0.000000       -475.457758         -0.000000
     3         -0.084823         -0.000000       -527.145169

CSA tensor (J. Mason, Solid State Nucl. Magn. Reson. 2, 285 (1993))
  for chemical shielding  (including the isotropic core contribution)
  BDIR labels direction of applied magnetic field (i.e. B0)
  For BDIR==1, B0 along x-axis, etc.
  Induced field listed along cartesian directions for each BDIR
 ------------------------------------------------------------------------------------------
                 EXCLUDING G=0 CONTRIBUTION              INCLUDING G=0 CONTRIBUTION
 ------------------------------------------------------------------------------------------
  ion  BDIR            X           Y           Z                X           Y           Z
          (   iso_shield        span        skew ) (   iso_shield        span        skew )
 ------------------------------------------------------------------------------------------
    1     1     110.4854    -40.8542     93.6951         119.7980    -40.8542     93.6946
          2     -46.9972    127.4865    -55.7534         -46.9972    135.9339    -55.7534
          3     137.0274    -34.6959    659.8760         137.0167    -34.6959    669.2293
          (     299.2826    621.5703      0.7537 ) (     308.3204    621.8308      0.7550 )
    2     1     110.4854     40.8542     93.6951         119.7980     40.8542     93.6946
          2      46.9972    127.4865     55.7534          46.9972    135.9339     55.7534
          3     137.0274     34.6959    659.8760         137.0167     34.6959    669.2293
          (     299.2826    621.5703      0.7537 ) (     308.3204    621.8308      0.7550 )
    3     1     110.4854    -40.8542     93.6951         119.7980    -40.8542     93.6946
          2     -46.9972    127.4865    -55.7534         -46.9972    135.9339    -55.7534
          3     137.0274    -34.6959    659.8760         137.0167    -34.6959    669.2293
          (     299.2826    621.5703      0.7537 ) (     308.3204    621.8308      0.7550 )
    4     1     110.4854     40.8542     93.6951         119.7980     40.8542     93.6946
          2      46.9972    127.4865     55.7534          46.9972    135.9339     55.7534
          3     137.0274     34.6959    659.8760         137.0167     34.6959    669.2293
          (     299.2826    621.5703      0.7537 ) (     308.3204    621.8308      0.7550 )
    5     1     551.4227    -57.3626   -207.1524         560.7353    -57.3626   -207.1529
          2     -89.1855    148.5973     13.3578         -89.1855    157.0448     13.3578
          3    -246.7924    -11.5353    212.5987        -246.8031    -11.5353    221.9520
          (     304.2062    591.9725      0.7434 ) (     313.2440    592.1466      0.7451 )
    6     1     551.4227     57.3626   -207.1524         560.7353     57.3626   -207.1529
          2      89.1855    148.5973    -13.3578          89.1855    157.0448    -13.3578
          3    -246.7924     11.5353    212.5987        -246.8031     11.5353    221.9520
          (     304.2062    591.9725      0.7434 ) (     313.2440    592.1466      0.7451 )
    7     1     551.4227    -57.3626   -207.1524         560.7353    -57.3626   -207.1529
          2     -89.1855    148.5973     13.3578         -89.1855    157.0448     13.3578
          3    -246.7924    -11.5353    212.5987        -246.8031    -11.5353    221.9520
          (     304.2062    591.9725      0.7434 ) (     313.2440    592.1466      0.7451 )
    8     1     551.4227     57.3626   -207.1524         560.7353     57.3626   -207.1529
          2      89.1855    148.5973    -13.3578          89.1855    157.0448    -13.3578
          3    -246.7924     11.5353    212.5987        -246.8031     11.5353    221.9520
          (     304.2062    591.9725      0.7434 ) (     313.2440    592.1466      0.7451 )
    9     1      59.9493   -118.8013    -14.5515          69.2619   -118.8013    -14.5520
          2     -81.5498    704.3246    -53.1794         -81.5498    712.7720    -53.1794
          3     -17.5181    -63.1209    106.2402         -17.5288    -63.1209    115.5935
          (     290.1713    688.8488      0.7827 ) (     299.2091    688.0324      0.7822 )
   10     1      59.9493    118.8013    -14.5515          69.2619    118.8013    -14.5520
          2      81.5498    704.3246     53.1794          81.5498    712.7720     53.1794
          3     -17.5181     63.1209    106.2402         -17.5288     63.1209    115.5935
          (     290.1713    688.8488      0.7827 ) (     299.2091    688.0324      0.7822 )
   11     1      59.9493   -118.8013    -14.5515          69.2619   -118.8013    -14.5520
          2     -81.5498    704.3246    -53.1794         -81.5498    712.7720    -53.1794
          3     -17.5181    -63.1209    106.2402         -17.5288    -63.1209    115.5935
          (     290.1713    688.8488      0.7827 ) (     299.2091    688.0324      0.7822 )
   12     1      59.9493    118.8013    -14.5515          69.2619    118.8013    -14.5520
          2      81.5498    704.3246     53.1794          81.5498    712.7720     53.1794
          3     -17.5181     63.1209    106.2402         -17.5288     63.1209    115.5935
          (     290.1713    688.8488      0.7827 ) (     299.2091    688.0324      0.7822 )
   13     1     433.7910     24.7141    -17.8967         443.1036     24.7141    -17.8973
          2      35.1107    592.1452      9.2454          35.1107    600.5926      9.2454
          3      -0.2761     19.3363    458.3042          -0.2868     19.3363    467.6575
          (     494.7468    174.3851      0.5771 ) (     503.7846    173.5842      0.5744 )
   14     1     433.7910    -24.7141    -17.8967         443.1036    -24.7141    -17.8973
          2     -35.1107    592.1452     -9.2454         -35.1107    600.5926     -9.2454
          3      -0.2761    -19.3363    458.3042          -0.2868    -19.3363    467.6575
          (     494.7468    174.3851      0.5771 ) (     503.7846    173.5842      0.5744 )
   15     1     433.7910     24.7141    -17.8967         443.1036     24.7141    -17.8973
          2      35.1107    592.1452      9.2454          35.1107    600.5926      9.2454
          3      -0.2761     19.3363    458.3042          -0.2868     19.3363    467.6575
          (     494.7468    174.3851      0.5771 ) (     503.7846    173.5842      0.5744 )
   16     1     433.7910    -24.7141    -17.8967         443.1036    -24.7141    -17.8973
          2     -35.1107    592.1452     -9.2454         -35.1107    600.5926     -9.2454
          3      -0.2761    -19.3363    458.3042          -0.2868    -19.3363    467.6575
          (     494.7468    174.3851      0.5771 ) (     503.7846    173.5842      0.5744 )
   17     1     448.9674     17.0194     19.0574         458.2800     17.0194     19.0568
          2       5.7239    508.7664    -33.2816           5.7239    517.2138    -33.2816
          3      16.1673    -35.2120    427.5402          16.1566    -35.2120    436.8935
          (     461.7580    116.1972      0.0896 ) (     470.7958    115.4955      0.0831 )
   18     1     448.9674    -17.0194     19.0574         458.2800    -17.0194     19.0568
          2      -5.7239    508.7664     33.2816          -5.7239    517.2138     33.2816
          3      16.1673     35.2120    427.5402          16.1566     35.2120    436.8935
          (     461.7580    116.1972      0.0896 ) (     470.7958    115.4955      0.0831 )
   19     1     448.9674     17.0194     19.0574         458.2800     17.0194     19.0568
          2       5.7239    508.7664    -33.2816           5.7239    517.2138    -33.2816
          3      16.1673    -35.2120    427.5402          16.1566    -35.2120    436.8935
          (     461.7580    116.1972      0.0896 ) (     470.7958    115.4955      0.0831 )
   20     1     448.9674    -17.0194     19.0574         458.2800    -17.0194     19.0568
          2      -5.7239    508.7664     33.2816          -5.7239    517.2138     33.2816
          3      16.1673     35.2120    427.5402          16.1566     35.2120    436.8935
          (     461.7580    116.1972      0.0896 ) (     470.7958    115.4955      0.0831 )
   21     1     130.0679    -62.8801     27.7193         139.3806    -62.8801     27.7188
          2     -31.7823    681.7240     76.9444         -31.7823    690.1714     76.9444
          3      25.2950    139.4108     92.8184          25.2843    139.4108    102.1716
          (     301.5368    647.2343      0.7313 ) (     310.5745    646.3943      0.7310 )
   22     1     130.0679     62.8801     27.7193         139.3806     62.8801     27.7188
          2      31.7823    681.7240    -76.9444          31.7823    690.1714    -76.9444
          3      25.2950   -139.4108     92.8184          25.2843   -139.4108    102.1716
          (     301.5368    647.2343      0.7313 ) (     310.5745    646.3943      0.7310 )
   23     1     130.0679    -62.8801     27.7193         139.3806    -62.8801     27.7188
          2     -31.7823    681.7240     76.9444         -31.7823    690.1714     76.9444
          3      25.2950    139.4108     92.8184          25.2843    139.4108    102.1716
          (     301.5368    647.2343      0.7313 ) (     310.5745    646.3943      0.7310 )
   24     1     130.0679     62.8801     27.7193         139.3806     62.8801     27.7188
          2      31.7823    681.7240    -76.9444          31.7823    690.1714    -76.9444
          3      25.2950   -139.4108     92.8184          25.2843   -139.4108    102.1716
          (     301.5368    647.2343      0.7313 ) (     310.5745    646.3943      0.7310 )
   25     1     646.1927    -35.9613   -124.5946         655.5053    -35.9613   -124.5952
          2     -90.8530    104.0319     61.0673         -90.8530    112.4793     61.0673
          3     -86.3746     51.6203    116.2404         -86.3853     51.6203    125.5937
          (     288.8217    623.4595      0.7238 ) (     297.8594    623.8644      0.7239 )
   26     1     646.1927     35.9613   -124.5946         655.5053     35.9613   -124.5952
          2      90.8530    104.0319    -61.0673          90.8530    112.4793    -61.0673
          3     -86.3746    -51.6203    116.2404         -86.3853    -51.6203    125.5937
          (     288.8217    623.4595      0.7238 ) (     297.8594    623.8644      0.7239 )
   27     1     646.1927    -35.9613   -124.5946         655.5053    -35.9613   -124.5952
          2     -90.8530    104.0319     61.0673         -90.8530    112.4793     61.0673
          3     -86.3746     51.6203    116.2404         -86.3853     51.6203    125.5937
          (     288.8217    623.4595      0.7238 ) (     297.8594    623.8644      0.7239 )
   28     1     646.1927     35.9613   -124.5946         655.5053     35.9613   -124.5952
          2      90.8530    104.0319    -61.0673          90.8530    112.4793    -61.0673
          3     -86.3746    -51.6203    116.2404         -86.3853    -51.6203    125.5937
          (     288.8217    623.4595      0.7238 ) (     297.8594    623.8644      0.7239 )
   29     1     215.8088    -15.8102    256.9488         225.1214    -15.8102    256.9482
          2      14.3238     91.9891     97.7685          14.3238    100.4365     97.7685
          3     214.6069     56.3376    546.2155         214.5962     56.3376    555.5688
          (     284.6711    624.5269      0.7677 ) (     293.7089    625.0175      0.7676 )
   30     1     215.8088     15.8102    256.9488         225.1214     15.8102    256.9482
          2     -14.3238     91.9891    -97.7685         -14.3238    100.4365    -97.7685
          3     214.6069    -56.3376    546.2155         214.5962    -56.3376    555.5688
          (     284.6711    624.5269      0.7677 ) (     293.7089    625.0175      0.7676 )
   31     1     215.8088    -15.8102    256.9488         225.1214    -15.8102    256.9482
          2      14.3238     91.9891     97.7685          14.3238    100.4365     97.7685
          3     214.6069     56.3376    546.2155         214.5962     56.3376    555.5688
          (     284.6711    624.5269      0.7677 ) (     293.7089    625.0175      0.7676 )
   32     1     215.8088     15.8102    256.9488         225.1214     15.8102    256.9482
          2     -14.3238     91.9891    -97.7685         -14.3238    100.4365    -97.7685
          3     214.6069    -56.3376    546.2155         214.5962    -56.3376    555.5688
          (     284.6711    624.5269      0.7677 ) (     293.7089    625.0175      0.7676 )
   33     1     367.6474     59.4579     46.6718         376.9600     59.4579     46.6712
          2      65.4634    298.8118     27.4761          65.4634    307.2592     27.4761
          3      39.6542     28.6683    281.7834          39.6435     28.6683    291.1366
          (     316.0809    162.9230      0.9469 ) (     325.1186    163.2687      0.9413 )
   34     1     367.6474    -59.4579     46.6718         376.9600    -59.4579     46.6712
          2     -65.4634    298.8118    -27.4761         -65.4634    307.2592    -27.4761
          3      39.6542    -28.6683    281.7834          39.6435    -28.6683    291.1366
          (     316.0809    162.9230      0.9469 ) (     325.1186    163.2687      0.9413 )
   35     1     367.6474     59.4579     46.6718         376.9600     59.4579     46.6712
          2      65.4634    298.8118     27.4761          65.4634    307.2592     27.4761
          3      39.6542     28.6683    281.7834          39.6435     28.6683    291.1366
          (     316.0809    162.9230      0.9469 ) (     325.1186    163.2687      0.9413 )
   36     1     367.6474    -59.4579     46.6718         376.9600    -59.4579     46.6712
          2     -65.4634    298.8118    -27.4761         -65.4634    307.2592    -27.4761
          3      39.6542    -28.6683    281.7834          39.6435    -28.6683    291.1366
          (     316.0809    162.9230      0.9469 ) (     325.1186    163.2687      0.9413 )
   37     1     281.7913     31.3085    -45.2888         291.1039     31.3085    -45.2894
          2      33.8054    312.0087    -63.3580          33.8054    320.4561    -63.3580
          3     -42.5515    -67.7474    367.7807         -42.5622    -67.7474    377.1340
          (     320.5269    170.2418      0.8970 ) (     329.5647    170.2233      0.8998 )
   38     1     281.7913    -31.3085    -45.2888         291.1039    -31.3085    -45.2894
          2     -33.8054    312.0087     63.3580         -33.8054    320.4561     63.3580
          3     -42.5515     67.7474    367.7807         -42.5622     67.7474    377.1340
          (     320.5269    170.2418      0.8970 ) (     329.5647    170.2233      0.8998 )
   39     1     281.7913     31.3085    -45.2888         291.1039     31.3085    -45.2894
          2      33.8054    312.0087    -63.3580          33.8054    320.4561    -63.3580
          3     -42.5515    -67.7474    367.7807         -42.5622    -67.7474    377.1340
          (     320.5269    170.2418      0.8970 ) (     329.5647    170.2233      0.8998 )
   40     1     281.7913    -31.3085    -45.2888         291.1039    -31.3085    -45.2894
          2     -33.8054    312.0087     63.3580         -33.8054    320.4561     63.3580
          3     -42.5515     67.7474    367.7807         -42.5622     67.7474    377.1340
          (     320.5269    170.2418      0.8970 ) (     329.5647    170.2233      0.8998 )
```

The susceptibility's mean is -508.8. For a cell of 1048.8 Å³ that is -0.806×10⁻⁶ by volume, so the sample's own field adds −(8π/3) × (-0.806) = 6.75 ppm. Atom 1's tensor without that term has the diagonal 110.49, 127.49, 659.88, whose mean is 299.28. With the term, and averaged over like atoms, Cl1 has 306.03 ppm. Like atoms differ by at most 0.00 ppm before they are averaged.

| Site | σ₁₁ | σ₂₂ | σ₃₃ | Isotropic |
| --- | --- | --- | --- | --- |
| Cl1 | 73.4 | 149.6 | 695.1 | 306.0 |
| Cl2 | 88.4 | 164.0 | 680.5 | 311.0 |
| Cl3 | 42.5 | 117.4 | 730.8 | 296.9 |
| Cl4 | 431.3 | 468.2 | 605.0 | 501.5 |
| Cl5 | 412.3 | 465.2 | 528.0 | 468.5 |
| Cl6 | 63.8 | 150.7 | 710.4 | 308.3 |
| Cl7 | 58.9 | 145.1 | 682.7 | 295.6 |
| Cl8 | 58.9 | 131.5 | 683.8 | 291.4 |
| Se1 | 266.9 | 271.5 | 430.1 | 322.8 |
| Se2 | 267.7 | 276.3 | 437.9 | 327.3 |

| Site | Atoms | Isotropic shielding (ppm) | Span (ppm) | Skew |
| --- | --- | --- | --- | --- |
| Cl1 | 4 | 301.5 ± 4.6 | 624.3 ± 2.5 | +0.75 |
| Cl2 | 4 | 301.3 ± 9.7 | 617.0 ± 24.9 | +0.76 |
| Cl3 | 4 | 293.7 ± 3.2 | 687.2 ± 1.0 | +0.76 |
| Cl4 | 4 | 456.9 ± 44.6 | 83.1 ± 90.7 | -0.30 |
| Cl5 | 4 | 445.0 ± 23.5 | 68.8 ± 46.9 | -0.69 |
| Cl6 | 4 | 306.9 ± 1.4 | 642.7 ± 3.9 | +0.73 |
| Cl7 | 4 | 291.6 ± 4.0 | 612.5 ± 11.3 | +0.74 |
| Cl8 | 4 | 283.8 ± 7.6 | 631.1 ± 6.2 | +0.74 |
| Se1 | 4 | 322.0 ± 0.8 | 159.1 ± 4.0 | +0.92 |
| Se2 | 4 | 329.3 ± 2.0 | 168.3 ± 2.0 | +0.86 |

### Shifts

Be's mean shielding in BeCl2 is 101.9 ppm, so Be1 has a shift of 101.9 − (102.6) = -0.7 ppm. The others follow in the same way.

| Element | Reference | Its mean shielding (ppm) |
| --- | --- | --- |
| Be | BeCl2 | 101.9 |
| Si | SiCl4 | 311.4 |
| Cl | BeCl2 | 865.3 |
| Se | SeCl4 | 325.7 |

| Phase | Site | Reference | Shift (ppm) |
| --- | --- | --- | --- |
| F2-1 | Be1 | BeCl2 | -0.7 ± <0.1 |
| F2-1 | Be2 | BeCl2 | -0.7 ± <0.1 |
| F2-1 | Be3 | BeCl2 | -0.8 ± <0.1 |
| F2-1 | Be4 | BeCl2 | -0.8 ± <0.1 |
| F2-1 | Be5 | BeCl2 | -0.7 ± <0.1 |
| F2-1 | Be6 | BeCl2 | -0.7 ± 0.1 |
| F2-1 | Si1 | SiCl4 | -1.6 ± 0.2 |
| F2-1 | Si2 | SiCl4 | -1.8 ± 0.9 |
| F2-1 | Cl1 | BeCl2 | -12.9 ± 10.0 |
| F2-1 | Cl2 | BeCl2 | -11.8 ± 4.9 |
| F2-1 | Cl3 | BeCl2 | -8.7 ± 3.8 |
| F2-1 | Cl4 | BeCl2 | -16.3 ± 3.5 |
| F2-1 | Cl5 | BeCl2 | +569.6 ± 1.1 |
| F2-1 | Cl6 | BeCl2 | +158.3 ± 9.0 |
| F2-1 | Cl7 | BeCl2 | +660.4 ± 9.4 |
| F2-1 | Cl8 | BeCl2 | +158.3 ± 8.2 |
| F2-1 | Cl9 | BeCl2 | -3.1 ± 10.0 |
| F2-1 | Cl10 | BeCl2 | +4.6 ± 2.9 |
| F2-1 | Cl11 | BeCl2 | -7.1 ± 2.1 |
| F2-1 | Cl12 | BeCl2 | -16.0 ± 3.3 |
| F2-1 | Cl13 | BeCl2 | +157.4 ± 5.4 |
| F2-1 | Cl14 | BeCl2 | +552.4 ± 11.2 |
| F2-1 | Cl15 | BeCl2 | +170.2 ± 2.4 |
| F2-1 | Cl16 | BeCl2 | +666.4 ± 8.5 |
| F2-1 | Cl17 | BeCl2 | -13.9 ± 9.4 |
| F2-1 | Cl18 | BeCl2 | -10.6 ± 5.4 |
| F2-1 | Cl19 | BeCl2 | -15.9 ± 4.0 |
| F2-1 | Cl20 | BeCl2 | -16.1 ± 4.2 |
| F2-1 | Cl21 | BeCl2 | +159.5 ± 9.3 |
| F2-1 | Cl22 | BeCl2 | +156.0 ± 6.5 |
| F2-1 | Cl23 | BeCl2 | +153.9 ± 0.2 |
| F2-1 | Cl24 | BeCl2 | +153.9 ± 0.8 |
| BeCl2 | Cl1 | BeCl2 | -2.3 ± <0.1 |
| BeCl2 | Cl2 | BeCl2 | -1.1 ± <0.1 |
| BeCl2 | Cl3 | BeCl2 | +1.7 ± <0.1 |
| SiCl4 | Cl1 | BeCl2 | +156.9 ± 0.1 |
| SiCl4 | Cl2 | BeCl2 | +154.4 ± 0.1 |
| SeCl4 | Cl1 | BeCl2 | +563.8 ± 4.4 |
| SeCl4 | Cl2 | BeCl2 | +564.0 ± 9.5 |
| SeCl4 | Cl3 | BeCl2 | +571.6 ± 3.1 |
| SeCl4 | Cl4 | BeCl2 | +408.4 ± 44.4 |
| SeCl4 | Cl5 | BeCl2 | +420.3 ± 23.3 |
| SeCl4 | Cl6 | BeCl2 | +558.4 ± 1.2 |
| SeCl4 | Cl7 | BeCl2 | +573.7 ± 3.8 |
| SeCl4 | Cl8 | BeCl2 | +581.5 ± 7.4 |
| F2-1 | Se1 | SeCl4 | +131.5 ± 1.6 |
| SeCl4 | Se1 | SeCl4 | +3.6 ± 1.4 |
| SeCl4 | Se2 | SeCl4 | -3.6 ± 1.4 |

### Pictures

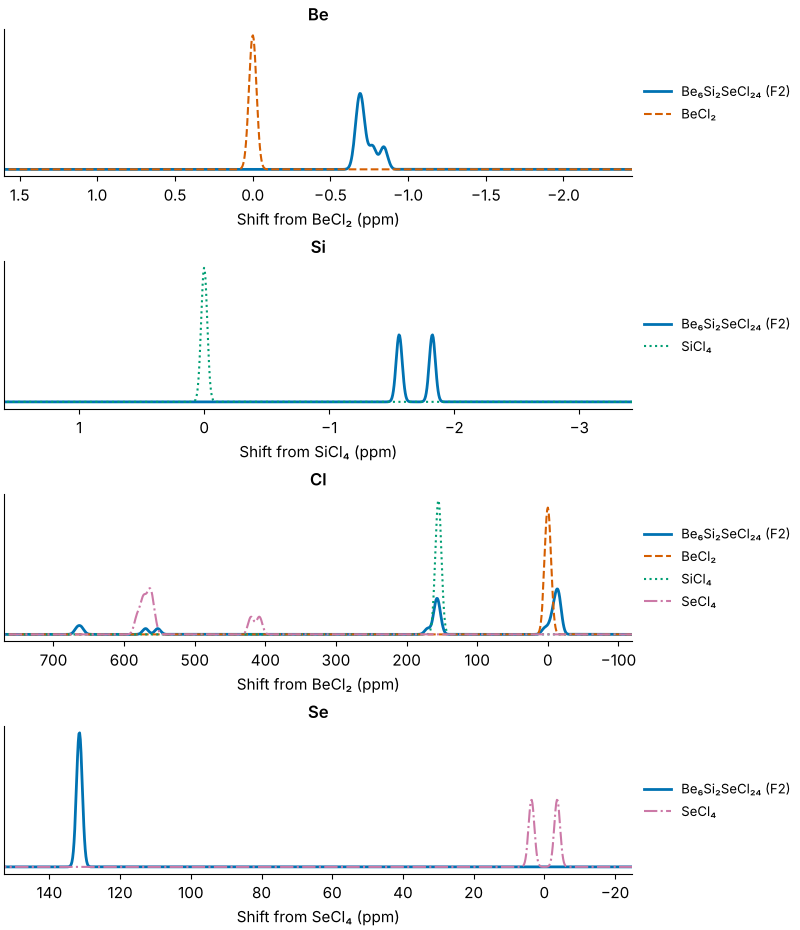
The isotropic NMR lines of Be6Si2SeCl24 (F2) and of its competing phases, as fast spinning would leave them, in r²SCAN-L. Areas follow the numbers of atoms. The widths are only for drawing, and quadrupolar shifts and broadening are left out.

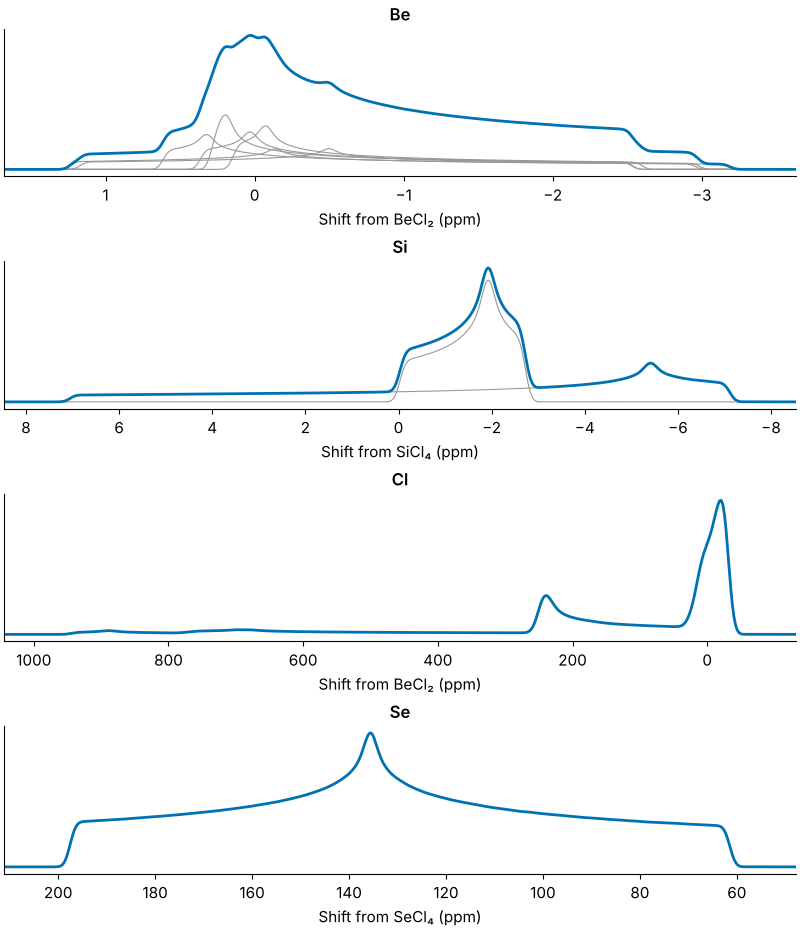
The lines of a powder of Be6Si2SeCl24 (F2-1) at rest, from the shieldings' anisotropy alone. Thick lines are the sums, and thin ones single sites. Quadrupolar and dipolar broadening are left out.

Each is the whole time from the start to the converged result. Like runs can differ several times over from one machine to another.

```
```

## Core-level photoemission of Be6Si2SeCl24, polymorph F2

A core electron's binding energy is the cost of taking it out, and has two parts. The first is the depth of its level in the ground state, which follows the electrostatic potential at the atom. The second is the energy that the other electrons gain as they screen the hole. The second's change between crystals can outweigh the first's, so both are calculated. What the hole adds to the depth is E(hole) − E(ground) + the level in that supercell + the images' correction, or in a metal less the Fermi level in place of that correction. Softer PAW files move the zero of all levels, so a supercell's level differs from that in the crystal's own cell.

The depths come from the crystal's own cell, in r²SCAN at a cutoff of 500 eV, on the structure that r²SCAN+rVV10 relaxed. They are repeated in LAK, a meta-GGA of another design, for an error bar. A level includes exchange and correlation, and feels the potential over its own shell, so its shifts differ from shell to shell, and from those of the electrostatic potential at the core. The holes are made one at a time in supercells, in the same functional at 450 eV with the atoms held, and with softer PAW files for the atoms that only screen. They are made on sites that are picked to differ in depth and in neighbours, and each other site takes the screening of the one that is most like it in both.

Every energy with a hole holds a constant of that atom's PAW file, so the sums below aren't binding energies, and only their differences between crystals or sites have meaning. Each crystal's energies are counted from its own valence top, or from its Fermi level if it has no gap. A spectrometer counts from the Fermi level, whose place in a gap depends on the sample, so a measurement would shift all of one insulator's lines together, and their spacings are the safer test. Spin–orbit partners, multiplets and satellites aren't calculated.

Ordering of polymorph F2: F2-1, P1, 33 atoms, standing for orderings with 100% of the polymorph's weight at 300 K.

For reference, BeCl2, SiCl4 and SeCl4 are relaxed in the same way and put through the same calculation. They made up the lowest mixture of competing phases at 0 K in the learned potential of the structure search. DFT may favour another mixture, so a sample that split could hold other phases, with other spectra.

### Be6Si2SeCl24, polymorph F2, ordering F2-1

Within 0.02 Å its space group is P1, and its cell of 33 atoms has these vectors in Å, which fix x, y and z: a₁ = (6.1287, 0.0132, 0.0025); a₂ = (1.7104, 9.4179, 0.0008); a₃ = (0.5834, 3.1070, 13.8295). Each atom's number in VASP's tables for this cell (a supercell has its own), its site and its fractional coordinates are:

(This output is printed above, under “NMR shieldings of Be6Si2SeCl24, polymorph F2”.)

(This table is printed above, under “NMR shieldings of Be6Si2SeCl24, polymorph F2”.)

The ground state in r²SCAN, on a 4×3×2 mesh, where the highest filled level is at -0.4183 and the lowest empty one at 2.4734 eV. Its core levels, by atom, are:

```
       N       E                     dE             d eps       ncg     rms          rms(c)
DAV:   9    -0.247589042419E+03    0.92038E-06   -0.28953E-05  4160   0.182E-02
   1 F= -.24758904E+03 E0= -.24758904E+03  d E =-.237910E-16

the core state eigenenergies are
   1-  1s   -105.6611
   2-  1s   -105.7280
   3-  1s   -105.7277
   4-  1s   -105.6673
   5-  1s   -105.6354
   6-  1s   -105.6453
   7-  1s  -1808.4172  2s   -142.8460  2p    -98.5103
   8-  1s  -1808.5359  2s   -142.9661  2p    -98.6303
   9-  1s  -2777.2453  2s   -255.3118  2p   -194.1982
  10-  1s  -2777.2771  2s   -255.3429  2p   -194.2293
  11-  1s  -2777.3019  2s   -255.3669  2p   -194.2535
  12-  1s  -2777.3258  2s   -255.3902  2p   -194.2768
  13-  1s  -2776.4679  2s   -254.4812  2p   -193.3729
  14-  1s  -2777.4662  2s   -255.5170  2p   -194.4050
  15-  1s  -2778.1907  2s   -256.1768  2p   -195.0709
  16-  1s  -2777.4833  2s   -255.5321  2p   -194.4202
  17-  1s  -2777.3566  2s   -255.4221  2p   -194.3086
  18-  1s  -2777.4940  2s   -255.5562  2p   -194.4430
  19-  1s  -2777.2955  2s   -255.3608  2p   -194.2473
  20-  1s  -2777.3218  2s   -255.3848  2p   -194.2715
  21-  1s  -2777.5787  2s   -255.6271  2p   -194.5153
  22-  1s  -2776.4094  2s   -254.4227  2p   -193.3144
  23-  1s  -2777.7328  2s   -255.7780  2p   -194.6664
  24-  1s  -2778.1859  2s   -256.1727  2p   -195.0667
  25-  1s  -2777.2763  2s   -255.3426  2p   -194.2290
  26-  1s  -2777.2510  2s   -255.3175  2p   -194.2039
  27-  1s  -2777.2909  2s   -255.3558  2p   -194.2424
  28-  1s  -2777.2943  2s   -255.3593  2p   -194.2458
  29-  1s  -2777.4808  2s   -255.5287  2p   -194.4169
  30-  1s  -2777.5801  2s   -255.6285  2p   -194.5167
  31-  1s  -2777.4814  2s   -255.5315  2p   -194.4195
  32-  1s  -2777.5583  2s   -255.6092  2p   -194.4971
  33-  1s -12575.8772  2s  -1629.6810  2p  -1437.6039  3s   -221.5204  3p   -160.2025
       3d    -58.4148
```

The ground state in LAK, on a 4×3×2 mesh, where the highest filled level is at -0.4589 and the lowest empty one at 2.5597 eV. Its core levels, by atom, are:

```
       N       E                     dE             d eps       ncg     rms          rms(c)
DAV:   9    -0.488355053909E+02    0.47496E-05   -0.10478E-05  2976   0.141E-02
   1 F= -.48835505E+02 E0= -.48835505E+02  d E =-.501579E-21

the core state eigenenergies are
   1-  1s   -105.5546
   2-  1s   -105.6231
   3-  1s   -105.6249
   4-  1s   -105.5608
   5-  1s   -105.5253
   6-  1s   -105.5374
   7-  1s  -1811.4571  2s   -145.0705  2p   -100.3738
   8-  1s  -1811.5760  2s   -145.1909  2p   -100.4941
   9-  1s  -2782.1894  2s   -258.0837  2p   -196.8218
  10-  1s  -2782.2231  2s   -258.1163  2p   -196.8545
  11-  1s  -2782.2437  2s   -258.1362  2p   -196.8744
  12-  1s  -2782.2755  2s   -258.1675  2p   -196.9058
  13-  1s  -2781.3912  2s   -257.2434  2p   -195.9846
  14-  1s  -2782.4364  2s   -258.3146  2p   -197.0537
  15-  1s  -2783.1504  2s   -258.9789  2p   -197.7214
  16-  1s  -2782.4554  2s   -258.3318  2p   -197.0711
  17-  1s  -2782.3013  2s   -258.1946  2p   -196.9328
  18-  1s  -2782.4257  2s   -258.3191  2p   -197.0573
  19-  1s  -2782.2407  2s   -258.1336  2p   -196.8719
  20-  1s  -2782.2721  2s   -258.1626  2p   -196.9010
  21-  1s  -2782.5503  2s   -258.4260  2p   -197.1654
  22-  1s  -2781.3349  2s   -257.1864  2p   -195.9276
  23-  1s  -2782.6910  2s   -258.5670  2p   -197.3064
  24-  1s  -2783.1454  2s   -258.9746  2p   -197.7171
  25-  1s  -2782.2220  2s   -258.1155  2p   -196.8537
  26-  1s  -2782.1950  2s   -258.0890  2p   -196.8271
  27-  1s  -2782.2379  2s   -258.1301  2p   -196.8684
  28-  1s  -2782.2407  2s   -258.1330  2p   -196.8713
  29-  1s  -2782.4496  2s   -258.3248  2p   -197.0642
  30-  1s  -2782.5519  2s   -258.4276  2p   -197.1669
  31-  1s  -2782.4524  2s   -258.3298  2p   -197.0690
  32-  1s  -2782.5284  2s   -258.4069  2p   -197.1460
  33-  1s -12590.2477  2s  -1637.0644  2p  -1445.7997  3s   -225.1454  3p   -163.5322
       3d    -60.9874
```

A level's depth is the highest filled level less its own energy:

| Site | Shell | Depth in r²SCAN (eV) | Depth in LAK (eV) |
| --- | --- | --- | --- |
| Be1 | 1s | 105.243 | 105.096 |
| Be2 | 1s | 105.310 | 105.164 |
| Be3 | 1s | 105.309 | 105.166 |
| Be4 | 1s | 105.249 | 105.102 |
| Be5 | 1s | 105.217 | 105.066 |
| Be6 | 1s | 105.227 | 105.079 |
| Si1 | 2p | 98.092 | 99.915 |
| Si2 | 2p | 98.212 | 100.035 |
| Cl1 | 2p | 193.780 | 196.363 |
| Cl2 | 2p | 193.811 | 196.396 |
| Cl3 | 2p | 193.835 | 196.416 |
| Cl4 | 2p | 193.859 | 196.447 |
| Cl5 | 2p | 192.955 | 195.526 |
| Cl6 | 2p | 193.987 | 196.595 |
| Cl7 | 2p | 194.653 | 197.262 |
| Cl8 | 2p | 194.002 | 196.612 |
| Cl9 | 2p | 193.890 | 196.474 |
| Cl10 | 2p | 194.025 | 196.598 |
| Cl11 | 2p | 193.829 | 196.413 |
| Cl12 | 2p | 193.853 | 196.442 |
| Cl13 | 2p | 194.097 | 196.707 |
| Cl14 | 2p | 192.896 | 195.469 |
| Cl15 | 2p | 194.248 | 196.847 |
| Cl16 | 2p | 194.648 | 197.258 |
| Cl17 | 2p | 193.811 | 196.395 |
| Cl18 | 2p | 193.786 | 196.368 |
| Cl19 | 2p | 193.824 | 196.410 |
| Cl20 | 2p | 193.828 | 196.412 |
| Cl21 | 2p | 193.999 | 196.605 |
| Cl22 | 2p | 194.098 | 196.708 |
| Cl23 | 2p | 194.001 | 196.610 |
| Cl24 | 2p | 194.079 | 196.687 |
| Se1 | 3d | 57.996 | 60.529 |

Its holes are made in a supercell of 66 atoms, in which a hole's images lie at least 10.4 Å away. The electron leaves the cell, whose charge a uniform background cancels.

The charge's images are screened by the electrons' permittivity, which r²SCAN gives, for independent particles and at zero frequency, as:

```
  frequency dependent      REAL DIELECTRIC FUNCTION (independent particle, no local field effects) density-density
     E(ev)        X           Y           Z
  ------------------------------------------------
    0.000000    3.284931    3.152772    3.215145
```

Only the diagonal is shown and used.

With it, Ewald's sum for a point charge in this supercell gives 0.534 eV, which the images have taken off the hole's energy and is added back.

A hole in Be4's 1s shell, on a 2×2×2 mesh. The settings with the hole are below, and then the last cycles without it and with it.

```
ENCUT = 450
LREAL = Auto
NBANDS = 204
ISMEAR = 0
SIGMA = 0.03
METAGGA = R2SCAN
ICORELEVEL = 2
CLNT = 1
CLN = 1
CLL = 0
CLZ = 1
NELECT = 388.0

       N       E                     dE             d eps       ncg     rms          rms(c)
DAV:   6    -0.496236617476E+03    0.19557E-04   -0.12935E-03  3690   0.847E-02    0.639E-02
DAV:   7    -0.496236610578E+03    0.68985E-05   -0.10981E-04  2160   0.285E-02
   1 F= -.49623661E+03 E0= -.49623661E+03  d E =-.378145E-23
the core state eigenenergies are
   1-  1s   -105.3346

       N       E                     dE             d eps       ncg     rms          rms(c)
DAV:  13    -0.497627630926E+03   -0.33239E-03   -0.45282E-03  3615   0.143E-01    0.180E-01
DAV:  14    -0.497627579146E+03    0.51779E-04   -0.17868E-04  2535   0.337E-02
   1 F= -.49762758E+03 E0= -.49762758E+03  d E =-.261855E-11
```

VASP's list of core levels for the supercell without the hole has it at -105.3346 eV. So the hole adds (-497.628) − (-496.237) + (-105.335) + 0.534 = -106.192 eV to the level's depth.

A hole in Si1's 2p shell, on a 2×2×2 mesh. The settings with the hole are below, and then the last cycles without it and with it.

```
ENCUT = 450
LREAL = Auto
NBANDS = 204
ISMEAR = 0
SIGMA = 0.03
METAGGA = R2SCAN
ICORELEVEL = 2
CLNT = 2
CLN = 2
CLL = 1
CLZ = 1
NELECT = 388.0

       N       E                     dE             d eps       ncg     rms          rms(c)
DAV:   6    -0.496289818991E+03    0.60796E-04   -0.18464E-03  4104   0.102E-01    0.641E-02
DAV:   7    -0.496289816588E+03    0.24032E-05   -0.14103E-04  2044   0.329E-02
   1 F= -.49628982E+03 E0= -.49628982E+03  d E =-.208033E-14
the core state eigenenergies are
  13-  1s  -1808.0806  2s   -142.5076  2p    -98.1720

       N       E                     dE             d eps       ncg     rms          rms(c)
DAV:  14    -0.511803097174E+03   -0.10509E-03   -0.22051E-03  3536   0.105E-01    0.762E-02
DAV:  15    -0.511803075318E+03    0.21856E-04   -0.19813E-04  2072   0.349E-02
   1 F= -.51180308E+03 E0= -.51180308E+03  d E =-.178174E-11
```

VASP's list of core levels for the supercell without the hole has it at -98.1720 eV. So the hole adds (-511.803) − (-496.290) + (-98.172) + 0.534 = -113.152 eV to the level's depth.

A hole in Si2's 2p shell, on a 2×2×2 mesh. The settings with the hole are below, and then the last cycles without it and with it.

```
ENCUT = 450
LREAL = Auto
NBANDS = 204
ISMEAR = 0
SIGMA = 0.03
METAGGA = R2SCAN
ICORELEVEL = 2
CLNT = 2
CLN = 2
CLL = 1
CLZ = 1
NELECT = 388.0

       N       E                     dE             d eps       ncg     rms          rms(c)
DAV:   6    -0.496289918362E+03    0.66446E-04   -0.18880E-03  4200   0.103E-01    0.649E-02
DAV:   7    -0.496289915964E+03    0.23983E-05   -0.14433E-04  2072   0.329E-02
   1 F= -.49628992E+03 E0= -.49628992E+03  d E =-.209338E-14
the core state eigenenergies are
  13-  1s  -1808.1986  2s   -142.6272  2p    -98.2915

       N       E                     dE             d eps       ncg     rms          rms(c)
DAV:  21    -0.511711853488E+03    0.60291E-04   -0.68838E-04  3216   0.542E-02    0.394E-02
DAV:  22    -0.511711852283E+03    0.12053E-05   -0.10789E-04  1760   0.288E-02
   1 F= -.51171185E+03 E0= -.51171185E+03  d E =-.232965E-13
```

VASP's list of core levels for the supercell without the hole has it at -98.2915 eV. So the hole adds (-511.712) − (-496.290) + (-98.291) + 0.534 = -113.180 eV to the level's depth.

A hole in Cl1's 2p shell, on a 2×2×2 mesh. The settings with the hole are below, and then the last cycles without it and with it.

```
ENCUT = 450
LREAL = Auto
NBANDS = 204
ISMEAR = 0
SIGMA = 0.03
METAGGA = R2SCAN
ICORELEVEL = 2
CLNT = 3
CLN = 2
CLL = 1
CLZ = 1
NELECT = 388.0

       N       E                     dE             d eps       ncg     rms          rms(c)
DAV:   6    -0.496290623345E+03    0.27896E-04   -0.14745E-03  3392   0.911E-02    0.678E-02
DAV:   7    -0.496290618123E+03    0.52219E-05   -0.12877E-04  1776   0.314E-02
   1 F= -.49629062E+03 E0= -.49629062E+03  d E =-.208724E-14
the core state eigenenergies are
  17-  1s  -2776.9194  2s   -254.9872  2p   -193.8735

       N       E                     dE             d eps       ncg     rms          rms(c)
DAV:  16    -0.582493225417E+03    0.91301E-04   -0.61774E-04  3248   0.764E-02    0.587E-02
DAV:  17    -0.582493231981E+03   -0.65636E-05   -0.25007E-04  2624   0.349E-02
   1 F= -.58249323E+03 E0= -.58249323E+03  d E =-.178944E-19
```

VASP's list of core levels for the supercell without the hole has it at -193.8735 eV. So the hole adds (-582.493) − (-496.291) + (-193.874) + 0.534 = -279.542 eV to the level's depth.

A hole in Cl7's 2p shell, on a 2×2×2 mesh. The settings with the hole are below, and then the last cycles without it and with it.

```
ENCUT = 450
LREAL = Auto
NBANDS = 204
ISMEAR = 0
SIGMA = 0.03
METAGGA = R2SCAN
ICORELEVEL = 2
CLNT = 3
CLN = 2
CLL = 1
CLZ = 1
NELECT = 388.0

       N       E                     dE             d eps       ncg     rms          rms(c)
DAV:   6    -0.496281845968E+03    0.27807E-04   -0.14254E-03  3392   0.900E-02    0.649E-02
DAV:   7    -0.496281841984E+03    0.39841E-05   -0.12359E-04  1776   0.309E-02
   1 F= -.49628184E+03 E0= -.49628184E+03  d E =-.221086E-14
the core state eigenenergies are
  17-  1s  -2777.8728  2s   -255.8603  2p   -194.7542

       N       E                     dE             d eps       ncg     rms          rms(c)
DAV:  17    -0.582501122368E+03   -0.62843E-04   -0.76682E-04  3328   0.566E-02    0.478E-02
DAV:  18    -0.582501120679E+03    0.16887E-05   -0.31794E-05  1728   0.144E-02
   1 F= -.58250112E+03 E0= -.58250112E+03  d E =-.215861E-14
```

VASP's list of core levels for the supercell without the hole has it at -194.7542 eV. So the hole adds (-582.501) − (-496.282) + (-194.754) + 0.534 = -280.440 eV to the level's depth.

A hole in Cl9's 2p shell, on a 2×2×2 mesh. The settings with the hole are below, and then the last cycles without it and with it.

```
ENCUT = 450
LREAL = Auto
NBANDS = 204
ISMEAR = 0
SIGMA = 0.03
METAGGA = R2SCAN
ICORELEVEL = 2
CLNT = 3
CLN = 2
CLL = 1
CLZ = 1
NELECT = 388.0

       N       E                     dE             d eps       ncg     rms          rms(c)
DAV:   6    -0.496290837156E+03    0.23246E-04   -0.14374E-03  3392   0.899E-02    0.685E-02
DAV:   7    -0.496290831855E+03    0.53006E-05   -0.12687E-04  1776   0.311E-02
   1 F= -.49629083E+03 E0= -.49629083E+03  d E =-.207611E-14
the core state eigenenergies are
  17-  1s  -2777.0346  2s   -255.1003  2p   -193.9868

       N       E                     dE             d eps       ncg     rms          rms(c)
DAV:  16    -0.582406996560E+03    0.65429E-05   -0.82232E-04  3288   0.631E-02    0.105E-01
DAV:  17    -0.582406978153E+03    0.18407E-04   -0.11782E-04  1816   0.243E-02
   1 F= -.58240698E+03 E0= -.58240698E+03  d E =-.180295E-11
```

VASP's list of core levels for the supercell without the hole has it at -193.9868 eV. So the hole adds (-582.407) − (-496.291) + (-193.987) + 0.534 = -279.569 eV to the level's depth.

A hole in Cl14's 2p shell, on a 2×2×2 mesh. The settings with the hole are below, and then the last cycles without it and with it.

```
ENCUT = 450
LREAL = Auto
NBANDS = 204
ISMEAR = 0
SIGMA = 0.03
METAGGA = R2SCAN
ICORELEVEL = 2
CLNT = 3
CLN = 2
CLL = 1
CLZ = 1
NELECT = 388.0

       N       E                     dE             d eps       ncg     rms          rms(c)
DAV:   6    -0.496290506886E+03    0.26681E-04   -0.14878E-03  3392   0.915E-02    0.689E-02
DAV:   7    -0.496290501849E+03    0.50378E-05   -0.13002E-04  1784   0.314E-02
   1 F= -.49629050E+03 E0= -.49629050E+03  d E =-.158141E-14
the core state eigenenergies are
  17-  1s  -2776.0910  2s   -254.1048  2p   -192.9964

       N       E                     dE             d eps       ncg     rms          rms(c)
DAV:  16    -0.584322471246E+03   -0.25431E-04   -0.75922E-04  3264   0.664E-02    0.592E-02
DAV:  17    -0.584322455053E+03    0.16193E-04   -0.12918E-04  1920   0.343E-02
   1 F= -.58432246E+03 E0= -.58432246E+03  d E =-.124092E-24
```

VASP's list of core levels for the supercell without the hole has it at -192.9964 eV. So the hole adds (-584.322) − (-496.291) + (-192.996) + 0.534 = -280.495 eV to the level's depth.

A hole in Cl24's 2p shell, on a 2×2×2 mesh. The settings with the hole are below, and then the last cycles without it and with it.

```
ENCUT = 450
LREAL = Auto
NBANDS = 204
ISMEAR = 0
SIGMA = 0.03
METAGGA = R2SCAN
ICORELEVEL = 2
CLNT = 3
CLN = 2
CLL = 1
CLZ = 1
NELECT = 388.0

       N       E                     dE             d eps       ncg     rms          rms(c)
DAV:   6    -0.496283031024E+03    0.23095E-04   -0.14826E-03  3392   0.912E-02    0.689E-02
DAV:   7    -0.496283025377E+03    0.56472E-05   -0.12802E-04  1800   0.314E-02
   1 F= -.49628303E+03 E0= -.49628303E+03  d E =-.209745E-14
the core state eigenenergies are
  17-  1s  -2777.2415  2s   -255.2929  2p   -194.1808

       N       E                     dE             d eps       ncg     rms          rms(c)
DAV:  13    -0.582210691433E+03   -0.13981E-03   -0.64134E-03  3488   0.169E-01    0.163E-01
DAV:  14    -0.582210634993E+03    0.56440E-04   -0.51534E-04  3280   0.582E-02
   1 F= -.58221063E+03 E0= -.58221063E+03  d E =-.263647E-16
```

VASP's list of core levels for the supercell without the hole has it at -194.1808 eV. So the hole adds (-582.211) − (-496.283) + (-194.181) + 0.534 = -279.575 eV to the level's depth.

A hole in Se1's 3d shell, on a 2×2×2 mesh. The settings with the hole are below, and then the last cycles without it and with it.

```
ENCUT = 450
LREAL = Auto
NBANDS = 204
ISMEAR = 0
SIGMA = 0.03
METAGGA = R2SCAN
ICORELEVEL = 2
CLNT = 4
CLN = 3
CLL = 2
CLZ = 1
NELECT = 388.0

       N       E                     dE             d eps       ncg     rms          rms(c)
DAV:   6    -0.496311957553E+03    0.36363E-04   -0.14867E-03  3392   0.910E-02    0.672E-02
DAV:   7    -0.496311952635E+03    0.49177E-05   -0.13087E-04  1808   0.316E-02
   1 F= -.49631195E+03 E0= -.49631195E+03  d E =-.116623E-14
the core state eigenenergies are
  65-  1s -12575.5517  2s  -1629.3541  2p  -1437.2772  3s   -221.1908  3p   -159.8727
       3d    -58.0847

       N       E                     dE             d eps       ncg     rms          rms(c)
DAV:  15    -0.538928403863E+03    0.86557E-04   -0.17368E-03  3400   0.975E-02    0.658E-02
DAV:  16    -0.538928415805E+03   -0.11943E-04   -0.29806E-04  2712   0.396E-02
   1 F= -.53892842E+03 E0= -.53892842E+03  d E =-.156088E-17
```

VASP's list of core levels for the supercell without the hole has it at -58.0847 eV. So the hole adds (-538.928) − (-496.312) + (-58.085) + 0.534 = -100.167 eV to the level's depth.

| Site | Depth (eV) | Hole taken from | What it adds (eV) | Sum (eV) |
| --- | --- | --- | --- | --- |
| Be1 | 105.243 | Be4 | -106.192 | -0.949 |
| Be2 | 105.310 | Be4 | -106.192 | -0.882 |
| Be3 | 105.309 | Be4 | -106.192 | -0.883 |
| Be4 | 105.249 | Be4 | -106.192 | -0.943 |
| Be5 | 105.217 | Be4 | -106.192 | -0.975 |
| Be6 | 105.227 | Be4 | -106.192 | -0.965 |
| Si1 | 98.092 | Si1 | -113.152 | -15.060 |
| Si2 | 98.212 | Si2 | -113.180 | -14.968 |
| Cl1 | 193.780 | Cl1 | -279.542 | -85.763 |
| Cl2 | 193.811 | Cl1 | -279.542 | -85.731 |
| Cl3 | 193.835 | Cl9 | -279.569 | -85.734 |
| Cl4 | 193.859 | Cl9 | -279.569 | -85.711 |
| Cl5 | 192.955 | Cl14 | -280.495 | -87.540 |
| Cl6 | 193.987 | Cl24 | -279.575 | -85.588 |
| Cl7 | 194.653 | Cl7 | -280.440 | -85.787 |
| Cl8 | 194.002 | Cl24 | -279.575 | -85.573 |
| Cl9 | 193.890 | Cl9 | -279.569 | -85.679 |
| Cl10 | 194.025 | Cl9 | -279.569 | -85.545 |
| Cl11 | 193.829 | Cl1 | -279.542 | -85.713 |
| Cl12 | 193.853 | Cl9 | -279.569 | -85.716 |
| Cl13 | 194.097 | Cl24 | -279.575 | -85.478 |
| Cl14 | 192.896 | Cl14 | -280.495 | -87.599 |
| Cl15 | 194.248 | Cl24 | -279.575 | -85.327 |
| Cl16 | 194.648 | Cl7 | -280.440 | -85.791 |
| Cl17 | 193.811 | Cl1 | -279.542 | -85.732 |
| Cl18 | 193.786 | Cl1 | -279.542 | -85.757 |
| Cl19 | 193.824 | Cl1 | -279.542 | -85.718 |
| Cl20 | 193.828 | Cl1 | -279.542 | -85.715 |
| Cl21 | 193.999 | Cl24 | -279.575 | -85.576 |
| Cl22 | 194.098 | Cl24 | -279.575 | -85.476 |
| Cl23 | 194.001 | Cl24 | -279.575 | -85.574 |
| Cl24 | 194.079 | Cl24 | -279.575 | -85.496 |
| Se1 | 57.996 | Se1 | -100.167 | -42.171 |

### BeCl2, a competing phase

Within 0.02 Å its space group is I41/acd, and its cell of 48 atoms has these vectors in Å, which fix x, y and z: a₁ = (-10.4624, 0.0000, 0.0000); a₂ = (0.0000, 10.4624, 0.0000); a₃ = (5.2312, -5.2312, -9.0502). Each atom's number in VASP's tables for this cell (a supercell has its own), its site and its fractional coordinates are:

(This output is printed above, under “Field gradients at the nuclei of Be6Si2SeCl24, polymorph F2”.)

(This table is printed above, under “NMR shieldings of Be6Si2SeCl24, polymorph F2”.)

The ground state in r²SCAN, on a 3×3×3 mesh, where the highest filled level is at -0.8783 and the lowest empty one at 5.9973 eV. Its core levels, by atom, are:

```
       N       E                     dE             d eps       ncg     rms          rms(c)
DAV:   8    -0.340205915481E+03   -0.42743E-05   -0.11186E-05  1568   0.946E-03
   1 F= -.34020592E+03 E0= -.34020592E+03  d E =-.777383E-15

the core state eigenenergies are
   1-  1s   -105.2926
   2-  1s   -105.2926
   3-  1s   -105.2926
   4-  1s   -105.2926
   5-  1s   -105.2926
   6-  1s   -105.2926
   7-  1s   -105.2926
   8-  1s   -105.2926
   9-  1s   -105.2926
  10-  1s   -105.2926
  11-  1s   -105.2926
  12-  1s   -105.2926
  13-  1s   -105.2926
  14-  1s   -105.2926
  15-  1s   -105.2926
  16-  1s   -105.2926
  17-  1s  -2776.9252  2s   -254.9986  2p   -193.8843
  18-  1s  -2776.9252  2s   -254.9986  2p   -193.8843
  19-  1s  -2776.8782  2s   -254.9495  2p   -193.8354
  20-  1s  -2776.8730  2s   -254.9487  2p   -193.8343
  21-  1s  -2776.8730  2s   -254.9487  2p   -193.8343
  22-  1s  -2776.8782  2s   -254.9495  2p   -193.8354
  23-  1s  -2776.8730  2s   -254.9487  2p   -193.8343
  24-  1s  -2776.8730  2s   -254.9487  2p   -193.8343
  25-  1s  -2776.9252  2s   -254.9986  2p   -193.8843
  26-  1s  -2776.8782  2s   -254.9495  2p   -193.8354
  27-  1s  -2776.8730  2s   -254.9487  2p   -193.8343
  28-  1s  -2776.8730  2s   -254.9487  2p   -193.8343
  29-  1s  -2776.9252  2s   -254.9986  2p   -193.8843
  30-  1s  -2776.8782  2s   -254.9495  2p   -193.8354
  31-  1s  -2776.9252  2s   -254.9986  2p   -193.8843
  32-  1s  -2776.8730  2s   -254.9487  2p   -193.8343
  33-  1s  -2776.8782  2s   -254.9495  2p   -193.8354
  34-  1s  -2776.8730  2s   -254.9487  2p   -193.8343
  35-  1s  -2776.8730  2s   -254.9487  2p   -193.8343
  36-  1s  -2776.8730  2s   -254.9487  2p   -193.8343
  37-  1s  -2776.8730  2s   -254.9487  2p   -193.8343
  38-  1s  -2776.9252  2s   -254.9986  2p   -193.8843
  39-  1s  -2776.9252  2s   -254.9986  2p   -193.8843
  40-  1s  -2776.8730  2s   -254.9487  2p   -193.8343
  41-  1s  -2776.8730  2s   -254.9487  2p   -193.8343
  42-  1s  -2776.8730  2s   -254.9487  2p   -193.8343
  43-  1s  -2776.8782  2s   -254.9495  2p   -193.8354
  44-  1s  -2776.8730  2s   -254.9487  2p   -193.8343
  45-  1s  -2776.8730  2s   -254.9487  2p   -193.8343
  46-  1s  -2776.8782  2s   -254.9495  2p   -193.8354
  47-  1s  -2776.9252  2s   -254.9986  2p   -193.8843
  48-  1s  -2776.8782  2s   -254.9495  2p   -193.8354
```

The ground state in LAK, on a 3×3×3 mesh, where the highest filled level is at -0.9526 and the lowest empty one at 6.2117 eV. Its core levels, by atom, are:

```
       N       E                     dE             d eps       ncg     rms          rms(c)
DAV:   9    -0.125536352861E+03   -0.11211E-05   -0.78889E-06  1544   0.740E-03
   1 F= -.12553635E+03 E0= -.12553635E+03  d E =-.470869E-11

the core state eigenenergies are
   1-  1s   -105.1609
   2-  1s   -105.1609
   3-  1s   -105.1608
   4-  1s   -105.1608
   5-  1s   -105.1608
   6-  1s   -105.1608
   7-  1s   -105.1608
   8-  1s   -105.1608
   9-  1s   -105.1609
  10-  1s   -105.1609
  11-  1s   -105.1608
  12-  1s   -105.1608
  13-  1s   -105.1608
  14-  1s   -105.1609
  15-  1s   -105.1608
  16-  1s   -105.1609
  17-  1s  -2781.8403  2s   -257.7424  2p   -196.4800
  18-  1s  -2781.8403  2s   -257.7424  2p   -196.4800
  19-  1s  -2781.8030  2s   -257.7031  2p   -196.4409
  20-  1s  -2781.7963  2s   -257.7011  2p   -196.4385
  21-  1s  -2781.7963  2s   -257.7011  2p   -196.4384
  22-  1s  -2781.8030  2s   -257.7031  2p   -196.4408
  23-  1s  -2781.7963  2s   -257.7011  2p   -196.4384
  24-  1s  -2781.7963  2s   -257.7010  2p   -196.4384
  25-  1s  -2781.8402  2s   -257.7423  2p   -196.4799
  26-  1s  -2781.8030  2s   -257.7031  2p   -196.4409
  27-  1s  -2781.7964  2s   -257.7012  2p   -196.4385
  28-  1s  -2781.7963  2s   -257.7011  2p   -196.4385
  29-  1s  -2781.8402  2s   -257.7423  2p   -196.4799
  30-  1s  -2781.8030  2s   -257.7031  2p   -196.4409
  31-  1s  -2781.8403  2s   -257.7424  2p   -196.4800
  32-  1s  -2781.7963  2s   -257.7011  2p   -196.4384
  33-  1s  -2781.8030  2s   -257.7031  2p   -196.4409
  34-  1s  -2781.7964  2s   -257.7012  2p   -196.4385
  35-  1s  -2781.7963  2s   -257.7011  2p   -196.4385
  36-  1s  -2781.7963  2s   -257.7010  2p   -196.4384
  37-  1s  -2781.7963  2s   -257.7010  2p   -196.4384
  38-  1s  -2781.8403  2s   -257.7424  2p   -196.4800
  39-  1s  -2781.8402  2s   -257.7423  2p   -196.4799
  40-  1s  -2781.7963  2s   -257.7010  2p   -196.4384
  41-  1s  -2781.7964  2s   -257.7012  2p   -196.4385
  42-  1s  -2781.7963  2s   -257.7011  2p   -196.4385
  43-  1s  -2781.8030  2s   -257.7031  2p   -196.4408
  44-  1s  -2781.7963  2s   -257.7011  2p   -196.4384
  45-  1s  -2781.7964  2s   -257.7012  2p   -196.4385
  46-  1s  -2781.8030  2s   -257.7031  2p   -196.4408
  47-  1s  -2781.8402  2s   -257.7423  2p   -196.4799
  48-  1s  -2781.8030  2s   -257.7031  2p   -196.4408
```

A level's depth is the highest filled level less its own energy:

| Site | Shell | Depth in r²SCAN (eV) | Depth in LAK (eV) |
| --- | --- | --- | --- |
| Be1 | 1s | 104.414 | 104.208 |
| Cl1 | 2p | 193.006 | 195.527 |
| Cl2 | 2p | 192.957 | 195.488 |
| Cl3 | 2p | 192.956 | 195.486 |

Its holes are made in a supercell of 48 atoms, in which a hole's images lie at least 10.5 Å away. The electron leaves the cell, whose charge a uniform background cancels.

The charge's images are screened by the electrons' permittivity, which r²SCAN gives, for independent particles and at zero frequency, as:

```
  frequency dependent      REAL DIELECTRIC FUNCTION (independent particle, no local field effects) density-density
     E(ev)        X           Y           Z          XY          YZ          ZX
  --------------------------------------------------------------------------------------------------------------
    0.000000    3.032783    3.032783    3.024248   -0.000000    0.000000   -0.000000
```

With it, Ewald's sum for a point charge in this supercell gives 0.687 eV, which the images have taken off the hole's energy and is added back.

A hole in Be1's 1s shell, on a 2×2×2 mesh. The settings with the hole are below, and then the last cycles without it and with it.

```
ENCUT = 450
LREAL = Auto
NBANDS = 136
ISMEAR = 0
SIGMA = 0.03
METAGGA = R2SCAN
ICORELEVEL = 2
CLNT = 1
CLN = 1
CLL = 0
CLZ = 1
NELECT = 256.0

       N       E                     dE             d eps       ncg     rms          rms(c)
DAV:   5    -0.341216015487E+03    0.28700E-03   -0.13558E-03  2304   0.812E-02    0.100E-01
DAV:   6    -0.341216037149E+03   -0.21662E-04   -0.10193E-04  1280   0.341E-02
   1 F= -.34121604E+03 E0= -.34121604E+03  d E =-.134969E-11
the core state eigenenergies are
   1-  1s   -104.8727

       N       E                     dE             d eps       ncg     rms          rms(c)
DAV:  15    -0.343252313089E+03    0.22990E-03   -0.37912E-04  2072   0.519E-02    0.288E-01
DAV:  16    -0.343252266963E+03    0.46126E-04   -0.52602E-05  1344   0.199E-02
   1 F= -.34325227E+03 E0= -.34325227E+03  d E =-.270900E-21
```

VASP's list of core levels for the supercell without the hole has it at -104.8727 eV. So the hole adds (-343.252) − (-341.216) + (-104.873) + 0.687 = -106.222 eV to the level's depth.

A hole in Cl2's 2p shell, on a 2×2×2 mesh. The settings with the hole are below, and then the last cycles without it and with it.

```
ENCUT = 450
LREAL = Auto
NBANDS = 136
ISMEAR = 0
SIGMA = 0.03
METAGGA = R2SCAN
ICORELEVEL = 2
CLNT = 2
CLN = 2
CLL = 1
CLZ = 1
NELECT = 256.0

       N       E                     dE             d eps       ncg     rms          rms(c)
DAV:   5    -0.341271011620E+03    0.26323E-03   -0.12268E-03  1728   0.765E-02    0.105E-01
DAV:   6    -0.341271033385E+03   -0.21765E-04   -0.10846E-04   960   0.345E-02
   1 F= -.34127103E+03 E0= -.34127103E+03  d E =-.135183E-10
the core state eigenenergies are
  17-  1s  -2776.4577  2s   -254.5309  2p   -193.4166

       N       E                     dE             d eps       ncg     rms          rms(c)
DAV:  14    -0.428092793798E+03   -0.11975E-03   -0.37566E-04  1632   0.689E-02    0.521E-02
DAV:  15    -0.428092795798E+03   -0.20006E-05   -0.92597E-05   984   0.274E-02
   1 F= -.42809280E+03 E0= -.42809280E+03  d E =-.122101E-20
```

VASP's list of core levels for the supercell without the hole has it at -193.4166 eV. So the hole adds (-428.093) − (-341.271) + (-193.417) + 0.687 = -279.551 eV to the level's depth.

| Site | Depth (eV) | Hole taken from | What it adds (eV) | Sum (eV) |
| --- | --- | --- | --- | --- |
| Be1 | 104.414 | Be1 | -106.222 | -1.807 |
| Cl1 | 193.006 | Cl2 | -279.551 | -86.545 |
| Cl2 | 192.957 | Cl2 | -279.551 | -86.594 |
| Cl3 | 192.956 | Cl2 | -279.551 | -86.595 |

### SiCl4, a competing phase

Within 0.02 Å its space group is Pa-3, and its cell of 40 atoms has these vectors in Å, which fix x, y and z: a₁ = (10.2911, 0.0000, 0.0000); a₂ = (0.0000, 10.2911, 0.0000); a₃ = (0.0000, 0.0000, 10.2911). Each atom's number in VASP's tables for this cell (a supercell has its own), its site and its fractional coordinates are:

(This output is printed above, under “NMR shieldings of Be6Si2SeCl24, polymorph F2”.)

(This table is printed above, under “NMR shieldings of Be6Si2SeCl24, polymorph F2”.)

The ground state in r²SCAN, on a 3×3×3 mesh, where the highest filled level is at -1.4643 and the lowest empty one at 4.8821 eV. Its core levels, by atom, are:

```
       N       E                     dE             d eps       ncg     rms          rms(c)
DAV:   8    -0.320297204164E+03   -0.94503E-06   -0.28903E-06   768   0.703E-03
   1 F= -.32029720E+03 E0= -.32029720E+03  d E =-.207158E-13

the core state eigenenergies are
   1-  1s  -1808.4848  2s   -142.9170  2p    -98.5811
   2-  1s  -1808.4848  2s   -142.9170  2p    -98.5811
   3-  1s  -1808.4848  2s   -142.9170  2p    -98.5811
   4-  1s  -1808.4848  2s   -142.9170  2p    -98.5811
   5-  1s  -1808.4848  2s   -142.9170  2p    -98.5811
   6-  1s  -1808.4848  2s   -142.9170  2p    -98.5811
   7-  1s  -1808.4848  2s   -142.9170  2p    -98.5811
   8-  1s  -1808.4848  2s   -142.9170  2p    -98.5811
   9-  1s  -2777.5505  2s   -255.5998  2p   -194.4879
  10-  1s  -2777.5676  2s   -255.6151  2p   -194.5034
  11-  1s  -2777.5676  2s   -255.6151  2p   -194.5034
  12-  1s  -2777.5676  2s   -255.6151  2p   -194.5034
  13-  1s  -2777.5676  2s   -255.6151  2p   -194.5034
  14-  1s  -2777.5505  2s   -255.5998  2p   -194.4879
  15-  1s  -2777.5505  2s   -255.5998  2p   -194.4879
  16-  1s  -2777.5676  2s   -255.6151  2p   -194.5034
  17-  1s  -2777.5676  2s   -255.6151  2p   -194.5034
  18-  1s  -2777.5676  2s   -255.6151  2p   -194.5034
  19-  1s  -2777.5676  2s   -255.6151  2p   -194.5034
  20-  1s  -2777.5676  2s   -255.6151  2p   -194.5034
  21-  1s  -2777.5676  2s   -255.6151  2p   -194.5034
  22-  1s  -2777.5676  2s   -255.6151  2p   -194.5034
  23-  1s  -2777.5676  2s   -255.6151  2p   -194.5034
  24-  1s  -2777.5676  2s   -255.6151  2p   -194.5034
  25-  1s  -2777.5505  2s   -255.5998  2p   -194.4879
  26-  1s  -2777.5505  2s   -255.5998  2p   -194.4879
  27-  1s  -2777.5676  2s   -255.6151  2p   -194.5034
  28-  1s  -2777.5676  2s   -255.6151  2p   -194.5034
  29-  1s  -2777.5676  2s   -255.6151  2p   -194.5034
  30-  1s  -2777.5676  2s   -255.6151  2p   -194.5034
  31-  1s  -2777.5676  2s   -255.6151  2p   -194.5034
  32-  1s  -2777.5676  2s   -255.6151  2p   -194.5034
  33-  1s  -2777.5676  2s   -255.6151  2p   -194.5034
  34-  1s  -2777.5505  2s   -255.5998  2p   -194.4879
  35-  1s  -2777.5676  2s   -255.6151  2p   -194.5034
  36-  1s  -2777.5505  2s   -255.5998  2p   -194.4879
  37-  1s  -2777.5505  2s   -255.5998  2p   -194.4879
  38-  1s  -2777.5676  2s   -255.6151  2p   -194.5034
  39-  1s  -2777.5676  2s   -255.6151  2p   -194.5034
  40-  1s  -2777.5676  2s   -255.6151  2p   -194.5034
```

The ground state in LAK, on a 3×3×3 mesh, where the highest filled level is at -1.5634 and the lowest empty one at 4.9612 eV. Its core levels, by atom, are:

```
       N       E                     dE             d eps       ncg     rms          rms(c)
DAV:  10    -0.715973341707E+02   -0.12039E-05   -0.25092E-06   696   0.983E-03
   1 F= -.71597334E+02 E0= -.71597334E+02  d E =-.609740E-15

the core state eigenenergies are
   1-  1s  -1811.5339  2s   -145.1508  2p   -100.4539
   2-  1s  -1811.5339  2s   -145.1508  2p   -100.4539
   3-  1s  -1811.5339  2s   -145.1508  2p   -100.4539
   4-  1s  -1811.5339  2s   -145.1508  2p   -100.4539
   5-  1s  -1811.5339  2s   -145.1508  2p   -100.4539
   6-  1s  -1811.5339  2s   -145.1508  2p   -100.4539
   7-  1s  -1811.5339  2s   -145.1508  2p   -100.4539
   8-  1s  -1811.5339  2s   -145.1508  2p   -100.4539
   9-  1s  -2782.5341  2s   -258.4106  2p   -197.1499
  10-  1s  -2782.5512  2s   -258.4258  2p   -197.1652
  11-  1s  -2782.5512  2s   -258.4258  2p   -197.1652
  12-  1s  -2782.5512  2s   -258.4258  2p   -197.1652
  13-  1s  -2782.5512  2s   -258.4258  2p   -197.1652
  14-  1s  -2782.5341  2s   -258.4106  2p   -197.1499
  15-  1s  -2782.5341  2s   -258.4106  2p   -197.1499
  16-  1s  -2782.5512  2s   -258.4258  2p   -197.1652
  17-  1s  -2782.5512  2s   -258.4258  2p   -197.1652
  18-  1s  -2782.5512  2s   -258.4258  2p   -197.1652
  19-  1s  -2782.5512  2s   -258.4258  2p   -197.1652
  20-  1s  -2782.5512  2s   -258.4258  2p   -197.1652
  21-  1s  -2782.5512  2s   -258.4258  2p   -197.1652
  22-  1s  -2782.5512  2s   -258.4258  2p   -197.1652
  23-  1s  -2782.5512  2s   -258.4258  2p   -197.1652
  24-  1s  -2782.5512  2s   -258.4258  2p   -197.1652
  25-  1s  -2782.5341  2s   -258.4106  2p   -197.1499
  26-  1s  -2782.5341  2s   -258.4106  2p   -197.1499
  27-  1s  -2782.5512  2s   -258.4258  2p   -197.1652
  28-  1s  -2782.5512  2s   -258.4258  2p   -197.1652
  29-  1s  -2782.5512  2s   -258.4258  2p   -197.1652
  30-  1s  -2782.5512  2s   -258.4258  2p   -197.1652
  31-  1s  -2782.5512  2s   -258.4258  2p   -197.1652
  32-  1s  -2782.5512  2s   -258.4258  2p   -197.1652
  33-  1s  -2782.5512  2s   -258.4258  2p   -197.1652
  34-  1s  -2782.5341  2s   -258.4106  2p   -197.1499
  35-  1s  -2782.5512  2s   -258.4258  2p   -197.1652
  36-  1s  -2782.5341  2s   -258.4106  2p   -197.1499
  37-  1s  -2782.5341  2s   -258.4106  2p   -197.1499
  38-  1s  -2782.5512  2s   -258.4258  2p   -197.1652
  39-  1s  -2782.5512  2s   -258.4258  2p   -197.1652
  40-  1s  -2782.5512  2s   -258.4258  2p   -197.1652
```

A level's depth is the highest filled level less its own energy:

| Site | Shell | Depth in r²SCAN (eV) | Depth in LAK (eV) |
| --- | --- | --- | --- |
| Si1 | 2p | 97.117 | 98.891 |
| Cl1 | 2p | 193.024 | 195.587 |
| Cl2 | 2p | 193.039 | 195.602 |

Its holes are made in a supercell of 40 atoms, in which a hole's images lie at least 10.3 Å away. The electron leaves the cell, whose charge a uniform background cancels.

The charge's images are screened by the electrons' permittivity, which r²SCAN gives, for independent particles and at zero frequency, as:

```
  frequency dependent      REAL DIELECTRIC FUNCTION (independent particle, no local field effects) density-density
     E(ev)        X           Y           Z          XY          YZ          ZX
  --------------------------------------------------------------------------------------------------------------
    0.000000    2.900078    2.900078    2.900078   -0.000000   -0.000000   -0.000000
```

With it, Ewald's sum for a point charge in this supercell gives 0.684 eV, which the images have taken off the hole's energy and is added back.

A hole in Si1's 2p shell, on a 2×2×2 mesh. The settings with the hole are below, and then the last cycles without it and with it.

```
ENCUT = 450
LREAL = Auto
NBANDS = 136
ISMEAR = 0
SIGMA = 0.03
METAGGA = R2SCAN
ICORELEVEL = 2
CLNT = 1
CLN = 2
CLL = 1
CLZ = 1
NELECT = 256.0

       N       E                     dE             d eps       ncg     rms          rms(c)
DAV:   5    -0.320758211975E+03    0.27236E-03   -0.11432E-03  1152   0.746E-02    0.111E-01
DAV:   6    -0.320758242188E+03   -0.30213E-04   -0.32849E-04  1200   0.446E-02
   1 F= -.32075824E+03 E0= -.32075824E+03  d E =-.122167E-15
the core state eigenenergies are
   1-  1s  -1808.2055  2s   -142.6353  2p    -98.2996

       N       E                     dE             d eps       ncg     rms          rms(c)
DAV:  13    -0.336234950387E+03   -0.17799E-03   -0.12600E-03  1344   0.856E-02    0.583E-02
DAV:  14    -0.336234942044E+03    0.83435E-05   -0.80919E-05   640   0.281E-02
   1 F= -.33623494E+03 E0= -.33623494E+03  d E =-.465549E-17
```

VASP's list of core levels for the supercell without the hole has it at -98.2996 eV. So the hole adds (-336.235) − (-320.758) + (-98.300) + 0.684 = -113.092 eV to the level's depth.

A hole in Cl1's 2p shell, on a 2×2×2 mesh. The settings with the hole are below, and then the last cycles without it and with it.

```
ENCUT = 450
LREAL = Auto
NBANDS = 136
ISMEAR = 0
SIGMA = 0.03
METAGGA = R2SCAN
ICORELEVEL = 2
CLNT = 2
CLN = 2
CLL = 1
CLZ = 1
NELECT = 256.0

       N       E                     dE             d eps       ncg     rms          rms(c)
DAV:   5    -0.320752171340E+03    0.26364E-03   -0.13404E-03  1104   0.799E-02    0.108E-01
DAV:   6    -0.320752207695E+03   -0.36355E-04   -0.25533E-04   896   0.407E-02
   1 F= -.32075221E+03 E0= -.32075221E+03  d E =-.212761E-12
the core state eigenenergies are
   9-  1s  -2777.2877  2s   -255.3380  2p   -194.2260

       N       E                     dE             d eps       ncg     rms          rms(c)
DAV:  12    -0.406717117663E+03   -0.11543E-03   -0.90666E-04  1192   0.886E-02    0.900E-02
DAV:  13    -0.406717090144E+03    0.27519E-04   -0.21017E-04  1040   0.515E-02
   1 F= -.40671709E+03 E0= -.40671709E+03  d E =-.142144E-16
```

VASP's list of core levels for the supercell without the hole has it at -194.2260 eV. So the hole adds (-406.717) − (-320.752) + (-194.226) + 0.684 = -279.506 eV to the level's depth.

| Site | Depth (eV) | Hole taken from | What it adds (eV) | Sum (eV) |
| --- | --- | --- | --- | --- |
| Si1 | 97.117 | Si1 | -113.092 | -15.975 |
| Cl1 | 193.024 | Cl1 | -279.506 | -86.483 |
| Cl2 | 193.039 | Cl1 | -279.506 | -86.467 |

### SeCl4, a competing phase

Within 0.02 Å its space group is C2/c, and its cell of 40 atoms has these vectors in Å, which fix x, y and z: a₁ = (8.1203, -4.9525, 0.0266); a₂ = (8.1203, 4.9525, 0.0266); a₃ = (1.4927, -4.9525, 13.0447). Each atom's number in VASP's tables for this cell (a supercell has its own), its site and its fractional coordinates are:

(This output is printed above, under “NMR shieldings of Be6Si2SeCl24, polymorph F2”.)

(This table is printed above, under “NMR shieldings of Be6Si2SeCl24, polymorph F2”.)

The ground state in r²SCAN, on a 3×3×2 mesh, where the highest filled level is at -0.3514 and the lowest empty one at 2.7828 eV. Its core levels, by atom, are:

```
       N       E                     dE             d eps       ncg     rms          rms(c)
DAV:   7    -0.324868336626E+03   -0.68877E-05   -0.21541E-05  2320   0.145E-02
   1 F= -.32486834E+03 E0= -.32486834E+03  d E =-.442111E-19

the core state eigenenergies are
   1-  1s  -2777.4452  2s   -255.4350  2p   -194.3288
   2-  1s  -2777.4451  2s   -255.4350  2p   -194.3287
   3-  1s  -2777.4451  2s   -255.4349  2p   -194.3287
   4-  1s  -2777.4451  2s   -255.4350  2p   -194.3287
   5-  1s  -2777.4755  2s   -255.4655  2p   -194.3592
   6-  1s  -2777.4757  2s   -255.4657  2p   -194.3595
   7-  1s  -2777.4757  2s   -255.4657  2p   -194.3595
   8-  1s  -2777.4755  2s   -255.4655  2p   -194.3592
   9-  1s  -2777.4336  2s   -255.4231  2p   -194.3168
  10-  1s  -2777.4336  2s   -255.4231  2p   -194.3169
  11-  1s  -2777.4335  2s   -255.4230  2p   -194.3167
  12-  1s  -2777.4335  2s   -255.4230  2p   -194.3168
  13-  1s  -2776.6065  2s   -254.6082  2p   -193.5009
  14-  1s  -2776.6066  2s   -254.6083  2p   -193.5010
  15-  1s  -2776.6066  2s   -254.6083  2p   -193.5010
  16-  1s  -2776.6065  2s   -254.6082  2p   -193.5009
  17-  1s  -2776.6522  2s   -254.6587  2p   -193.5510
  18-  1s  -2776.6521  2s   -254.6586  2p   -193.5509
  19-  1s  -2776.6521  2s   -254.6586  2p   -193.5509
  20-  1s  -2776.6522  2s   -254.6587  2p   -193.5510
  21-  1s  -2777.4601  2s   -255.4511  2p   -194.3448
  22-  1s  -2777.4601  2s   -255.4512  2p   -194.3448
  23-  1s  -2777.4602  2s   -255.4513  2p   -194.3449
  24-  1s  -2777.4602  2s   -255.4513  2p   -194.3449
  25-  1s  -2777.4819  2s   -255.4745  2p   -194.3680
  26-  1s  -2777.4817  2s   -255.4742  2p   -194.3678
  27-  1s  -2777.4816  2s   -255.4742  2p   -194.3677
  28-  1s  -2777.4819  2s   -255.4744  2p   -194.3680
  29-  1s  -2777.5133  2s   -255.5015  2p   -194.3954
  30-  1s  -2777.5133  2s   -255.5015  2p   -194.3955
  31-  1s  -2777.5132  2s   -255.5015  2p   -194.3954
  32-  1s  -2777.5132  2s   -255.5014  2p   -194.3953
  33-  1s -12575.6219  2s  -1629.4248  2p  -1437.3484  3s   -221.2530  3p   -159.9354
       3d    -58.1485
  34-  1s -12575.6219  2s  -1629.4248  2p  -1437.3484  3s   -221.2530  3p   -159.9354
       3d    -58.1485
  35-  1s -12575.6219  2s  -1629.4248  2p  -1437.3484  3s   -221.2529  3p   -159.9353
       3d    -58.1484
  36-  1s -12575.6218  2s  -1629.4248  2p  -1437.3484  3s   -221.2529  3p   -159.9353
       3d    -58.1484
  37-  1s -12575.5908  2s  -1629.3973  2p  -1437.3203  3s   -221.2345  3p   -159.9170
       3d    -58.1307
  38-  1s -12575.5909  2s  -1629.3974  2p  -1437.3203  3s   -221.2345  3p   -159.9170
       3d    -58.1307
  39-  1s -12575.5909  2s  -1629.3974  2p  -1437.3204  3s   -221.2345  3p   -159.9171
       3d    -58.1307
  40-  1s -12575.5909  2s  -1629.3974  2p  -1437.3203  3s   -221.2345  3p   -159.9170
       3d    -58.1307
```

The ground state in LAK, on a 3×3×2 mesh, where the highest filled level is at -0.3169 and the lowest empty one at 2.9010 eV. Its core levels, by atom, are:

```
       N       E                     dE             d eps       ncg     rms          rms(c)
DAV:   9     0.123135623412E+03    0.99435E-06   -0.61509E-06  2080   0.738E-03
   1 F= 0.12313562E+03 E0= 0.12313562E+03  d E =-.968197E-15

the core state eigenenergies are
   1-  1s  -2782.3526  2s   -258.1851  2p   -196.9275
   2-  1s  -2782.3525  2s   -258.1850  2p   -196.9274
   3-  1s  -2782.3525  2s   -258.1850  2p   -196.9274
   4-  1s  -2782.3525  2s   -258.1850  2p   -196.9274
   5-  1s  -2782.3818  2s   -258.2147  2p   -196.9570
   6-  1s  -2782.3821  2s   -258.2150  2p   -196.9574
   7-  1s  -2782.3820  2s   -258.2150  2p   -196.9573
   8-  1s  -2782.3818  2s   -258.2148  2p   -196.9571
   9-  1s  -2782.3450  2s   -258.1762  2p   -196.9187
  10-  1s  -2782.3450  2s   -258.1762  2p   -196.9188
  11-  1s  -2782.3449  2s   -258.1761  2p   -196.9186
  12-  1s  -2782.3449  2s   -258.1761  2p   -196.9186
  13-  1s  -2781.3628  2s   -257.2205  2p   -195.9615
  14-  1s  -2781.3630  2s   -257.2207  2p   -195.9617
  15-  1s  -2781.3629  2s   -257.2206  2p   -195.9616
  16-  1s  -2781.3629  2s   -257.2206  2p   -195.9616
  17-  1s  -2781.4048  2s   -257.2689  2p   -196.0094
  18-  1s  -2781.4047  2s   -257.2688  2p   -196.0093
  19-  1s  -2781.4047  2s   -257.2687  2p   -196.0092
  20-  1s  -2781.4048  2s   -257.2688  2p   -196.0093
  21-  1s  -2782.3733  2s   -258.2074  2p   -196.9496
  22-  1s  -2782.3733  2s   -258.2074  2p   -196.9496
  23-  1s  -2782.3734  2s   -258.2075  2p   -196.9498
  24-  1s  -2782.3734  2s   -258.2075  2p   -196.9497
  25-  1s  -2782.3901  2s   -258.2265  2p   -196.9686
  26-  1s  -2782.3897  2s   -258.2262  2p   -196.9682
  27-  1s  -2782.3898  2s   -258.2262  2p   -196.9682
  28-  1s  -2782.3899  2s   -258.2264  2p   -196.9684
  29-  1s  -2782.4239  2s   -258.2556  2p   -196.9980
  30-  1s  -2782.4238  2s   -258.2555  2p   -196.9979
  31-  1s  -2782.4238  2s   -258.2556  2p   -196.9979
  32-  1s  -2782.4237  2s   -258.2554  2p   -196.9978
  33-  1s -12589.9362  2s  -1636.7602  2p  -1445.4952  3s   -224.8444  3p   -163.2329
       3d    -60.6915
  34-  1s -12589.9362  2s  -1636.7602  2p  -1445.4952  3s   -224.8444  3p   -163.2329
       3d    -60.6915
  35-  1s -12589.9361  2s  -1636.7602  2p  -1445.4951  3s   -224.8444  3p   -163.2329
       3d    -60.6915
  36-  1s -12589.9361  2s  -1636.7601  2p  -1445.4951  3s   -224.8443  3p   -163.2329
       3d    -60.6915
  37-  1s -12589.9116  2s  -1636.7380  2p  -1445.4725  3s   -224.8287  3p   -163.2170
       3d    -60.6758
  38-  1s -12589.9117  2s  -1636.7381  2p  -1445.4726  3s   -224.8287  3p   -163.2171
       3d    -60.6759
  39-  1s -12589.9117  2s  -1636.7381  2p  -1445.4726  3s   -224.8287  3p   -163.2171
       3d    -60.6759
  40-  1s -12589.9117  2s  -1636.7381  2p  -1445.4726  3s   -224.8287  3p   -163.2171
       3d    -60.6759
```

A level's depth is the highest filled level less its own energy:

| Site | Shell | Depth in r²SCAN (eV) | Depth in LAK (eV) |
| --- | --- | --- | --- |
| Cl1 | 2p | 193.977 | 196.611 |
| Cl2 | 2p | 194.008 | 196.640 |
| Cl3 | 2p | 193.965 | 196.602 |
| Cl4 | 2p | 193.150 | 195.645 |
| Cl5 | 2p | 193.200 | 195.692 |
| Cl6 | 2p | 193.993 | 196.633 |
| Cl7 | 2p | 194.016 | 196.651 |
| Cl8 | 2p | 194.044 | 196.681 |
| Se1 | 3d | 57.797 | 60.375 |
| Se2 | 3d | 57.779 | 60.359 |

Its holes are made in a supercell of 40 atoms, in which a hole's images lie at least 9.5 Å away. The electron leaves the cell, whose charge a uniform background cancels.

The charge's images are screened by the electrons' permittivity, which r²SCAN gives, for independent particles and at zero frequency, as:

```
  frequency dependent      REAL DIELECTRIC FUNCTION (independent particle, no local field effects) density-density
     E(ev)        X           Y           Z          XY          YZ          ZX
  --------------------------------------------------------------------------------------------------------------
    0.000000    5.254496    5.346285    5.213514   -0.000000    0.000000    0.024112
```

With it, Ewald's sum for a point charge in this supercell gives 0.364 eV, which the images have taken off the hole's energy and is added back.

A hole in Cl4's 2p shell, on a 2×2×2 mesh. The settings with the hole are below, and then the last cycles without it and with it.

```
ENCUT = 450
LREAL = Auto
NBANDS = 144
ISMEAR = 0
SIGMA = 0.03
METAGGA = R2SCAN
ICORELEVEL = 2
CLNT = 1
CLN = 2
CLL = 1
CLZ = 1
NELECT = 272.0

       N       E                     dE             d eps       ncg     rms          rms(c)
DAV:   6    -0.325036229529E+03   -0.91715E-04   -0.27611E-03  3008   0.116E-01    0.777E-02
DAV:   7    -0.325036225837E+03    0.36922E-05   -0.17803E-04  1880   0.347E-02
   1 F= -.32503623E+03 E0= -.32503623E+03  d E =-.765407E-12
the core state eigenenergies are
   1-  1s  -2776.3863  2s   -254.3878  2p   -193.2805

       N       E                     dE             d eps       ncg     rms          rms(c)
DAV:  15    -0.413200268290E+03    0.71079E-06   -0.40887E-04  2320   0.577E-02    0.602E-02
DAV:  16    -0.413200276099E+03   -0.78087E-05   -0.73850E-05  1344   0.292E-02
   1 F= -.41320028E+03 E0= -.41320028E+03  d E =-.158214E-15
```

VASP's list of core levels for the supercell without the hole has it at -193.2805 eV. So the hole adds (-413.200) − (-325.036) + (-193.280) + 0.364 = -281.080 eV to the level's depth.

A hole in Cl8's 2p shell, on a 2×2×2 mesh. The settings with the hole are below, and then the last cycles without it and with it.

```
ENCUT = 450
LREAL = Auto
NBANDS = 144
ISMEAR = 0
SIGMA = 0.03
METAGGA = R2SCAN
ICORELEVEL = 2
CLNT = 1
CLN = 2
CLL = 1
CLZ = 1
NELECT = 272.0

       N       E                     dE             d eps       ncg     rms          rms(c)
DAV:   6    -0.325024288998E+03   -0.62610E-04   -0.29373E-03  3008   0.118E-01    0.780E-02
DAV:   7    -0.325024282299E+03    0.66997E-05   -0.19023E-04  1896   0.364E-02
   1 F= -.32502428E+03 E0= -.32502428E+03  d E =-.657253E-12
the core state eigenenergies are
   1-  1s  -2777.2953  2s   -255.2849  2p   -194.1787

       N       E                     dE             d eps       ncg     rms          rms(c)
DAV:  14    -0.412052206651E+03    0.17309E-06   -0.89445E-04  2720   0.853E-02    0.521E-02
DAV:  15    -0.412052211429E+03   -0.47778E-05   -0.15006E-04  1792   0.350E-02
   1 F= -.41205221E+03 E0= -.41205221E+03  d E =-.519713E-11
```

VASP's list of core levels for the supercell without the hole has it at -194.1787 eV. So the hole adds (-412.052) − (-325.024) + (-194.179) + 0.364 = -280.842 eV to the level's depth.

A hole in Se2's 3d shell, on a 2×2×2 mesh. The settings with the hole are below, and then the last cycles without it and with it.

```
ENCUT = 450
LREAL = Auto
NBANDS = 144
ISMEAR = 0
SIGMA = 0.03
METAGGA = R2SCAN
ICORELEVEL = 2
CLNT = 2
CLN = 3
CLL = 2
CLZ = 1
NELECT = 272.0

       N       E                     dE             d eps       ncg     rms          rms(c)
DAV:   6    -0.325055452758E+03   -0.68687E-04   -0.24102E-03  3016   0.108E-01    0.693E-02
DAV:   7    -0.325055459253E+03   -0.64951E-05   -0.15187E-04  1768   0.311E-02
   1 F= -.32505546E+03 E0= -.32505546E+03  d E =-.850166E-12
the core state eigenenergies are
  33-  1s -12575.3617  2s  -1629.1669  2p  -1437.0900  3s   -221.0013  3p   -159.6838
       3d    -57.8971

       N       E                     dE             d eps       ncg     rms          rms(c)
DAV:  12    -0.368098412532E+03    0.10373E-03   -0.93993E-04  3136   0.977E-02    0.785E-02
DAV:  13    -0.368098386005E+03    0.26527E-04   -0.28377E-04  2312   0.515E-02
   1 F= -.36809839E+03 E0= -.36809839E+03  d E =-.186444E-22
```

VASP's list of core levels for the supercell without the hole has it at -57.8971 eV. So the hole adds (-368.098) − (-325.055) + (-57.897) + 0.364 = -100.576 eV to the level's depth.

| Site | Depth (eV) | Hole taken from | What it adds (eV) | Sum (eV) |
| --- | --- | --- | --- | --- |
| Cl1 | 193.977 | Cl8 | -280.842 | -86.865 |
| Cl2 | 194.008 | Cl8 | -280.842 | -86.834 |
| Cl3 | 193.965 | Cl8 | -280.842 | -86.877 |
| Cl4 | 193.150 | Cl4 | -281.080 | -87.931 |
| Cl5 | 193.200 | Cl4 | -281.080 | -87.881 |
| Cl6 | 193.993 | Cl8 | -280.842 | -86.849 |
| Cl7 | 194.016 | Cl8 | -280.842 | -86.826 |
| Cl8 | 194.044 | Cl8 | -280.842 | -86.798 |
| Se1 | 57.797 | Se2 | -100.576 | -42.779 |
| Se2 | 57.779 | Se2 | -100.576 | -42.796 |

### Shifts

The mean of Be's sums in BeCl2, weighted by atoms, is -1.807 eV. So Be1's line lies at -0.949 − (-1.807) = +0.86 eV from it. The column without the hole is the same difference of the depths alone, and the error bar is how much that changes in LAK.

| Element | Reference | Mean of its sums (eV) |
| --- | --- | --- |
| Be | BeCl2 | -1.807 |
| Si | SiCl4 | -15.975 |
| Cl | BeCl2 | -86.582 |
| Se | SeCl4 | -42.788 |

| Line | Phase | Site | Atoms | Reference | Shift (eV) | That shell's level, without the hole (eV) | Own hole |
| --- | --- | --- | --- | --- | --- | --- | --- |
| Be 1s | F2-1 | Be1 | 1 | BeCl2 | +0.86 ± 0.06 | +0.83 | no |
| Be 1s | F2-1 | Be2 | 1 | BeCl2 | +0.93 ± 0.06 | +0.90 | no |
| Be 1s | F2-1 | Be3 | 1 | BeCl2 | +0.92 ± 0.06 | +0.90 | no |
| Be 1s | F2-1 | Be4 | 1 | BeCl2 | +0.86 ± 0.06 | +0.83 | yes |
| Be 1s | F2-1 | Be5 | 1 | BeCl2 | +0.83 ± 0.06 | +0.80 | no |
| Be 1s | F2-1 | Be6 | 1 | BeCl2 | +0.84 ± 0.06 | +0.81 | no |
| Si 2p | F2-1 | Si1 | 1 | SiCl4 | +0.92 ± 0.05 | +0.98 | yes |
| Si 2p | F2-1 | Si2 | 1 | SiCl4 | +1.01 ± 0.05 | +1.10 | yes |
| Cl 2p | F2-1 | Cl1 | 1 | BeCl2 | +0.82 ± 0.05 | +0.81 | yes |
| Cl 2p | F2-1 | Cl2 | 1 | BeCl2 | +0.85 ± 0.06 | +0.84 | no |
| Cl 2p | F2-1 | Cl3 | 1 | BeCl2 | +0.85 ± 0.05 | +0.87 | no |
| Cl 2p | F2-1 | Cl4 | 1 | BeCl2 | +0.87 ± 0.06 | +0.89 | no |
| Cl 2p | F2-1 | Cl5 | 1 | BeCl2 | -0.96 ± 0.04 | -0.01 | no |
| Cl 2p | F2-1 | Cl6 | 1 | BeCl2 | +0.99 ± 0.08 | +1.02 | no |
| Cl 2p | F2-1 | Cl7 | 1 | BeCl2 | +0.80 ± 0.08 | +1.68 | yes |
| Cl 2p | F2-1 | Cl8 | 1 | BeCl2 | +1.01 ± 0.08 | +1.03 | no |
| Cl 2p | F2-1 | Cl9 | 1 | BeCl2 | +0.90 ± 0.06 | +0.92 | yes |
| Cl 2p | F2-1 | Cl10 | 1 | BeCl2 | +1.04 ± 0.05 | +1.06 | no |
| Cl 2p | F2-1 | Cl11 | 1 | BeCl2 | +0.87 ± 0.06 | +0.86 | no |
| Cl 2p | F2-1 | Cl12 | 1 | BeCl2 | +0.87 ± 0.06 | +0.88 | no |
| Cl 2p | F2-1 | Cl13 | 1 | BeCl2 | +1.10 ± 0.08 | +1.13 | no |
| Cl 2p | F2-1 | Cl14 | 1 | BeCl2 | -1.02 ± 0.04 | -0.07 | yes |
| Cl 2p | F2-1 | Cl15 | 1 | BeCl2 | +1.26 ± 0.07 | +1.28 | no |
| Cl 2p | F2-1 | Cl16 | 1 | BeCl2 | +0.79 ± 0.08 | +1.68 | no |
| Cl 2p | F2-1 | Cl17 | 1 | BeCl2 | +0.85 ± 0.06 | +0.84 | no |
| Cl 2p | F2-1 | Cl18 | 1 | BeCl2 | +0.83 ± 0.05 | +0.82 | no |
| Cl 2p | F2-1 | Cl19 | 1 | BeCl2 | +0.86 ± 0.06 | +0.86 | no |
| Cl 2p | F2-1 | Cl20 | 1 | BeCl2 | +0.87 ± 0.06 | +0.86 | no |
| Cl 2p | F2-1 | Cl21 | 1 | BeCl2 | +1.01 ± 0.08 | +1.03 | no |
| Cl 2p | F2-1 | Cl22 | 1 | BeCl2 | +1.11 ± 0.08 | +1.13 | no |
| Cl 2p | F2-1 | Cl23 | 1 | BeCl2 | +1.01 ± 0.08 | +1.03 | no |
| Cl 2p | F2-1 | Cl24 | 1 | BeCl2 | +1.09 ± 0.08 | +1.11 | yes |
| Cl 2p | BeCl2 | Cl1 | 8 | BeCl2 | +0.04 ± 0.01 | +0.04 | no |
| Cl 2p | BeCl2 | Cl2 | 8 | BeCl2 | -0.01 ± <0.01 | -0.01 | yes |
| Cl 2p | BeCl2 | Cl3 | 16 | BeCl2 | -0.01 ± <0.01 | -0.01 | no |
| Cl 2p | SiCl4 | Cl1 | 8 | BeCl2 | +0.10 ± 0.03 | +0.05 | yes |
| Cl 2p | SiCl4 | Cl2 | 24 | BeCl2 | +0.11 ± 0.03 | +0.07 | no |
| Cl 2p | SeCl4 | Cl1 | 4 | BeCl2 | -0.28 ± 0.11 | +1.01 | no |
| Cl 2p | SeCl4 | Cl2 | 4 | BeCl2 | -0.25 ± 0.10 | +1.04 | no |
| Cl 2p | SeCl4 | Cl3 | 4 | BeCl2 | -0.29 ± 0.11 | +1.00 | no |
| Cl 2p | SeCl4 | Cl4 | 4 | BeCl2 | -1.35 ± 0.03 | +0.18 | yes |
| Cl 2p | SeCl4 | Cl5 | 4 | BeCl2 | -1.30 ± 0.04 | +0.23 | no |
| Cl 2p | SeCl4 | Cl6 | 4 | BeCl2 | -0.27 ± 0.11 | +1.02 | no |
| Cl 2p | SeCl4 | Cl7 | 4 | BeCl2 | -0.24 ± 0.11 | +1.05 | no |
| Cl 2p | SeCl4 | Cl8 | 4 | BeCl2 | -0.22 ± 0.11 | +1.08 | yes |
| Se 3d | F2-1 | Se1 | 1 | SeCl4 | +0.62 ± 0.05 | +0.21 | yes |
| Se 3d | SeCl4 | Se1 | 4 | SeCl4 | +0.01 ± <0.01 | +0.01 | no |
| Se 3d | SeCl4 | Se2 | 4 | SeCl4 | -0.01 ± <0.01 | -0.01 | yes |

The spacing of two elements' lines needs no valence top, and no correction for images while both holes stay compact, so its change from a competing phase is the surer mark. Its error bar is how much the same change, taken from the depths alone, differs in LAK.

| Lines | Phase | Competing phase | Difference of the mean sums (eV) | The same in the competing phase (eV) | Change (eV) |
| --- | --- | --- | --- | --- | --- |
| Cl 2p − Be 1s | F2-1 | BeCl2 | -84.872 | -84.775 | -0.10 ± 0.01 |
| Cl 2p − Si 2p | F2-1 | SiCl4 | -70.791 | -70.496 | -0.30 ± 0.02 |
| Se 3d − Cl 2p | F2-1 | SeCl4 | 43.634 | 44.320 | -0.69 ± 0.04 |

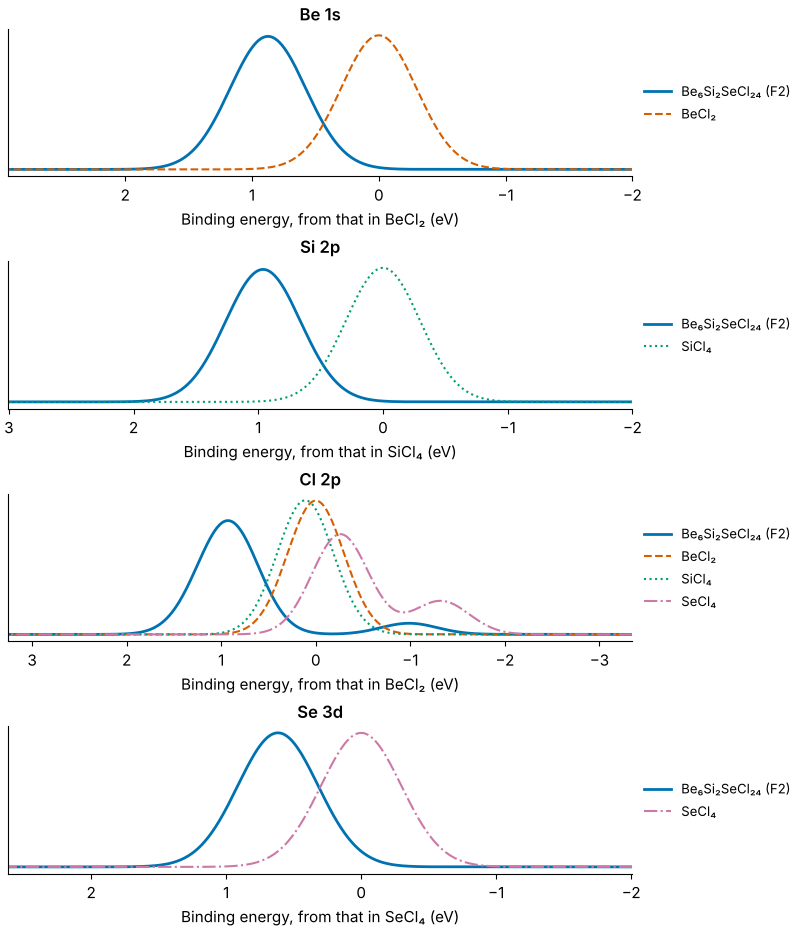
The core-level photoemission lines of Be6Si2SeCl24 (F2) and of its competing phases, with a core hole, in r²SCAN. Each crystal's energies are counted from its own valence top, or Fermi level if it has no gap, so unless both are metals, an offset between two crystals' lines includes the difference between those zeros. Each panel's zero is the mean line of the phase that its axis names. Lines are drawn 0.7 eV wide, without spin–orbit partners or satellites.

Each is the whole time from the start to the converged result. Like runs can differ several times over from one machine to another.

```
```

## Valence photoemission of Be6Si2SeCl24, polymorph F2

An X-ray ejects a valence electron from close to a nucleus, where its orbital is much as in the free atom. So the spectrum is the density of filled states, with each element's s, p, d and f parts weighted by that atomic shell's cross-section: I(E) = Σ (σ/s) × D(E), with s the share that is explained below. The weights fall at different rates as the photons harden, so two photon energies tell the orbitals apart.

The states are from r²SCAN, at a cutoff of 500 eV, on the structure that r²SCAN+rVV10 relaxed, and are repeated in LAK, a meta-GGA of another design, for an error bar. Their energies are Kohn–Sham levels, which put localised bands at too small a binding energy. Spin–orbit splitting, satellites, lifetimes and the angle of emission are left out. Spectra are broadened to 0.6 eV at half height.

A cross-section is for a whole electron, while D(E) counts only the part of each state that lies inside the atoms' spheres. So each cross-section is divided by the share of the free atom's orbital that lies inside the same sphere. That is rough where the share is small, as for a cation's empty outer shells.

Nothing bound by more than 34 eV is shown.

Ordering of polymorph F2: F2-1, P1, 33 atoms, standing for orderings with 100% of the polymorph's weight at 300 K.

For reference, BeCl2, SiCl4 and SeCl4 are relaxed in the same way and put through the same calculation. They made up the lowest mixture of competing phases at 0 K in the learned potential of the structure search. DFT may favour another mixture, so a sample that split could hold other phases, with other spectra.

The cross-sections are calculated for free atoms in their ground configurations, in the Hartree–Fock–Slater model, without relativity. For each electron of a shell l they are σ = (4π²αω/3)[l R(l − 1)² + (l + 1) R(l + 1)²]/(2l + 1), with R the radial dipole integral to the continuum. Each orbital is given the cross-section of the element's outermost shell of that kind. Where the filled s or p shell beneath is in the valence too, states within 6 eV of that deep band's peak are given the deep shell's cross-section instead. A d or f part with no such shell in the valence is mostly the neighbours' tails, and gets no weight.

| Shell | Level in the free atom (eV) | Barns per electron at 1.5 keV | Barns per electron at 6 keV | Radius set for the sphere (Å) | Share inside it |
| --- | --- | --- | --- | --- | --- |
| Be 2s | -8.2 | 48.1 | 0.629 | 1.1 | 0.376 |
| Be 2p | -4.6 | 0.39 | 0.00131 | 1.1 | 0.264 |
| Si 3s | -13.6 | 538 | 16.4 | 1.11 | 0.571 |
| Si 3p | -6.5 | 92.5 | 0.771 | 1.11 | 0.358 |
| Cl 3s | -24.7 | 1230 | 44.4 | 1.1 | 0.851 |
| Cl 3p | -12.3 | 378 | 3.89 | 1.1 | 0.719 |
| Se 4s | -20.4 | 1070 | 63.6 | 1.2 | 0.805 |
| Se 4p | -9.6 | 695 | 18 | 1.2 | 0.602 |

### Be6Si2SeCl24, polymorph F2, ordering F2-1

In r²SCAN, on a 5×3×2 mesh, the highest filled level is at 0.3080 eV. The settings and the last cycles are below, and then, as a sample of VASP's projections, those of the highest filled band at the first k-point. The atoms are 6 Be, 2 Si, 24 Cl, 1 Se, in that order.

```
ENCUT = 500
ISMEAR = 0
SIGMA = 0.03
METAGGA = R2SCAN
LORBIT = 1
RWIGS = 1.1 1.11 1.1 1.2

       N       E                     dE             d eps       ncg     rms          rms(c)
DAV:   7    -0.248152723447E+03    0.63946E-04   -0.18799E-04  4696   0.572E-02    0.260E-02
DAV:   8    -0.248152724560E+03   -0.11124E-05   -0.14028E-04  4352   0.327E-02
   1 F= -.24815272E+03 E0= -.24815272E+03  d E =-.169250E-17

band    97 # energy    0.29498490 # occ.  2.00000000
ion      s     py     pz     px    dxy    dyz    dz2    dxz  x2-y2    tot
    1  0.000  0.000  0.000  0.000  0.000  0.000  0.000  0.000  0.000  0.000
    2  0.000  0.001  0.000  0.000  0.000  0.000  0.000  0.000  0.000  0.001
    3  0.000  0.000  0.000  0.000  0.000  0.000  0.000  0.000  0.000  0.000
    4  0.000  0.000  0.000  0.000  0.000  0.000  0.000  0.000  0.000  0.000
    5  0.000  0.000  0.000  0.000  0.000  0.000  0.000  0.000  0.000  0.000
    6  0.000  0.000  0.000  0.000  0.000  0.000  0.000  0.000  0.000  0.000
    7  0.000  0.000  0.000  0.000  0.000  0.000  0.000  0.000  0.000  0.000
    8  0.000  0.000  0.000  0.000  0.000  0.000  0.000  0.000  0.000  0.000
    9  0.000  0.002  0.001  0.001  0.000  0.000  0.000  0.000  0.000  0.004
   10  0.000  0.000  0.000  0.000  0.000  0.000  0.000  0.000  0.000  0.001
   11  0.000  0.007  0.002  0.000  0.000  0.000  0.000  0.000  0.000  0.009
   12  0.000  0.000  0.000  0.000  0.000  0.000  0.000  0.000  0.000  0.000
   13  0.000  0.112  0.166  0.002  0.000  0.000  0.000  0.000  0.000  0.281
   14  0.000  0.000  0.000  0.000  0.000  0.000  0.000  0.000  0.000  0.001
   15  0.000  0.013  0.000  0.010  0.000  0.000  0.000  0.000  0.000  0.024
   16  0.000  0.000  0.000  0.000  0.000  0.000  0.000  0.000  0.000  0.001
   17  0.000  0.000  0.000  0.001  0.000  0.000  0.000  0.000  0.000  0.002
   18  0.000  0.001  0.000  0.001  0.000  0.000  0.000  0.000  0.000  0.003
   19  0.000  0.001  0.000  0.000  0.000  0.000  0.000  0.000  0.000  0.002
   20  0.000  0.001  0.000  0.000  0.000  0.000  0.000  0.000  0.000  0.001
   21  0.000  0.000  0.000  0.000  0.000  0.000  0.000  0.000  0.000  0.000
   22  0.000  0.001  0.001  0.255  0.000  0.000  0.000  0.000  0.000  0.256
   23  0.000  0.001  0.000  0.000  0.000  0.000  0.000  0.000  0.000  0.002
   24  0.000  0.000  0.016  0.007  0.000  0.000  0.000  0.000  0.000  0.024
   25  0.000  0.000  0.000  0.000  0.000  0.000  0.000  0.000  0.000  0.000
   26  0.000  0.000  0.000  0.000  0.000  0.000  0.000  0.000  0.000  0.000
   27  0.000  0.000  0.000  0.000  0.000  0.000  0.000  0.000  0.000  0.000
   28  0.000  0.000  0.000  0.000  0.000  0.000  0.000  0.000  0.000  0.000
   29  0.000  0.000  0.007  0.000  0.000  0.000  0.000  0.000  0.000  0.007
   30  0.000  0.000  0.000  0.000  0.000  0.000  0.000  0.000  0.000  0.000
   31  0.000  0.000  0.000  0.000  0.000  0.000  0.000  0.000  0.000  0.000
   32  0.000  0.000  0.000  0.000  0.000  0.000  0.000  0.000  0.000  0.000
   33  0.042  0.003  0.005  0.005  0.001  0.000  0.000  0.002  0.000  0.058
tot    0.044  0.144  0.199  0.285  0.002  0.001  0.000  0.002  0.001  0.678
```

In LAK, on a 5×3×2 mesh, the highest filled level is at 0.2698 eV. The settings and the last cycles are below, and then, as a sample of VASP's projections, those of the highest filled band at the first k-point. The atoms are 6 Be, 2 Si, 24 Cl, 1 Se, in that order.

```
ENCUT = 500
ISMEAR = 0
SIGMA = 0.03
METAGGA = LAK
LORBIT = 1
RWIGS = 1.1 1.11 1.1 1.2

       N       E                     dE             d eps       ncg     rms          rms(c)
DAV:   7    -0.491914652099E+02   -0.11525E-03   -0.54575E-04  4888   0.808E-02    0.540E-02
DAV:   8    -0.491914757536E+02   -0.10544E-04   -0.14314E-04  4672   0.355E-02
   1 F= -.49191476E+02 E0= -.49191476E+02  d E =-.495848E-22

band    97 # energy    0.25621154 # occ.  2.00000000
ion      s     py     pz     px    dxy    dyz    dz2    dxz  x2-y2    tot
    1  0.000  0.000  0.000  0.000  0.000  0.000  0.000  0.000  0.000  0.000
    2  0.000  0.001  0.000  0.000  0.000  0.000  0.000  0.000  0.000  0.001
    3  0.000  0.000  0.000  0.000  0.000  0.000  0.000  0.000  0.000  0.000
    4  0.000  0.000  0.000  0.000  0.000  0.000  0.000  0.000  0.000  0.000
    5  0.000  0.000  0.000  0.000  0.000  0.000  0.000  0.000  0.000  0.000
    6  0.000  0.000  0.000  0.000  0.000  0.000  0.000  0.000  0.000  0.000
    7  0.000  0.000  0.000  0.000  0.000  0.000  0.000  0.000  0.000  0.000
    8  0.000  0.000  0.000  0.000  0.000  0.000  0.000  0.000  0.000  0.000
    9  0.000  0.001  0.001  0.001  0.000  0.000  0.000  0.000  0.000  0.003
   10  0.000  0.000  0.000  0.000  0.000  0.000  0.000  0.000  0.000  0.000
   11  0.000  0.007  0.002  0.000  0.000  0.000  0.000  0.000  0.000  0.009
   12  0.000  0.000  0.000  0.000  0.000  0.000  0.000  0.000  0.000  0.000
   13  0.000  0.110  0.164  0.004  0.000  0.000  0.000  0.000  0.000  0.278
   14  0.000  0.000  0.000  0.000  0.000  0.000  0.000  0.000  0.000  0.000
   15  0.000  0.013  0.000  0.010  0.000  0.000  0.000  0.000  0.000  0.023
   16  0.000  0.000  0.000  0.000  0.000  0.000  0.000  0.000  0.000  0.001
   17  0.000  0.000  0.000  0.001  0.000  0.000  0.000  0.000  0.000  0.002
   18  0.000  0.001  0.000  0.001  0.000  0.000  0.000  0.000  0.000  0.003
   19  0.000  0.001  0.000  0.000  0.000  0.000  0.000  0.000  0.000  0.002
   20  0.000  0.001  0.000  0.000  0.000  0.000  0.000  0.000  0.000  0.001
   21  0.000  0.000  0.000  0.000  0.000  0.000  0.000  0.000  0.000  0.001
   22  0.000  0.001  0.000  0.253  0.000  0.000  0.000  0.000  0.000  0.254
   23  0.000  0.001  0.000  0.000  0.000  0.000  0.000  0.000  0.000  0.002
   24  0.000  0.000  0.015  0.007  0.000  0.000  0.000  0.000  0.000  0.023
   25  0.000  0.000  0.000  0.000  0.000  0.000  0.000  0.000  0.000  0.000
   26  0.000  0.000  0.000  0.000  0.000  0.000  0.000  0.000  0.000  0.000
   27  0.000  0.000  0.000  0.000  0.000  0.000  0.000  0.000  0.000  0.000
   28  0.000  0.000  0.000  0.000  0.000  0.000  0.000  0.000  0.000  0.000
   29  0.000  0.000  0.007  0.000  0.000  0.000  0.000  0.000  0.000  0.007
   30  0.000  0.000  0.000  0.000  0.000  0.000  0.000  0.000  0.000  0.000
   31  0.000  0.000  0.000  0.000  0.000  0.000  0.000  0.000  0.000  0.000
   32  0.000  0.000  0.000  0.000  0.000  0.000  0.000  0.000  0.000  0.000
   33  0.045  0.003  0.006  0.006  0.002  0.000  0.000  0.002  0.001  0.065
tot    0.047  0.143  0.197  0.285  0.002  0.001  0.000  0.003  0.001  0.678
```

The filled states of r²SCAN, per eV and atom, summed from VASP's projections with a Gaussian of standard deviation 0.15 eV, and the two spectra in barns per eV and atom, are below. Rows with next to no filled states are left out.

| Binding energy (eV) | Be s | Be p | Be d | Si s | Si p | Si d | Cl s | Cl p | Cl d | Se s | Se p | At 1.5 keV | At 6 keV |
| --- | --- | --- | --- | --- | --- | --- | --- | --- | --- | --- | --- | --- | --- |
| -0.4 | 0.000 | 0.000 | 0.000 | 0.000 | 0.000 | 0.000 | 0.000 | 0.001 | 0.000 | 0.000 | 0.000 | 8.87 | 0.159 |
| -0.2 | 0.000 | 0.000 | 0.000 | 0.000 | 0.000 | 0.000 | 0.000 | 0.026 | 0.000 | 0.002 | 0.001 | 28.8 | 0.494 |
| 0.0 | 0.000 | 0.000 | 0.000 | 0.000 | 0.000 | 0.000 | 0.000 | 0.099 | 0.000 | 0.007 | 0.002 | 61.2 | 0.95 |
| 0.2 | 0.000 | 0.000 | 0.000 | 0.000 | 0.000 | 0.000 | 0.000 | 0.159 | 0.000 | 0.005 | 0.002 | 98.2 | 1.31 |
| 0.4 | 0.000 | 0.000 | 0.000 | 0.000 | 0.000 | 0.000 | 0.000 | 0.283 | 0.000 | 0.001 | 0.001 | 128 | 1.51 |
| 0.6 | 0.000 | 0.000 | 0.000 | 0.000 | 0.000 | 0.000 | 0.000 | 0.254 | 0.000 | 0.001 | 0.001 | 150 | 1.66 |
| 0.8 | 0.000 | 0.000 | 0.001 | 0.000 | 0.000 | 0.000 | 0.000 | 0.255 | 0.000 | 0.001 | 0.001 | 203 | 2.17 |
| 1.0 | 0.000 | 0.002 | 0.003 | 0.000 | 0.000 | 0.001 | 0.000 | 0.586 | 0.000 | 0.000 | 0.001 | 317 | 3.32 |
| 1.2 | 0.000 | 0.005 | 0.009 | 0.000 | 0.000 | 0.002 | 0.000 | 0.962 | 0.000 | 0.000 | 0.001 | 432 | 4.51 |
| 1.4 | 0.000 | 0.007 | 0.010 | 0.000 | 0.000 | 0.003 | 0.001 | 0.969 | 0.000 | 0.000 | 0.001 | 474 | 4.96 |
| 1.6 | 0.000 | 0.013 | 0.009 | 0.000 | 0.000 | 0.005 | 0.002 | 0.823 | 0.001 | 0.000 | 0.001 | 457 | 4.82 |
| 1.8 | 0.001 | 0.025 | 0.009 | 0.000 | 0.001 | 0.007 | 0.003 | 0.805 | 0.001 | 0.000 | 0.002 | 438 | 4.67 |
| 2.0 | 0.001 | 0.034 | 0.009 | 0.000 | 0.001 | 0.008 | 0.004 | 0.813 | 0.001 | 0.000 | 0.002 | 429 | 4.62 |
| 2.2 | 0.001 | 0.034 | 0.007 | 0.000 | 0.001 | 0.009 | 0.005 | 0.783 | 0.001 | 0.000 | 0.002 | 413 | 4.48 |
| 2.4 | 0.001 | 0.031 | 0.006 | 0.000 | 0.001 | 0.009 | 0.005 | 0.734 | 0.002 | 0.001 | 0.002 | 377 | 4.1 |
| 2.6 | 0.002 | 0.023 | 0.004 | 0.000 | 0.001 | 0.009 | 0.004 | 0.623 | 0.001 | 0.001 | 0.001 | 308 | 3.34 |
| 2.8 | 0.002 | 0.017 | 0.003 | 0.000 | 0.001 | 0.005 | 0.002 | 0.370 | 0.001 | 0.000 | 0.001 | 216 | 2.34 |
| 3.0 | 0.002 | 0.021 | 0.002 | 0.000 | 0.000 | 0.001 | 0.001 | 0.194 | 0.001 | 0.000 | 0.000 | 146 | 1.57 |
| 3.2 | 0.003 | 0.035 | 0.003 | 0.000 | 0.000 | 0.000 | 0.001 | 0.217 | 0.002 | 0.000 | 0.000 | 122 | 1.31 |
| 3.4 | 0.003 | 0.039 | 0.002 | 0.000 | 0.001 | 0.000 | 0.001 | 0.233 | 0.002 | 0.000 | 0.000 | 125 | 1.35 |
| 3.6 | 0.003 | 0.041 | 0.002 | 0.000 | 0.002 | 0.000 | 0.002 | 0.240 | 0.002 | 0.000 | 0.001 | 133 | 1.47 |
| 3.8 | 0.005 | 0.048 | 0.001 | 0.000 | 0.003 | 0.000 | 0.003 | 0.273 | 0.003 | 0.000 | 0.001 | 141 | 1.62 |
| 4.0 | 0.006 | 0.032 | 0.001 | 0.000 | 0.009 | 0.000 | 0.005 | 0.210 | 0.002 | 0.000 | 0.001 | 166 | 2.07 |
| 4.2 | 0.013 | 0.018 | 0.001 | 0.000 | 0.043 | 0.002 | 0.016 | 0.316 | 0.004 | 0.000 | 0.003 | 235 | 3.19 |
| 4.4 | 0.045 | 0.013 | 0.002 | 0.000 | 0.077 | 0.003 | 0.034 | 0.564 | 0.007 | 0.001 | 0.007 | 316 | 4.5 |
| 4.6 | 0.080 | 0.015 | 0.002 | 0.000 | 0.046 | 0.002 | 0.039 | 0.558 | 0.006 | 0.001 | 0.013 | 330 | 4.95 |
| 4.8 | 0.057 | 0.013 | 0.001 | 0.000 | 0.013 | 0.001 | 0.028 | 0.346 | 0.004 | 0.001 | 0.032 | 266 | 4.3 |
| 5.0 | 0.014 | 0.004 | 0.000 | 0.000 | 0.003 | 0.000 | 0.013 | 0.147 | 0.002 | 0.001 | 0.052 | 175 | 3.13 |
| 5.2 | 0.003 | 0.001 | 0.000 | 0.000 | 0.002 | 0.000 | 0.005 | 0.065 | 0.001 | 0.001 | 0.033 | 103 | 2.01 |
| 5.4 | 0.001 | 0.000 | 0.000 | 0.000 | 0.000 | 0.000 | 0.003 | 0.028 | 0.001 | 0.000 | 0.016 | 67.4 | 1.39 |
| 5.6 | 0.000 | 0.000 | 0.000 | 0.000 | 0.000 | 0.000 | 0.006 | 0.060 | 0.001 | 0.000 | 0.035 | 57.5 | 1.2 |
| 5.8 | 0.000 | 0.000 | 0.000 | 0.000 | 0.000 | 0.000 | 0.004 | 0.034 | 0.001 | 0.000 | 0.020 | 41.4 | 0.868 |
| 6.0 | 0.000 | 0.000 | 0.000 | 0.000 | 0.000 | 0.000 | 0.000 | 0.003 | 0.000 | 0.000 | 0.002 | 18 | 0.378 |
| 6.6 | 0.000 | 0.000 | 0.000 | 0.001 | 0.000 | 0.000 | 0.001 | 0.001 | 0.000 | 0.000 | 0.000 | 19.7 | 0.519 |
| 6.8 | 0.000 | 0.000 | 0.000 | 0.015 | 0.000 | 0.000 | 0.009 | 0.022 | 0.001 | 0.000 | 0.000 | 58.5 | 1.54 |
| 7.0 | 0.000 | 0.000 | 0.000 | 0.055 | 0.000 | 0.000 | 0.034 | 0.082 | 0.003 | 0.000 | 0.000 | 98.4 | 2.59 |
| 7.2 | 0.000 | 0.000 | 0.000 | 0.049 | 0.000 | 0.000 | 0.030 | 0.073 | 0.002 | 0.000 | 0.000 | 93.6 | 2.47 |
| 7.4 | 0.000 | 0.000 | 0.000 | 0.010 | 0.000 | 0.000 | 0.006 | 0.015 | 0.001 | 0.000 | 0.000 | 50.4 | 1.33 |
| 7.6 | 0.000 | 0.000 | 0.000 | 0.000 | 0.000 | 0.000 | 0.000 | 0.001 | 0.000 | 0.000 | 0.000 | 15.3 | 0.403 |
| 11.0 | 0.000 | 0.000 | 0.000 | 0.000 | 0.000 | 0.000 | 0.001 | 0.000 | 0.000 | 0.001 | 0.000 | 21.7 | 0.968 |
| 11.2 | 0.000 | 0.000 | 0.000 | 0.000 | 0.000 | 0.000 | 0.018 | 0.002 | 0.000 | 0.013 | 0.000 | 62.6 | 2.79 |
| 11.4 | 0.000 | 0.000 | 0.000 | 0.000 | 0.000 | 0.000 | 0.065 | 0.006 | 0.001 | 0.047 | 0.000 | 97.9 | 4.36 |
| 11.6 | 0.000 | 0.000 | 0.000 | 0.000 | 0.000 | 0.000 | 0.041 | 0.004 | 0.000 | 0.029 | 0.000 | 83.2 | 3.71 |
| 11.8 | 0.000 | 0.000 | 0.000 | 0.000 | 0.000 | 0.000 | 0.005 | 0.000 | 0.000 | 0.003 | 0.000 | 38.4 | 1.71 |
| 13.4 | 0.000 | 0.000 | 0.000 | 0.000 | 0.000 | 0.000 | 0.010 | 0.000 | 0.000 | 0.000 | 0.000 | 60.6 | 2.19 |
| 13.6 | 0.000 | 0.000 | 0.000 | 0.000 | 0.000 | 0.000 | 0.097 | 0.001 | 0.000 | 0.002 | 0.003 | 146 | 5.31 |
| 13.8 | 0.000 | 0.000 | 0.000 | 0.000 | 0.000 | 0.000 | 0.206 | 0.001 | 0.000 | 0.007 | 0.005 | 202 | 7.35 |
| 14.0 | 0.000 | 0.000 | 0.000 | 0.000 | 0.000 | 0.000 | 0.102 | 0.001 | 0.000 | 0.005 | 0.002 | 191 | 6.95 |
| 14.2 | 0.000 | 0.001 | 0.000 | 0.000 | 0.000 | 0.000 | 0.036 | 0.000 | 0.000 | 0.001 | 0.000 | 256 | 9.26 |
| 14.4 | 0.000 | 0.009 | 0.003 | 0.000 | 0.000 | 0.000 | 0.302 | 0.001 | 0.000 | 0.000 | 0.000 | 542 | 19.5 |
| 14.6 | 0.000 | 0.024 | 0.007 | 0.000 | 0.002 | 0.000 | 0.764 | 0.003 | 0.000 | 0.000 | 0.000 | 921 | 33.1 |
| 14.8 | 0.002 | 0.020 | 0.004 | 0.000 | 0.011 | 0.003 | 0.850 | 0.006 | 0.001 | 0.000 | 0.000 | 1150 | 41.4 |
| 15.0 | 0.005 | 0.012 | 0.002 | 0.000 | 0.021 | 0.006 | 0.919 | 0.009 | 0.001 | 0.000 | 0.001 | 1140 | 40.8 |
| 15.2 | 0.010 | 0.007 | 0.001 | 0.000 | 0.010 | 0.003 | 0.611 | 0.007 | 0.001 | 0.000 | 0.004 | 912 | 32.6 |
| 15.4 | 0.017 | 0.003 | 0.001 | 0.000 | 0.001 | 0.000 | 0.395 | 0.005 | 0.000 | 0.000 | 0.005 | 622 | 22.2 |
| 15.6 | 0.017 | 0.001 | 0.000 | 0.000 | 0.000 | 0.000 | 0.245 | 0.003 | 0.000 | 0.000 | 0.001 | 375 | 13.4 |
| 15.8 | 0.006 | 0.000 | 0.000 | 0.001 | 0.000 | 0.000 | 0.075 | 0.001 | 0.000 | 0.000 | 0.000 | 214 | 7.64 |
| 16.0 | 0.000 | 0.000 | 0.000 | 0.010 | 0.000 | 0.000 | 0.072 | 0.003 | 0.000 | 0.000 | 0.000 | 173 | 6.13 |
| 16.2 | 0.000 | 0.000 | 0.000 | 0.027 | 0.000 | 0.000 | 0.172 | 0.007 | 0.001 | 0.000 | 0.000 | 188 | 6.61 |
| 16.4 | 0.000 | 0.000 | 0.000 | 0.017 | 0.000 | 0.000 | 0.109 | 0.004 | 0.001 | 0.000 | 0.000 | 149 | 5.24 |
| 16.6 | 0.000 | 0.000 | 0.000 | 0.002 | 0.000 | 0.000 | 0.016 | 0.001 | 0.000 | 0.000 | 0.000 | 69.6 | 2.45 |
| 16.8 | 0.000 | 0.000 | 0.000 | 0.000 | 0.000 | 0.000 | 0.000 | 0.000 | 0.000 | 0.000 | 0.000 | 20.2 | 0.73 |
| 17.2 | 0.000 | 0.000 | 0.000 | 0.000 | 0.000 | 0.000 | 0.007 | 0.001 | 0.000 | 0.005 | 0.000 | 43.6 | 1.96 |
| 17.4 | 0.000 | 0.000 | 0.000 | 0.000 | 0.000 | 0.000 | 0.045 | 0.004 | 0.001 | 0.037 | 0.002 | 84.3 | 3.8 |
| 17.6 | 0.000 | 0.000 | 0.000 | 0.000 | 0.000 | 0.000 | 0.052 | 0.004 | 0.001 | 0.042 | 0.002 | 88.5 | 3.99 |
| 17.8 | 0.000 | 0.000 | 0.000 | 0.000 | 0.000 | 0.000 | 0.010 | 0.001 | 0.000 | 0.008 | 0.000 | 50.2 | 2.26 |
| 18.0 | 0.000 | 0.000 | 0.000 | 0.000 | 0.000 | 0.000 | 0.000 | 0.000 | 0.000 | 0.000 | 0.000 | 15.4 | 0.693 |

The peaks at 1.5 keV are below. A peak's place in LAK is the energy that has the same share of the electrons above it.

| Phase | Binding energy (eV) | In LAK (eV) | Height (b/eV per atom) | Made of |
| --- | --- | --- | --- | --- |
| F2-1 | 1.4 ± <0.1 | 1.4 | 474 | Cl p 99% |
| F2-1 | 4.5 ± <0.1 | 4.5 | 335 | Cl p 76%, Cl s 14% |
| F2-1 | 7.1 ± 0.1 | 7.2 | 103 | Si s 36%, Cl s 34%, Cl p 30% |
| F2-1 | 11.4 ± <0.1 | 11.4 | 97.9 | Cl s 59%, Se s 39% |
| F2-1 | 14.9 ± 0.3 | 15.2 | 1180 | Cl s 99% |
| F2-1 | 17.5 ± 0.2 | 17.7 | 93.3 | Cl s 55%, Se s 41% |

### BeCl2, a competing phase

In r²SCAN, on a 3×3×3 mesh, the highest filled level is at -0.0235 eV. The settings and the last cycles are below, and then, as a sample of VASP's projections, those of the highest filled band at the first k-point. The atoms are 16 Be, 32 Cl, in that order.

```
ENCUT = 500
ISMEAR = 0
SIGMA = 0.03
METAGGA = R2SCAN
LORBIT = 1
RWIGS = 1.1 1.1

       N       E                     dE             d eps       ncg     rms          rms(c)
DAV:   5    -0.341375806542E+03    0.12041E-03   -0.63648E-04  2528   0.507E-02    0.474E-02
DAV:   6    -0.341375819688E+03   -0.13145E-04   -0.49494E-05  1648   0.176E-02
   1 F= -.34137582E+03 E0= -.34137582E+03  d E =-.538905E-18

band   128 # energy   -0.02351935 # occ.  2.00000000
ion      s     py     pz     px    dxy    dyz    dz2    dxz  x2-y2    tot
    1  0.000  0.000  0.000  0.000  0.000  0.000  0.000  0.000  0.000  0.000
    2  0.000  0.000  0.000  0.000  0.000  0.000  0.000  0.000  0.000  0.000
    3  0.000  0.000  0.000  0.000  0.000  0.000  0.000  0.000  0.000  0.001
    4  0.000  0.000  0.000  0.000  0.000  0.000  0.000  0.000  0.000  0.001
    5  0.000  0.000  0.000  0.000  0.000  0.000  0.000  0.000  0.000  0.000
    6  0.000  0.000  0.000  0.000  0.000  0.000  0.000  0.000  0.000  0.001
    7  0.000  0.000  0.000  0.000  0.000  0.000  0.000  0.000  0.000  0.001
    8  0.000  0.000  0.000  0.000  0.000  0.000  0.000  0.000  0.000  0.001
    9  0.000  0.000  0.000  0.000  0.000  0.000  0.000  0.000  0.000  0.000
   10  0.000  0.000  0.000  0.000  0.000  0.000  0.000  0.000  0.000  0.000
   11  0.000  0.000  0.000  0.000  0.000  0.000  0.000  0.000  0.000  0.001
   12  0.000  0.000  0.000  0.000  0.000  0.000  0.000  0.000  0.000  0.001
   13  0.000  0.000  0.000  0.000  0.000  0.000  0.000  0.000  0.000  0.001
   14  0.000  0.000  0.000  0.000  0.000  0.000  0.000  0.000  0.000  0.000
   15  0.000  0.000  0.000  0.000  0.000  0.000  0.000  0.000  0.000  0.000
   16  0.000  0.000  0.000  0.000  0.000  0.000  0.000  0.000  0.000  0.000
   17  0.000  0.000  0.000  0.002  0.000  0.000  0.000  0.000  0.000  0.003
   18  0.000  0.000  0.000  0.002  0.000  0.000  0.000  0.000  0.000  0.003
   19  0.000  0.015  0.000  0.054  0.000  0.000  0.000  0.000  0.000  0.069
   20  0.000  0.011  0.030  0.000  0.000  0.000  0.000  0.000  0.000  0.041
   21  0.000  0.000  0.030  0.011  0.000  0.000  0.000  0.000  0.000  0.041
   22  0.000  0.004  0.000  0.000  0.000  0.000  0.000  0.000  0.000  0.004
   23  0.000  0.011  0.030  0.000  0.000  0.000  0.000  0.000  0.000  0.041
   24  0.000  0.000  0.004  0.000  0.000  0.000  0.000  0.000  0.000  0.004
   25  0.000  0.002  0.000  0.000  0.000  0.000  0.000  0.000  0.000  0.003
   26  0.000  0.054  0.000  0.015  0.000  0.000  0.000  0.000  0.000  0.069
   27  0.000  0.000  0.004  0.000  0.000  0.000  0.000  0.000  0.000  0.004
   28  0.000  0.011  0.030  0.000  0.000  0.000  0.000  0.000  0.000  0.041
   29  0.000  0.000  0.000  0.002  0.000  0.000  0.000  0.000  0.000  0.003
   30  0.000  0.054  0.000  0.015  0.000  0.000  0.000  0.000  0.000  0.069
   31  0.000  0.002  0.000  0.000  0.000  0.000  0.000  0.000  0.000  0.003
   32  0.000  0.000  0.030  0.011  0.000  0.000  0.000  0.000  0.000  0.041
   33  0.000  0.015  0.000  0.054  0.000  0.000  0.000  0.000  0.000  0.069
   34  0.000  0.000  0.004  0.000  0.000  0.000  0.000  0.000  0.000  0.004
   35  0.000  0.000  0.030  0.011  0.000  0.000  0.000  0.000  0.000  0.041
   36  0.000  0.000  0.004  0.000  0.000  0.000  0.000  0.000  0.000  0.004
   37  0.000  0.000  0.004  0.000  0.000  0.000  0.000  0.000  0.000  0.004
   38  0.000  0.002  0.000  0.000  0.000  0.000  0.000  0.000  0.000  0.003
   39  0.000  0.000  0.000  0.002  0.000  0.000  0.000  0.000  0.000  0.003
   40  0.000  0.000  0.004  0.000  0.000  0.000  0.000  0.000  0.000  0.004
   41  0.000  0.000  0.004  0.000  0.000  0.000  0.000  0.000  0.000  0.004
   42  0.000  0.000  0.030  0.011  0.000  0.000  0.000  0.000  0.000  0.041
   43  0.000  0.000  0.000  0.004  0.000  0.000  0.000  0.000  0.000  0.004
   44  0.000  0.011  0.030  0.000  0.000  0.000  0.000  0.000  0.000  0.041
   45  0.000  0.000  0.004  0.000  0.000  0.000  0.000  0.000  0.000  0.004
   46  0.000  0.004  0.000  0.000  0.000  0.000  0.000  0.000  0.000  0.004
   47  0.000  0.002  0.000  0.000  0.000  0.000  0.000  0.000  0.000  0.003
   48  0.000  0.000  0.000  0.004  0.000  0.000  0.000  0.000  0.000  0.004
tot    0.001  0.203  0.272  0.203  0.002  0.001  0.002  0.001  0.001  0.686
```

In LAK, on a 3×3×3 mesh, the highest filled level is at -0.0862 eV. The settings and the last cycles are below, and then, as a sample of VASP's projections, those of the highest filled band at the first k-point. The atoms are 16 Be, 32 Cl, in that order.

```
ENCUT = 500
ISMEAR = 0
SIGMA = 0.03
METAGGA = LAK
LORBIT = 1
RWIGS = 1.1 1.1

       N       E                     dE             d eps       ncg     rms          rms(c)
DAV:   7    -0.126424622463E+03   -0.78455E-04   -0.92034E-05  1872   0.291E-02    0.191E-02
DAV:   8    -0.126424624804E+03   -0.23414E-05   -0.11043E-05  1480   0.105E-02
   1 F= -.12642462E+03 E0= -.12642462E+03  d E =-.358470E-11

band   128 # energy   -0.08618550 # occ.  2.00000000
ion      s     py     pz     px    dxy    dyz    dz2    dxz  x2-y2    tot
    1  0.000  0.000  0.000  0.000  0.000  0.000  0.000  0.000  0.000  0.001
    2  0.000  0.000  0.000  0.000  0.000  0.000  0.000  0.000  0.000  0.001
    3  0.000  0.000  0.000  0.000  0.000  0.000  0.000  0.000  0.000  0.000
    4  0.000  0.000  0.000  0.000  0.000  0.000  0.000  0.000  0.000  0.000
    5  0.000  0.000  0.000  0.000  0.000  0.000  0.000  0.000  0.000  0.001
    6  0.000  0.000  0.000  0.000  0.000  0.000  0.000  0.000  0.000  0.000
    7  0.000  0.000  0.000  0.000  0.000  0.000  0.000  0.000  0.000  0.000
    8  0.000  0.000  0.000  0.000  0.000  0.000  0.000  0.000  0.000  0.000
    9  0.000  0.000  0.000  0.000  0.000  0.000  0.000  0.000  0.000  0.001
   10  0.000  0.000  0.000  0.000  0.000  0.000  0.000  0.000  0.000  0.001
   11  0.000  0.000  0.000  0.000  0.000  0.000  0.000  0.000  0.000  0.000
   12  0.000  0.000  0.000  0.000  0.000  0.000  0.000  0.000  0.000  0.000
   13  0.000  0.000  0.000  0.000  0.000  0.000  0.000  0.000  0.000  0.000
   14  0.000  0.000  0.000  0.000  0.000  0.000  0.000  0.000  0.000  0.001
   15  0.000  0.000  0.000  0.000  0.000  0.000  0.000  0.000  0.000  0.001
   16  0.000  0.000  0.000  0.000  0.000  0.000  0.000  0.000  0.000  0.001
   17  0.000  0.000  0.000  0.002  0.000  0.000  0.000  0.000  0.000  0.003
   18  0.000  0.000  0.000  0.002  0.000  0.000  0.000  0.000  0.000  0.003
   19  0.000  0.004  0.000  0.000  0.000  0.000  0.000  0.000  0.000  0.004
   20  0.000  0.000  0.004  0.000  0.000  0.000  0.000  0.000  0.000  0.005
   21  0.000  0.000  0.004  0.000  0.000  0.000  0.000  0.000  0.000  0.005
   22  0.000  0.015  0.000  0.053  0.000  0.000  0.000  0.000  0.000  0.069
   23  0.000  0.000  0.004  0.000  0.000  0.000  0.000  0.000  0.000  0.005
   24  0.000  0.011  0.029  0.000  0.000  0.000  0.000  0.000  0.000  0.041
   25  0.000  0.002  0.000  0.000  0.000  0.000  0.000  0.000  0.000  0.003
   26  0.000  0.000  0.000  0.004  0.000  0.000  0.000  0.000  0.000  0.004
   27  0.000  0.011  0.030  0.000  0.000  0.000  0.000  0.000  0.000  0.041
   28  0.000  0.000  0.004  0.000  0.000  0.000  0.000  0.000  0.000  0.005
   29  0.000  0.000  0.000  0.002  0.000  0.000  0.000  0.000  0.000  0.003
   30  0.000  0.000  0.000  0.004  0.000  0.000  0.000  0.000  0.000  0.004
   31  0.000  0.002  0.000  0.000  0.000  0.000  0.000  0.000  0.000  0.003
   32  0.000  0.000  0.004  0.000  0.000  0.000  0.000  0.000  0.000  0.005
   33  0.000  0.004  0.000  0.000  0.000  0.000  0.000  0.000  0.000  0.004
   34  0.000  0.000  0.030  0.011  0.000  0.000  0.000  0.000  0.000  0.041
   35  0.000  0.000  0.004  0.000  0.000  0.000  0.000  0.000  0.000  0.005
   36  0.000  0.011  0.029  0.000  0.000  0.000  0.000  0.000  0.000  0.041
   37  0.000  0.000  0.029  0.011  0.000  0.000  0.000  0.000  0.000  0.041
   38  0.000  0.002  0.000  0.000  0.000  0.000  0.000  0.000  0.000  0.003
   39  0.000  0.000  0.000  0.002  0.000  0.000  0.000  0.000  0.000  0.003
   40  0.000  0.000  0.029  0.011  0.000  0.000  0.000  0.000  0.000  0.041
   41  0.000  0.011  0.030  0.000  0.000  0.000  0.000  0.000  0.000  0.041
   42  0.000  0.000  0.004  0.000  0.000  0.000  0.000  0.000  0.000  0.005
   43  0.000  0.053  0.000  0.015  0.000  0.000  0.000  0.000  0.000  0.069
   44  0.000  0.000  0.004  0.000  0.000  0.000  0.000  0.000  0.000  0.005
   45  0.000  0.000  0.030  0.011  0.000  0.000  0.000  0.000  0.000  0.041
   46  0.000  0.015  0.000  0.053  0.000  0.000  0.000  0.000  0.000  0.069
   47  0.000  0.002  0.000  0.000  0.000  0.000  0.000  0.000  0.000  0.003
   48  0.000  0.053  0.000  0.015  0.000  0.000  0.000  0.000  0.000  0.069
tot    0.001  0.204  0.270  0.204  0.002  0.001  0.002  0.001  0.001  0.685
```

The filled states of r²SCAN, per eV and atom, summed from VASP's projections with a Gaussian of standard deviation 0.15 eV, and the two spectra in barns per eV and atom, are below. Rows with next to no filled states are left out.

| Binding energy (eV) | Be s | Be p | Be d | Cl s | Cl p | At 1.5 keV | At 6 keV |
| --- | --- | --- | --- | --- | --- | --- | --- |
| -0.4 | 0.000 | 0.000 | 0.000 | 0.000 | 0.002 | 25.5 | 0.264 |
| -0.2 | 0.000 | 0.000 | 0.001 | 0.000 | 0.062 | 105 | 1.09 |
| 0.0 | 0.000 | 0.002 | 0.006 | 0.000 | 0.454 | 262 | 2.72 |
| 0.2 | 0.001 | 0.008 | 0.013 | 0.001 | 1.013 | 417 | 4.34 |
| 0.4 | 0.001 | 0.011 | 0.014 | 0.002 | 0.980 | 465 | 4.86 |
| 0.6 | 0.001 | 0.017 | 0.012 | 0.002 | 0.741 | 436 | 4.59 |
| 0.8 | 0.002 | 0.032 | 0.013 | 0.004 | 0.769 | 411 | 4.38 |
| 1.0 | 0.002 | 0.044 | 0.012 | 0.005 | 0.775 | 393 | 4.22 |
| 1.2 | 0.003 | 0.050 | 0.011 | 0.005 | 0.681 | 349 | 3.77 |
| 1.4 | 0.003 | 0.045 | 0.008 | 0.004 | 0.542 | 275 | 2.98 |
| 1.6 | 0.002 | 0.027 | 0.005 | 0.002 | 0.285 | 204 | 2.22 |
| 1.8 | 0.002 | 0.034 | 0.005 | 0.002 | 0.255 | 192 | 2.14 |
| 2.0 | 0.007 | 0.060 | 0.007 | 0.007 | 0.450 | 244 | 2.79 |
| 2.2 | 0.014 | 0.077 | 0.008 | 0.013 | 0.619 | 299 | 3.46 |
| 2.4 | 0.015 | 0.073 | 0.007 | 0.012 | 0.589 | 304 | 3.51 |
| 2.6 | 0.012 | 0.064 | 0.005 | 0.007 | 0.465 | 274 | 3.13 |
| 2.8 | 0.013 | 0.072 | 0.006 | 0.005 | 0.440 | 245 | 2.76 |
| 3.0 | 0.016 | 0.077 | 0.006 | 0.006 | 0.446 | 214 | 2.44 |
| 3.2 | 0.011 | 0.046 | 0.003 | 0.006 | 0.269 | 172 | 2.05 |
| 3.4 | 0.018 | 0.024 | 0.001 | 0.011 | 0.185 | 146 | 1.91 |
| 3.6 | 0.040 | 0.024 | 0.001 | 0.016 | 0.254 | 148 | 2 |
| 3.8 | 0.056 | 0.020 | 0.001 | 0.013 | 0.265 | 143 | 1.92 |
| 4.0 | 0.040 | 0.013 | 0.001 | 0.007 | 0.173 | 126 | 1.61 |
| 4.2 | 0.046 | 0.013 | 0.001 | 0.004 | 0.171 | 121 | 1.46 |
| 4.4 | 0.079 | 0.019 | 0.001 | 0.005 | 0.273 | 123 | 1.43 |
| 4.6 | 0.057 | 0.013 | 0.000 | 0.003 | 0.193 | 94.7 | 1.09 |
| 4.8 | 0.011 | 0.003 | 0.000 | 0.001 | 0.038 | 46.2 | 0.529 |
| 5.0 | 0.001 | 0.000 | 0.000 | 0.000 | 0.002 | 13.4 | 0.153 |
| 13.2 | 0.000 | 0.000 | 0.000 | 0.002 | 0.000 | 100 | 3.61 |
| 13.4 | 0.000 | 0.003 | 0.001 | 0.080 | 0.000 | 418 | 15.1 |
| 13.6 | 0.000 | 0.025 | 0.006 | 0.705 | 0.002 | 1000 | 36 |
| 13.8 | 0.004 | 0.047 | 0.012 | 1.387 | 0.004 | 1440 | 51.8 |
| 14.0 | 0.014 | 0.029 | 0.007 | 0.990 | 0.004 | 1380 | 49.5 |
| 14.2 | 0.021 | 0.015 | 0.003 | 0.670 | 0.003 | 1030 | 36.9 |
| 14.4 | 0.019 | 0.007 | 0.002 | 0.433 | 0.003 | 697 | 25 |
| 14.6 | 0.018 | 0.002 | 0.000 | 0.289 | 0.002 | 468 | 16.8 |
| 14.8 | 0.017 | 0.001 | 0.000 | 0.231 | 0.002 | 299 | 10.7 |
| 15.0 | 0.005 | 0.000 | 0.000 | 0.067 | 0.001 | 150 | 5.36 |
| 15.2 | 0.000 | 0.000 | 0.000 | 0.005 | 0.000 | 49 | 1.76 |

The peaks at 1.5 keV are below. A peak's place in LAK is the energy that has the same share of the electrons above it.

| Phase | Binding energy (eV) | In LAK (eV) | Height (b/eV per atom) | Made of |
| --- | --- | --- | --- | --- |
| BeCl2 | 0.4 ± <0.1 | 0.4 | 465 | Cl p 99% |
| BeCl2 | 2.3 ± <0.1 | 2.3 | 308 | Cl p 94% |
| BeCl2 | 13.9 ± 0.2 | 14.1 | 1470 | Cl s 100% |

### SiCl4, a competing phase

In r²SCAN, on a 3×3×3 mesh, the highest filled level is at -0.8008 eV. The settings and the last cycles are below, and then, as a sample of VASP's projections, those of the highest filled band at the first k-point. The atoms are 8 Si, 32 Cl, in that order.

```
ENCUT = 500
ISMEAR = 0
SIGMA = 0.03
METAGGA = R2SCAN
LORBIT = 1
RWIGS = 1.11 1.1

       N       E                     dE             d eps       ncg     rms          rms(c)
DAV:   6    -0.320643789220E+03   -0.76016E-04   -0.11143E-04  1000   0.283E-02    0.353E-02
DAV:   7    -0.320643816599E+03   -0.27379E-04   -0.27097E-05   808   0.161E-02
   1 F= -.32064382E+03 E0= -.32064382E+03  d E =-.407605E-12

band   128 # energy   -0.80083080 # occ.  2.00000000
ion      s     py     pz     px    dxy    dyz    dz2    dxz  x2-y2    tot
    1  0.000  0.000  0.000  0.000  0.000  0.000  0.000  0.000  0.000  0.000
    2  0.000  0.000  0.000  0.000  0.000  0.000  0.000  0.000  0.000  0.000
    3  0.000  0.000  0.000  0.000  0.000  0.000  0.000  0.000  0.000  0.000
    4  0.000  0.000  0.000  0.000  0.000  0.000  0.000  0.000  0.000  0.000
    5  0.000  0.000  0.000  0.000  0.000  0.000  0.000  0.000  0.000  0.000
    6  0.000  0.000  0.000  0.000  0.000  0.000  0.000  0.000  0.000  0.000
    7  0.000  0.000  0.000  0.000  0.000  0.000  0.000  0.000  0.000  0.000
    8  0.000  0.000  0.000  0.000  0.000  0.000  0.000  0.000  0.000  0.000
    9  0.000  0.002  0.021  0.005  0.000  0.000  0.000  0.000  0.000  0.028
   10  0.000  0.019  0.000  0.011  0.000  0.000  0.000  0.000  0.000  0.030
   11  0.000  0.001  0.001  0.000  0.000  0.000  0.000  0.000  0.000  0.003
   12  0.000  0.019  0.000  0.011  0.000  0.000  0.000  0.000  0.000  0.030
   13  0.000  0.006  0.016  0.002  0.000  0.000  0.000  0.000  0.000  0.024
   14  0.000  0.002  0.021  0.005  0.000  0.000  0.000  0.000  0.000  0.028
   15  0.000  0.002  0.021  0.005  0.000  0.000  0.000  0.000  0.000  0.028
   16  0.000  0.001  0.001  0.000  0.000  0.000  0.000  0.000  0.000  0.003
   17  0.000  0.006  0.016  0.002  0.000  0.000  0.000  0.000  0.000  0.024
   18  0.000  0.006  0.016  0.002  0.000  0.000  0.000  0.000  0.000  0.024
   19  0.000  0.006  0.016  0.002  0.000  0.000  0.000  0.000  0.000  0.024
   20  0.000  0.006  0.016  0.002  0.000  0.000  0.000  0.000  0.000  0.024
   21  0.000  0.001  0.001  0.000  0.000  0.000  0.000  0.000  0.000  0.003
   22  0.000  0.019  0.000  0.011  0.000  0.000  0.000  0.000  0.000  0.030
   23  0.000  0.006  0.016  0.002  0.000  0.000  0.000  0.000  0.000  0.024
   24  0.000  0.019  0.000  0.011  0.000  0.000  0.000  0.000  0.000  0.030
   25  0.000  0.002  0.021  0.005  0.000  0.000  0.000  0.000  0.000  0.028
   26  0.000  0.002  0.021  0.005  0.000  0.000  0.000  0.000  0.000  0.028
   27  0.000  0.001  0.001  0.000  0.000  0.000  0.000  0.000  0.000  0.003
   28  0.000  0.019  0.000  0.011  0.000  0.000  0.000  0.000  0.000  0.030
   29  0.000  0.006  0.016  0.002  0.000  0.000  0.000  0.000  0.000  0.024
   30  0.000  0.001  0.001  0.000  0.000  0.000  0.000  0.000  0.000  0.003
   31  0.000  0.019  0.000  0.011  0.000  0.000  0.000  0.000  0.000  0.030
   32  0.000  0.019  0.000  0.011  0.000  0.000  0.000  0.000  0.000  0.030
   33  0.000  0.006  0.016  0.002  0.000  0.000  0.000  0.000  0.000  0.024
   34  0.000  0.002  0.021  0.005  0.000  0.000  0.000  0.000  0.000  0.028
   35  0.000  0.001  0.001  0.000  0.000  0.000  0.000  0.000  0.000  0.003
   36  0.000  0.002  0.021  0.005  0.000  0.000  0.000  0.000  0.000  0.028
   37  0.000  0.002  0.021  0.005  0.000  0.000  0.000  0.000  0.000  0.028
   38  0.000  0.001  0.001  0.000  0.000  0.000  0.000  0.000  0.000  0.003
   39  0.000  0.019  0.000  0.011  0.000  0.000  0.000  0.000  0.000  0.030
   40  0.000  0.001  0.001  0.000  0.000  0.000  0.000  0.000  0.000  0.003
tot    0.000  0.230  0.303  0.143  0.000  0.000  0.000  0.000  0.001  0.678
```

In LAK, on a 3×3×3 mesh, the highest filled level is at -0.8886 eV. The settings and the last cycles are below, and then, as a sample of VASP's projections, those of the highest filled band at the first k-point. The atoms are 8 Si, 32 Cl, in that order.

```
ENCUT = 500
ISMEAR = 0
SIGMA = 0.03
METAGGA = LAK
LORBIT = 1
RWIGS = 1.11 1.1

       N       E                     dE             d eps       ncg     rms          rms(c)
DAV:   7    -0.716714143874E+02   -0.19903E-03   -0.24503E-04  1368   0.440E-02    0.338E-02
DAV:   8    -0.716714174884E+02   -0.31010E-05   -0.24384E-05   776   0.142E-02
   1 F= -.71671417E+02 E0= -.71671417E+02  d E =-.121432E-13

band   128 # energy   -0.88864006 # occ.  2.00000000
ion      s     py     pz     px    dxy    dyz    dz2    dxz  x2-y2    tot
    1  0.000  0.000  0.000  0.000  0.000  0.000  0.000  0.000  0.000  0.000
    2  0.000  0.000  0.000  0.000  0.000  0.000  0.000  0.000  0.000  0.000
    3  0.000  0.000  0.000  0.000  0.000  0.000  0.000  0.000  0.000  0.000
    4  0.000  0.000  0.000  0.000  0.000  0.000  0.000  0.000  0.000  0.000
    5  0.000  0.000  0.000  0.000  0.000  0.000  0.000  0.000  0.000  0.000
    6  0.000  0.000  0.000  0.000  0.000  0.000  0.000  0.000  0.000  0.000
    7  0.000  0.000  0.000  0.000  0.000  0.000  0.000  0.000  0.000  0.000
    8  0.000  0.000  0.000  0.000  0.000  0.000  0.000  0.000  0.000  0.000
    9  0.000  0.020  0.005  0.002  0.000  0.000  0.000  0.000  0.000  0.028
   10  0.000  0.001  0.000  0.001  0.000  0.000  0.000  0.000  0.000  0.003
   11  0.000  0.016  0.002  0.006  0.000  0.000  0.000  0.000  0.000  0.024
   12  0.000  0.001  0.000  0.001  0.000  0.000  0.000  0.000  0.000  0.003
   13  0.000  0.000  0.011  0.020  0.000  0.000  0.000  0.000  0.000  0.031
   14  0.000  0.020  0.005  0.002  0.000  0.000  0.000  0.000  0.000  0.028
   15  0.000  0.020  0.005  0.002  0.000  0.000  0.000  0.000  0.000  0.028
   16  0.000  0.016  0.002  0.006  0.000  0.000  0.000  0.000  0.000  0.024
   17  0.000  0.000  0.011  0.020  0.000  0.000  0.000  0.000  0.000  0.031
   18  0.000  0.000  0.011  0.020  0.000  0.000  0.000  0.000  0.000  0.031
   19  0.000  0.000  0.011  0.020  0.000  0.000  0.000  0.000  0.000  0.031
   20  0.000  0.000  0.011  0.020  0.000  0.000  0.000  0.000  0.000  0.031
   21  0.000  0.016  0.002  0.006  0.000  0.000  0.000  0.000  0.000  0.024
   22  0.000  0.001  0.000  0.001  0.000  0.000  0.000  0.000  0.000  0.003
   23  0.000  0.000  0.011  0.020  0.000  0.000  0.000  0.000  0.000  0.031
   24  0.000  0.001  0.000  0.001  0.000  0.000  0.000  0.000  0.000  0.003
   25  0.000  0.020  0.005  0.002  0.000  0.000  0.000  0.000  0.000  0.028
   26  0.000  0.020  0.005  0.002  0.000  0.000  0.000  0.000  0.000  0.028
   27  0.000  0.016  0.002  0.006  0.000  0.000  0.000  0.000  0.000  0.024
   28  0.000  0.001  0.000  0.001  0.000  0.000  0.000  0.000  0.000  0.003
   29  0.000  0.000  0.011  0.020  0.000  0.000  0.000  0.000  0.000  0.031
   30  0.000  0.016  0.002  0.006  0.000  0.000  0.000  0.000  0.000  0.024
   31  0.000  0.001  0.000  0.001  0.000  0.000  0.000  0.000  0.000  0.003
   32  0.000  0.001  0.000  0.001  0.000  0.000  0.000  0.000  0.000  0.003
   33  0.000  0.000  0.011  0.020  0.000  0.000  0.000  0.000  0.000  0.031
   34  0.000  0.020  0.005  0.002  0.000  0.000  0.000  0.000  0.000  0.028
   35  0.000  0.016  0.002  0.006  0.000  0.000  0.000  0.000  0.000  0.024
   36  0.000  0.020  0.005  0.002  0.000  0.000  0.000  0.000  0.000  0.028
   37  0.000  0.020  0.005  0.002  0.000  0.000  0.000  0.000  0.000  0.028
   38  0.000  0.016  0.002  0.006  0.000  0.000  0.000  0.000  0.000  0.024
   39  0.000  0.001  0.000  0.001  0.000  0.000  0.000  0.000  0.000  0.003
   40  0.000  0.016  0.002  0.006  0.000  0.000  0.000  0.000  0.000  0.024
tot    0.000  0.300  0.144  0.231  0.000  0.000  0.001  0.000  0.000  0.677
```

The filled states of r²SCAN, per eV and atom, summed from VASP's projections with a Gaussian of standard deviation 0.15 eV, and the two spectra in barns per eV and atom, are below. Rows with next to no filled states are left out.

| Binding energy (eV) | Si s | Si p | Si d | Cl s | Cl p | Cl d | At 1.5 keV | At 6 keV |
| --- | --- | --- | --- | --- | --- | --- | --- | --- |
| -0.4 | 0.000 | 0.000 | 0.000 | 0.000 | 0.005 | 0.000 | 53.1 | 0.547 |
| -0.2 | 0.000 | 0.000 | 0.000 | 0.000 | 0.147 | 0.000 | 201 | 2.07 |
| 0.0 | 0.000 | 0.000 | 0.002 | 0.000 | 0.925 | 0.000 | 451 | 4.64 |
| 0.2 | 0.000 | 0.000 | 0.005 | 0.000 | 1.601 | 0.000 | 633 | 6.52 |
| 0.4 | 0.000 | 0.001 | 0.009 | 0.000 | 1.212 | 0.000 | 624 | 6.44 |
| 0.6 | 0.000 | 0.001 | 0.022 | 0.000 | 0.896 | 0.001 | 534 | 5.52 |
| 0.8 | 0.000 | 0.002 | 0.029 | 0.001 | 0.923 | 0.001 | 475 | 4.94 |
| 1.0 | 0.000 | 0.003 | 0.025 | 0.002 | 0.792 | 0.001 | 447 | 4.7 |
| 1.2 | 0.001 | 0.005 | 0.025 | 0.004 | 0.806 | 0.001 | 444 | 4.71 |
| 1.4 | 0.001 | 0.006 | 0.028 | 0.005 | 0.900 | 0.002 | 445 | 4.74 |
| 1.6 | 0.000 | 0.004 | 0.026 | 0.004 | 0.834 | 0.001 | 399 | 4.25 |
| 1.8 | 0.000 | 0.002 | 0.017 | 0.003 | 0.584 | 0.000 | 285 | 3.04 |
| 2.0 | 0.000 | 0.001 | 0.005 | 0.001 | 0.191 | 0.000 | 146 | 1.56 |
| 2.2 | 0.000 | 0.000 | 0.000 | 0.000 | 0.018 | 0.000 | 49.4 | 0.526 |
| 2.8 | 0.000 | 0.003 | 0.000 | 0.001 | 0.015 | 0.000 | 74.9 | 0.971 |
| 3.0 | 0.000 | 0.051 | 0.003 | 0.011 | 0.226 | 0.003 | 231 | 2.99 |
| 3.2 | 0.000 | 0.183 | 0.009 | 0.041 | 0.811 | 0.012 | 432 | 5.59 |
| 3.4 | 0.000 | 0.228 | 0.010 | 0.050 | 1.027 | 0.014 | 512 | 6.61 |
| 3.6 | 0.000 | 0.150 | 0.006 | 0.032 | 0.684 | 0.009 | 396 | 5.09 |
| 3.8 | 0.000 | 0.040 | 0.001 | 0.008 | 0.183 | 0.002 | 198 | 2.53 |
| 4.0 | 0.000 | 0.003 | 0.000 | 0.001 | 0.013 | 0.000 | 61.8 | 0.789 |
| 5.6 | 0.004 | 0.000 | 0.000 | 0.003 | 0.006 | 0.000 | 82.7 | 2.19 |
| 5.8 | 0.069 | 0.000 | 0.000 | 0.044 | 0.102 | 0.003 | 226 | 5.98 |
| 6.0 | 0.208 | 0.000 | 0.000 | 0.130 | 0.308 | 0.010 | 342 | 9.03 |
| 6.2 | 0.132 | 0.000 | 0.000 | 0.080 | 0.195 | 0.006 | 288 | 7.6 |
| 6.4 | 0.020 | 0.000 | 0.000 | 0.012 | 0.030 | 0.001 | 136 | 3.59 |
| 6.6 | 0.001 | 0.000 | 0.000 | 0.000 | 0.001 | 0.000 | 36.5 | 0.958 |
| 13.4 | 0.000 | 0.000 | 0.000 | 0.004 | 0.000 | 0.000 | 188 | 6.71 |
| 13.6 | 0.000 | 0.006 | 0.002 | 0.161 | 0.002 | 0.000 | 738 | 26.4 |
| 13.8 | 0.000 | 0.046 | 0.013 | 1.295 | 0.014 | 0.000 | 1610 | 57.5 |
| 14.0 | 0.000 | 0.075 | 0.021 | 2.126 | 0.023 | 0.000 | 1940 | 69.5 |
| 14.2 | 0.000 | 0.026 | 0.008 | 0.752 | 0.008 | 0.000 | 1310 | 46.8 |
| 14.4 | 0.000 | 0.002 | 0.001 | 0.058 | 0.001 | 0.000 | 497 | 17.8 |
| 14.6 | 0.000 | 0.000 | 0.000 | 0.001 | 0.000 | 0.000 | 143 | 5.09 |
| 14.8 | 0.004 | 0.000 | 0.000 | 0.023 | 0.001 | 0.000 | 191 | 6.74 |
| 15.0 | 0.042 | 0.000 | 0.000 | 0.268 | 0.011 | 0.001 | 443 | 15.6 |
| 15.2 | 0.096 | 0.000 | 0.000 | 0.609 | 0.024 | 0.002 | 602 | 21.2 |
| 15.4 | 0.045 | 0.000 | 0.000 | 0.287 | 0.011 | 0.001 | 455 | 16 |
| 15.6 | 0.005 | 0.000 | 0.000 | 0.030 | 0.001 | 0.000 | 191 | 6.74 |
| 15.8 | 0.000 | 0.000 | 0.000 | 0.001 | 0.000 | 0.000 | 45 | 1.59 |

The peaks at 1.5 keV are below. A peak's place in LAK is the energy that has the same share of the electrons above it.

| Phase | Binding energy (eV) | In LAK (eV) | Height (b/eV per atom) | Made of |
| --- | --- | --- | --- | --- |
| SiCl4 | 0.3 ± <0.1 | 0.3 | 650 | Cl p 100% |
| SiCl4 | 3.4 ± <0.1 | 3.4 | 512 | Cl p 80%, Cl s 11% |
| SiCl4 | 6.0 ± <0.1 | 6.0 | 342 | Si s 36%, Cl s 34%, Cl p 30% |
| SiCl4 | 14.0 ± 0.2 | 14.2 | 1940 | Cl s 99% |
| SiCl4 | 15.2 ± 0.2 | 15.4 | 602 | Cl s 90% |

### SeCl4, a competing phase

In r²SCAN, on a 4×4×2 mesh, the highest filled level is at 0.2833 eV. The settings and the last cycles are below, and then, as a sample of VASP's projections, those of the highest filled band at the first k-point. The atoms are 32 Cl, 8 Se, in that order.

```
ENCUT = 500
ISMEAR = 0
SIGMA = 0.03
METAGGA = R2SCAN
LORBIT = 1
RWIGS = 1.1 1.2

       N       E                     dE             d eps       ncg     rms          rms(c)
DAV:   5    -0.325147019233E+03   -0.20046E-03   -0.33625E-03  6256   0.124E-01    0.983E-02
DAV:   6    -0.325147052748E+03   -0.33515E-04   -0.16807E-04  5688   0.352E-02
   1 F= -.32514705E+03 E0= -.32514705E+03  d E =-.689481E-25

band   136 # energy    0.23416791 # occ.  2.00000000
ion      s     py     pz     px    dxy    dyz    dz2    dxz  x2-y2    tot
    1  0.000  0.000  0.012  0.001  0.000  0.000  0.000  0.000  0.000  0.013
    2  0.000  0.000  0.012  0.001  0.000  0.000  0.000  0.000  0.000  0.013
    3  0.000  0.000  0.012  0.001  0.000  0.000  0.000  0.000  0.000  0.013
    4  0.000  0.000  0.012  0.001  0.000  0.000  0.000  0.000  0.000  0.013
    5  0.000  0.000  0.000  0.010  0.000  0.000  0.000  0.000  0.000  0.011
    6  0.000  0.000  0.000  0.010  0.000  0.000  0.000  0.000  0.000  0.011
    7  0.000  0.000  0.000  0.010  0.000  0.000  0.000  0.000  0.000  0.011
    8  0.000  0.000  0.000  0.010  0.000  0.000  0.000  0.000  0.000  0.011
    9  0.000  0.009  0.002  0.001  0.000  0.000  0.000  0.000  0.000  0.012
   10  0.000  0.009  0.002  0.001  0.000  0.000  0.000  0.000  0.000  0.012
   11  0.000  0.009  0.002  0.001  0.000  0.000  0.000  0.000  0.000  0.012
   12  0.000  0.009  0.002  0.001  0.000  0.000  0.000  0.000  0.000  0.012
   13  0.000  0.007  0.003  0.014  0.000  0.000  0.000  0.000  0.000  0.023
   14  0.000  0.007  0.003  0.014  0.000  0.000  0.000  0.000  0.000  0.023
   15  0.000  0.007  0.003  0.014  0.000  0.000  0.000  0.000  0.000  0.023
   16  0.000  0.007  0.003  0.014  0.000  0.000  0.000  0.000  0.000  0.023
   17  0.000  0.018  0.020  0.005  0.000  0.000  0.000  0.000  0.000  0.043
   18  0.000  0.018  0.020  0.005  0.000  0.000  0.000  0.000  0.000  0.043
   19  0.000  0.018  0.020  0.005  0.000  0.000  0.000  0.000  0.000  0.043
   20  0.000  0.018  0.020  0.005  0.000  0.000  0.000  0.000  0.000  0.043
   21  0.000  0.010  0.005  0.000  0.000  0.000  0.000  0.000  0.000  0.015
   22  0.000  0.010  0.005  0.000  0.000  0.000  0.000  0.000  0.000  0.015
   23  0.000  0.010  0.005  0.000  0.000  0.000  0.000  0.000  0.000  0.015
   24  0.000  0.010  0.005  0.000  0.000  0.000  0.000  0.000  0.000  0.015
   25  0.000  0.000  0.013  0.005  0.000  0.000  0.000  0.000  0.000  0.018
   26  0.000  0.000  0.013  0.005  0.000  0.000  0.000  0.000  0.000  0.018
   27  0.000  0.000  0.013  0.005  0.000  0.000  0.000  0.000  0.000  0.018
   28  0.000  0.000  0.013  0.005  0.000  0.000  0.000  0.000  0.000  0.018
   29  0.000  0.000  0.015  0.000  0.000  0.000  0.000  0.000  0.000  0.015
   30  0.000  0.000  0.015  0.000  0.000  0.000  0.000  0.000  0.000  0.015
   31  0.000  0.000  0.015  0.000  0.000  0.000  0.000  0.000  0.000  0.015
   32  0.000  0.000  0.015  0.000  0.000  0.000  0.000  0.000  0.000  0.015
   33  0.010  0.001  0.001  0.001  0.000  0.000  0.000  0.000  0.000  0.012
   34  0.010  0.001  0.001  0.001  0.000  0.000  0.000  0.000  0.000  0.012
   35  0.010  0.001  0.001  0.001  0.000  0.000  0.000  0.000  0.000  0.012
   36  0.010  0.001  0.001  0.001  0.000  0.000  0.000  0.000  0.000  0.012
   37  0.011  0.001  0.002  0.000  0.000  0.000  0.000  0.000  0.000  0.014
   38  0.011  0.001  0.002  0.000  0.000  0.000  0.000  0.000  0.000  0.014
   39  0.011  0.001  0.002  0.000  0.000  0.000  0.000  0.000  0.000  0.014
   40  0.011  0.001  0.002  0.000  0.000  0.000  0.000  0.000  0.000  0.014
tot    0.082  0.181  0.289  0.152  0.000  0.000  0.000  0.001  0.001  0.706
```

In LAK, on a 4×4×2 mesh, the highest filled level is at 0.3203 eV. The settings and the last cycles are below, and then, as a sample of VASP's projections, those of the highest filled band at the first k-point. The atoms are 32 Cl, 8 Se, in that order.

```
ENCUT = 500
ISMEAR = 0
SIGMA = 0.03
METAGGA = LAK
LORBIT = 1
RWIGS = 1.1 1.2

       N       E                     dE             d eps       ncg     rms          rms(c)
DAV:   7     0.123094760111E+03   -0.66140E-04   -0.22690E-04  5864   0.437E-02    0.311E-02
DAV:   8     0.123094747788E+03   -0.12323E-04   -0.23532E-05  3536   0.133E-02
   1 F= 0.12309475E+03 E0= 0.12309475E+03  d E =-.145540E-16

band   136 # energy    0.27083858 # occ.  2.00000000
ion      s     py     pz     px    dxy    dyz    dz2    dxz  x2-y2    tot
    1  0.000  0.000  0.012  0.001  0.000  0.000  0.000  0.000  0.000  0.013
    2  0.000  0.000  0.012  0.001  0.000  0.000  0.000  0.000  0.000  0.013
    3  0.000  0.000  0.012  0.001  0.000  0.000  0.000  0.000  0.000  0.013
    4  0.000  0.000  0.012  0.001  0.000  0.000  0.000  0.000  0.000  0.013
    5  0.000  0.000  0.000  0.011  0.000  0.000  0.000  0.000  0.000  0.011
    6  0.000  0.000  0.000  0.011  0.000  0.000  0.000  0.000  0.000  0.011
    7  0.000  0.000  0.000  0.011  0.000  0.000  0.000  0.000  0.000  0.011
    8  0.000  0.000  0.000  0.011  0.000  0.000  0.000  0.000  0.000  0.011
    9  0.000  0.009  0.001  0.001  0.000  0.000  0.000  0.000  0.000  0.012
   10  0.000  0.009  0.001  0.001  0.000  0.000  0.000  0.000  0.000  0.011
   11  0.000  0.009  0.001  0.001  0.000  0.000  0.000  0.000  0.000  0.012
   12  0.000  0.009  0.001  0.001  0.000  0.000  0.000  0.000  0.000  0.011
   13  0.000  0.008  0.003  0.013  0.000  0.000  0.000  0.000  0.000  0.024
   14  0.000  0.008  0.003  0.013  0.000  0.000  0.000  0.000  0.000  0.024
   15  0.000  0.008  0.003  0.013  0.000  0.000  0.000  0.000  0.000  0.024
   16  0.000  0.008  0.003  0.013  0.000  0.000  0.000  0.000  0.000  0.024
   17  0.000  0.016  0.024  0.006  0.000  0.000  0.000  0.000  0.000  0.046
   18  0.000  0.016  0.024  0.006  0.000  0.000  0.000  0.000  0.000  0.046
   19  0.000  0.016  0.024  0.006  0.000  0.000  0.000  0.000  0.000  0.046
   20  0.000  0.016  0.024  0.006  0.000  0.000  0.000  0.000  0.000  0.046
   21  0.000  0.009  0.005  0.000  0.000  0.000  0.000  0.000  0.000  0.013
   22  0.000  0.009  0.005  0.000  0.000  0.000  0.000  0.000  0.000  0.013
   23  0.000  0.009  0.005  0.000  0.000  0.000  0.000  0.000  0.000  0.013
   24  0.000  0.009  0.005  0.000  0.000  0.000  0.000  0.000  0.000  0.013
   25  0.000  0.000  0.011  0.004  0.000  0.000  0.000  0.000  0.000  0.016
   26  0.000  0.000  0.011  0.004  0.000  0.000  0.000  0.000  0.000  0.016
   27  0.000  0.000  0.011  0.004  0.000  0.000  0.000  0.000  0.000  0.016
   28  0.000  0.000  0.011  0.004  0.000  0.000  0.000  0.000  0.000  0.016
   29  0.000  0.000  0.014  0.000  0.000  0.000  0.000  0.000  0.000  0.014
   30  0.000  0.000  0.014  0.000  0.000  0.000  0.000  0.000  0.000  0.014
   31  0.000  0.000  0.014  0.000  0.000  0.000  0.000  0.000  0.000  0.014
   32  0.000  0.000  0.014  0.000  0.000  0.000  0.000  0.000  0.000  0.014
   33  0.011  0.001  0.001  0.001  0.000  0.000  0.000  0.000  0.000  0.014
   34  0.011  0.001  0.001  0.001  0.000  0.000  0.000  0.000  0.000  0.014
   35  0.011  0.001  0.001  0.001  0.000  0.000  0.000  0.000  0.000  0.014
   36  0.011  0.001  0.001  0.001  0.000  0.000  0.000  0.000  0.000  0.014
   37  0.010  0.001  0.002  0.000  0.000  0.000  0.000  0.000  0.000  0.013
   38  0.010  0.001  0.002  0.000  0.000  0.000  0.000  0.000  0.000  0.013
   39  0.010  0.001  0.002  0.000  0.000  0.000  0.000  0.000  0.000  0.013
   40  0.010  0.001  0.002  0.000  0.000  0.000  0.000  0.000  0.000  0.013
tot    0.085  0.178  0.292  0.150  0.000  0.000  0.000  0.001  0.001  0.706
```

The filled states of r²SCAN, per eV and atom, summed from VASP's projections with a Gaussian of standard deviation 0.15 eV, and the two spectra in barns per eV and atom, are below. Rows with next to no filled states are left out.

| Binding energy (eV) | Cl s | Cl p | Cl d | Se s | Se p | Se d | At 1.5 keV | At 6 keV |
| --- | --- | --- | --- | --- | --- | --- | --- | --- |
| -0.4 | 0.000 | 0.002 | 0.000 | 0.000 | 0.000 | 0.000 | 20.6 | 0.452 |
| -0.2 | 0.000 | 0.042 | 0.000 | 0.005 | 0.002 | 0.000 | 80.7 | 1.72 |
| 0.0 | 0.000 | 0.240 | 0.000 | 0.029 | 0.009 | 0.000 | 206 | 4.11 |
| 0.2 | 0.000 | 0.568 | 0.000 | 0.054 | 0.016 | 0.001 | 370 | 6.59 |
| 0.4 | 0.000 | 0.914 | 0.000 | 0.041 | 0.012 | 0.002 | 520 | 7.8 |
| 0.6 | 0.001 | 1.198 | 0.000 | 0.013 | 0.007 | 0.004 | 613 | 7.76 |
| 0.8 | 0.001 | 1.258 | 0.000 | 0.004 | 0.006 | 0.008 | 639 | 7.28 |
| 1.0 | 0.002 | 1.124 | 0.000 | 0.003 | 0.006 | 0.010 | 616 | 6.77 |
| 1.2 | 0.002 | 1.102 | 0.000 | 0.002 | 0.008 | 0.014 | 570 | 6.25 |
| 1.4 | 0.002 | 0.958 | 0.000 | 0.002 | 0.008 | 0.014 | 501 | 5.54 |
| 1.6 | 0.001 | 0.706 | 0.001 | 0.003 | 0.009 | 0.013 | 423 | 4.74 |
| 1.8 | 0.002 | 0.644 | 0.001 | 0.003 | 0.009 | 0.014 | 375 | 4.27 |
| 2.0 | 0.002 | 0.648 | 0.001 | 0.003 | 0.009 | 0.014 | 356 | 4.09 |
| 2.2 | 0.003 | 0.657 | 0.001 | 0.003 | 0.008 | 0.015 | 331 | 3.79 |
| 2.4 | 0.002 | 0.542 | 0.000 | 0.002 | 0.006 | 0.011 | 266 | 3.03 |
| 2.6 | 0.001 | 0.289 | 0.000 | 0.001 | 0.003 | 0.006 | 164 | 1.86 |
| 2.8 | 0.000 | 0.060 | 0.000 | 0.000 | 0.001 | 0.001 | 70.8 | 0.799 |
| 3.0 | 0.000 | 0.003 | 0.000 | 0.000 | 0.000 | 0.000 | 19.6 | 0.221 |
| 4.2 | 0.001 | 0.008 | 0.000 | 0.000 | 0.007 | 0.000 | 84.9 | 1.89 |
| 4.4 | 0.009 | 0.112 | 0.002 | 0.003 | 0.091 | 0.000 | 247 | 5.5 |
| 4.6 | 0.031 | 0.343 | 0.007 | 0.009 | 0.269 | 0.002 | 453 | 10 |
| 4.8 | 0.045 | 0.421 | 0.008 | 0.006 | 0.299 | 0.004 | 584 | 12.8 |
| 5.0 | 0.050 | 0.454 | 0.009 | 0.001 | 0.300 | 0.006 | 595 | 12.8 |
| 5.2 | 0.040 | 0.374 | 0.008 | 0.000 | 0.247 | 0.004 | 498 | 10.7 |
| 5.4 | 0.025 | 0.236 | 0.005 | 0.000 | 0.158 | 0.002 | 332 | 7.09 |
| 5.6 | 0.008 | 0.075 | 0.001 | 0.000 | 0.050 | 0.001 | 163 | 3.47 |
| 5.8 | 0.001 | 0.006 | 0.000 | 0.000 | 0.004 | 0.000 | 53.1 | 1.13 |
| 10.8 | 0.007 | 0.001 | 0.000 | 0.006 | 0.000 | 0.000 | 74.6 | 3.39 |
| 11.0 | 0.063 | 0.006 | 0.001 | 0.051 | 0.000 | 0.000 | 214 | 9.71 |
| 11.2 | 0.157 | 0.016 | 0.001 | 0.132 | 0.000 | 0.000 | 415 | 18.9 |
| 11.4 | 0.276 | 0.027 | 0.002 | 0.242 | 0.002 | 0.000 | 554 | 25.3 |
| 11.6 | 0.232 | 0.024 | 0.002 | 0.208 | 0.002 | 0.000 | 479 | 21.9 |
| 11.8 | 0.050 | 0.005 | 0.000 | 0.046 | 0.000 | 0.000 | 251 | 11.5 |
| 12.0 | 0.002 | 0.000 | 0.000 | 0.002 | 0.000 | 0.000 | 76.4 | 3.5 |
| 13.2 | 0.008 | 0.000 | 0.000 | 0.000 | 0.000 | 0.000 | 110 | 3.97 |
| 13.4 | 0.154 | 0.000 | 0.000 | 0.000 | 0.001 | 0.000 | 326 | 11.7 |
| 13.6 | 0.560 | 0.000 | 0.000 | 0.002 | 0.002 | 0.002 | 544 | 19.6 |
| 13.8 | 0.431 | 0.000 | 0.000 | 0.002 | 0.003 | 0.001 | 552 | 19.9 |
| 14.0 | 0.230 | 0.001 | 0.000 | 0.002 | 0.005 | 0.000 | 427 | 15.4 |
| 14.2 | 0.118 | 0.001 | 0.000 | 0.001 | 0.003 | 0.000 | 482 | 17.3 |
| 14.4 | 0.457 | 0.004 | 0.000 | 0.000 | 0.018 | 0.003 | 895 | 31.9 |
| 14.6 | 1.330 | 0.011 | 0.001 | 0.000 | 0.054 | 0.010 | 1300 | 46.2 |
| 14.8 | 0.924 | 0.008 | 0.001 | 0.000 | 0.038 | 0.007 | 1110 | 39.7 |
| 15.0 | 0.146 | 0.001 | 0.000 | 0.000 | 0.006 | 0.001 | 542 | 19.3 |
| 15.2 | 0.005 | 0.000 | 0.000 | 0.000 | 0.000 | 0.000 | 148 | 5.28 |
| 16.6 | 0.003 | 0.000 | 0.000 | 0.002 | 0.000 | 0.000 | 91.2 | 4.16 |
| 16.8 | 0.062 | 0.005 | 0.001 | 0.055 | 0.002 | 0.000 | 291 | 13.3 |
| 17.0 | 0.273 | 0.022 | 0.003 | 0.240 | 0.009 | 0.000 | 528 | 24.1 |
| 17.2 | 0.288 | 0.023 | 0.004 | 0.253 | 0.009 | 0.000 | 548 | 25 |
| 17.4 | 0.091 | 0.007 | 0.001 | 0.080 | 0.003 | 0.000 | 331 | 15.1 |
| 17.6 | 0.008 | 0.001 | 0.000 | 0.007 | 0.000 | 0.000 | 117 | 5.33 |

The peaks at 1.5 keV are below. A peak's place in LAK is the energy that has the same share of the electrons above it.

| Phase | Binding energy (eV) | In LAK (eV) | Height (b/eV per atom) | Made of |
| --- | --- | --- | --- | --- |
| SeCl4 | 0.8 ± 0.1 | 0.9 | 639 | Cl p 97% |
| SeCl4 | 4.9 ± 0.1 | 5.0 | 604 | Se p 54%, Cl p 35%, Cl s 10% |
| SeCl4 | 11.4 ± 0.1 | 11.5 | 554 | Cl s 54%, Se s 44% |
| SeCl4 | 13.7 ± 0.2 | 13.9 | 578 | Cl s 99% |
| SeCl4 | 14.6 ± 0.3 | 14.9 | 1300 | Cl s 97% |
| SeCl4 | 17.1 ± 0.2 | 17.3 | 576 | Cl s 54%, Se s 43% |

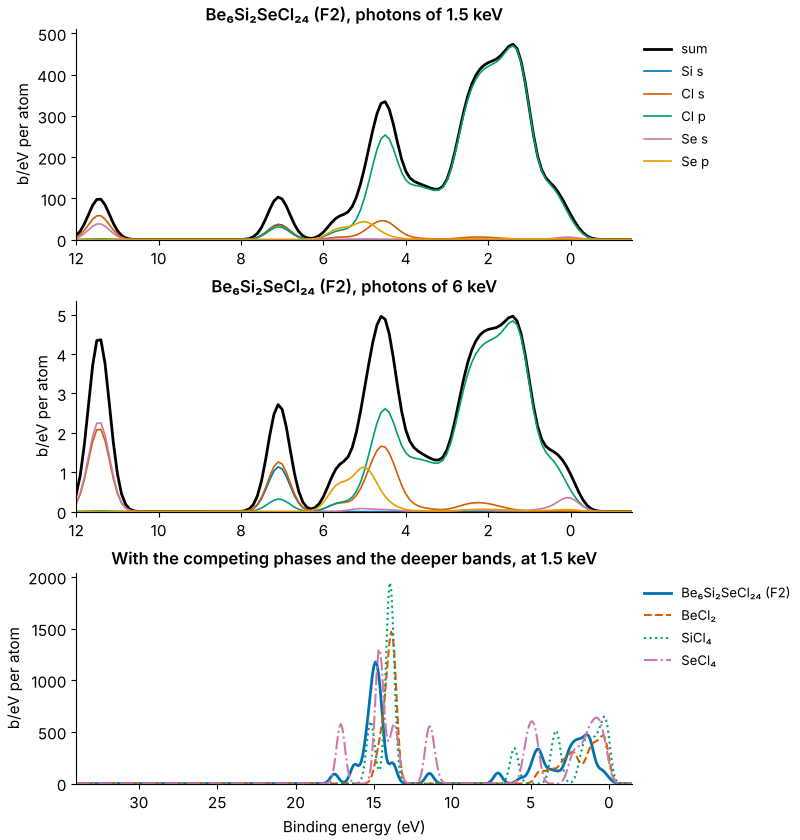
The valence photoemission of Be6Si2SeCl24 (F2) in r²SCAN without spin–orbit coupling, by orbital at two photon energies, and beside its competing phases. Each crystal's energies are counted from its own valence top, or Fermi level if it has no gap, and lines are drawn 0.6 eV wide. The first two panels are scaled to the upper band, so a deeper peak may run off them.

Each is the whole time from the start to the converged result. Like runs can differ several times over from one machine to another.

```
```

## X-ray absorption at the K edges of Be6Si2SeCl24, polymorph F2

At a K edge an X-ray lifts a 1s electron into the empty states that have p character at the same atom. The edge's place follows the atom's charge, and its shape the neighbours' arrangement, so it is a fingerprint of the site that needs no long-range order. An electron-loss spectrum at small angles has the same shape.

The hole pulls those states down, so it is put in. For each absorbing site a supercell is converged in r²SCAN at a cutoff of 450 eV, with the atoms held and one electron taken from that atom's 1s shell. With that density held, many more bands are found on a mesh at least as fine, and VASP sums the dipole transitions into the imaginary permittivity ε₂. It prints that multiplied by the factor CH_AMPLIFICATION, and the cross-section is σ = ωε₂V/c, with V the supercell's volume.

A transition's energy is the cost of making the hole, plus the empty level's own energy, which in a metal is counted from the Fermi level. That holds a constant of the absorber's PAW file, so only differences between crystals have meaning. The absorbing atom can have a fuller PAW file than the others, with its hole or without, so one supercell's energy and count of electrons can differ from one absorbing element to the next. The holes are made on sites that are picked to differ in the ground state's core levels and in neighbours, and each stands for the sites that are most like it in both. Quadrupole transitions, spin–orbit coupling, vibrations, multiplets and the hole's lifetime are left out.

Ordering of polymorph F2: F2-1, P1, 33 atoms, standing for orderings with 100% of the polymorph's weight at 300 K.

For reference, BeCl2, SiCl4 and SeCl4 are relaxed in the same way and put through the same calculation. They made up the lowest mixture of competing phases at 0 K in the learned potential of the structure search. DFT may favour another mixture, so a sample that split could hold other phases, with other spectra.

### Be6Si2SeCl24, polymorph F2, ordering F2-1

Within 0.02 Å its space group is P1, and its cell of 33 atoms has these vectors in Å, which fix x, y and z: a₁ = (6.1287, 0.0132, 0.0025); a₂ = (1.7104, 9.4179, 0.0008); a₃ = (0.5834, 3.1070, 13.8295). Each atom's number in VASP's tables for this cell (a supercell has its own), its site and its fractional coordinates are:

(This output is printed above, under “NMR shieldings of Be6Si2SeCl24, polymorph F2”.)

(This table is printed above, under “NMR shieldings of Be6Si2SeCl24, polymorph F2”.)

Its holes are made in a supercell of 66 atoms, in which a hole's images lie at least 10.4 Å away. The electron leaves the cell, whose charge a uniform background cancels.

With this electronic permittivity, from r²SCAN for independent particles, the images' energy is 0.534 eV.

```
  frequency dependent      REAL DIELECTRIC FUNCTION (independent particle, no local field effects) density-density
     E(ev)        X           Y           Z
  ------------------------------------------------
    0.000000    3.284931    3.152772    3.215145
```

Only the diagonal is shown and used.

A hole in Be4's 1s shell, on a 2×2×2 mesh. The settings with the hole are below, and then the last cycles without it and with it.

(This output is printed above, under “Core-level photoemission of Be6Si2SeCl24, polymorph F2”.)

The transitions use 1140 bands on a 3×3×2 mesh, and are amplified 400 times. These are VASP's rows round the strongest, with the energy in eV on its own scale and ε₂ along xx, yy and zz, cut of the off-diagonal columns, which aren't used:

```
    111.380130120135      1.608375404808      0.059597607979      0.378515523110
    111.398186242925      4.079282078965      0.211501148596      0.948795866282
    111.416242365715      8.049616336143      0.800580254962      1.881155637748
    111.434298488504     12.313860248407      2.437372874682      2.909943463854
    111.452354611294     14.608066000356      5.793513305477      3.523833235210
    111.470410734084     13.461948396219     10.685553548094      3.373911695077
    111.488466856874      9.671203493344     15.252309735475      2.599756997404
    111.506522979664      5.453710346352     16.825643120033      1.655786748088
    111.524579102454      2.444248533870     14.335207255030      0.898847261629
    111.542635225244      0.888502964731      9.429297892936      0.424398837131
    111.560691348033      0.269286496265      4.787636059076      0.173560170207
    111.578747470823      0.069892316604      1.876254400422      0.059918200871
    111.596803593613      0.015709297929      0.567509675443      0.016927688418
```

In the strongest row the mean of xx, yy and zz is 9.17, so before any further broadening σ = 111.5 eV × (9.17/400) × 1596 Å³/(ħc = 1973.3 eV Å) = 207 Mb, as 1 Å² is 100 Mb. The table's scale differs from the bands' by a constant, and on theirs that row is at 4.40 eV.

With the PAW file's arbitrary constant, the hole changes the energy by (-497.628) − (-496.237) = -1.391 eV, and the lowest empty level is at 2.973 eV. So on the scale with that constant, which isn't the photon's energy, the transitions begin at 1.582 eV. This site stands for Be1, Be2, Be3, Be4, Be5, Be6.

A hole in Si1's 1s shell, on a 2×2×2 mesh. The settings with the hole are below, and then the last cycles without it and with it.

```
ENCUT = 450
LREAL = Auto
NBANDS = 208
ISMEAR = 0
SIGMA = 0.03
NELECT = 396.0
METAGGA = R2SCAN
ICORELEVEL = 2
CLNT = 2
CLN = 1
CLL = 0
CLZ = 1

       N       E                     dE             d eps       ncg     rms          rms(c)
DAV:   6    -0.495536379568E+03    0.42823E-04   -0.16852E-03  3870   0.973E-02    0.658E-02
DAV:   7    -0.495536367483E+03    0.12085E-04   -0.12652E-04  2250   0.322E-02
   1 F= -.49553637E+03 E0= -.49553637E+03  d E =-.166488E-50
the core state eigenenergies are
  13-  1s  -1808.1587

       N       E                     dE             d eps       ncg     rms          rms(c)
DAV:  14    -0.937817307888E+03    0.12569E-03   -0.12452E-03  4410   0.110E-01    0.512E-02
DAV:  15    -0.937817338660E+03   -0.30772E-04   -0.46413E-04  3495   0.481E-02
   1 F= -.93781734E+03 E0= -.93781734E+03  d E =-.546762E-82
```

The transitions use 1140 bands on a 3×3×2 mesh, and are amplified 100000 times. These are VASP's rows round the strongest, with the energy in eV on its own scale and ε₂ along xx, yy and zz, cut of the off-diagonal columns, which aren't used:

```
   1789.962458409919      0.010811666062      0.002966362057      0.471444882961
   1790.000933828412      0.003771275419      0.000739827134      0.168577332067
   1790.039409246905      0.008156504292      0.003552641574      0.032800214598
   1790.077884665399      0.263211214624      0.134963352229      0.380619667491
   1790.116360083892      2.871870426389      1.783203050870      3.444052667230
   1790.154835502385     10.135229487909      8.078499700012     10.158799422031
   1790.193310920878     11.646932336974     12.444638343069     10.199583678505
   1790.231786339372      4.394217206909      6.391735751412      3.667060985903
   1790.270261757865      0.548828140320      1.069516424531      0.482415792161
   1790.308737176358      0.022800158933      0.057136992489      0.022576113190
   1790.347212594851      0.000314301940      0.000960200689      0.000356617764
   1790.385688013345      0.000001423177      0.000005026129      0.000001819988
   1790.424163431838      0.000000002086      0.000000008144      0.000000002923
```

In the strongest row the mean of xx, yy and zz is 11.4, so before any further broadening σ = 1790.2 eV × (11.4/100000) × 1596 Å³/(ħc = 1973.3 eV Å) = 16.5 Mb, as 1 Å² is 100 Mb. The table's scale differs from the bands' by a constant, and on theirs that row is at 3.51 eV.

With the PAW file's arbitrary constant, the hole changes the energy by (-937.817) − (-495.536) = -442.281 eV, and the lowest empty level is at 1.953 eV. So on the scale with that constant, which isn't the photon's energy, the transitions begin at -440.328 eV. This site stands for Si1.

A hole in Si2's 1s shell, on a 2×2×2 mesh. The settings with the hole are below, and then the last cycles without it and with it.

```
ENCUT = 450
LREAL = Auto
NBANDS = 208
ISMEAR = 0
SIGMA = 0.03
NELECT = 396.0
METAGGA = R2SCAN
ICORELEVEL = 2
CLNT = 2
CLN = 1
CLL = 0
CLZ = 1

       N       E                     dE             d eps       ncg     rms          rms(c)
DAV:   6    -0.495532747179E+03    0.49636E-04   -0.16773E-03  3900   0.968E-02    0.637E-02
DAV:   7    -0.495532732725E+03    0.14454E-04   -0.12749E-04  2265   0.323E-02
   1 F= -.49553273E+03 E0= -.49553273E+03  d E =-.435022E-41
the core state eigenenergies are
  13-  1s  -1808.2766

       N       E                     dE             d eps       ncg     rms          rms(c)
DAV:  14    -0.937727221878E+03    0.86543E-04   -0.17727E-03  3750   0.115E-01    0.110E-01
DAV:  15    -0.937727190205E+03    0.31673E-04   -0.13032E-04  2505   0.316E-02
   1 F= -.93772719E+03 E0= -.93772719E+03  d E =-.428022-164
```

The transitions use 1140 bands on a 3×3×2 mesh, and are amplified 100000 times. These are VASP's rows round the strongest, with the energy in eV on its own scale and ε₂ along xx, yy and zz, cut of the off-diagonal columns, which aren't used:

```
   1789.925109324903      0.001608687876      0.294799512834      1.417303894885
   1789.963593121173      0.014685437408      0.624105242140      2.934207360369
   1790.002076917443      0.071518228497      1.352524515327      6.198423151705
   1790.040560713714      0.118624117996      1.994075795129      8.769936631680
   1790.079044509984      0.136050769114      2.106900822192      4.476584855682
   1790.117528306254      0.437138242841      6.370907819248      1.732174220527
   1790.156012102524      0.708005427903     10.251623565271      1.820145859222
   1790.194495898795      0.471121695243      5.170381631888      0.909566551895
   1790.232979695065      1.708081879351      0.844967089385      0.201237813709
   1790.271463491335      7.255447208631      0.239704505987      0.273854060313
   1790.309947287605      9.755429194173      0.271598651949      0.358778747487
   1790.348431083876      4.022480008070      0.111590008948      0.147610588939
   1790.386914880146      0.508436708717      0.014083085661      0.018622198878
```

In the strongest row the mean of xx, yy and zz is 4.26, so before any further broadening σ = 1790.2 eV × (4.26/100000) × 1596 Å³/(ħc = 1973.3 eV Å) = 6.17 Mb, as 1 Å² is 100 Mb. The table's scale differs from the bands' by a constant, and on theirs that row is at 3.48 eV.

With the PAW file's arbitrary constant, the hole changes the energy by (-937.727) − (-495.533) = -442.194 eV, and the lowest empty level is at 1.878 eV. So on the scale with that constant, which isn't the photon's energy, the transitions begin at -440.316 eV. This site stands for Si2.

A hole in Cl1's 1s shell, on a 2×2×2 mesh. The settings with the hole are below, and then the last cycles without it and with it.

```
ENCUT = 450
LREAL = Auto
NBANDS = 204
ISMEAR = 0
SIGMA = 0.03
METAGGA = R2SCAN
ICORELEVEL = 2
CLNT = 3
CLN = 1
CLL = 0
CLZ = 1
NELECT = 388.0

       N       E                     dE             d eps       ncg     rms          rms(c)
DAV:   6    -0.496290624410E+03    0.19128E-04   -0.12604E-03  3720   0.835E-02    0.635E-02
DAV:   7    -0.496290617567E+03    0.68429E-05   -0.10750E-04  2130   0.281E-02
   1 F= -.49629062E+03 E0= -.49629062E+03  d E =-.281615E-22
the core state eigenenergies are
  17-  1s  -2776.9196  2s   -254.9874  2p   -193.8737

       N       E                     dE             d eps       ncg     rms          rms(c)
DAV:  15    -0.469601388578E+03    0.10861E-03   -0.75872E-04  3945   0.786E-02    0.541E-02
DAV:  16    -0.469601378528E+03    0.10050E-04   -0.24478E-04  2700   0.421E-02
   1 F= -.46960138E+03 E0= -.46960138E+03  d E =-.374556E-16
```

The transitions use 1140 bands on a 3×3×2 mesh, and are amplified 300000 times. These are VASP's rows round the strongest, with the energy in eV on its own scale and ε₂ along xx, yy and zz, cut of the off-diagonal columns, which aren't used:

```
   2757.029440409708      1.020030266120      0.944621817391      2.151921301688
   2757.052650419142      1.656668983997      0.678620714797      2.106991581434
   2757.075860428576      2.096039208032      0.608285836874      1.840164610357
   2757.099070438010      2.004206272545      0.552713411447      1.614310657853
   2757.122280447444      1.613027708458      0.486978814134      1.915006953751
   2757.145490456878      1.352612742378      0.456320544589      2.682199632106
   2757.168700466312      1.247710290252      0.424413929132      3.175464485449
   2757.191910475746      1.120353161866      0.356628022669      2.864335930586
   2757.215120485179      0.926487545415      0.282620428277      1.996077647163
   2757.238330494613      0.673968060237      0.213343848618      1.112978188053
   2757.261540504047      0.391934502919      0.136496957617      0.503120435920
   2757.284750513481      0.168022268675      0.073318448703      0.180740010076
   2757.307960522915      0.053851136897      0.057404531159      0.052495465836
```

In the strongest row the mean of xx, yy and zz is 1.62, so before any further broadening σ = 2757.2 eV × (1.62/300000) × 1596 Å³/(ħc = 1973.3 eV Å) = 1.2 Mb, as 1 Å² is 100 Mb. The table's scale differs from the bands' by a constant, and on theirs that row is at 5.95 eV.

With the PAW file's arbitrary constant, the hole changes the energy by (-469.601) − (-496.291) = 26.689 eV, and the lowest empty level is at 2.833 eV. So on the scale with that constant, which isn't the photon's energy, the transitions begin at 29.522 eV. This site stands for Cl1, Cl2, Cl11, Cl17, Cl18, Cl19, Cl20.

A hole in Cl7's 1s shell, on a 2×2×2 mesh. The settings with the hole are below, and then the last cycles without it and with it.

```
ENCUT = 450
LREAL = Auto
NBANDS = 204
ISMEAR = 0
SIGMA = 0.03
METAGGA = R2SCAN
ICORELEVEL = 2
CLNT = 3
CLN = 1
CLL = 0
CLZ = 1
NELECT = 388.0

       N       E                     dE             d eps       ncg     rms          rms(c)
DAV:   6    -0.496281846809E+03    0.18744E-04   -0.12224E-03  3720   0.826E-02    0.607E-02
DAV:   7    -0.496281841283E+03    0.55261E-05   -0.10428E-04  2130   0.277E-02
   1 F= -.49628184E+03 E0= -.49628184E+03  d E =-.249707E-22
the core state eigenenergies are
  17-  1s  -2777.8733  2s   -255.8606  2p   -194.7546

       N       E                     dE             d eps       ncg     rms          rms(c)
DAV:  17    -0.469613695317E+03    0.33772E-04   -0.75326E-04  3405   0.665E-02    0.617E-02
DAV:  18    -0.469613703346E+03   -0.80298E-05   -0.14629E-04  2235   0.282E-02
   1 F= -.46961370E+03 E0= -.46961370E+03  d E =-.168666E-17
```

The transitions use 1140 bands on a 3×3×2 mesh, and are amplified 300000 times. These are VASP's rows round the strongest, with the energy in eV on its own scale and ε₂ along xx, yy and zz, cut of the off-diagonal columns, which aren't used:

```
   2751.385974986758      0.000844304076      0.004195231267      0.000069555554
   2751.409110585445      0.009254269822      0.045976353274      0.000762442443
   2751.432246184130      0.066277027963      0.329223310158      0.005460829160
   2751.455381782816      0.310131776051      1.540313562157      0.025554704767
   2751.478517381503      0.948139107281      4.708370846292      0.078131074496
   2751.501652980188      1.893722594206      9.402673562792      0.156060529959
   2751.524788578874      2.470878174904     12.266583909040      0.203634167383
   2751.547924177561      2.105939221793     10.453375704238      0.173566208155
   2751.571059776246      1.172373293824      5.818571606549      0.096627902984
   2751.594195374932      0.426260769892      2.115276038214      0.035133906562
   2751.617330973619      0.101212978066      0.502193076725      0.008342549130
   2751.640466572304      0.015693116914      0.077855318237      0.001293541203
   2751.663602170991      0.001588745721      0.007880972829      0.000130957660
```

In the strongest row the mean of xx, yy and zz is 4.98, so before any further broadening σ = 2751.5 eV × (4.98/300000) × 1596 Å³/(ħc = 1973.3 eV Å) = 3.69 Mb, as 1 Å² is 100 Mb. The table's scale differs from the bands' by a constant, and on theirs that row is at 0.31 eV.

With the PAW file's arbitrary constant, the hole changes the energy by (-469.614) − (-496.282) = 26.668 eV, and the lowest empty level is at 0.306 eV. So on the scale with that constant, which isn't the photon's energy, the transitions begin at 26.974 eV. This site stands for Cl7, Cl16.

A hole in Cl9's 1s shell, on a 2×2×2 mesh. The settings with the hole are below, and then the last cycles without it and with it.

```
ENCUT = 450
LREAL = Auto
NBANDS = 204
ISMEAR = 0
SIGMA = 0.03
METAGGA = R2SCAN
ICORELEVEL = 2
CLNT = 3
CLN = 1
CLL = 0
CLZ = 1
NELECT = 388.0

       N       E                     dE             d eps       ncg     rms          rms(c)
DAV:   6    -0.496290838324E+03    0.14334E-04   -0.12265E-03  3720   0.824E-02    0.641E-02
DAV:   7    -0.496290831478E+03    0.68454E-05   -0.10582E-04  2130   0.278E-02
   1 F= -.49629083E+03 E0= -.49629083E+03  d E =-.333035E-22
the core state eigenenergies are
  17-  1s  -2777.0343  2s   -255.1001  2p   -193.9865

       N       E                     dE             d eps       ncg     rms          rms(c)
DAV:  15    -0.469516775558E+03    0.97641E-04   -0.13618E-04  2235   0.521E-02    0.555E-02
DAV:  16    -0.469516755131E+03    0.20427E-04   -0.32356E-04  3240   0.478E-02
   1 F= -.46951676E+03 E0= -.46951676E+03  d E =-.192246E-13
```

The transitions use 1140 bands on a 3×3×2 mesh, and are amplified 300000 times. These are VASP's rows round the strongest, with the energy in eV on its own scale and ε₂ along xx, yy and zz, cut of the off-diagonal columns, which aren't used:

```
   2756.914369196571      0.191842703536      0.506382643596      0.584898610091
   2756.937590802705      0.375138651297      1.105639947001      1.036101517871
   2756.960812408838      0.559411195081      1.729228698581      1.672944861491
   2756.984034014972      0.626558987342      1.900881752291      2.230463502173
   2757.007255621106      0.600883534385      1.485932312071      2.718796390903
   2757.030477227239      0.685368424292      0.886145375388      3.305778027489
   2757.053698833373      1.081729839025      0.480119948411      3.537836214528
   2757.076920439506      1.786348426959      0.282847498891      2.834279806540
   2757.100142045640      2.406050083550      0.178961696831      1.595877139178
   2757.123363651774      2.367493847349      0.112437889727      0.653019062697
   2757.146585257908      1.635579525443      0.072862686528      0.252842420264
   2757.169806864042      0.803393824184      0.064115563405      0.204193343575
   2757.193028470175      0.325090646193      0.083734634398      0.330700747997
```

In the strongest row the mean of xx, yy and zz is 1.7, so before any further broadening σ = 2757.1 eV × (1.7/300000) × 1596 Å³/(ħc = 1973.3 eV Å) = 1.26 Mb, as 1 Å² is 100 Mb. The table's scale differs from the bands' by a constant, and on theirs that row is at 5.84 eV.

With the PAW file's arbitrary constant, the hole changes the energy by (-469.517) − (-496.291) = 26.774 eV, and the lowest empty level is at 2.596 eV. So on the scale with that constant, which isn't the photon's energy, the transitions begin at 29.370 eV. This site stands for Cl3, Cl4, Cl9, Cl10, Cl12.

A hole in Cl14's 1s shell, on a 2×2×2 mesh. The settings with the hole are below, and then the last cycles without it and with it.

```
ENCUT = 450
LREAL = Auto
NBANDS = 204
ISMEAR = 0
SIGMA = 0.03
METAGGA = R2SCAN
ICORELEVEL = 2
CLNT = 3
CLN = 1
CLL = 0
CLZ = 1
NELECT = 388.0

       N       E                     dE             d eps       ncg     rms          rms(c)
DAV:   6    -0.496290508083E+03    0.16956E-04   -0.12735E-03  3720   0.837E-02    0.646E-02
DAV:   7    -0.496290501275E+03    0.68082E-05   -0.10750E-04  2130   0.280E-02
   1 F= -.49629050E+03 E0= -.49629050E+03  d E =-.167519E-22
the core state eigenenergies are
  17-  1s  -2776.0906  2s   -254.1045  2p   -192.9961

       N       E                     dE             d eps       ncg     rms          rms(c)
DAV:  14    -0.471471184930E+03    0.62657E-04   -0.11742E-03  3600   0.720E-02    0.232E-01
DAV:  15    -0.471471146324E+03    0.38607E-04   -0.10882E-04  2280   0.348E-02
   1 F= -.47147115E+03 E0= -.47147115E+03  d E =-.637679E-15
```

The transitions use 1140 bands on a 3×3×2 mesh, and are amplified 300000 times. These are VASP's rows round the strongest, with the energy in eV on its own scale and ε₂ along xx, yy and zz, cut of the off-diagonal columns, which aren't used:

```
   2753.032338463769      0.006231308444      0.011778934425      0.015182336650
   2753.055357070056      0.007925976072      0.002809857184      0.004802124768
   2753.078375676343      0.057390475166      0.012197361771      0.024910415878
   2753.101394282630      0.294788254948      0.063566962770      0.127564396005
   2753.124412888918      0.992931641162      0.222884174595      0.430450373913
   2753.147431495205      2.193596129548      0.530109707578      0.954411105677
   2753.170450101492      3.184393713643      0.875323921223      1.395266015135
   2753.193468707779      3.048369383059      1.031436722235      1.353608101121
   2753.216487314066      1.937030662117      0.885469265318      0.881498835574
   2753.239505920354      0.826600080814      0.554464673849      0.392588722667
   2753.262524526641      0.241405244144      0.248444469381      0.122701834238
   2753.285543132928      0.049519573633      0.077505232548      0.027639192362
   2753.308561739215      0.007326316331      0.016435291241      0.004551416475
```

In the strongest row the mean of xx, yy and zz is 1.82, so before any further broadening σ = 2753.2 eV × (1.82/300000) × 1596 Å³/(ħc = 1973.3 eV Å) = 1.35 Mb, as 1 Å² is 100 Mb. The table's scale differs from the bands' by a constant, and on theirs that row is at 1.95 eV.

With the PAW file's arbitrary constant, the hole changes the energy by (-471.471) − (-496.291) = 24.819 eV, and the lowest empty level is at 1.706 eV. So on the scale with that constant, which isn't the photon's energy, the transitions begin at 26.525 eV. This site stands for Cl5, Cl14.

A hole in Cl24's 1s shell, on a 2×2×2 mesh. The settings with the hole are below, and then the last cycles without it and with it.

```
ENCUT = 450
LREAL = Auto
NBANDS = 204
ISMEAR = 0
SIGMA = 0.03
METAGGA = R2SCAN
ICORELEVEL = 2
CLNT = 3
CLN = 1
CLL = 0
CLZ = 1
NELECT = 388.0

       N       E                     dE             d eps       ncg     rms          rms(c)
DAV:   6    -0.496283032542E+03    0.14352E-04   -0.12727E-03  3720   0.838E-02    0.648E-02
DAV:   7    -0.496283025163E+03    0.73794E-05   -0.10706E-04  2130   0.281E-02
   1 F= -.49628303E+03 E0= -.49628303E+03  d E =-.360275E-22
the core state eigenenergies are
  17-  1s  -2777.2414  2s   -255.2928  2p   -194.1807

       N       E                     dE             d eps       ncg     rms          rms(c)
DAV:  14    -0.469291670194E+03    0.78035E-04   -0.37814E-03  3600   0.122E-01    0.148E-01
DAV:  15    -0.469291637436E+03    0.32758E-04   -0.44761E-04  3525   0.643E-02
   1 F= -.46929164E+03 E0= -.46929164E+03  d E =-.997332E-26
```

The transitions use 1140 bands on a 3×3×2 mesh, and are amplified 300000 times. These are VASP's rows round the strongest, with the energy in eV on its own scale and ε₂ along xx, yy and zz, cut of the off-diagonal columns, which aren't used:

```
   2753.978644302434      0.051502940760      0.000862604872      0.002339116667
   2754.001878680200      0.191853220174      0.004073078231      0.009638991261
   2754.025113057965      0.712416622757      0.018779611061      0.039720182818
   2754.048347435732      2.411591046541      0.070172406893      0.141532124342
   2754.071581813497      6.127001878942      0.183795585137      0.365452383110
   2754.094816191263     10.572692419177      0.319709096890      0.633278249344
   2754.118050569029     12.003760662825      0.363674390190      0.719648969648
   2754.141284946795      8.889644685712      0.269412939053      0.532985181454
   2754.164519324561      4.285001999165      0.129846252539      0.256897449852
   2754.187753702327      1.349038609418      0.040811849140      0.081102803479
   2754.210988080093      0.312254590855      0.009063815375      0.020246035189
   2754.234222457859      0.196709790454      0.004298317369      0.018022111649
   2754.257456835625      0.442929541786      0.008818685139      0.043200228562
```

In the strongest row the mean of xx, yy and zz is 4.36, so before any further broadening σ = 2754.1 eV × (4.36/300000) × 1596 Å³/(ħc = 1973.3 eV Å) = 3.24 Mb, as 1 Å² is 100 Mb. The table's scale differs from the bands' by a constant, and on theirs that row is at 2.90 eV.

With the PAW file's arbitrary constant, the hole changes the energy by (-469.292) − (-496.283) = 26.991 eV, and the lowest empty level is at 2.821 eV. So on the scale with that constant, which isn't the photon's energy, the transitions begin at 29.812 eV. This site stands for Cl6, Cl8, Cl13, Cl15, Cl21, Cl22, Cl23, Cl24.

A hole in Se1's 1s shell, on a 2×2×2 mesh. The settings with the hole are below, and then the last cycles without it and with it.

```
ENCUT = 450
LREAL = Auto
NBANDS = 204
ISMEAR = 0
SIGMA = 0.03
METAGGA = R2SCAN
ICORELEVEL = 2
CLNT = 4
CLN = 1
CLL = 0
CLZ = 1
NELECT = 388.0

       N       E                     dE             d eps       ncg     rms          rms(c)
DAV:   6    -0.496311958170E+03    0.27423E-04   -0.12655E-03  3720   0.832E-02    0.629E-02
DAV:   7    -0.496311951919E+03    0.62511E-05   -0.10947E-04  2130   0.284E-02
   1 F= -.49631195E+03 E0= -.49631195E+03  d E =-.119077E-22
the core state eigenenergies are
  65-  1s -12575.5518  2s  -1629.3542  2p  -1437.2773  3s   -221.1908  3p   -159.8727
       3d    -58.0847

       N       E                     dE             d eps       ncg     rms          rms(c)
DAV:  15    -0.185503282959E+03   -0.10611E-03   -0.20354E-03  3600   0.875E-02    0.911E-02
DAV:  16    -0.185503269217E+03    0.13741E-04   -0.48212E-05  2040   0.181E-02
   1 F= -.18550327E+03 E0= -.18550326E+03  d E =-.124252E-04
```

The transitions use 1140 bands on a 3×3×2 mesh, and are amplified 6e+06 times. These are VASP's rows round the strongest, with the energy in eV on its own scale and ε₂ along xx, yy and zz, cut of the off-diagonal columns, which aren't used:

```
  12503.507623920144      4.387210550644      3.584075167047      3.162495147972
  12503.532000435136      1.484123326349      1.309009638528      1.157047351322
  12503.556376950128      0.315240135229      0.972630920245      0.852118225055
  12503.580753465119      0.050479335009      3.186846366735      2.778657648857
  12503.605129980111      0.028545220526      8.614654931963      7.505978564172
  12503.629506495103      0.042690097978     14.629823350815     12.740707838968
  12503.653883010094      0.044696870001     15.459100967456     13.456450742909
  12503.678259525086      0.029223254887     10.161202535004      8.840712510804
  12503.702636040078      0.011887009254      4.154470461755      3.612915431912
  12503.727012555069      0.003007877174      1.056558335610      0.918416715180
  12503.751389070061      0.000473466507      0.167138337700      0.145221490446
  12503.775765585055      0.000046361718      0.016446024533      0.014283304612
  12503.800142100046      0.000002824035      0.001006573343      0.000873837500
```

In the strongest row the mean of xx, yy and zz is 9.65, so before any further broadening σ = 12503.7 eV × (9.65/6e+06) × 1596 Å³/(ħc = 1973.3 eV Å) = 1.63 Mb, as 1 Å² is 100 Mb. The table's scale differs from the bands' by a constant, and on theirs that row is at 0.11 eV.

With the PAW file's arbitrary constant, the hole changes the energy by (-185.503) − (-496.312) = 310.809 eV, and the lowest empty level is at -0.084 eV. So on the scale with that constant, which isn't the photon's energy, the transitions begin at 310.725 eV. This site stands for Se1.

### BeCl2, a competing phase

Within 0.02 Å its space group is I41/acd, and its cell of 48 atoms has these vectors in Å, which fix x, y and z: a₁ = (-10.4624, 0.0000, 0.0000); a₂ = (0.0000, 10.4624, 0.0000); a₃ = (5.2312, -5.2312, -9.0502). Each atom's number in VASP's tables for this cell (a supercell has its own), its site and its fractional coordinates are:

(This output is printed above, under “Field gradients at the nuclei of Be6Si2SeCl24, polymorph F2”.)

(This table is printed above, under “NMR shieldings of Be6Si2SeCl24, polymorph F2”.)

Its holes are made in a supercell of 48 atoms, in which a hole's images lie at least 10.5 Å away. The electron leaves the cell, whose charge a uniform background cancels.

With this electronic permittivity, from r²SCAN for independent particles, the images' energy is 0.687 eV.

(This output is printed above, under “Core-level photoemission of Be6Si2SeCl24, polymorph F2”.)

A hole in Be1's 1s shell, on a 2×2×2 mesh. The settings with the hole are below, and then the last cycles without it and with it.

(This output is printed above, under “Core-level photoemission of Be6Si2SeCl24, polymorph F2”.)

The transitions use 688 bands on a 3×3×3 mesh, and are amplified 400 times. These are VASP's rows round the strongest, with the energy in eV on its own scale and ε₂ along xx, yy and zz, cut of the off-diagonal columns, which aren't used:

```
    112.358052267613      0.477840016056      4.200124760037      0.879115298006
    112.375481449931      0.940097406536      1.573368490499      0.948977090017
    112.392910632250      2.385415375351      0.501657440740      1.987171556491
    112.410339814568      5.232998529034      0.200216122287      4.235822829521
    112.427768996886      9.274378525194      0.179808439549      7.464032914310
    112.445198179204     13.142819190733      0.221556008043     10.549839776162
    112.462627361523     14.841810659055      0.238040974713     11.892826672855
    112.480056543841     13.326784752747      0.205409712083     10.665759328372
    112.497485726159      9.498917819554      0.140902434822      7.595993938419
    112.514914908478      5.367305867635      0.076696866112      4.289922810957
    112.532344090796      2.401622935400      0.033104380872      1.919057212462
    112.549773273114      0.850215884320      0.011324280255      0.679333939112
    112.567202455432      0.237953651876      0.003068642287      0.190141379777
```

In the strongest row the mean of xx, yy and zz is 8.99, so before any further broadening σ = 112.5 eV × (8.99/400) × 991 Å³/(ħc = 1973.3 eV Å) = 127 Mb, as 1 Å² is 100 Mb. The table's scale differs from the bands' by a constant, and on theirs that row is at 5.38 eV.

With the PAW file's arbitrary constant, the hole changes the energy by (-343.252) − (-341.216) = -2.036 eV, and the lowest empty level is at 4.834 eV. So on the scale with that constant, which isn't the photon's energy, the transitions begin at 2.798 eV. This site stands for Be1.

A hole in Cl2's 1s shell, on a 2×2×2 mesh. The settings with the hole are below, and then the last cycles without it and with it.

```
ENCUT = 450
LREAL = Auto
NBANDS = 136
ISMEAR = 0
SIGMA = 0.03
METAGGA = R2SCAN
ICORELEVEL = 2
CLNT = 2
CLN = 1
CLL = 0
CLZ = 1
NELECT = 256.0

       N       E                     dE             d eps       ncg     rms          rms(c)
DAV:   5    -0.341271011620E+03    0.26323E-03   -0.12268E-03  1728   0.765E-02    0.105E-01
DAV:   6    -0.341271033385E+03   -0.21765E-04   -0.10846E-04   960   0.345E-02
   1 F= -.34127103E+03 E0= -.34127103E+03  d E =-.135183E-10
the core state eigenenergies are
  17-  1s  -2776.4577  2s   -254.5309  2p   -193.4166

       N       E                     dE             d eps       ncg     rms          rms(c)
DAV:  14    -0.315202941590E+03   -0.50389E-04   -0.46674E-04  1632   0.537E-02    0.110E-01
DAV:  15    -0.315202941481E+03    0.10846E-06   -0.13779E-04  1056   0.359E-02
   1 F= -.31520294E+03 E0= -.31520294E+03  d E =-.103316E-24
```

The transitions use 688 bands on a 3×3×3 mesh, and are amplified 300000 times. These are VASP's rows round the strongest, with the energy in eV on its own scale and ε₂ along xx, yy and zz, cut of the off-diagonal columns, which aren't used:

```
   2757.902099069769      0.147119921035      0.150466327411      0.053891471311
   2757.925135660372      0.320541968523      0.364990801952      0.059807970120
   2757.948172250975      0.634851030861      0.842677653250      0.050004749531
   2757.971208841578      1.230549697056      1.881884828903      0.043034559827
   2757.994245432181      2.223158015546      3.708173578542      0.049954852308
   2758.017282022784      3.367423520211      5.868673580778      0.062081723008
   2758.040318613387      4.009861295649      7.139759948918      0.068226447854
   2758.063355203990      3.656443922036      6.579890371578      0.066080161421
   2758.086391794594      2.517696410526      4.571601879974      0.056115845743
   2758.109428385197      1.295821414710      2.395339833191      0.039481567841
   2758.132464975800      0.495330226456      0.949476940476      0.022858009389
   2758.155501566403      0.140111523742      0.284748755800      0.017819129459
   2758.178538157006      0.029612141530      0.064585176003      0.037607962679
```

In the strongest row the mean of xx, yy and zz is 3.74, so before any further broadening σ = 2758.0 eV × (3.74/300000) × 991 Å³/(ħc = 1973.3 eV Å) = 1.73 Mb, as 1 Å² is 100 Mb. The table's scale differs from the bands' by a constant, and on theirs that row is at 6.82 eV.

With the PAW file's arbitrary constant, the hole changes the energy by (-315.203) − (-341.271) = 26.068 eV, and the lowest empty level is at 5.916 eV. So on the scale with that constant, which isn't the photon's energy, the transitions begin at 31.984 eV. This site stands for Cl1, Cl2, Cl3.

### SiCl4, a competing phase

Within 0.02 Å its space group is Pa-3, and its cell of 40 atoms has these vectors in Å, which fix x, y and z: a₁ = (10.2911, 0.0000, 0.0000); a₂ = (0.0000, 10.2911, 0.0000); a₃ = (0.0000, 0.0000, 10.2911). Each atom's number in VASP's tables for this cell (a supercell has its own), its site and its fractional coordinates are:

(This output is printed above, under “NMR shieldings of Be6Si2SeCl24, polymorph F2”.)

(This table is printed above, under “NMR shieldings of Be6Si2SeCl24, polymorph F2”.)

Its holes are made in a supercell of 40 atoms, in which a hole's images lie at least 10.3 Å away. The electron leaves the cell, whose charge a uniform background cancels.

With this electronic permittivity, from r²SCAN for independent particles, the images' energy is 0.684 eV.

(This output is printed above, under “Core-level photoemission of Be6Si2SeCl24, polymorph F2”.)

A hole in Si1's 1s shell, on a 2×2×2 mesh. The settings with the hole are below, and then the last cycles without it and with it.

```
ENCUT = 450
LREAL = Auto
NBANDS = 140
ISMEAR = 0
SIGMA = 0.03
NELECT = 264.0
METAGGA = R2SCAN
ICORELEVEL = 2
CLNT = 1
CLN = 1
CLL = 0
CLZ = 1

       N       E                     dE             d eps       ncg     rms          rms(c)
DAV:   6    -0.320014570179E+03   -0.21110E-04   -0.45578E-04  1336   0.560E-02    0.372E-02
DAV:   7    -0.320014566913E+03    0.32662E-05   -0.23931E-05   684   0.192E-02
   1 F= -.32001457E+03 E0= -.32001457E+03  d E =-.837925E-27
the core state eigenenergies are
   1-  1s  -1808.2961

       N       E                     dE             d eps       ncg     rms          rms(c)
DAV:  12    -0.762257905991E+03   -0.59507E-04   -0.27773E-03  1352   0.127E-01    0.920E-02
DAV:  13    -0.762257889212E+03    0.16779E-04   -0.32411E-04  1144   0.668E-02
   1 F= -.76225789E+03 E0= -.76225789E+03  d E =-.121895E-72
```

The transitions use 752 bands on a 3×3×3 mesh, and are amplified 100000 times. These are VASP's rows round the strongest, with the energy in eV on its own scale and ε₂ along xx, yy and zz, cut of the off-diagonal columns, which aren't used:

```
   1789.992462069426      0.000000250939      0.000000250939      0.000000250939
   1790.030830245204      0.000085945800      0.000085945800      0.000085945800
   1790.069198420981      0.009499221304      0.009499221304      0.009499221304
   1790.107566596759      0.339425974189      0.339425974189      0.339425974189
   1790.145934772537      3.921911889604      3.921911889604      3.921911889604
   1790.184302948315     14.628717643030     14.628717643030     14.628717643030
   1790.222671124093     17.551941721597     17.551941721597     17.551941721597
   1790.261039299870      6.741104129231      6.741104129231      6.741104129231
   1790.299407475648      0.824218216229      0.824218216229      0.824218216229
   1790.337775651426      0.031909101972      0.031909101972      0.031909101972
   1790.376143827204      0.000389260415      0.000389260415      0.000389260415
   1790.414512002982      0.000001490177      0.000001490177      0.000001490177
   1790.452880178759      0.000000001784      0.000000001784      0.000000001784
```

In the strongest row the mean of xx, yy and zz is 17.6, so before any further broadening σ = 1790.2 eV × (17.6/100000) × 1090 Å³/(ħc = 1973.3 eV Å) = 17.4 Mb, as 1 Å² is 100 Mb. The table's scale differs from the bands' by a constant, and on theirs that row is at 3.54 eV.

With the PAW file's arbitrary constant, the hole changes the energy by (-762.258) − (-320.015) = -442.243 eV, and the lowest empty level is at 1.993 eV. So on the scale with that constant, which isn't the photon's energy, the transitions begin at -440.250 eV. This site stands for Si1.

A hole in Cl1's 1s shell, on a 2×2×2 mesh. The settings with the hole are below, and then the last cycles without it and with it.

```
ENCUT = 450
LREAL = Auto
NBANDS = 136
ISMEAR = 0
SIGMA = 0.03
METAGGA = R2SCAN
ICORELEVEL = 2
CLNT = 2
CLN = 1
CLL = 0
CLZ = 1
NELECT = 256.0

       N       E                     dE             d eps       ncg     rms          rms(c)
DAV:   5    -0.320752171342E+03    0.26364E-03   -0.13404E-03  1104   0.799E-02    0.108E-01
DAV:   6    -0.320752207697E+03   -0.36355E-04   -0.25533E-04   896   0.407E-02
   1 F= -.32075221E+03 E0= -.32075221E+03  d E =-.212757E-12
the core state eigenenergies are
   9-  1s  -2777.2877  2s   -255.3380  2p   -194.2260

       N       E                     dE             d eps       ncg     rms          rms(c)
DAV:  14    -0.293795741245E+03   -0.88217E-04   -0.86615E-04  1144   0.109E-01    0.849E-02
DAV:  15    -0.293795752937E+03   -0.11692E-04   -0.31960E-04  1096   0.475E-02
   1 F= -.29379575E+03 E0= -.29379575E+03  d E =-.607577E-24
```

The transitions use 752 bands on a 3×3×3 mesh, and are amplified 300000 times. These are VASP's rows round the strongest, with the energy in eV on its own scale and ε₂ along xx, yy and zz, cut of the off-diagonal columns, which aren't used:

```
   2754.139602317029      0.001837036880      0.001837036880      0.001837036880
   2754.162757223433      0.020846732359      0.020846732359      0.020846732359
   2754.185912129837      0.155408679103      0.155408679103      0.155408679103
   2754.209067036240      0.760149563255      0.760149563255      0.760149563255
   2754.232221942644      2.436885859143      2.436885859143      2.436885859143
   2754.255376849047      5.115296839373      5.115296839373      5.115296839373
   2754.278531755451      7.025117458359      7.025117458359      7.025117458359
   2754.301686661855      6.307932170037      6.307932170037      6.307932170037
   2754.324841568258      3.701045531750      3.701045531750      3.701045531750
   2754.347996474662      1.418279982730      1.418279982730      1.418279982730
   2754.371151381066      0.354839412379      0.354839412379      0.354839412379
   2754.394306287470      0.057942350601      0.057942350601      0.057942350601
   2754.417461193873      0.006173638540      0.006173638540      0.006173638540
```

In the strongest row the mean of xx, yy and zz is 7.03, so before any further broadening σ = 2754.3 eV × (7.03/300000) × 1090 Å³/(ħc = 1973.3 eV Å) = 3.56 Mb, as 1 Å² is 100 Mb. The table's scale differs from the bands' by a constant, and on theirs that row is at 3.06 eV.

With the PAW file's arbitrary constant, the hole changes the energy by (-293.796) − (-320.752) = 26.956 eV, and the lowest empty level is at 3.053 eV. So on the scale with that constant, which isn't the photon's energy, the transitions begin at 30.010 eV. This site stands for Cl1, Cl2.

### SeCl4, a competing phase

Within 0.02 Å its space group is C2/c, and its cell of 40 atoms has these vectors in Å, which fix x, y and z: a₁ = (8.1203, -4.9525, 0.0266); a₂ = (8.1203, 4.9525, 0.0266); a₃ = (1.4927, -4.9525, 13.0447). Each atom's number in VASP's tables for this cell (a supercell has its own), its site and its fractional coordinates are:

(This output is printed above, under “NMR shieldings of Be6Si2SeCl24, polymorph F2”.)

(This table is printed above, under “NMR shieldings of Be6Si2SeCl24, polymorph F2”.)

Its holes are made in a supercell of 40 atoms, in which a hole's images lie at least 9.5 Å away. The electron leaves the cell, whose charge a uniform background cancels.

With this electronic permittivity, from r²SCAN for independent particles, the images' energy is 0.364 eV.

(This output is printed above, under “Core-level photoemission of Be6Si2SeCl24, polymorph F2”.)

A hole in Cl4's 1s shell, on a 2×2×2 mesh. The settings with the hole are below, and then the last cycles without it and with it.

```
ENCUT = 450
LREAL = Auto
NBANDS = 144
ISMEAR = 0
SIGMA = 0.03
METAGGA = R2SCAN
ICORELEVEL = 2
CLNT = 1
CLN = 1
CLL = 0
CLZ = 1
NELECT = 272.0

       N       E                     dE             d eps       ncg     rms          rms(c)
DAV:   6    -0.325036229529E+03   -0.91715E-04   -0.27611E-03  3008   0.116E-01    0.777E-02
DAV:   7    -0.325036225837E+03    0.36922E-05   -0.17803E-04  1880   0.347E-02
   1 F= -.32503623E+03 E0= -.32503623E+03  d E =-.765407E-12
the core state eigenenergies are
   1-  1s  -2776.3863  2s   -254.3878  2p   -193.2805

       N       E                     dE             d eps       ncg     rms          rms(c)
DAV:  16    -0.300348198120E+03   -0.29912E-04   -0.81956E-04  2984   0.842E-02    0.610E-02
DAV:  17    -0.300348187245E+03    0.10875E-04   -0.13806E-04  1776   0.328E-02
   1 F= -.30034819E+03 E0= -.30034819E+03  d E =-.393818E-21
```

The transitions use 736 bands on a 3×3×2 mesh, and are amplified 300000 times. These are VASP's rows round the strongest, with the energy in eV on its own scale and ε₂ along xx, yy and zz, cut of the off-diagonal columns, which aren't used:

```
   2753.926874647793      2.666201396503      0.276075867323      0.038479438622
   2753.949786687082      2.574347288753      0.342521722502      0.062638423423
   2753.972698726372      1.990246177832      0.365101860503      0.164570510437
   2753.995610765662      1.338198824358      0.335224717359      0.551230775131
   2754.018522804951      0.798041092992      0.255373603832      1.496150324150
   2754.041434844241      0.409891118047      0.175821664205      2.859739253138
   2754.064346883531      0.192988817275      0.137936629834      3.749109436250
   2754.087258922820      0.098571749381      0.121198920440      3.364930766843
   2754.110170962110      0.064330499701      0.099369449726      2.079794385364
   2754.133083001399      0.064935214066      0.081989847760      0.902206387442
   2754.155995040689      0.082329270021      0.077810924879      0.295274852032
   2754.178907079979      0.093576112553      0.073852624741      0.094835648963
   2754.201819119268      0.088881562062      0.061269295821      0.051234446328
```

In the strongest row the mean of xx, yy and zz is 1.36, so before any further broadening σ = 2754.1 eV × (1.36/300000) × 1049 Å³/(ħc = 1973.3 eV Å) = 0.664 Mb, as 1 Å² is 100 Mb. The table's scale differs from the bands' by a constant, and on theirs that row is at 2.85 eV.

With the PAW file's arbitrary constant, the hole changes the energy by (-300.348) − (-325.036) = 24.688 eV, and the lowest empty level is at 2.400 eV. So on the scale with that constant, which isn't the photon's energy, the transitions begin at 27.088 eV. This site stands for Cl4, Cl5.

A hole in Cl8's 1s shell, on a 2×2×2 mesh. The settings with the hole are below, and then the last cycles without it and with it.

```
ENCUT = 450
LREAL = Auto
NBANDS = 144
ISMEAR = 0
SIGMA = 0.03
METAGGA = R2SCAN
ICORELEVEL = 2
CLNT = 1
CLN = 1
CLL = 0
CLZ = 1
NELECT = 272.0

       N       E                     dE             d eps       ncg     rms          rms(c)
DAV:   6    -0.325024288998E+03   -0.62610E-04   -0.29373E-03  3008   0.118E-01    0.780E-02
DAV:   7    -0.325024282299E+03    0.66997E-05   -0.19023E-04  1896   0.364E-02
   1 F= -.32502428E+03 E0= -.32502428E+03  d E =-.657253E-12
the core state eigenenergies are
   1-  1s  -2777.2953  2s   -255.2849  2p   -194.1787

       N       E                     dE             d eps       ncg     rms          rms(c)
DAV:  15    -0.299162973930E+03    0.26472E-04   -0.48619E-04  2512   0.550E-02    0.589E-02
DAV:  16    -0.299162956283E+03    0.17647E-04   -0.45890E-05  1296   0.318E-02
   1 F= -.29916296E+03 E0= -.29916296E+03  d E =-.986969E-19
```

The transitions use 736 bands on a 3×3×2 mesh, and are amplified 300000 times. These are VASP's rows round the strongest, with the energy in eV on its own scale and ε₂ along xx, yy and zz, cut of the off-diagonal columns, which aren't used:

```
   2752.410731327477      0.002887977234      0.000109434359      0.015120573162
   2752.433734594635      0.026882901536      0.001018702962      0.140742184842
   2752.456737861793      0.164292098965      0.006225801653      0.860070593764
   2752.479741128952      0.659304709883      0.024984315611      3.451183586528
   2752.502744396110      1.737626331955      0.065846954914      9.094891475962
   2752.525747663268      3.008147109249      0.113991282351     15.743230967736
   2752.548750930427      3.421250875149      0.129642057069     17.903068736074
   2752.571754197585      2.556715356948      0.096878395654     13.377240776694
   2752.594757464743      1.255614540869      0.047575092781      6.568644823569
   2752.617760731902      0.405290838365      0.015355506094      2.119898676738
   2752.640763999060      0.085993867757      0.003257874438      0.449715956229
   2752.663767266218      0.011995121088      0.000454398334      0.062717929433
   2752.686770533377      0.001100058381      0.000041668619      0.005750599137
```

In the strongest row the mean of xx, yy and zz is 7.15, so before any further broadening σ = 2752.5 eV × (7.15/300000) × 1049 Å³/(ħc = 1973.3 eV Å) = 3.49 Mb, as 1 Å² is 100 Mb. The table's scale differs from the bands' by a constant, and on theirs that row is at 1.33 eV.

With the PAW file's arbitrary constant, the hole changes the energy by (-299.163) − (-325.024) = 25.861 eV, and the lowest empty level is at 1.323 eV. So on the scale with that constant, which isn't the photon's energy, the transitions begin at 27.185 eV. This site stands for Cl1, Cl2, Cl3, Cl6, Cl7, Cl8.

A hole in Se2's 1s shell, on a 2×2×2 mesh. The settings with the hole are below, and then the last cycles without it and with it.

```
ENCUT = 450
LREAL = Auto
NBANDS = 144
ISMEAR = 0
SIGMA = 0.03
METAGGA = R2SCAN
ICORELEVEL = 2
CLNT = 2
CLN = 1
CLL = 0
CLZ = 1
NELECT = 272.0

       N       E                     dE             d eps       ncg     rms          rms(c)
DAV:   6    -0.325055452754E+03   -0.68687E-04   -0.24102E-03  3016   0.108E-01    0.693E-02
DAV:   7    -0.325055459249E+03   -0.64951E-05   -0.15187E-04  1768   0.311E-02
   1 F= -.32505546E+03 E0= -.32505546E+03  d E =-.850166E-12
the core state eigenenergies are
  33-  1s -12575.3617  2s  -1629.1669  2p  -1437.0900  3s   -221.0013  3p   -159.6838
       3d    -57.8971

       N       E                     dE             d eps       ncg     rms          rms(c)
DAV:  14    -0.146553340236E+02    0.22477E-03   -0.12210E-03  2944   0.110E-01    0.953E-02
DAV:  15    -0.146552958805E+02    0.38143E-04   -0.31428E-04  2576   0.661E-02
   1 F= -.14655296E+02 E0= -.14655296E+02  d E =-.179201E-13
```

The transitions use 736 bands on a 3×3×2 mesh, and are amplified 6e+06 times. These are VASP's rows round the strongest, with the energy in eV on its own scale and ε₂ along xx, yy and zz, cut of the off-diagonal columns, which aren't used:

```
  12504.358780302717      3.553771322851     24.885946023719     10.160922269429
  12504.383124999827      3.616170474879     23.011498275090      9.532618355928
  12504.407469696940      3.978963564092     14.306039413945      6.536691130167
  12504.431814394051      8.694623327071      9.328097184956      6.911092737618
  12504.456159091162     20.386133252534     12.034616947317     14.396880067670
  12504.480503788274     33.951939877248     16.655289570835     25.415736674633
  12504.504848485385     37.897024782978     15.845011046193     29.763796524450
  12504.529193182496     28.101381518572      9.714831177800     22.528141707373
  12504.553537879608     13.728731665209      3.822234635497     10.968871441075
  12504.577882576719      4.373844008665      0.966779926202      3.423937264593
  12504.602227273830      0.899492332414      0.157546300668      0.682911171044
  12504.626571970943      0.118375124528      0.016567151927      0.086756123988
  12504.650916668053      0.009902497339      0.001124843808      0.006999921792
```

In the strongest row the mean of xx, yy and zz is 27.8, so before any further broadening σ = 12504.5 eV × (27.8/6e+06) × 1049 Å³/(ħc = 1973.3 eV Å) = 3.08 Mb, as 1 Å² is 100 Mb. The table's scale differs from the bands' by a constant, and on theirs that row is at 0.96 eV.

With the PAW file's arbitrary constant, the hole changes the energy by (-14.655) − (-325.055) = 310.400 eV, and the lowest empty level is at 0.820 eV. So on the scale with that constant, which isn't the photon's energy, the transitions begin at 311.220 eV. This site stands for Se1, Se2.

### The spectra

Each is the mean over directions and sites, broadened by a Gaussian of 0.7 eV and a Lorentzian of 0.4 eV. Energies are counted from where the reference's curve first reaches half its greatest height. Two crystals' maxima need not be the same features. So the reference's whole curve is moved, in steps of 0.01 eV up to 4 either way, and scaled, until it fits the other best by least squares, leaving out the last 4 eV. The misfit is the root mean square of what is left, as a share of the curve's own, and the shift is given only where that is under 15%. Transitions are kept up to 20 eV above the lowest empty level, or until bands run out, so an edge with weak low states ends soon after its main peak. A charged cell's images would raise a tightly bound final state by their energy and lower a free one by as much, so they aren't corrected for. The error bar is the largest of the difference between two crystals' image energies, the fit's own uncertainty, taken as half the range of shifts whose misfit is within a tenth of the best, and the spectra's step of 0.05 eV. In F2-1 these sites' edges stand in for their element's other sites: Be4 (of 6 sites); Cl1, Cl7, Cl9, Cl14 and Cl24 (of 24 sites).

#### Be

The curves' zero, the half height of BeCl2's, lies at 2.68 eV on the scale with the file's constant. The cross-sections are in Mb per atom.

| Energy (eV) | Be6Si2SeCl24 (F2) | BeCl2 |
| --- | --- | --- |
| -4.10 | 0.117 | 0.107 |
| -3.85 | 0.131 | 0.12 |
| -3.60 | 0.149 | 0.136 |
| -3.35 | 0.17 | 0.156 |
| -3.10 | 0.196 | 0.181 |
| -2.85 | 0.229 | 0.211 |
| -2.60 | 0.271 | 0.248 |
| -2.35 | 0.326 | 0.296 |
| -2.10 | 0.398 | 0.359 |
| -1.85 | 0.501 | 0.445 |
| -1.60 | 0.652 | 0.567 |
| -1.35 | 0.881 | 0.75 |
| -1.10 | 1.24 | 1.05 |
| -0.85 | 1.87 | 1.59 |
| -0.60 | 3.3 | 2.78 |
| -0.35 | 6.76 | 5.58 |
| -0.10 | 13.7 | 11.4 |
| +0.15 | 22.6 | 19.9 |
| +0.40 | 27.5 | 26.4 |
| +0.65 | 24.8 | 25.1 |
| +0.90 | 17.4 | 17.2 |
| +1.15 | 9.85 | 9.09 |
| +1.40 | 5.03 | 4.47 |
| +1.65 | 2.81 | 2.64 |
| +1.90 | 2.02 | 2.19 |
| +2.15 | 1.84 | 2.37 |
| +2.40 | 1.89 | 2.73 |
| +2.65 | 1.97 | 2.9 |
| +2.90 | 2.12 | 2.78 |
| +3.15 | 2.31 | 2.56 |
| +3.40 | 2.41 | 2.43 |
| +3.65 | 2.32 | 2.39 |
| +3.90 | 2.12 | 2.39 |
| +4.15 | 1.87 | 2.35 |
| +4.40 | 1.64 | 2.21 |
| +4.65 | 1.47 | 2.04 |
| +4.90 | 1.38 | 1.9 |
| +5.15 | 1.35 | 1.82 |
| +5.40 | 1.35 | 1.8 |
| +5.65 | 1.35 | 1.83 |
| +5.90 | 1.35 | 1.87 |
| +6.15 | 1.36 | 1.84 |
| +6.40 | 1.37 | 1.76 |
| +6.65 | 1.41 | 1.69 |
| +6.90 | 1.43 | 1.66 |
| +7.15 | 1.44 | 1.64 |
| +7.40 | 1.44 | 1.57 |
| +7.65 | 1.45 | 1.48 |
| +7.90 | 1.51 | 1.42 |
| +8.15 | 1.67 | 1.43 |
| +8.40 | 1.89 | 1.49 |
| +8.65 | 2.14 | 1.58 |
| +8.90 | 2.35 | 1.7 |
| +9.15 | 2.48 | 1.85 |
| +9.40 | 2.54 | 2.05 |
| +9.65 | 2.61 | 2.28 |
| +9.90 | 2.71 | 2.47 |
| +10.15 | 2.77 | 2.59 |
| +10.40 | 2.79 | 2.67 |
| +10.65 | 2.8 | 2.73 |
| +10.90 | 2.81 | 2.77 |
| +11.15 | 2.78 | 2.77 |
| +11.40 | 2.67 | 2.76 |
| +11.65 | 2.51 | 2.75 |
| +11.90 | 2.32 | 2.7 |
| +12.15 | 2.12 | 2.57 |
| +12.40 | 1.97 | 2.43 |
| +12.65 | 1.88 | 2.32 |
| +12.90 | 1.85 | 2.24 |
| +13.15 | 1.85 | 2.19 |
| +13.40 | 1.89 | 2.19 |
| +13.65 | 1.96 | 2.24 |
| +13.90 | 2.01 | 2.28 |
| +14.15 | 2.05 | 2.27 |
| +14.40 | 2.07 | 2.24 |
| +14.65 | 2.1 | 2.21 |
| +14.90 | 2.13 | 2.19 |
| +15.15 | 2.19 | 2.16 |
| +15.40 | 2.24 | 2.11 |
| +15.65 | 2.27 | 2.03 |
| +15.90 | 2.26 | 1.95 |
| +16.15 | 2.21 | 1.87 |
| +16.40 | 2.13 | 1.8 |
| +16.65 | 2.04 | 1.75 |
| +16.90 | 1.94 | 1.73 |
| +17.15 | 1.83 | 1.73 |
| +17.40 | 1.78 | 1.76 |
| +17.65 | 1.77 | 1.8 |
| +17.90 |  | 1.84 |
| +18.15 |  | 1.87 |
| +18.40 |  | 1.88 |
| +18.65 |  | 1.88 |
| +18.90 |  | 1.84 |

#### Si

The curves' zero, the half height of SiCl4's, lies at -439.17 eV on the scale with the file's constant. The cross-sections are in Mb per atom.

| Energy (eV) | Be6Si2SeCl24 (F2) | SiCl4 |
| --- | --- | --- |
| -4.15 | 0.00536 | 0.00518 |
| -3.90 | 0.00602 | 0.0058 |
| -3.65 | 0.0068 | 0.00654 |
| -3.40 | 0.00774 | 0.00743 |
| -3.15 | 0.0089 | 0.00852 |
| -2.90 | 0.0103 | 0.00987 |
| -2.65 | 0.0122 | 0.0116 |
| -2.40 | 0.0146 | 0.0138 |
| -2.15 | 0.0177 | 0.0167 |
| -1.90 | 0.0221 | 0.0206 |
| -1.65 | 0.0284 | 0.0261 |
| -1.40 | 0.0381 | 0.0341 |
| -1.15 | 0.0543 | 0.0468 |
| -0.90 | 0.0848 | 0.0689 |
| -0.65 | 0.149 | 0.114 |
| -0.40 | 0.292 | 0.222 |
| -0.15 | 0.59 | 0.485 |
| +0.10 | 1.04 | 0.955 |
| +0.35 | 1.36 | 1.38 |
| +0.60 | 1.23 | 1.34 |
| +0.85 | 0.783 | 0.874 |
| +1.10 | 0.391 | 0.43 |
| +1.35 | 0.187 | 0.2 |
| +1.60 | 0.101 | 0.106 |
| +1.85 | 0.0641 | 0.0677 |
| +2.10 | 0.0457 | 0.0494 |
| +2.35 | 0.0357 | 0.0405 |
| +2.60 | 0.0302 | 0.0373 |
| +2.85 | 0.0281 | 0.0383 |
| +3.10 | 0.0295 | 0.0421 |
| +3.35 | 0.0336 | 0.0457 |
| +3.60 | 0.0374 | 0.0462 |
| +3.85 | 0.0398 | 0.0431 |
| +4.10 | 0.0431 | 0.0377 |
| +4.35 | 0.0495 | 0.0338 |
| +4.60 | 0.0596 | 0.0369 |
| +4.85 | 0.0753 | 0.0525 |
| +5.10 | 0.1 | 0.088 |
| +5.35 | 0.137 | 0.145 |
| +5.60 | 0.179 | 0.205 |
| +5.85 | 0.211 | 0.235 |
| +6.10 | 0.215 | 0.22 |
| +6.35 | 0.191 | 0.179 |
| +6.60 | 0.152 | 0.136 |
| +6.85 | 0.118 | 0.106 |
| +7.10 | 0.093 | 0.0867 |
| +7.35 | 0.0759 | 0.0732 |
| +7.60 | 0.0645 | 0.0636 |
| +7.85 | 0.0572 | 0.0575 |
| +8.10 | 0.0532 | 0.0539 |
| +8.35 | 0.0515 | 0.0519 |
| +8.60 | 0.0516 | 0.0518 |
| +8.85 | 0.0534 | 0.0539 |
| +9.10 | 0.0572 | 0.0585 |
| +9.35 | 0.0622 | 0.0662 |
| +9.60 | 0.0674 | 0.0766 |
| +9.85 | 0.0723 | 0.0866 |
| +10.10 | 0.0772 | 0.094 |
| +10.35 | 0.0823 | 0.099 |
| +10.60 | 0.0877 | 0.101 |
| +10.85 | 0.0928 | 0.0985 |
| +11.10 | 0.096 | 0.0919 |
| +11.35 | 0.0961 | 0.0846 |
| +11.60 | 0.0936 | 0.0797 |
| +11.85 | 0.0903 | 0.0788 |
| +12.10 | 0.0883 | 0.0812 |
| +12.35 | 0.0899 | 0.0858 |
| +12.60 | 0.0963 | 0.0926 |
| +12.85 | 0.106 | 0.102 |
| +13.10 | 0.115 | 0.111 |
| +13.35 | 0.123 | 0.117 |
| +13.60 | 0.127 | 0.117 |
| +13.85 | 0.128 | 0.116 |
| +14.10 | 0.125 | 0.117 |
| +14.35 | 0.124 | 0.118 |
| +14.60 | 0.123 | 0.12 |
| +14.85 | 0.122 | 0.125 |
| +15.10 | 0.121 | 0.129 |
| +15.35 | 0.12 | 0.131 |
| +15.60 | 0.118 | 0.129 |
| +15.85 | 0.116 | 0.125 |
| +16.10 | 0.114 | 0.12 |
| +16.35 | 0.111 | 0.116 |
| +16.60 | 0.109 | 0.113 |
| +16.85 | 0.107 | 0.11 |
| +17.10 | 0.105 | 0.107 |
| +17.35 | 0.102 | 0.102 |
| +17.60 | 0.0993 | 0.0967 |

#### Cl

The curves' zero, the half height of BeCl2's, lies at 31.94 eV on the scale with the file's constant. The cross-sections are in Mb per atom.

| Energy (eV) | Be6Si2SeCl24 (F2) | BeCl2 | SiCl4 | SeCl4 |
| --- | --- | --- | --- | --- |
| -8.40 | 0.000282 | 0 | 0 | 0.00149 |
| -8.15 | 0.000333 | 0 | 0 | 0.00172 |
| -7.90 | 0.000539 | 0 | 0.000291 | 0.00201 |
| -7.65 | 0.000685 | 0 | 0.000552 | 0.00237 |
| -7.40 | 0.000834 | 0 | 0.000682 | 0.00284 |
| -7.15 | 0.00103 | 0 | 0.000768 | 0.00346 |
| -6.90 | 0.0013 | 0 | 0.00085 | 0.00433 |
| -6.65 | 0.00174 | 0 | 0.000944 | 0.0056 |
| -6.40 | 0.00253 | 0 | 0.00105 | 0.00754 |
| -6.15 | 0.00425 | 0 | 0.00118 | 0.0108 |
| -5.90 | 0.00819 | 0 | 0.00154 | 0.0173 |
| -5.65 | 0.0159 | 0 | 0.00181 | 0.0323 |
| -5.40 | 0.0271 | 0.000234 | 0.00211 | 0.0688 |
| -5.15 | 0.036 | 0.00028 | 0.00246 | 0.139 |
| -4.90 | 0.0349 | 0.000584 | 0.00288 | 0.216 |
| -4.65 | 0.0246 | 0.000737 | 0.00341 | 0.232 |
| -4.40 | 0.0142 | 0.000888 | 0.00412 | 0.174 |
| -4.15 | 0.00886 | 0.00105 | 0.00509 | 0.103 |
| -3.90 | 0.00762 | 0.00126 | 0.00647 | 0.0618 |
| -3.65 | 0.00825 | 0.00147 | 0.00852 | 0.0484 |
| -3.40 | 0.00948 | 0.00173 | 0.0118 | 0.0432 |
| -3.15 | 0.012 | 0.00203 | 0.018 | 0.0343 |
| -2.90 | 0.0189 | 0.0024 | 0.0315 | 0.0236 |
| -2.65 | 0.036 | 0.00283 | 0.0649 | 0.0163 |
| -2.40 | 0.0657 | 0.00336 | 0.137 | 0.0123 |
| -2.15 | 0.0926 | 0.00404 | 0.234 | 0.00938 |
| -1.90 | 0.0912 | 0.00492 | 0.278 | 0.00694 |
| -1.65 | 0.064 | 0.00612 | 0.222 | 0.00517 |
| -1.40 | 0.0378 | 0.00787 | 0.128 | 0.00417 |
| -1.15 | 0.026 | 0.0107 | 0.0667 | 0.00372 |
| -0.90 | 0.0268 | 0.0157 | 0.0465 | 0.00359 |
| -0.65 | 0.0394 | 0.0268 | 0.0559 | 0.00364 |
| -0.40 | 0.0654 | 0.0512 | 0.0914 | 0.00388 |
| -0.15 | 0.101 | 0.0917 | 0.134 | 0.00438 |
| +0.10 | 0.139 | 0.132 | 0.144 | 0.00536 |
| +0.35 | 0.176 | 0.157 | 0.111 | 0.00739 |
| +0.60 | 0.19 | 0.186 | 0.0717 | 0.0114 |
| +0.85 | 0.167 | 0.219 | 0.0477 | 0.0175 |
| +1.10 | 0.125 | 0.22 | 0.0378 | 0.0241 |
| +1.35 | 0.0947 | 0.188 | 0.0363 | 0.0295 |
| +1.60 | 0.0828 | 0.163 | 0.0385 | 0.0362 |
| +1.85 | 0.081 | 0.155 | 0.0404 | 0.0474 |
| +2.10 | 0.0832 | 0.151 | 0.04 | 0.0633 |
| +2.35 | 0.0867 | 0.148 | 0.0385 | 0.0796 |
| +2.60 | 0.0909 | 0.147 | 0.0401 | 0.0922 |
| +2.85 | 0.0973 | 0.147 | 0.0489 | 0.102 |
| +3.10 | 0.107 | 0.144 | 0.0676 | 0.112 |
| +3.35 | 0.12 | 0.14 | 0.0952 | 0.119 |
| +3.60 | 0.131 | 0.137 | 0.125 | 0.125 |
| +3.85 | 0.14 | 0.138 | 0.148 | 0.128 |
| +4.10 | 0.145 | 0.143 | 0.161 | 0.129 |
| +4.35 | 0.146 | 0.15 | 0.165 | 0.128 |
| +4.60 | 0.142 | 0.152 | 0.16 | 0.126 |
| +4.85 | 0.132 | 0.147 | 0.15 | 0.12 |
| +5.10 | 0.121 | 0.137 | 0.137 | 0.112 |
| +5.35 | 0.112 | 0.128 | 0.124 | 0.106 |
| +5.60 | 0.106 | 0.122 | 0.114 | 0.103 |
| +5.85 | 0.103 | 0.116 | 0.106 | 0.103 |
| +6.10 | 0.101 | 0.11 | 0.101 | 0.101 |
| +6.35 | 0.097 | 0.103 | 0.0945 | 0.0971 |
| +6.60 | 0.0912 | 0.0971 | 0.086 | 0.0908 |
| +6.85 | 0.084 | 0.0933 | 0.0789 | 0.0833 |
| +7.10 | 0.0771 | 0.0893 | 0.0753 | 0.0758 |
| +7.35 | 0.0716 | 0.083 | 0.0747 | 0.07 |
| +7.60 | 0.068 | 0.0748 | 0.0761 | 0.0665 |
| +7.85 | 0.0662 | 0.0673 | 0.0775 | 0.0649 |
| +8.10 | 0.0656 | 0.0621 | 0.0766 | 0.0641 |
| +8.35 | 0.0648 | 0.0585 | 0.0727 | 0.0635 |
| +8.60 | 0.0633 | 0.0561 | 0.0671 | 0.0641 |
| +8.85 | 0.0617 | 0.0557 | 0.062 | 0.066 |
| +9.10 | 0.0604 | 0.0582 | 0.0573 | 0.0678 |
| +9.35 | 0.06 | 0.0627 | 0.0521 | 0.0682 |
| +9.60 | 0.0606 | 0.0667 | 0.0473 | 0.0668 |
| +9.85 | 0.0617 | 0.0687 | 0.0451 | 0.0644 |
| +10.10 | 0.063 | 0.0693 | 0.0457 | 0.0626 |
| +10.35 | 0.0645 | 0.0691 | 0.0484 | 0.0627 |
| +10.60 | 0.0666 | 0.0689 | 0.0526 | 0.0645 |
| +10.85 | 0.0696 | 0.069 | 0.0567 | 0.0675 |
| +11.10 | 0.0734 | 0.0692 | 0.0596 | 0.0709 |
| +11.35 | 0.0773 | 0.0695 | 0.0623 | 0.0743 |
| +11.60 | 0.0806 | 0.0702 | 0.067 | 0.0773 |
| +11.85 | 0.0828 | 0.0716 | 0.0744 | 0.0799 |
| +12.10 | 0.0845 | 0.0742 | 0.083 | 0.0822 |
| +12.35 | 0.0863 | 0.078 | 0.0898 | 0.0835 |
| +12.60 | 0.0887 | 0.0827 | 0.0922 | 0.0842 |
| +12.85 | 0.0917 | 0.0889 | 0.0927 | 0.0849 |
| +13.10 | 0.0949 | 0.0961 | 0.0965 | 0.0865 |
| +13.35 | 0.0979 | 0.102 | 0.105 | 0.0891 |
| +13.60 |  | 0.105 | 0.116 | 0.0926 |
| +13.85 |  | 0.107 | 0.125 | 0.0964 |
| +14.10 |  | 0.11 | 0.132 |  |
| +14.35 |  | 0.115 | 0.136 |  |
| +14.60 |  | 0.12 | 0.136 |  |
| +14.85 |  | 0.124 | 0.133 |  |
| +15.10 |  | 0.125 | 0.131 |  |
| +15.35 |  | 0.124 | 0.129 |  |
| +15.60 |  | 0.122 | 0.127 |  |
| +15.85 |  | 0.119 | 0.126 |  |
| +16.10 |  | 0.117 | 0.126 |  |
| +16.35 |  | 0.116 | 0.126 |  |
| +16.60 |  | 0.115 | 0.126 |  |
| +16.85 |  | 0.114 | 0.126 |  |
| +17.10 |  | 0.113 |  |  |
| +17.35 |  | 0.111 |  |  |
| +17.60 |  | 0.108 |  |  |
| +17.85 |  | 0.105 |  |  |
| +18.10 |  | 0.103 |  |  |
| +18.35 |  | 0.099 |  |  |
| +18.60 |  | 0.0943 |  |  |
| +18.85 |  | 0.0898 |  |  |

#### Se

The curves' zero, the half height of SeCl4's, lies at 310.88 eV on the scale with the file's constant. The cross-sections are in Mb per atom.

| Energy (eV) | Be6Si2SeCl24 (F2) | SeCl4 |
| --- | --- | --- |
| -3.15 | 0.00245 | 0.00219 |
| -2.90 | 0.00289 | 0.00254 |
| -2.65 | 0.00345 | 0.00299 |
| -2.40 | 0.00421 | 0.00356 |
| -2.15 | 0.00527 | 0.00431 |
| -1.90 | 0.0068 | 0.00533 |
| -1.65 | 0.00919 | 0.00678 |
| -1.40 | 0.0133 | 0.00893 |
| -1.15 | 0.0218 | 0.0124 |
| -0.90 | 0.0417 | 0.0185 |
| -0.65 | 0.0873 | 0.0313 |
| -0.40 | 0.163 | 0.0624 |
| -0.15 | 0.228 | 0.135 |
| +0.10 | 0.229 | 0.254 |
| +0.35 | 0.184 | 0.35 |
| +0.60 | 0.157 | 0.327 |
| +0.85 | 0.154 | 0.209 |
| +1.10 | 0.13 | 0.103 |
| +1.35 | 0.0814 | 0.0478 |
| +1.60 | 0.0414 | 0.0255 |
| +1.85 | 0.0212 | 0.016 |
| +2.10 | 0.0126 | 0.0114 |
| +2.35 | 0.00861 | 0.00898 |
| +2.60 | 0.00642 | 0.0076 |
| +2.85 | 0.00503 | 0.00657 |
| +3.10 | 0.00405 | 0.00554 |
| +3.35 | 0.00335 | 0.0045 |
| +3.60 | 0.00285 | 0.00356 |
| +3.85 | 0.00247 | 0.00284 |
| +4.10 | 0.00217 | 0.00234 |
| +4.35 | 0.00193 | 0.002 |
| +4.60 | 0.00176 | 0.00176 |
| +4.85 | 0.00167 | 0.00158 |
| +5.10 | 0.00167 | 0.00143 |
| +5.35 | 0.00174 | 0.00132 |
| +5.60 | 0.0018 | 0.00123 |
| +5.85 | 0.00177 | 0.00114 |
| +6.10 | 0.0018 | 0.00103 |
| +6.35 | 0.00245 | 0.000729 |
| +6.60 | 0.00329 | 0.00036 |
| +6.85 | 0.00403 | 0.000453 |
| +7.10 | 0.0045 | 0.000606 |
| +7.35 | 0.00524 | 0.000868 |
| +7.60 | 0.0064 | 0.00128 |
| +7.85 | 0.00802 | 0.00187 |
| +8.10 | 0.00975 | 0.00277 |
| +8.35 | 0.0112 | 0.00421 |
| +8.60 | 0.0121 | 0.00633 |
| +8.85 | 0.0128 | 0.0089 |
| +9.10 | 0.0134 | 0.0115 |
| +9.35 | 0.014 | 0.0135 |
| +9.60 | 0.0142 | 0.0149 |
| +9.85 | 0.0145 | 0.0157 |
| +10.10 | 0.0152 | 0.0163 |
| +10.35 | 0.0163 | 0.0162 |
| +10.60 | 0.0174 | 0.0153 |
| +10.85 | 0.0181 | 0.0142 |
| +11.10 | 0.0183 | 0.0136 |
| +11.35 | 0.0177 | 0.0135 |
| +11.60 | 0.0166 | 0.0138 |
| +11.85 | 0.0152 | 0.0141 |
| +12.10 | 0.0139 | 0.0146 |
| +12.35 | 0.013 | 0.0153 |
| +12.60 | 0.0126 | 0.0161 |
| +12.85 | 0.0126 | 0.0171 |
| +13.10 | 0.013 | 0.0182 |
| +13.35 | 0.014 | 0.019 |
| +13.60 | 0.0156 | 0.0193 |
| +13.85 | 0.0172 | 0.0194 |
| +14.10 | 0.0178 | 0.0197 |
| +14.35 | 0.0176 | 0.02 |
| +14.60 | 0.0172 | 0.0204 |
| +14.85 | 0.0176 | 0.021 |
| +15.10 | 0.0187 | 0.0214 |
| +15.35 | 0.0202 | 0.0215 |
| +15.60 | 0.0217 | 0.0213 |
| +15.85 | 0.023 | 0.0211 |
| +16.10 | 0.0237 | 0.0209 |
| +16.35 | 0.0239 | 0.021 |
| +16.60 | 0.024 | 0.0216 |
| +16.85 | 0.0242 | 0.0226 |
| +17.10 | 0.0245 | 0.0238 |
| +17.35 | 0.0244 | 0.0251 |
| +17.60 | 0.0241 | 0.0258 |
| +17.85 | 0.0239 | 0.0257 |
| +18.10 | 0.0237 | 0.0254 |
| +18.35 | 0.0233 | 0.0257 |
| +18.60 | 0.0227 | 0.0261 |
| +18.85 |  | 0.0259 |
| +19.10 |  | 0.0247 |

| Element | Phase | Fitted shift (eV) | The fit's uncertainty (eV) | Difference of image energies (eV) |
| --- | --- | --- | --- | --- |
| Be | Be6Si2SeCl24 (F2) | -0.03 | 0.02 | 0.15 |
| Si | Be6Si2SeCl24 (F2) | -0.05 | 0.01 | 0.15 |

| Element | Phase | Reference | Up to five most prominent maxima, in eV (height in Mb) | Misfit to the reference (%) | Shift that aligns them (eV) |
| --- | --- | --- | --- | --- | --- |
| Be | Be6Si2SeCl24 (F2) | BeCl2 | +0.4 (27.5), +10.9 (2.81) | 7.3 | -0.03 ± 0.15 |
| Be | BeCl2 | BeCl2 | +0.5 (27), +11.0 (2.77) | the reference |  |
| Si | Be6Si2SeCl24 (F2) | SiCl4 | +0.4 (1.37), +6.0 (0.218) | 4.8 | -0.05 ± 0.15 |
| Si | SiCl4 | SiCl4 | +0.4 (1.44), +5.9 (0.235) | the reference |  |
| Cl | Be6Si2SeCl24 (F2) | BeCl2 | -5.0 (0.037), -2.0 (0.0963), +0.6 (0.19), +4.3 (0.146) | 28.4 | shapes differ |
| Cl | BeCl2 | BeCl2 | +1.0 (0.225), +4.5 (0.152), +15.1 (0.125) | the reference |  |
| Cl | SiCl4 | BeCl2 | -1.9 (0.278), +0.0 (0.146), +4.3 (0.165), +14.4 (0.137) | 47.2 | shapes differ |
| Cl | SeCl4 | BeCl2 | -4.7 (0.236), +4.1 (0.129) | 60.4 | shapes differ |
| Se | Be6Si2SeCl24 (F2) | SeCl4 | +0.0 (0.238) | 34.7 | shapes differ |
| Se | SeCl4 | SeCl4 | +0.4 (0.358) | the reference |  |

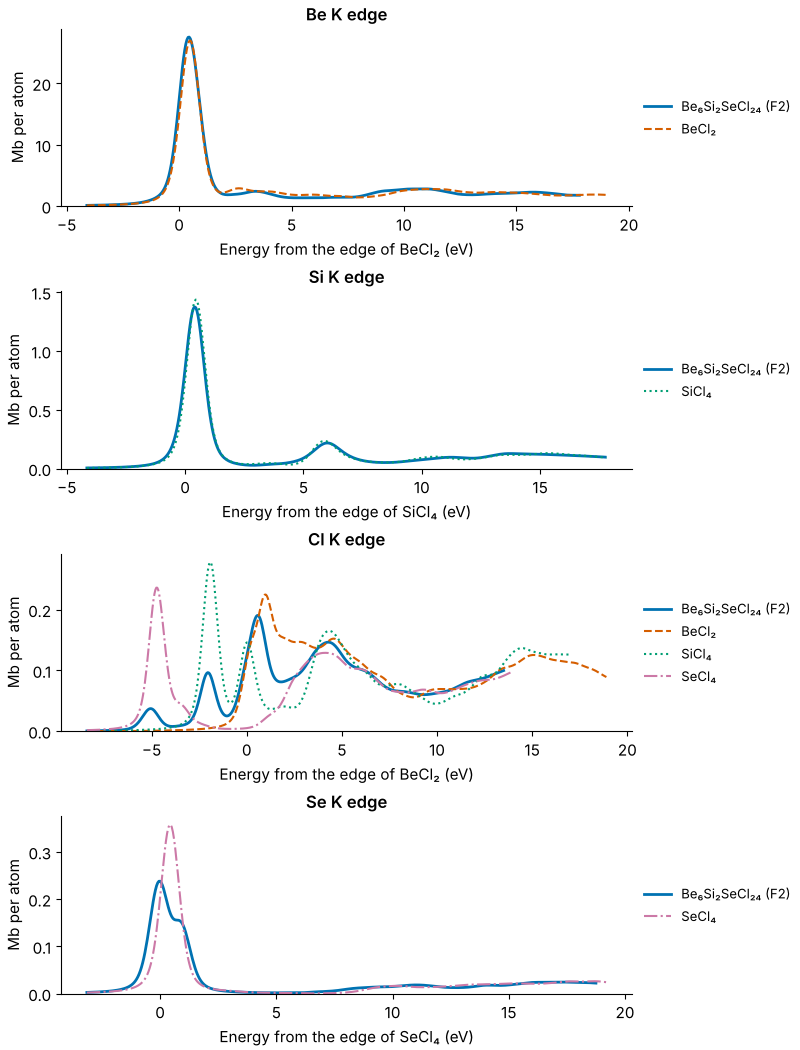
The K edges of a powder of Be6Si2SeCl24 (F2) and of its competing phases, with a whole core hole, in r²SCAN. Lines are broadened by a Gaussian of 0.7 eV and a Lorentzian of 0.4 eV. The hole's lifetime isn't included, and would blur a heavy element's edge much more.

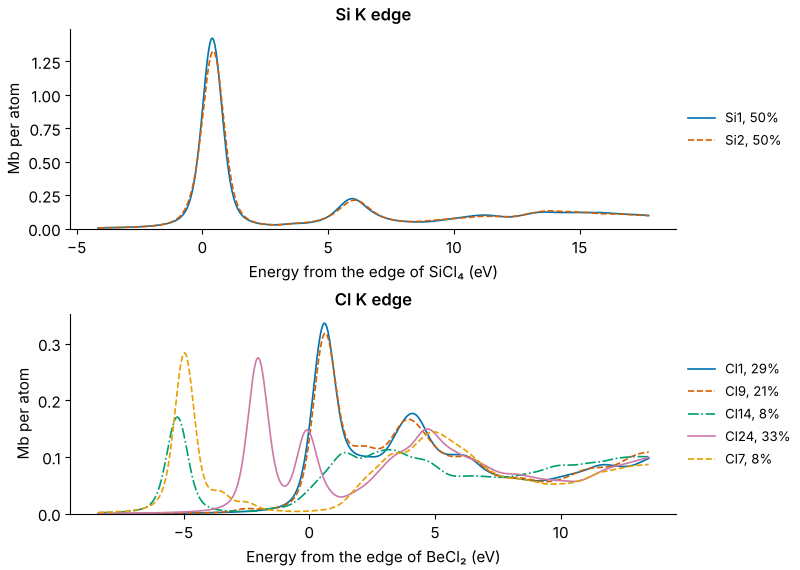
The K edges of single sites of Be6Si2SeCl24 (F2-1), each with the share of the element's atoms that it stands for.

Each is the whole time from the start to the converged result. Like runs can differ several times over from one machine to another.

```
```
